# Simulated properties of Sr5Ti9Hg3PbO27, polymorph F3 (part 2 of 4)

The nominal charges in Sr5Ti9Hg3PbO27 are Sr +2, Ti +4, Hg +2, Pb +2 and O -2. A structure search gave the polymorphs and their orderings their names. “The learned potential” is the interatomic potential of that search. PET-MAD and PET-OMat are open learned potentials, and are named wherever they're used. Our DFT code, like VASP, is a plane-wave DFT code. These logs supplement a report on the compound, whose other calculations supply the inputs that aren't derived here.

F3-13, an ordering of polymorph F3, as relaxed in r²SCAN+rVV10 with no U, in fractional coordinates:
P1; a 5.498, b 8.646, c 11.743, α 89.3, β 89.9, γ 71.5
Sr 0.830 0.525 0.447
Sr 0.284 0.626 0.223
Sr 0.070 0.071 0.340
Sr 0.503 0.185 0.119
Sr 0.947 0.291 0.895
Ti 0.213 0.747 0.505
Ti 0.675 0.853 0.284
Ti 0.121 0.960 0.062
Ti 0.893 0.403 0.175
Ti 0.345 0.517 0.947
Ti 0.770 0.639 0.725
Ti 0.549 0.072 0.840
Ti 0.991 0.185 0.620
Ti 0.463 0.295 0.401
Hg 0.385 0.412 0.672
Hg 0.162 0.851 0.781
Hg 0.604 0.963 0.559
Pb 0.734 0.739 0.007
O 0.618 0.557 0.841
O 0.408 0.305 0.877
O 0.835 0.032 0.932
O 0.906 0.725 0.587
O 0.960 0.404 0.665
O 0.707 0.164 0.705
O 0.464 0.784 0.397
O 0.309 0.508 0.449
O 0.772 0.254 0.486
O 0.306 0.194 0.516
O 0.106 0.961 0.550
O 0.471 0.648 0.620
O 0.651 0.360 0.276
O 0.573 0.072 0.327
O 0.975 0.790 0.370
O 0.105 0.464 0.049
O 0.991 0.184 0.115
O 0.363 0.906 0.180
O 0.863 0.908 0.153
O 0.773 0.628 0.217
O 0.159 0.344 0.283
O 0.352 0.029 0.963
O 0.237 0.740 0.004
O 0.604 0.450 0.053
O 0.212 0.087 0.746
O 0.648 0.856 0.777
O 0.092 0.620 0.812
Sr has 11 or 12 O at 2.50–3.03 Å; Ti has 6 O at 1.83–2.14 Å; Hg has 2 or 7 O at 2.18–2.77 Å (uncounted ones from 2.65); Pb has 12 O at 2.51–2.99 Å.
By those neighbours, the Sr polyhedra share corners and faces with one another and form a three-dimensional network; the Ti polyhedra share corners with one another and form a three-dimensional network; the Hg polyhedra share corners with one another and form isolated groups; the Pb polyhedra share corners with one another and form chains. All the bonds between cations and anions together form a three-dimensional network.

F3-1, one ordering of polymorph F3, as relaxed in r²SCAN+rVV10 with no U, in fractional coordinates:
P1; a 5.498, b 8.649, c 11.746, α 89.3, β 90.0, γ 71.5
Sr 0.398 0.402 0.669
Sr 0.839 0.518 0.446
Sr 0.057 0.067 0.340
Sr 0.181 0.851 0.783
Sr 0.613 0.964 0.562
Ti 0.231 0.739 0.507
Ti 0.659 0.851 0.285
Ti 0.104 0.962 0.065
Ti 0.879 0.417 0.172
Ti 0.328 0.526 0.948
Ti 0.790 0.632 0.724
Ti 0.576 0.072 0.844
Ti 0.003 0.183 0.619
Ti 0.452 0.296 0.393
Hg 0.273 0.628 0.226
Hg 0.497 0.188 0.117
Hg 0.716 0.742 0.003
Pb 0.944 0.308 0.896
O 0.573 0.562 0.843
O 0.418 0.285 0.893
O 0.881 0.026 0.933
O 0.972 0.686 0.597
O 0.884 0.406 0.659
O 0.766 0.132 0.719
O 0.469 0.801 0.408
O 0.349 0.517 0.449
O 0.713 0.229 0.499
O 0.209 0.244 0.490
O 0.102 0.961 0.556
O 0.474 0.682 0.625
O 0.730 0.336 0.289
O 0.522 0.081 0.323
O 0.949 0.804 0.376
O 0.011 0.505 0.032
O 0.073 0.180 0.112
O 0.326 0.864 0.191
O 0.819 0.941 0.151
O 0.757 0.630 0.226
O 0.200 0.398 0.259
O 0.415 0.971 0.960
O 0.219 0.737 0.996
O 0.577 0.424 0.068
O 0.278 0.120 0.722
O 0.683 0.849 0.772
O 0.087 0.570 0.815
Sr has 11 or 12 O at 2.51–3.05 Å; Ti has 6 O at 1.83–2.12 Å; Hg has 2 or 6 O at 2.18–2.74 Å (uncounted ones from 2.64); Pb has 10 O at 2.46–2.93 Å (uncounted ones from 2.96).
By those neighbours, the Sr polyhedra share corners and faces with one another and form sheets; the Ti polyhedra share corners with one another and form a three-dimensional network; the Hg polyhedra share corners with one another and form isolated groups; no two Pb share an anion. All the bonds between cations and anions together form a three-dimensional network.

A calculation below may use another cell or other axes, or relax the structure again.

## The vibrations under pressure: polymorph F3 of Sr5Ti9Hg3PbO27

### Ordering F3-13 (P1)

It stands for 53% of the polymorph at 300 K. Its modes are its own, so what follows isn't averaged with other orderings.

The modes are from r²SCAN+rVV10, in our DFT code.

Pressure shortens bonds and usually raises their frequencies, and a mode that falls instead may point to a coming distortion. The elastic constants and the atoms' shifts under strain, from strained cells, gave the cell and the atoms for a small pressure of each sign. Each of those cells then had its force constants calculated as the relaxed one had, by displacements of 0.015 Å in r²SCAN+rVV10, in our DFT code.

### The squeezed cell

Its vectors, as rows in Å, are:

```
 5.4715   0.0022  -0.0038
 2.7321   8.1783  -0.0010
 0.0050   0.1405  11.6639
```

It returned this stress in GPa, positive in tension:

```
-1.9770   0.0050  -0.0256
 0.0050  -1.9564   0.0126
-0.0256   0.0126  -2.0393
```

So its pressure is +1.9914 GPa from the relaxed cell's -0.0005, at a volume -1.20% from it. The largest force left on an atom is 26.9 meV/Å. Its displaced cells returned these forces in eV/Å, with the shifts in Å:

```
at rest
O1 0.00870 -0.00384 -0.00219
O2 -0.00119 -0.00738 0.00244
O3 0.00083 0.00454 -0.00031
O4 0.00383 0.00374 -0.00110
O5 0.00051 -0.01287 -0.00028
O6 0.00045 0.00651 0.00067
O7 0.01517 0.00594 -0.00229
O8 0.00217 -0.00457 0.00443
O9 0.00266 0.00834 0.00395
O10 0.00600 0.00105 0.00078
O11 -0.00029 -0.00191 0.00090
O12 -0.01236 0.00389 -0.00052
O13 0.00663 0.00183 -0.00220
O14 0.00092 -0.00386 0.00539
O15 0.00299 0.00181 0.00098
O16 0.01704 0.00044 -0.01029
O17 0.00466 -0.00063 0.00468
O18 -0.00434 0.00072 0.00399
O19 0.00716 0.00369 0.00011
O20 0.00318 -0.00575 0.00261
O21 -0.00540 0.00010 0.00238
O22 0.00685 0.00121 -0.00121
O23 0.00188 -0.00241 0.00357
O24 -0.00348 -0.00360 0.00750
O25 -0.00295 -0.00095 0.00495
O26 0.00257 0.01065 0.00642
O27 -0.00717 0.00406 -0.00464
Ti1 -0.01046 -0.01434 0.00150
Ti2 -0.01247 -0.00361 -0.00358
Ti3 -0.00442 0.00260 -0.00745
Ti4 -0.02194 0.00222 -0.01546
Ti5 -0.00491 0.01673 -0.01502
Ti6 0.00582 0.00511 -0.00835
Ti7 -0.01806 0.00893 -0.00372
Ti8 0.00099 -0.01997 -0.00650
Ti9 -0.00445 -0.01205 -0.00320
Sr1 -0.00016 0.00275 0.00731
Sr2 0.00239 0.00245 0.00582
Sr3 0.00176 -0.00175 0.00113
Sr4 0.00408 -0.00310 0.00170
Sr5 -0.00063 -0.00159 0.00224
Hg1 0.00462 0.00282 0.00372
Hg2 -0.00083 0.00177 -0.00005
Hg3 0.00091 -0.00047 0.00084
Pb1 0.00068 0.00073 0.00840

O1 moved by 0.01500 0.00001 -0.00001
O1 -0.17174 -0.03545 0.09604
O2 0.01524 0.02861 0.00740
O3 0.00144 0.00541 0.00219
O4 0.02523 0.01661 -0.02709
O5 0.00936 -0.03101 -0.01636
O6 -0.00303 0.00911 0.00483
O7 0.01744 0.00645 -0.00755
O8 0.00284 -0.00765 0.00077
O9 0.00001 0.00875 0.00043
O10 0.00816 0.00152 -0.00223
O11 0.00128 0.00007 0.00041
O12 -0.01968 -0.00027 0.00431
O13 0.01102 0.00356 -0.01021
O14 0.00077 -0.00378 0.00251
O15 0.00119 0.00235 -0.00488
O16 0.04289 0.00675 -0.03057
O17 0.00474 0.00253 0.00435
O18 -0.00658 0.00098 0.00095
O19 0.01244 0.00573 -0.00073
O20 0.00326 -0.01105 -0.00046
O21 -0.00799 0.00160 -0.00357
O22 0.00511 0.00347 0.00177
O23 0.00967 -0.02299 -0.00921
O24 -0.01418 0.00304 -0.01139
O25 -0.00225 -0.00110 0.00735
O26 0.00613 0.04009 0.01286
O27 0.06627 0.00232 0.01440
Ti1 -0.01869 -0.01449 0.01100
Ti2 -0.01104 -0.00276 0.00404
Ti3 -0.00567 0.01162 -0.00355
Ti4 -0.02285 -0.00090 0.00221
Ti5 0.00125 0.01649 -0.01885
Ti6 0.03226 0.00761 -0.04261
Ti7 -0.01709 -0.01799 -0.01705
Ti8 0.00474 -0.01218 -0.00489
Ti9 -0.00506 -0.01296 0.00684
Sr1 0.00065 0.00429 0.01200
Sr2 0.00217 0.00470 0.01129
Sr3 0.00154 -0.00300 0.00389
Sr4 0.00420 -0.00751 0.00434
Sr5 0.00766 -0.01502 -0.00183
Hg1 0.00261 0.00356 -0.00271
Hg2 -0.00085 0.00278 -0.00550
Hg3 0.00246 -0.00484 0.00274
Pb1 0.00265 0.00496 0.00237

O1 moved by -0.01500 -0.00001 0.00001
O1 0.19142 0.02709 -0.09984
O2 -0.01777 -0.04420 -0.00267
O3 0.00023 0.00364 -0.00284
O4 -0.01724 -0.00911 0.02475
O5 -0.00850 0.00516 0.01571
O6 0.00396 0.00389 -0.00354
O7 0.01288 0.00542 0.00303
O8 0.00149 -0.00144 0.00817
O9 0.00533 0.00792 0.00750
O10 0.00384 0.00058 0.00383
O11 -0.00185 -0.00390 0.00140
O12 -0.00491 0.00789 -0.00494
O13 0.00219 0.00008 0.00594
O14 0.00108 -0.00396 0.00831
O15 0.00481 0.00127 0.00692
O16 -0.00934 -0.00597 0.01032
O17 0.00458 -0.00384 0.00502
O18 -0.00206 0.00044 0.00707
O19 0.00178 0.00159 0.00092
O20 0.00310 -0.00035 0.00571
O21 -0.00275 -0.00142 0.00845
O22 0.00859 -0.00108 -0.00423
O23 -0.00595 0.01859 0.01657
O24 0.00766 -0.01032 0.02661
O25 -0.00368 -0.00081 0.00254
O26 -0.00125 -0.01899 -0.00005
O27 -0.08140 0.00629 -0.02416
Ti1 -0.00234 -0.01414 -0.00815
Ti2 -0.01393 -0.00448 -0.01127
Ti3 -0.00315 -0.00651 -0.01142
Ti4 -0.02104 0.00538 -0.03343
Ti5 -0.01465 0.01630 -0.00806
Ti6 -0.01827 0.00477 0.02143
Ti7 -0.01908 0.03623 0.00980
Ti8 -0.00275 -0.02777 -0.00816
Ti9 -0.00382 -0.01113 -0.01340
Sr1 -0.00097 0.00119 0.00257
Sr2 0.00262 0.00016 0.00028
Sr3 0.00199 -0.00048 -0.00166
Sr4 0.00395 0.00139 -0.00098
Sr5 -0.00874 0.01121 0.00658
Hg1 0.00649 0.00197 0.01012
Hg2 -0.00093 0.00079 0.00546
Hg3 -0.00064 0.00393 -0.00107
Pb1 -0.00102 -0.00326 0.01491

O1 moved by 0.00475 0.01423 0.00000
O1 -0.07941 -0.13277 0.08759
O2 0.02080 0.02651 0.00249
O3 0.00370 0.01134 0.00093
O4 0.01631 0.01661 -0.02012
O5 -0.00363 -0.01945 0.00562
O6 -0.00071 0.01376 0.00390
O7 0.01659 0.00649 -0.00614
O8 0.00210 -0.00807 0.00190
O9 0.00168 0.00892 0.00275
O10 0.00636 0.00308 0.00024
O11 0.00118 0.00253 0.00139
O12 -0.02117 -0.00165 -0.00968
O13 0.00959 0.00321 -0.00883
O14 0.00058 -0.00196 0.00448
O15 0.00204 0.00178 -0.00294
O16 0.02926 0.00222 -0.02363
O17 0.00469 0.00437 0.00248
O18 -0.00584 0.00197 0.00255
O19 0.01158 0.00879 0.00363
O20 0.00286 -0.01169 0.00153
O21 -0.00736 0.00105 -0.00220
O22 0.00462 0.00985 -0.00116
O23 0.00045 -0.00829 0.00638
O24 -0.00595 -0.00154 -0.01976
O25 -0.00407 0.00475 0.00753
O26 0.01771 0.06082 0.00559
O27 0.02151 -0.00609 0.00648
Ti1 -0.01499 -0.01542 0.01004
Ti2 -0.01049 -0.00324 -0.00085
Ti3 -0.00727 -0.00307 -0.00409
Ti4 -0.01909 0.00169 0.00108
Ti5 -0.01599 0.04070 -0.01172
Ti6 0.03297 0.02864 -0.04304
Ti7 -0.01758 -0.03126 -0.01856
Ti8 0.00283 -0.02394 -0.00928
Ti9 -0.00528 -0.01288 0.00271
Sr1 -0.00001 0.00550 0.00988
Sr2 0.00171 0.00602 0.00885
Sr3 0.00152 -0.00362 0.00262
Sr4 0.00400 -0.00822 0.00528
Sr5 -0.00600 0.01264 -0.00626
Hg1 0.00455 0.00660 -0.00316
Hg2 0.00038 0.00046 -0.00270
Hg3 0.00238 -0.00551 0.00334
Pb1 0.00084 0.00840 0.00291

O1 moved by -0.00475 -0.01423 0.00000
O1 0.09472 0.12524 -0.09076
O2 -0.02384 -0.04194 0.00257
O3 -0.00195 -0.00234 -0.00149
O4 -0.00868 -0.00906 0.01803
O5 0.00462 -0.00617 -0.00606
O6 0.00172 -0.00076 -0.00268
O7 0.01372 0.00537 0.00160
O8 0.00223 -0.00104 0.00699
O9 0.00364 0.00778 0.00512
O10 0.00566 -0.00095 0.00130
O11 -0.00175 -0.00639 0.00040
O12 -0.00347 0.00937 0.00888
O13 0.00369 0.00046 0.00442
O14 0.00127 -0.00576 0.00631
O15 0.00396 0.00184 0.00495
O16 0.00492 -0.00138 0.00296
O17 0.00463 -0.00559 0.00693
O18 -0.00283 -0.00055 0.00547
O19 0.00273 -0.00139 -0.00334
O20 0.00350 0.00017 0.00371
O21 -0.00343 -0.00083 0.00696
O22 0.00901 -0.00761 -0.00115
O23 0.00333 0.00336 0.00073
O24 -0.00086 -0.00547 0.03477
O25 -0.00188 -0.00667 0.00232
O26 -0.01217 -0.03850 0.00686
O27 -0.03573 0.01407 -0.01571
Ti1 -0.00593 -0.01320 -0.00711
Ti2 -0.01446 -0.00396 -0.00637
Ti3 -0.00154 0.00838 -0.01090
Ti4 -0.02480 0.00268 -0.03195
Ti5 0.00533 -0.00710 -0.01773
Ti6 -0.01952 -0.01828 0.02331
Ti7 -0.01856 0.04922 0.01106
Ti8 -0.00093 -0.01604 -0.00361
Ti9 -0.00362 -0.01125 -0.00910
Sr1 -0.00031 -0.00001 0.00472
Sr2 0.00306 -0.00111 0.00280
Sr3 0.00201 0.00012 -0.00038
Sr4 0.00415 0.00200 -0.00194
Sr5 0.00548 -0.01707 0.01114
Hg1 0.00467 -0.00108 0.01065
Hg2 -0.00210 0.00329 0.00260
Hg3 -0.00055 0.00463 -0.00160
Pb1 0.00080 -0.00648 0.01439

O1 moved by 0.00001 0.00018 0.01500
O1 0.10458 0.05463 -0.21235
O2 -0.00776 -0.02947 -0.01362
O3 -0.00269 0.00514 -0.00902
O4 -0.01416 -0.01251 0.03158
O5 -0.01509 0.01221 0.01690
O6 0.00299 0.00710 -0.00627
O7 0.00908 0.00328 0.01207
O8 0.00188 0.00254 0.01382
O9 0.00660 0.00776 0.01088
O10 0.00274 0.00139 0.00716
O11 -0.00172 -0.00603 0.00229
O12 0.00776 -0.00821 0.03894
O13 -0.00038 -0.00156 0.01378
O14 0.00051 -0.00161 0.01251
O15 0.00936 -0.00055 0.01580
O16 0.00259 -0.00511 0.00723
O17 0.00531 -0.00372 0.00667
O18 -0.00144 0.00078 0.01179
O19 0.00750 0.00855 0.01480
O20 0.00315 -0.00057 0.01254
O21 -0.00041 -0.00215 0.01335
O22 0.01080 0.00355 -0.01009
O23 -0.00563 0.01756 0.01338
O24 -0.00516 -0.02259 0.05871
O25 -0.00438 -0.00214 -0.00185
O26 -0.00248 -0.02383 -0.00968
O27 -0.02677 0.00767 -0.03185
Ti1 -0.01066 -0.00747 -0.02666
Ti2 -0.01116 -0.00370 -0.02773
Ti3 -0.00639 -0.00843 -0.00813
Ti4 -0.02892 0.00858 -0.04555
Ti5 0.00929 0.02037 0.01242
Ti6 -0.02350 -0.00002 0.05073
Ti7 -0.01892 0.03057 0.02241
Ti8 -0.00221 -0.03049 -0.00929
Ti9 -0.00260 -0.01376 -0.02432
Sr1 -0.00002 -0.00067 -0.00253
Sr2 0.00309 -0.00030 -0.00439
Sr3 0.00162 -0.00022 -0.00570
Sr4 0.00527 0.00153 -0.00104
Sr5 -0.00082 -0.00372 0.01774
Hg1 0.00650 -0.00349 0.01107
Hg2 -0.00108 0.00373 0.01098
Hg3 -0.00064 0.00635 -0.00184
Pb1 -0.00566 -0.01098 0.01240

O1 moved by -0.00001 -0.00018 -0.01500
O1 -0.09006 -0.06507 0.21180
O2 0.00554 0.01483 0.01832
O3 0.00437 0.00399 0.00835
O4 0.02201 0.02021 -0.03433
O5 0.01633 -0.03835 -0.01756
O6 -0.00212 0.00589 0.00771
O7 0.02129 0.00862 -0.01674
O8 0.00245 -0.01171 -0.00496
O9 -0.00125 0.00890 -0.00291
O10 0.00927 0.00071 -0.00556
O11 0.00115 0.00230 -0.00043
O12 -0.03293 0.01629 -0.04087
O13 0.01364 0.00518 -0.01807
O14 0.00134 -0.00611 -0.00173
O15 -0.00341 0.00419 -0.01391
O16 0.03157 0.00597 -0.02774
O17 0.00403 0.00241 0.00262
O18 -0.00726 0.00066 -0.00387
O19 0.00683 -0.00115 -0.01460
O20 0.00322 -0.01089 -0.00735
O21 -0.01038 0.00235 -0.00857
O22 0.00295 -0.00104 0.00756
O23 0.00925 -0.02212 -0.00619
O24 -0.00179 0.01475 -0.04235
O25 -0.00150 0.00023 0.01184
O26 0.00747 0.04505 0.02286
O27 0.01250 0.00028 0.02284
Ti1 -0.01025 -0.02129 0.02981
Ti2 -0.01378 -0.00355 0.02066
Ti3 -0.00248 0.01354 -0.00665
Ti4 -0.01519 -0.00410 0.01452
Ti5 -0.02194 0.01276 -0.04108
Ti6 0.04086 0.01349 -0.07331
Ti7 -0.01721 -0.01274 -0.02988
Ti8 0.00422 -0.00939 -0.00389
Ti9 -0.00630 -0.01030 0.01785
Sr1 -0.00031 0.00621 0.01716
Sr2 0.00171 0.00517 0.01604
Sr3 0.00191 -0.00329 0.00797
Sr4 0.00291 -0.00769 0.00450
Sr5 -0.00035 0.00028 -0.01322
Hg1 0.00255 0.00904 -0.00394
Hg2 -0.00067 -0.00002 -0.01115
Hg3 0.00246 -0.00735 0.00345
Pb1 0.00734 0.01289 0.00505

O2 moved by 0.01500 0.00001 -0.00001
O1 0.02523 0.01442 -0.00910
O2 -0.10008 -0.02169 0.01434
O3 0.01030 -0.00961 0.00262
O4 0.00494 0.00382 -0.00197
O5 0.00393 -0.01446 0.00160
O6 0.00821 -0.00304 -0.01904
O7 0.01536 0.00584 -0.00274
O8 0.00229 -0.00459 0.00433
O9 0.00328 0.00875 0.00418
O10 0.00586 0.00134 0.00052
O11 0.00086 -0.00186 0.00206
O12 -0.01289 0.00440 -0.00072
O13 0.00709 0.00154 -0.00219
O14 0.00098 -0.00382 0.00548
O15 0.00315 0.00195 0.00119
O16 0.02282 -0.01118 -0.02848
O17 0.00618 0.00007 0.00395
O18 -0.00405 0.00094 0.00381
O19 0.00767 0.00426 0.00048
O20 0.00504 -0.00621 0.00251
O21 -0.00521 0.00030 0.00209
O22 0.01117 0.01942 -0.00870
O23 0.00459 0.00698 0.00663
O24 0.00601 0.00515 0.02316
O25 0.00431 0.00867 0.01249
O26 0.00556 0.00872 0.00470
O27 -0.00889 -0.00749 -0.00210
Ti1 -0.01106 -0.01456 0.00178
Ti2 -0.01246 -0.00342 -0.00347
Ti3 -0.01186 -0.00221 -0.00655
Ti4 -0.03150 0.00265 -0.01416
Ti5 0.02052 0.02507 -0.00925
Ti6 -0.00131 0.00515 -0.00165
Ti7 0.00257 0.00213 -0.00347
Ti8 -0.00687 -0.02021 -0.00897
Ti9 -0.00431 -0.01223 -0.00300
Sr1 -0.00006 0.00293 0.00717
Sr2 0.00358 0.00249 0.00533
Sr3 0.00176 -0.00179 0.00121
Sr4 0.00829 -0.00251 0.00163
Sr5 0.00104 0.00085 0.00106
Hg1 0.00777 0.00210 0.00152
Hg2 -0.00106 0.00105 0.00127
Hg3 0.00176 -0.00014 0.00151
Pb1 -0.00055 0.00009 0.00696

O2 moved by -0.01500 -0.00001 0.00001
O1 -0.00778 -0.02163 0.00465
O2 0.09980 0.00721 -0.00951
O3 -0.00869 0.01831 -0.00319
O4 0.00273 0.00367 -0.00023
O5 -0.00294 -0.01122 -0.00224
O6 -0.00739 0.01585 0.02013
O7 0.01499 0.00604 -0.00187
O8 0.00204 -0.00454 0.00453
O9 0.00203 0.00794 0.00368
O10 0.00615 0.00077 0.00102
O11 -0.00142 -0.00198 -0.00028
O12 -0.01182 0.00339 -0.00030
O13 0.00619 0.00213 -0.00222
O14 0.00086 -0.00392 0.00528
O15 0.00282 0.00168 0.00075
O16 0.01148 0.01215 0.00793
O17 0.00315 -0.00137 0.00545
O18 -0.00464 0.00049 0.00414
O19 0.00666 0.00311 -0.00028
O20 0.00133 -0.00527 0.00270
O21 -0.00559 -0.00009 0.00267
O22 0.00269 -0.01711 0.00627
O23 -0.00076 -0.01215 0.00039
O24 -0.01304 -0.01212 -0.00797
O25 -0.01018 -0.01074 -0.00268
O26 -0.00039 0.01290 0.00827
O27 -0.00535 0.01560 -0.00712
Ti1 -0.00987 -0.01409 0.00124
Ti2 -0.01248 -0.00380 -0.00364
Ti3 0.00297 0.00761 -0.00834
Ti4 -0.01243 0.00173 -0.01678
Ti5 -0.03062 0.00796 -0.02097
Ti6 0.01291 0.00489 -0.01506
Ti7 -0.03877 0.01612 -0.00394
Ti8 0.00884 -0.01968 -0.00395
Ti9 -0.00458 -0.01187 -0.00338
Sr1 -0.00026 0.00258 0.00746
Sr2 0.00120 0.00241 0.00635
Sr3 0.00177 -0.00171 0.00106
Sr4 -0.00012 -0.00370 0.00181
Sr5 -0.00430 -0.00412 0.00354
Hg1 0.00141 0.00346 0.00606
Hg2 -0.00060 0.00253 -0.00140
Hg3 0.00006 -0.00078 0.00016
Pb1 0.00191 0.00139 0.00982

O2 moved by 0.00475 0.01423 0.00000
O1 0.04878 0.02468 -0.02587
O2 -0.04749 -0.27501 -0.06173
O3 -0.02649 0.02775 -0.01775
O4 0.00412 0.00813 -0.00315
O5 -0.00096 -0.01889 -0.00218
O6 -0.01618 0.00322 0.02634
O7 0.01429 0.00718 -0.00075
O8 0.00217 -0.00413 0.00637
O9 0.00596 0.00596 0.01083
O10 0.00405 -0.00104 0.00579
O11 -0.00045 0.00439 0.00600
O12 -0.01311 0.00614 -0.00340
O13 0.00294 -0.00127 0.00484
O14 0.00091 -0.00266 0.00674
O15 0.00373 0.00294 0.00290
O16 -0.00323 0.00032 0.01149
O17 0.00561 -0.01024 0.00044
O18 -0.00486 0.00395 0.00112
O19 0.00923 0.00822 -0.00119
O20 0.00364 0.00048 0.00809
O21 -0.00209 -0.00292 0.00819
O22 0.03838 0.04642 -0.03434
O23 0.00029 0.05946 0.02024
O24 0.02131 -0.00466 0.03864
O25 0.01325 0.01034 0.01909
O26 0.00485 0.07085 0.02544
O27 -0.02129 0.03397 -0.02461
Ti1 -0.00967 -0.01934 -0.00060
Ti2 -0.01219 -0.00953 -0.00635
Ti3 -0.01436 -0.02447 0.01588
Ti4 -0.02542 0.01428 -0.03751
Ti5 0.01195 0.07522 0.00595
Ti6 0.00286 -0.01905 0.01335
Ti7 -0.01310 -0.00774 -0.01612
Ti8 0.00472 -0.01331 -0.02347
Ti9 -0.00513 -0.00871 -0.01302
Sr1 -0.00019 0.00332 0.00529
Sr2 0.00305 -0.00041 -0.00010
Sr3 0.00182 -0.00127 -0.00067
Sr4 0.00738 0.00622 0.01106
Sr5 -0.00046 0.02182 0.00793
Hg1 0.00390 0.01319 0.00122
Hg2 -0.00425 -0.01243 0.00255
Hg3 0.00076 -0.00303 -0.00359
Pb1 0.00093 -0.01832 0.01064

O2 moved by -0.00475 -0.01423 0.00000
O1 -0.03069 -0.03213 0.02109
O2 0.04311 0.25598 0.06337
O3 0.02869 -0.01851 0.01745
O4 0.00360 -0.00065 0.00088
O5 0.00218 -0.00701 0.00170
O6 0.01704 0.01047 -0.02496
O7 0.01602 0.00469 -0.00378
O8 0.00216 -0.00502 0.00253
O9 -0.00063 0.01073 -0.00287
O10 0.00797 0.00317 -0.00418
O11 -0.00014 -0.00813 -0.00417
O12 -0.01167 0.00155 0.00236
O13 0.01030 0.00491 -0.00918
O14 0.00094 -0.00500 0.00407
O15 0.00227 0.00067 -0.00090
O16 0.03738 -0.00001 -0.03236
O17 0.00371 0.00920 0.00899
O18 -0.00373 -0.00253 0.00701
O19 0.00496 -0.00086 0.00154
O20 0.00275 -0.01202 -0.00287
O21 -0.00867 0.00312 -0.00339
O22 -0.02542 -0.04491 0.03276
O23 0.00347 -0.06347 -0.01285
O24 -0.02790 -0.00303 -0.02328
O25 -0.01949 -0.01217 -0.00950
O26 0.00016 -0.05062 -0.01297
O27 0.00674 -0.02588 0.01503
Ti1 -0.01130 -0.00933 0.00354
Ti2 -0.01277 0.00232 -0.00097
Ti3 0.00572 0.02955 -0.03122
Ti4 -0.01865 -0.00990 0.00656
Ti5 -0.02059 -0.03029 -0.03085
Ti6 0.00868 0.02967 -0.02974
Ti7 -0.02242 0.01955 0.00675
Ti8 -0.00257 -0.02680 0.01038
Ti9 -0.00377 -0.01539 0.00650
Sr1 -0.00014 0.00222 0.00928
Sr2 0.00176 0.00536 0.01169
Sr3 0.00171 -0.00226 0.00288
Sr4 0.00081 -0.01268 -0.00726
Sr5 -0.00097 -0.02508 -0.00335
Hg1 0.00536 -0.00743 0.00552
Hg2 0.00259 0.01599 -0.00254
Hg3 0.00104 0.00205 0.00527
Pb1 0.00035 0.01995 0.00608

O2 moved by 0.00001 0.00018 0.01500
O1 0.01407 -0.00537 -0.01833
O2 0.01013 -0.08117 -0.11167
O3 -0.00281 0.00046 -0.01389
O4 0.00310 0.00465 0.00018
O5 0.00644 -0.01679 0.00108
O6 -0.02568 0.03015 0.02772
O7 0.01208 0.00603 0.00389
O8 0.00222 -0.00270 0.00916
O9 0.00687 0.00657 0.01346
O10 0.00327 0.00011 0.00821
O11 -0.00156 0.00499 0.00723
O12 -0.01211 0.00198 0.00142
O13 0.00200 0.00000 0.00770
O14 0.00106 -0.00255 0.01155
O15 0.00616 0.00166 0.00695
O16 -0.00740 0.01914 0.01664
O17 0.00444 -0.00546 0.00519
O18 -0.00294 0.00062 0.00677
O19 0.00557 0.00291 0.00240
O20 0.00257 0.00149 0.00999
O21 -0.00163 -0.00186 0.01119
O22 0.00528 -0.01152 -0.00994
O23 -0.00019 0.01830 0.01063
O24 0.01636 0.00949 0.02890
O25 0.00400 0.00986 0.00642
O26 0.00376 0.02122 0.00919
O27 -0.00842 -0.00301 -0.01722
Ti1 -0.01090 -0.01761 -0.00937
Ti2 -0.01300 -0.00695 -0.01424
Ti3 -0.00157 -0.00133 -0.00534
Ti4 -0.01988 0.00850 -0.04038
Ti5 0.00108 0.02306 0.02114
Ti6 0.00326 0.00598 -0.00065
Ti7 -0.01857 0.00659 0.02722
Ti8 0.01119 -0.02114 -0.02419
Ti9 -0.00528 -0.01042 -0.02102
Sr1 0.00013 0.00333 0.00181
Sr2 0.00241 -0.00001 -0.00039
Sr3 0.00200 -0.00126 -0.00403
Sr4 0.00333 0.00623 -0.00880
Sr5 -0.00309 0.00375 0.01863
Hg1 0.00263 0.00297 0.00652
Hg2 -0.00091 -0.00184 0.00562
Hg3 -0.00022 -0.00285 -0.00394
Pb1 0.00072 -0.00618 0.01662

O2 moved by -0.00001 -0.00018 -0.01500
O1 0.00313 -0.00251 0.01412
O2 -0.01318 0.06512 0.11666
O3 0.00440 0.00878 0.01321
O4 0.00455 0.00282 -0.00234
O5 -0.00566 -0.00885 -0.00164
O6 0.02723 -0.01791 -0.02679
O7 0.01826 0.00585 -0.00849
O8 0.00211 -0.00642 -0.00023
O9 -0.00156 0.01012 -0.00560
O10 0.00875 0.00199 -0.00668
O11 0.00100 -0.00887 -0.00545
O12 -0.01257 0.00586 -0.00245
O13 0.01128 0.00367 -0.01211
O14 0.00079 -0.00521 -0.00074
O15 -0.00018 0.00197 -0.00500
O16 0.04108 -0.01789 -0.03694
O17 0.00489 0.00410 0.00409
O18 -0.00577 0.00082 0.00113
O19 0.00878 0.00446 -0.00224
O20 0.00379 -0.01293 -0.00474
O21 -0.00917 0.00208 -0.00643
O22 0.00848 0.01404 0.00733
O23 0.00395 -0.02323 -0.00344
O24 -0.02298 -0.01641 -0.01365
O25 -0.00988 -0.01188 0.00360
O26 0.00140 0.00030 0.00372
O27 -0.00592 0.01100 0.00816
Ti1 -0.01000 -0.01103 0.01241
Ti2 -0.01195 -0.00029 0.00714
Ti3 -0.00731 0.00659 -0.00936
Ti4 -0.02399 -0.00401 0.00941
Ti5 -0.01058 0.01215 -0.05123
Ti6 0.00843 0.00412 -0.01635
Ti7 -0.01757 0.01062 -0.03468
Ti8 -0.00938 -0.01872 0.01123
Ti9 -0.00361 -0.01373 0.01464
Sr1 -0.00046 0.00216 0.01282
Sr2 0.00237 0.00490 0.01205
Sr3 0.00152 -0.00224 0.00631
Sr4 0.00486 -0.01248 0.01263
Sr5 0.00193 -0.00692 -0.01422
Hg1 0.00671 0.00308 0.00011
Hg2 -0.00074 0.00543 -0.00579
Hg3 0.00205 0.00196 0.00561
Pb1 0.00066 0.00758 0.00025

O3 moved by 0.01500 0.00001 -0.00001
O1 0.00929 -0.00106 -0.00573
O2 0.00837 -0.03950 -0.00072
O3 -0.19657 0.01639 -0.09072
O4 0.00158 0.00468 0.00167
O5 -0.00012 -0.01277 -0.00076
O6 -0.00749 0.00018 0.01223
O7 0.01337 0.00507 0.00214
O8 0.00231 -0.00375 0.00715
O9 0.00500 0.00758 0.00887
O10 0.00501 0.00035 0.00426
O11 -0.00070 0.00089 0.00371
O12 -0.00980 0.00370 0.00217
O13 0.00487 0.00171 0.00069
O14 0.00151 -0.00091 0.00850
O15 0.00633 0.00025 0.00611
O16 0.01894 0.00139 -0.01245
O17 0.01184 0.01516 0.02172
O18 0.01560 -0.00445 0.02232
O19 0.00144 0.00198 0.00337
O20 0.00344 -0.00582 0.00244
O21 -0.00277 0.00070 0.00591
O22 0.10484 0.01006 -0.02910
O23 0.00955 -0.02578 0.00425
O24 -0.00589 -0.00360 0.00435
O25 0.03004 0.00531 0.00984
O26 0.01039 0.04151 0.02411
O27 -0.01224 -0.00072 -0.00791
Ti1 -0.01031 -0.01447 -0.00560
Ti2 -0.01699 -0.00095 -0.01396
Ti3 -0.03050 0.00694 -0.02142
Ti4 -0.02207 -0.00769 -0.01936
Ti5 -0.00410 0.03849 -0.00080
Ti6 0.00792 -0.00912 -0.01076
Ti7 0.02554 -0.01177 0.04969
Ti8 0.00438 -0.01892 -0.01442
Ti9 -0.00538 -0.01245 -0.01090
Sr1 0.00002 0.00310 0.00515
Sr2 0.00274 0.00440 0.00376
Sr3 0.00244 -0.00243 -0.00313
Sr4 0.00688 -0.00309 0.00683
Sr5 0.00751 0.00581 0.00589
Hg1 0.00347 0.00579 0.00191
Hg2 -0.00426 -0.00007 0.00651
Hg3 0.00074 -0.00109 -0.00360
Pb1 0.00382 -0.00099 0.01582

O3 moved by -0.01500 -0.00001 0.00001
O1 0.00809 -0.00662 0.00138
O2 -0.01062 0.02497 0.00571
O3 0.20393 -0.00880 0.09487
O4 0.00610 0.00279 -0.00388
O5 0.00115 -0.01297 0.00021
O6 0.00870 0.01282 -0.01078
O7 0.01697 0.00681 -0.00671
O8 0.00203 -0.00538 0.00172
O9 0.00032 0.00910 -0.00096
O10 0.00702 0.00177 -0.00271
O11 0.00013 -0.00471 -0.00190
O12 -0.01491 0.00409 -0.00317
O13 0.00839 0.00195 -0.00509
O14 0.00035 -0.00679 0.00229
O15 -0.00033 0.00337 -0.00414
O16 0.01512 -0.00051 -0.00814
O17 -0.00269 -0.01622 -0.01228
O18 -0.02385 0.00578 -0.01403
O19 0.01278 0.00549 -0.00335
O20 0.00293 -0.00568 0.00274
O21 -0.00801 -0.00049 -0.00116
O22 -0.09120 -0.00764 0.02690
O23 -0.00582 0.02060 0.00289
O24 -0.00102 -0.00361 0.01066
O25 -0.03626 -0.00722 -0.00007
O26 -0.00507 -0.02061 -0.01139
O27 -0.00207 0.00884 -0.00137
Ti1 -0.01063 -0.01419 0.00858
Ti2 -0.00807 -0.00623 0.00675
Ti3 0.02299 -0.00233 0.00794
Ti4 -0.02181 0.01210 -0.01156
Ti5 -0.00573 -0.00491 -0.02922
Ti6 0.00371 0.01940 -0.00598
Ti7 -0.06915 0.03158 -0.06388
Ti8 -0.00237 -0.02103 0.00143
Ti9 -0.00352 -0.01166 0.00450
Sr1 -0.00034 0.00242 0.00947
Sr2 0.00205 0.00053 0.00789
Sr3 0.00110 -0.00109 0.00537
Sr4 0.00101 -0.00294 -0.00311
Sr5 -0.00829 -0.00828 -0.00155
Hg1 0.00576 -0.00018 0.00554
Hg2 0.00276 0.00348 -0.00679
Hg3 0.00108 0.00016 0.00530
Pb1 -0.00274 0.00209 0.00111

O3 moved by 0.00475 0.01423 0.00000
O1 0.00970 0.00364 -0.00291
O2 -0.01148 0.00991 -0.00291
O3 -0.05146 -0.09107 0.00051
O4 0.00306 0.00424 -0.00006
O5 0.00063 -0.01007 -0.00124
O6 -0.00213 0.00595 -0.00954
O7 0.01545 0.00602 -0.00293
O8 0.00230 -0.00300 0.00534
O9 0.00267 0.00856 0.00306
O10 0.00605 0.00074 0.00048
O11 -0.00012 -0.00362 0.00073
O12 -0.01072 0.00567 0.00139
O13 0.00605 0.00278 -0.00114
O14 0.00128 -0.00593 0.00538
O15 0.00255 0.00223 -0.00006
O16 0.01720 0.00677 -0.00908
O17 0.01504 0.00653 0.02369
O18 -0.00361 0.00101 0.00217
O19 0.00835 0.00363 -0.01117
O20 0.00291 -0.00151 0.00097
O21 -0.00425 0.00172 0.00499
O22 0.03128 -0.00763 -0.00457
O23 -0.00450 0.01162 -0.00048
O24 -0.00446 0.00340 0.00770
O25 -0.00153 -0.00486 0.00233
O26 0.01667 0.02339 0.02347
O27 -0.00664 0.01171 -0.00564
Ti1 -0.01040 -0.01415 0.00078
Ti2 -0.01417 -0.00309 -0.00004
Ti3 -0.00858 0.02721 -0.01165
Ti4 -0.02191 -0.01022 -0.01973
Ti5 -0.00549 -0.00466 -0.01939
Ti6 0.00456 -0.00734 -0.01230
Ti7 0.00067 0.03273 0.01220
Ti8 -0.00231 -0.01865 -0.00360
Ti9 -0.00465 -0.01190 -0.00454
Sr1 -0.00011 0.00165 0.00712
Sr2 0.00229 0.00047 0.00704
Sr3 0.00211 0.00014 0.00034
Sr4 0.00740 -0.00110 -0.00398
Sr5 0.00970 0.01804 -0.00076
Hg1 0.00465 0.00035 0.00525
Hg2 -0.00218 0.00578 0.00062
Hg3 0.00136 0.00124 0.00008
Pb1 -0.00327 -0.00829 0.01209

O3 moved by -0.00475 -0.01423 0.00000
O1 0.00765 -0.01124 -0.00159
O2 0.00900 -0.02477 0.00768
O3 0.05148 0.09826 -0.00098
O4 0.00463 0.00326 -0.00217
O5 0.00039 -0.01573 0.00061
O6 0.00298 0.00689 0.01101
O7 0.01489 0.00588 -0.00168
O8 0.00204 -0.00612 0.00353
O9 0.00268 0.00810 0.00489
O10 0.00595 0.00135 0.00111
O11 -0.00045 -0.00017 0.00111
O12 -0.01403 0.00212 -0.00245
O13 0.00719 0.00086 -0.00320
O14 0.00057 -0.00182 0.00540
O15 0.00341 0.00142 0.00199
O16 0.01693 -0.00591 -0.01141
O17 -0.00559 -0.00786 -0.01405
O18 -0.00526 0.00052 0.00557
O19 0.00604 0.00386 0.01137
O20 0.00346 -0.00994 0.00435
O21 -0.00650 -0.00152 -0.00016
O22 -0.01741 0.01012 0.00199
O23 0.00843 -0.01654 0.00776
O24 -0.00253 -0.01065 0.00735
O25 -0.00403 0.00292 0.00772
O26 -0.01181 -0.00200 -0.01094
O27 -0.00774 -0.00360 -0.00369
Ti1 -0.01052 -0.01457 0.00225
Ti2 -0.01071 -0.00423 -0.00705
Ti3 -0.00044 -0.02198 -0.00322
Ti4 -0.02198 0.01466 -0.01138
Ti5 -0.00432 0.03815 -0.01058
Ti6 0.00710 0.01749 -0.00426
Ti7 -0.03646 -0.01478 -0.01933
Ti8 0.00430 -0.02119 -0.00952
Ti9 -0.00427 -0.01215 -0.00194
Sr1 -0.00022 0.00386 0.00748
Sr2 0.00250 0.00439 0.00456
Sr3 0.00142 -0.00362 0.00191
Sr4 0.00075 -0.00495 0.00743
Sr5 -0.00968 -0.01910 0.00478
Hg1 0.00457 0.00534 0.00222
Hg2 0.00055 -0.00230 -0.00075
Hg3 0.00046 -0.00219 0.00158
Pb1 0.00456 0.00946 0.00473

O3 moved by 0.00001 0.00018 0.01500
O1 0.01122 -0.00334 -0.01085
O2 0.00163 -0.02669 -0.01085
O3 -0.09044 0.03508 -0.17431
O4 0.00124 0.00419 0.00444
O5 -0.00005 -0.01484 0.00111
O6 -0.00056 -0.00844 0.02883
O7 0.01041 0.00378 0.00790
O8 0.00257 -0.00305 0.01020
O9 0.00838 0.00578 0.01703
O10 0.00308 -0.00041 0.00988
O11 -0.00074 0.00484 0.00823
O12 -0.00885 0.00408 0.00588
O13 0.00342 0.00166 0.00518
O14 0.00131 0.00215 0.01374
O15 0.00981 -0.00191 0.01366
O16 0.02028 0.00053 -0.01649
O17 0.02089 0.02419 0.02743
O18 0.01195 -0.00555 0.02637
O19 -0.00290 -0.01496 0.03766
O20 0.00291 -0.00767 0.00453
O21 -0.00186 0.00190 0.01083
O22 0.02524 0.00698 -0.03225
O23 0.00682 -0.02330 -0.00538
O24 -0.00781 -0.00230 0.00013
O25 0.01365 -0.00738 0.02281
O26 0.01739 0.04202 0.02145
O27 -0.00880 0.00916 -0.01144
Ti1 -0.01103 -0.01583 -0.01581
Ti2 -0.01013 0.00242 -0.02965
Ti3 -0.03256 0.01140 -0.00469
Ti4 -0.02156 -0.01257 -0.02077
Ti5 -0.00234 0.03135 0.00938
Ti6 0.00412 -0.00995 -0.01338
Ti7 0.01051 -0.00858 0.07334
Ti8 0.00361 -0.01525 -0.03252
Ti9 -0.00698 -0.01302 -0.02205
Sr1 0.00037 0.00402 0.00205
Sr2 0.00187 0.00640 0.00319
Sr3 0.00219 -0.00367 -0.00799
Sr4 0.01007 -0.01246 -0.00072
Sr5 -0.00356 -0.00812 0.01776
Hg1 0.00289 0.00819 0.00182
Hg2 -0.00439 0.00147 0.00846
Hg3 0.00056 -0.00263 -0.00715
Pb1 0.00609 0.01032 0.02304

O3 moved by -0.00001 -0.00018 -0.01500
O1 0.00618 -0.00438 0.00653
O2 -0.00385 0.01168 0.01591
O3 0.09521 -0.02600 0.17422
O4 0.00640 0.00328 -0.00657
O5 0.00108 -0.01089 -0.00162
O6 0.00143 0.02177 -0.02799
O7 0.01989 0.00808 -0.01241
O8 0.00176 -0.00606 -0.00131
O9 -0.00304 0.01091 -0.00913
O10 0.00891 0.00251 -0.00830
O11 0.00016 -0.00864 -0.00638
O12 -0.01586 0.00371 -0.00685
O13 0.00985 0.00201 -0.00958
O14 0.00054 -0.00983 -0.00291
O15 -0.00378 0.00549 -0.01157
O16 0.01383 0.00038 -0.00421
O17 -0.01126 -0.02493 -0.01775
O18 -0.02051 0.00694 -0.01811
O19 0.01696 0.02184 -0.03642
O20 0.00345 -0.00386 0.00063
O21 -0.00892 -0.00166 -0.00603
O22 -0.01097 -0.00444 0.02947
O23 -0.00305 0.01835 0.01230
O24 0.00082 -0.00485 0.01477
O25 -0.01968 0.00551 -0.01306
O26 -0.01246 -0.02104 -0.00867
O27 -0.00552 -0.00107 0.00219
Ti1 -0.00991 -0.01284 0.01867
Ti2 -0.01469 -0.00953 0.02225
Ti3 0.02520 -0.00697 -0.00861
Ti4 -0.02232 0.01682 -0.01006
Ti5 -0.00744 0.00226 -0.03928
Ti6 0.00751 0.02023 -0.00344
Ti7 -0.05210 0.02764 -0.08358
Ti8 -0.00171 -0.02468 0.01943
Ti9 -0.00193 -0.01112 0.01558
Sr1 -0.00070 0.00149 0.01255
Sr2 0.00290 -0.00145 0.00849
Sr3 0.00133 0.00015 0.01020
Sr4 -0.00207 0.00639 0.00459
Sr5 0.00239 0.00510 -0.01321
Hg1 0.00637 -0.00260 0.00555
Hg2 0.00309 0.00165 -0.00897
Hg3 0.00126 0.00171 0.00878
Pb1 -0.00479 -0.00905 -0.00603

O4 moved by 0.01500 0.00001 -0.00001
O1 0.02993 0.00232 -0.02048
O2 -0.00008 -0.00747 0.00171
O3 -0.00144 0.00447 -0.00291
O4 -0.16202 -0.02343 0.07111
O5 -0.00133 -0.00241 0.00225
O6 -0.00333 0.00504 0.00342
O7 0.04960 0.01569 -0.02069
O8 0.00952 -0.02063 -0.00393
O9 0.00361 0.00988 0.00524
O10 0.00393 0.00846 0.00029
O11 0.01733 0.04296 0.00174
O12 0.05479 0.00452 0.01226
O13 0.00931 0.00217 -0.00494
O14 0.00112 -0.00299 0.00569
O15 -0.00305 0.00636 -0.01726
O16 0.01925 0.00145 -0.01405
O17 0.00481 -0.00098 0.00250
O18 -0.00637 0.00152 -0.00053
O19 0.00970 0.00454 -0.00705
O20 0.00317 -0.00853 -0.00099
O21 -0.00706 0.00080 0.00063
O22 0.00989 0.00144 -0.00486
O23 0.00237 -0.00457 0.00155
O24 -0.00472 -0.00280 0.00392
O25 0.00032 -0.00099 0.00845
O26 0.00499 -0.00529 -0.01619
O27 -0.00916 0.00103 -0.00044
Ti1 -0.01131 -0.01811 0.00193
Ti2 -0.01023 -0.00726 0.00913
Ti3 -0.00582 0.00213 -0.00035
Ti4 -0.02248 0.00269 -0.00961
Ti5 -0.01116 0.01591 -0.00754
Ti6 0.00820 0.01282 -0.02570
Ti7 -0.01923 0.02017 0.00021
Ti8 0.00124 -0.03759 -0.01907
Ti9 -0.00602 -0.00602 0.00058
Sr1 0.00789 0.01103 0.01153
Sr2 0.00199 0.00363 0.00925
Sr3 0.00166 -0.00429 0.00366
Sr4 0.00422 -0.00372 0.00369
Sr5 0.00016 -0.00314 0.00276
Hg1 0.00280 0.00174 -0.00012
Hg2 -0.00202 0.00289 -0.00448
Hg3 0.02268 -0.02680 0.00327
Pb1 0.00229 0.00138 0.01440

O4 moved by -0.01500 -0.00001 0.00001
O1 -0.01255 -0.00987 0.01591
O2 -0.00229 -0.00729 0.00317
O3 0.00309 0.00461 0.00225
O4 0.16648 0.03013 -0.07197
O5 0.00240 -0.02303 -0.00288
O6 0.00413 0.00790 -0.00206
O7 -0.01831 -0.00352 0.01552
O8 -0.00511 0.01104 0.01248
O9 0.00175 0.00682 0.00268
O10 0.00814 -0.00616 0.00125
O11 -0.01782 -0.04544 0.00017
O12 -0.07963 0.00277 -0.01281
O13 0.00402 0.00150 0.00050
O14 0.00075 -0.00473 0.00511
O15 0.00869 -0.00272 0.01922
O16 0.01485 -0.00056 -0.00660
O17 0.00451 -0.00029 0.00683
O18 -0.00235 -0.00007 0.00841
O19 0.00466 0.00285 0.00718
O20 0.00320 -0.00301 0.00617
O21 -0.00376 -0.00059 0.00409
O22 0.00386 0.00098 0.00235
O23 0.00139 -0.00028 0.00556
O24 -0.00226 -0.00437 0.01100
O25 -0.00617 -0.00091 0.00151
O26 0.00035 0.02658 0.02881
O27 -0.00529 0.00715 -0.00892
Ti1 -0.00602 -0.01079 -0.00114
Ti2 -0.01482 -0.00003 -0.01607
Ti3 -0.00305 0.00306 -0.01443
Ti4 -0.02139 0.00174 -0.02121
Ti5 0.00131 0.01755 -0.02240
Ti6 0.00276 -0.00405 0.01138
Ti7 -0.01692 -0.00214 -0.00757
Ti8 0.00075 -0.00270 0.00579
Ti9 -0.00293 -0.01789 -0.00690
Sr1 -0.00828 -0.00583 0.00271
Sr2 0.00280 0.00129 0.00246
Sr3 0.00189 0.00074 -0.00137
Sr4 0.00394 -0.00249 -0.00027
Sr5 -0.00142 -0.00004 0.00173
Hg1 0.00652 0.00398 0.00748
Hg2 0.00046 0.00068 0.00439
Hg3 -0.02146 0.02732 -0.00192
Pb1 -0.00091 0.00009 0.00247

O4 moved by 0.00475 0.01423 0.00000
O1 0.02754 0.00675 -0.02354
O2 -0.00078 -0.00304 0.00304
O3 0.00102 0.00469 -0.00069
O4 -0.07243 -0.14015 0.05289
O5 0.00609 0.02534 -0.00595
O6 0.00161 0.01333 0.00567
O7 0.02142 0.00337 -0.01463
O8 -0.00512 -0.00068 0.01229
O9 0.00326 0.01452 0.00328
O10 0.01326 -0.00006 0.00223
O11 0.03371 0.03615 -0.00314
O12 0.02086 -0.00251 0.00702
O13 0.00850 0.00437 -0.00176
O14 0.00077 0.00004 0.00277
O15 0.00120 -0.00108 -0.01392
O16 0.01903 0.00114 -0.01349
O17 0.00456 0.00085 0.00389
O18 -0.00611 0.00116 0.00010
O19 0.00884 0.00409 -0.00501
O20 0.00315 -0.00979 0.00102
O21 -0.00650 0.00213 0.00251
O22 0.00718 0.00199 -0.00097
O23 0.00183 -0.00598 0.00089
O24 -0.00496 -0.00275 0.00325
O25 -0.00195 0.00230 0.00761
O26 -0.00283 -0.00133 0.01646
O27 -0.01223 0.00115 -0.01365
Ti1 -0.00179 0.01240 -0.00809
Ti2 -0.01129 -0.00375 0.00774
Ti3 -0.00454 0.00314 -0.00351
Ti4 -0.02133 0.00242 -0.01276
Ti5 -0.01032 0.01400 -0.00479
Ti6 0.00432 0.02404 -0.00874
Ti7 -0.01776 0.00611 -0.00776
Ti8 -0.00149 -0.05648 -0.01913
Ti9 -0.00574 -0.02334 -0.00140
Sr1 0.00509 0.01696 0.01193
Sr2 0.00217 0.00515 0.00761
Sr3 0.00177 -0.00539 0.00520
Sr4 0.00399 -0.00469 0.00287
Sr5 -0.00014 -0.00501 0.00360
Hg1 0.00784 -0.00412 0.00263
Hg2 -0.00094 0.00794 -0.00378
Hg3 -0.02213 0.05010 -0.01148
Pb1 0.00131 0.00454 0.01172

O4 moved by -0.00475 -0.01423 0.00000
O1 -0.01028 -0.01463 0.01923
O2 -0.00162 -0.01171 0.00187
O3 0.00066 0.00436 0.00009
O4 0.08223 0.14593 -0.05492
O5 -0.00519 -0.05196 0.00567
O6 -0.00077 -0.00029 -0.00421
O7 0.00875 0.00855 0.01021
O8 0.00948 -0.00836 -0.00346
O9 0.00199 0.00217 0.00454
O10 -0.00122 0.00210 -0.00073
O11 -0.03340 -0.03912 0.00461
O12 -0.04601 0.01052 -0.00816
O13 0.00476 -0.00071 -0.00268
O14 0.00108 -0.00783 0.00797
O15 0.00473 0.00458 0.01609
O16 0.01505 -0.00025 -0.00710
O17 0.00476 -0.00213 0.00548
O18 -0.00255 0.00025 0.00791
O19 0.00545 0.00327 0.00530
O20 0.00321 -0.00165 0.00422
O21 -0.00430 -0.00192 0.00222
O22 0.00653 0.00041 -0.00145
O23 0.00194 0.00117 0.00627
O24 -0.00200 -0.00443 0.01175
O25 -0.00391 -0.00427 0.00236
O26 0.00799 0.02249 -0.00381
O27 -0.00213 0.00706 0.00429
Ti1 -0.01835 -0.04151 0.01074
Ti2 -0.01369 -0.00337 -0.01506
Ti3 -0.00430 0.00208 -0.01144
Ti4 -0.02255 0.00197 -0.01813
Ti5 0.00055 0.01943 -0.02529
Ti6 0.00660 -0.01381 -0.00617
Ti7 -0.01835 0.01194 0.00026
Ti8 0.00352 0.01664 0.00611
Ti9 -0.00312 -0.00079 -0.00492
Sr1 -0.00597 -0.01238 0.00169
Sr2 0.00262 -0.00028 0.00401
Sr3 0.00176 0.00194 -0.00291
Sr4 0.00417 -0.00149 0.00052
Sr5 -0.00113 0.00184 0.00082
Hg1 0.00135 0.00965 0.00483
Hg2 -0.00068 -0.00432 0.00373
Hg3 0.02226 -0.04800 0.01261
Pb1 0.00005 -0.00310 0.00506

O4 moved by 0.00001 0.00018 0.01500
O1 -0.01727 -0.01528 0.03109
O2 -0.00207 -0.00918 0.00372
O3 0.00363 0.00473 0.00519
O4 0.07607 0.03652 -0.19505
O5 -0.00067 -0.03495 -0.00860
O6 0.00360 0.00609 -0.00589
O7 0.00921 0.00150 0.01566
O8 -0.00560 0.00856 0.00715
O9 0.00042 0.01052 -0.00262
O10 0.00586 -0.00047 -0.00587
O11 -0.00833 -0.02338 -0.01311
O12 -0.03479 0.00701 -0.02458
O13 0.00469 0.00251 0.00434
O14 0.00114 -0.00758 0.00801
O15 0.00156 -0.01096 0.04795
O16 0.01237 -0.00193 -0.00056
O17 0.00451 0.00051 0.00954
O18 0.00084 -0.00149 0.01495
O19 0.00246 0.00169 0.01514
O20 0.00346 -0.00044 0.01179
O21 -0.00384 -0.00023 0.00811
O22 0.00188 0.00118 0.00679
O23 0.00146 0.00292 0.01060
O24 0.00121 -0.00604 0.01864
O25 -0.00617 0.00134 -0.00152
O26 -0.01164 0.04250 0.03704
O27 0.00370 -0.00349 0.01747
Ti1 -0.00061 -0.01103 0.02516
Ti2 -0.02209 0.00470 -0.03133
Ti3 -0.00143 0.00206 -0.02476
Ti4 -0.02184 0.00046 -0.03215
Ti5 -0.00039 0.02210 -0.03675
Ti6 0.00026 -0.00898 0.03647
Ti7 -0.01843 -0.00734 -0.00873
Ti8 0.00294 -0.00341 0.01545
Ti9 -0.00309 -0.01558 -0.00495
Sr1 0.00236 0.00654 0.02327
Sr2 0.00343 -0.00069 -0.00221
Sr3 0.00246 0.00275 -0.00165
Sr4 0.00384 -0.00172 -0.00353
Sr5 -0.00125 0.00197 0.00036
Hg1 0.00393 0.00638 0.01247
Hg2 -0.00191 -0.00364 0.00378
Hg3 0.00538 -0.00447 0.01867
Pb1 -0.00130 -0.00223 -0.00491

O4 moved by -0.00001 -0.00018 -0.01500
O1 0.03420 0.00741 -0.03471
O2 -0.00033 -0.00563 0.00113
O3 -0.00195 0.00436 -0.00582
O4 -0.06592 -0.02601 0.18934
O5 0.00169 0.00896 0.00782
O6 -0.00269 0.00686 0.00707
O7 0.02096 0.01046 -0.02015
O8 0.00992 -0.01766 0.00180
O9 0.00489 0.00611 0.01054
O10 0.00603 0.00267 0.00743
O11 0.00748 0.01935 0.01509
O12 0.01017 0.00096 0.02320
O13 0.00852 0.00113 -0.00864
O14 0.00071 -0.00011 0.00289
O15 0.00459 0.01495 -0.04714
O16 0.02167 0.00278 -0.01993
O17 0.00481 -0.00175 -0.00013
O18 -0.00949 0.00292 -0.00693
O19 0.01183 0.00571 -0.01491
O20 0.00289 -0.01104 -0.00652
O21 -0.00691 0.00042 -0.00327
O22 0.01180 0.00126 -0.00919
O23 0.00231 -0.00769 -0.00341
O24 -0.00811 -0.00119 -0.00351
O25 0.00023 -0.00322 0.01131
O26 0.01635 -0.02039 -0.02365
O27 -0.01773 0.01144 -0.02623
Ti1 -0.01846 -0.01775 -0.02268
Ti2 -0.00266 -0.01200 0.02402
Ti3 -0.00742 0.00310 0.00980
Ti4 -0.02203 0.00400 0.00106
Ti5 -0.00934 0.01147 0.00650
Ti6 0.00814 0.01639 -0.04898
Ti7 -0.01772 0.02503 0.00136
Ti8 -0.00093 -0.03625 -0.02827
Ti9 -0.00578 -0.00853 -0.00162
Sr1 -0.00319 -0.00199 -0.00945
Sr2 0.00133 0.00560 0.01379
Sr3 0.00106 -0.00625 0.00381
Sr4 0.00432 -0.00447 0.00688
Sr5 -0.00003 -0.00508 0.00413
Hg1 0.00530 -0.00078 -0.00489
Hg2 0.00035 0.00719 -0.00362
Hg3 -0.00354 0.00364 -0.01690
Pb1 0.00263 0.00366 0.02161

O5 moved by 0.01500 0.00001 -0.00001
O1 0.01764 -0.01114 -0.01775
O2 0.00226 -0.01021 0.00862
O3 0.00021 0.00487 -0.00088
O4 0.00195 0.01024 -0.00232
O5 -0.10701 -0.01726 -0.00166
O6 0.02211 0.01807 -0.00428
O7 0.01447 0.00567 -0.00171
O8 0.00549 -0.00283 -0.00128
O9 0.01320 0.01517 0.02076
O10 0.00838 -0.01214 -0.01131
O11 0.00178 0.00846 0.00614
O12 0.00704 -0.00732 0.00352
O13 0.00764 0.00120 -0.00217
O14 0.00263 -0.00451 0.00425
O15 0.00392 0.00192 0.00226
O16 0.01673 0.00051 -0.01009
O17 0.00479 -0.00076 0.00442
O18 -0.00406 0.00097 0.00455
O19 0.00719 0.00336 -0.00028
O20 0.00336 -0.00552 0.00310
O21 -0.00550 0.00006 0.00248
O22 0.00748 0.00116 -0.00234
O23 0.00313 -0.00149 0.00516
O24 -0.00221 -0.00316 0.00802
O25 -0.00566 -0.00654 0.00484
O26 0.00452 0.00229 0.00209
O27 -0.00556 0.01844 0.00781
Ti1 -0.01342 -0.01953 -0.00386
Ti2 -0.01306 -0.00272 -0.00407
Ti3 -0.00479 0.00148 -0.00754
Ti4 -0.02187 0.00223 -0.01581
Ti5 -0.01480 0.01419 -0.01746
Ti6 0.02001 0.00920 -0.00664
Ti7 -0.02084 0.01367 0.00277
Ti8 0.01631 -0.02301 -0.00751
Ti9 -0.01618 -0.00908 -0.00187
Sr1 0.00409 0.00430 0.00484
Sr2 0.00248 0.00215 0.00595
Sr3 0.00318 -0.00186 0.00031
Sr4 0.00412 -0.00276 0.00130
Sr5 0.00333 -0.00261 0.00500
Hg1 0.02681 0.00345 0.00268
Hg2 -0.00291 0.00038 0.00196
Hg3 -0.00099 0.00017 -0.00124
Pb1 0.00255 0.00085 0.00928

O5 moved by -0.01500 -0.00001 0.00001
O1 -0.00020 0.00354 0.01351
O2 -0.00461 -0.00460 -0.00353
O3 0.00148 0.00419 0.00026
O4 0.00568 -0.00293 0.00020
O5 0.10444 -0.00857 0.00105
O6 -0.02122 -0.00558 0.00575
O7 0.01587 0.00622 -0.00288
O8 -0.00112 -0.00626 0.00996
O9 -0.00783 0.00142 -0.01299
O10 0.00344 0.01415 0.01281
O11 -0.00243 -0.01204 -0.00424
O12 -0.03176 0.01559 -0.00468
O13 0.00564 0.00246 -0.00223
O14 -0.00079 -0.00323 0.00655
O15 0.00204 0.00172 -0.00030
O16 0.01734 0.00037 -0.01049
O17 0.00453 -0.00050 0.00493
O18 -0.00462 0.00046 0.00342
O19 0.00711 0.00402 0.00051
O20 0.00300 -0.00597 0.00214
O21 -0.00531 0.00015 0.00229
O22 0.00620 0.00125 -0.00008
O23 0.00063 -0.00332 0.00197
O24 -0.00472 -0.00403 0.00699
O25 -0.00029 0.00483 0.00498
O26 0.00054 0.01881 0.01067
O27 -0.00899 -0.01022 -0.01701
Ti1 -0.00740 -0.00933 0.00692
Ti2 -0.01188 -0.00450 -0.00310
Ti3 -0.00406 0.00372 -0.00736
Ti4 -0.02200 0.00220 -0.01512
Ti5 0.00499 0.01918 -0.01260
Ti6 -0.00824 0.00118 -0.01002
Ti7 -0.01518 0.00436 -0.01027
Ti8 -0.01414 -0.01703 -0.00555
Ti9 0.00730 -0.01493 -0.00453
Sr1 -0.00442 0.00127 0.00966
Sr2 0.00230 0.00275 0.00571
Sr3 0.00035 -0.00165 0.00193
Sr4 0.00404 -0.00343 0.00208
Sr5 -0.00460 -0.00061 -0.00039
Hg1 -0.01402 0.00223 0.00476
Hg2 0.00124 0.00313 -0.00206
Hg3 0.00281 -0.00107 0.00292
Pb1 -0.00118 0.00062 0.00752

O5 moved by 0.00475 0.01423 0.00000
O1 -0.00564 -0.00731 0.01687
O2 -0.00170 -0.01363 0.00060
O3 0.00075 0.00747 -0.00236
O4 0.01305 0.04145 -0.02294
O5 -0.03573 -0.21686 -0.04325
O6 0.03558 0.02463 -0.01760
O7 0.01436 0.00870 -0.00310
O8 0.00536 -0.00952 -0.00085
O9 0.02352 0.00805 0.03327
O10 -0.01014 0.00742 0.01560
O11 -0.00013 0.05021 0.01899
O12 -0.03146 0.01582 -0.01471
O13 0.00387 -0.00106 0.00416
O14 0.00138 0.00183 0.01085
O15 0.00326 0.00342 -0.00038
O16 0.01449 -0.00194 -0.00625
O17 0.00473 0.00003 0.00572
O18 -0.00355 0.00218 0.00623
O19 0.00684 0.00536 0.00257
O20 0.00321 -0.00554 0.00427
O21 -0.00289 -0.00235 0.00681
O22 0.00729 0.00297 -0.00413
O23 0.00248 0.00317 0.00951
O24 -0.00024 -0.00611 0.01352
O25 -0.01439 0.03375 -0.01896
O26 0.00332 0.05790 0.01972
O27 0.01086 0.02109 0.01798
Ti1 -0.01317 -0.03636 0.01231
Ti2 -0.01209 -0.00918 -0.00691
Ti3 -0.00509 -0.00361 -0.00935
Ti4 -0.02175 0.00548 -0.02361
Ti5 -0.00358 0.02659 -0.03209
Ti6 0.00465 -0.00067 -0.01457
Ti7 -0.01720 -0.00853 0.01219
Ti8 0.01383 -0.00718 -0.00845
Ti9 -0.01333 0.00036 -0.02033
Sr1 0.00296 0.01354 0.01243
Sr2 0.00245 0.00301 0.00406
Sr3 0.00261 -0.00424 -0.00414
Sr4 0.00408 -0.00253 -0.00005
Sr5 -0.00107 0.00869 0.00867
Hg1 0.00940 0.01453 0.00818
Hg2 -0.00536 -0.01361 0.00453
Hg3 0.00372 -0.01467 0.00322
Pb1 0.00041 -0.00274 0.00179

O5 moved by -0.00475 -0.01423 0.00000
O1 0.02298 -0.00083 -0.02122
O2 -0.00080 -0.00100 0.00416
O3 0.00097 0.00165 0.00182
O4 -0.00527 -0.03348 0.02036
O5 0.03938 0.19494 0.04380
O6 -0.03574 -0.01167 0.01936
O7 0.01604 0.00312 -0.00155
O8 -0.00113 0.00036 0.00985
O9 -0.01854 0.00900 -0.02590
O10 0.02231 -0.00494 -0.01405
O11 -0.00042 -0.05505 -0.01756
O12 0.00656 -0.00833 0.01357
O13 0.00941 0.00476 -0.00859
O14 0.00044 -0.00954 -0.00008
O15 0.00269 0.00017 0.00227
O16 0.01960 0.00280 -0.01436
O17 0.00460 -0.00125 0.00362
O18 -0.00513 -0.00076 0.00173
O19 0.00747 0.00202 -0.00235
O20 0.00315 -0.00599 0.00097
O21 -0.00792 0.00259 -0.00205
O22 0.00638 -0.00052 0.00177
O23 0.00128 -0.00803 -0.00237
O24 -0.00672 -0.00110 0.00146
O25 0.00879 -0.03601 0.02936
O26 0.00195 -0.03618 -0.00674
O27 -0.02486 -0.01303 -0.02698
Ti1 -0.00787 0.00808 -0.00920
Ti2 -0.01284 0.00198 -0.00019
Ti3 -0.00375 0.00881 -0.00559
Ti4 -0.02213 -0.00106 -0.00728
Ti5 -0.00621 0.00702 0.00209
Ti6 0.00562 0.01614 -0.00037
Ti7 -0.01895 0.02618 -0.01992
Ti8 -0.01344 -0.04117 -0.00745
Ti9 0.00466 -0.02465 0.01398
Sr1 -0.00337 -0.00784 0.00177
Sr2 0.00233 0.00191 0.00759
Sr3 0.00089 0.00072 0.00645
Sr4 0.00408 -0.00369 0.00346
Sr5 -0.00027 -0.01212 -0.00378
Hg1 0.00086 -0.00919 -0.00067
Hg2 0.00374 0.01724 -0.00468
Hg3 -0.00180 0.01371 -0.00146
Pb1 0.00096 0.00426 0.01497

O5 moved by 0.00001 0.00018 0.01500
O1 -0.00770 0.00779 0.01532
O2 0.00074 -0.01017 0.00378
O3 0.00033 0.00374 0.00102
O4 0.00651 -0.00282 -0.00945
O5 -0.00061 -0.06085 -0.09437
O6 0.00474 0.00313 -0.01171
O7 0.01532 0.00508 -0.00043
O8 0.00070 -0.00749 0.00555
O9 0.01971 0.01882 0.02142
O10 -0.00708 0.01642 0.00876
O11 -0.00151 0.01034 0.00509
O12 -0.01531 0.00093 -0.01190
O13 0.00339 0.00086 0.00561
O14 0.00116 0.00115 0.01182
O15 0.00379 0.00108 0.00274
O16 0.01444 -0.00043 -0.00376
O17 0.00476 0.00063 0.01001
O18 -0.00184 0.00066 0.00915
O19 0.00497 0.00398 0.00560
O20 0.00303 -0.00507 0.00852
O21 -0.00269 -0.00081 0.00919
O22 0.00622 0.00044 0.00024
O23 0.00175 0.00218 0.00962
O24 -0.00062 -0.00446 0.01484
O25 -0.00622 -0.00742 -0.00432
O26 0.00376 0.02439 0.01059
O27 0.00597 0.02038 0.00350
Ti1 -0.00980 -0.01651 0.00627
Ti2 -0.01241 -0.00604 -0.01266
Ti3 -0.00437 0.00018 -0.01555
Ti4 -0.02172 0.00191 -0.02967
Ti5 -0.00120 0.01912 -0.02978
Ti6 0.00364 -0.00619 0.02140
Ti7 -0.01864 0.00713 0.00166
Ti8 0.00374 -0.02334 0.02861
Ti9 -0.00898 -0.00905 -0.01891
Sr1 0.00034 0.00973 0.00320
Sr2 0.00239 0.00307 0.00145
Sr3 0.00229 -0.00358 -0.00371
Sr4 0.00407 -0.00265 -0.00252
Sr5 -0.00084 0.00532 -0.00333
Hg1 0.00412 0.00719 0.01487
Hg2 -0.00187 -0.00259 0.00469
Hg3 0.00178 -0.00457 0.00592
Pb1 -0.00032 -0.00157 0.00169

O5 moved by -0.00001 -0.00018 -0.01500
O1 0.02479 -0.01521 -0.01948
O2 -0.00307 -0.00465 0.00109
O3 0.00130 0.00530 -0.00168
O4 0.00115 0.01023 0.00735
O5 0.00238 0.03505 0.09382
O6 -0.00376 0.00995 0.01300
O7 0.01497 0.00683 -0.00412
O8 0.00368 -0.00158 0.00335
O9 -0.01466 -0.00238 -0.01371
O10 0.01922 -0.01456 -0.00716
O11 0.00093 -0.01395 -0.00324
O12 -0.00934 0.00679 0.01091
O13 0.00986 0.00278 -0.01000
O14 0.00068 -0.00889 -0.00104
O15 0.00222 0.00256 -0.00075
O16 0.01965 0.00133 -0.01682
O17 0.00456 -0.00192 -0.00061
O18 -0.00684 0.00077 -0.00117
O19 0.00934 0.00340 -0.00538
O20 0.00333 -0.00640 -0.00334
O21 -0.00809 0.00101 -0.00443
O22 0.00752 0.00198 -0.00271
O23 0.00200 -0.00698 -0.00247
O24 -0.00635 -0.00272 0.00016
O25 0.00030 0.00563 0.01409
O26 0.00136 -0.00321 0.00223
O27 -0.02016 -0.01200 -0.01281
Ti1 -0.01112 -0.01226 -0.00341
Ti2 -0.01254 -0.00120 0.00548
Ti3 -0.00449 0.00503 0.00066
Ti4 -0.02216 0.00252 -0.00126
Ti5 -0.00854 0.01433 -0.00025
Ti6 0.00793 0.01690 -0.03810
Ti7 -0.01748 0.01080 -0.00895
Ti8 -0.00183 -0.01719 -0.04156
Ti9 0.00016 -0.01502 0.01246
Sr1 -0.00078 -0.00401 0.01066
Sr2 0.00240 0.00182 0.01020
Sr3 0.00123 0.00009 0.00594
Sr4 0.00409 -0.00354 0.00591
Sr5 -0.00052 -0.00863 0.00846
Hg1 0.00477 -0.00154 -0.00740
Hg2 0.00019 0.00610 -0.00473
Hg3 0.00002 0.00365 -0.00429
Pb1 0.00167 0.00301 0.01513

O6 moved by 0.01500 0.00001 -0.00001
O1 0.00518 -0.00397 0.00038
O2 0.00671 -0.02748 -0.02378
O3 -0.00720 0.00463 -0.00140
O4 0.00008 0.00625 0.00203
O5 0.02223 0.01778 0.00368
O6 -0.16996 0.00344 0.08042
O7 0.01795 0.00515 -0.00610
O8 0.00154 -0.00374 0.00442
O9 -0.00619 0.01555 -0.01726
O10 0.04075 -0.00094 -0.00573
O11 0.00431 -0.02509 -0.01159
O12 -0.00841 0.00213 0.00287
O13 0.00978 0.00338 -0.00945
O14 0.00047 -0.00696 0.00150
O15 0.00101 0.00191 -0.00175
O16 0.02080 0.00007 -0.01492
O17 0.00522 -0.00328 0.00141
O18 -0.00622 0.00143 -0.00057
O19 0.01011 0.00445 -0.00495
O20 0.00354 -0.00662 -0.00065
O21 -0.00740 0.00099 -0.00181
O22 0.02470 0.00283 -0.01641
O23 0.00238 -0.00298 0.00268
O24 -0.00620 -0.00341 0.00387
O25 0.06342 -0.01580 0.02900
O26 0.00702 0.03048 0.00968
O27 -0.00607 0.00408 -0.00088
Ti1 -0.01026 -0.00168 0.00358
Ti2 -0.01291 -0.00288 0.00443
Ti3 -0.00825 0.00040 0.00258
Ti4 -0.02362 0.00229 -0.00590
Ti5 -0.00353 0.03081 -0.00997
Ti6 0.00872 -0.01097 -0.02030
Ti7 -0.01615 0.01399 -0.01177
Ti8 0.02446 -0.01294 -0.02235
Ti9 0.00261 -0.01550 0.00839
Sr1 -0.00081 0.00034 0.00862
Sr2 0.00259 0.00196 0.00845
Sr3 0.00082 -0.00087 0.00569
Sr4 0.00479 -0.00270 0.00651
Sr5 -0.00119 -0.00389 -0.00716
Hg1 0.00200 -0.00913 0.00226
Hg2 0.00084 0.00567 -0.00504
Hg3 -0.00103 0.00240 -0.00338
Pb1 0.00134 -0.00153 0.01070

O6 moved by -0.01500 -0.00001 0.00001
O1 0.01217 -0.00374 -0.00474
O2 -0.00888 0.01282 0.02867
O3 0.00901 0.00459 0.00063
O4 0.00753 0.00126 -0.00422
O5 -0.02110 -0.04298 -0.00409
O6 0.16575 0.00935 -0.07675
O7 0.01241 0.00673 0.00152
O8 0.00277 -0.00535 0.00447
O9 0.01106 0.00125 0.02490
O10 -0.02829 0.00302 0.00708
O11 -0.00498 0.02085 0.01323
O12 -0.01638 0.00547 -0.00384
O13 0.00351 0.00030 0.00499
O14 0.00137 -0.00080 0.00926
O15 0.00496 0.00171 0.00369
O16 0.01332 0.00079 -0.00572
O17 0.00410 0.00202 0.00794
O18 -0.00246 0.00000 0.00853
O19 0.00422 0.00294 0.00513
O20 0.00283 -0.00487 0.00585
O21 -0.00341 -0.00077 0.00654
O22 -0.01107 -0.00035 0.01398
O23 0.00138 -0.00186 0.00447
O24 -0.00077 -0.00378 0.01109
O25 -0.06823 0.01329 -0.01844
O26 -0.00173 -0.00932 0.00312
O27 -0.00825 0.00403 -0.00839
Ti1 -0.01069 -0.02685 -0.00063
Ti2 -0.01203 -0.00432 -0.01155
Ti3 -0.00057 0.00480 -0.01746
Ti4 -0.02028 0.00213 -0.02495
Ti5 -0.00628 0.00279 -0.02000
Ti6 0.00302 0.02113 0.00357
Ti7 -0.02174 0.00256 0.00648
Ti8 -0.01705 -0.02633 0.00510
Ti9 -0.01140 -0.00864 -0.01469
Sr1 0.00048 0.00512 0.00600
Sr2 0.00219 0.00294 0.00322
Sr3 0.00269 -0.00262 -0.00340
Sr4 0.00337 -0.00350 -0.00307
Sr5 0.00021 0.00082 0.01182
Hg1 0.00691 0.01597 0.00484
Hg2 -0.00240 -0.00210 0.00494
Hg3 0.00271 -0.00346 0.00485
Pb1 0.00001 0.00302 0.00609

O6 moved by 0.00475 0.01423 0.00000
O1 0.01003 0.00252 -0.00084
O2 -0.00766 -0.01447 0.01689
O3 -0.00767 0.00614 -0.01495
O4 0.00134 0.01175 -0.00060
O5 0.01880 0.01126 -0.00255
O6 -0.05453 -0.09050 0.05893
O7 0.01588 0.00759 -0.00313
O8 0.00138 -0.00231 0.00246
O9 0.00258 0.00708 -0.01400
O10 0.02038 -0.00704 -0.00593
O11 -0.00676 -0.00287 0.00571
O12 -0.00995 0.01444 -0.00111
O13 0.00845 0.00270 -0.00670
O14 0.00065 -0.00744 0.00281
O15 0.00150 0.00296 -0.00053
O16 0.01640 0.00239 -0.00950
O17 0.00482 -0.00491 0.00193
O18 -0.00610 0.00168 -0.00039
O19 0.01031 0.00514 -0.00491
O20 0.00318 -0.00445 0.00130
O21 -0.00674 0.00020 -0.00016
O22 0.02353 0.00459 -0.01973
O23 0.00194 0.00195 0.00412
O24 -0.00331 -0.00283 0.00757
O25 0.01537 -0.01194 0.01447
O26 0.01253 0.04321 0.00464
O27 -0.00715 0.00899 -0.00290
Ti1 -0.00594 -0.02159 0.00323
Ti2 -0.01234 -0.00355 0.00128
Ti3 -0.00649 -0.00138 0.00486
Ti4 -0.02252 0.00336 -0.01194
Ti5 -0.00498 0.00958 -0.01843
Ti6 0.00377 -0.02510 -0.01942
Ti7 -0.01710 0.03561 -0.00165
Ti8 0.00782 0.00737 -0.01707
Ti9 0.00126 -0.01195 0.00533
Sr1 -0.00110 -0.00026 0.00980
Sr2 0.00243 0.00104 0.00717
Sr3 0.00104 0.00033 0.00318
Sr4 0.00423 -0.00013 0.00388
Sr5 -0.00219 0.00272 -0.00548
Hg1 -0.00831 0.02103 -0.00297
Hg2 0.00105 -0.00221 -0.00238
Hg3 -0.00101 0.00428 -0.00368
Pb1 0.00111 -0.00496 0.01142

O6 moved by -0.00475 -0.01423 0.00000
O1 0.00730 -0.01027 -0.00344
O2 0.00529 -0.00044 -0.01209
O3 0.00947 0.00306 0.01437
O4 0.00643 -0.00436 -0.00168
O5 -0.01735 -0.03679 0.00181
O6 0.05724 0.10318 -0.05838
O7 0.01447 0.00432 -0.00143
O8 0.00295 -0.00684 0.00638
O9 0.00268 0.00947 0.02199
O10 -0.00855 0.00931 0.00757
O11 0.00618 -0.00072 -0.00385
O12 -0.01473 -0.00648 -0.00002
O13 0.00479 0.00094 0.00238
O14 0.00119 -0.00025 0.00802
O15 0.00448 0.00067 0.00249
O16 0.01768 -0.00153 -0.01106
O17 0.00450 0.00367 0.00746
O18 -0.00256 -0.00025 0.00840
O19 0.00398 0.00224 0.00519
O20 0.00317 -0.00705 0.00394
O21 -0.00403 0.00000 0.00496
O22 -0.01000 -0.00230 0.01746
O23 0.00182 -0.00677 0.00304
O24 -0.00364 -0.00438 0.00746
O25 -0.02182 0.01028 -0.00474
O26 -0.00776 -0.02273 0.00842
O27 -0.00718 -0.00089 -0.00636
Ti1 -0.01501 -0.00724 -0.00014
Ti2 -0.01259 -0.00369 -0.00850
Ti3 -0.00235 0.00657 -0.01985
Ti4 -0.02134 0.00108 -0.01906
Ti5 -0.00477 0.02399 -0.01167
Ti6 0.00789 0.03561 0.00280
Ti7 -0.02006 -0.01806 -0.00423
Ti8 -0.00473 -0.04781 0.00348
Ti9 -0.01018 -0.01207 -0.01187
Sr1 0.00079 0.00580 0.00484
Sr2 0.00235 0.00387 0.00446
Sr3 0.00249 -0.00386 -0.00097
Sr4 0.00393 -0.00608 -0.00051
Sr5 0.00105 -0.00575 0.01013
Hg1 0.01630 -0.01399 0.01010
Hg2 -0.00272 0.00563 0.00233
Hg3 0.00270 -0.00551 0.00515
Pb1 0.00023 0.00645 0.00528

O6 moved by 0.00001 0.00018 0.01500
O1 0.01293 -0.00169 -0.00926
O2 -0.02112 0.02657 0.02975
O3 0.01247 -0.01032 0.02847
O4 0.00656 0.00811 -0.00764
O5 -0.00442 -0.03057 -0.01241
O6 0.07880 0.04159 -0.17034
O7 0.01190 0.00667 0.00474
O8 0.00240 -0.00787 0.00651
O9 0.00063 -0.00378 0.04237
O10 -0.00247 -0.00515 0.02003
O11 -0.00832 0.01966 0.00830
O12 -0.01594 0.00254 -0.00743
O13 0.00066 -0.00141 0.01247
O14 0.00104 0.00271 0.01364
O15 0.00637 0.00089 0.00675
O16 0.01281 0.00158 -0.00070
O17 0.00416 0.00487 0.01271
O18 0.00018 -0.00110 0.01432
O19 0.00122 0.00125 0.01189
O20 0.00261 -0.00451 0.00858
O21 -0.00081 -0.00206 0.01269
O22 -0.01253 -0.00235 0.02276
O23 0.00156 -0.00327 0.00564
O24 -0.00014 -0.00378 0.01434
O25 -0.01374 0.00332 -0.01913
O26 -0.00273 -0.01481 -0.00509
O27 -0.00950 0.00392 -0.00983
Ti1 -0.00962 -0.02460 -0.00267
Ti2 -0.01220 -0.00576 -0.02096
Ti3 -0.00374 0.00867 -0.03124
Ti4 -0.01916 0.00143 -0.03559
Ti5 -0.00785 -0.00027 -0.02139
Ti6 0.00274 0.01961 0.01563
Ti7 -0.00986 0.00571 0.01882
Ti8 -0.00665 -0.02707 0.04297
Ti9 -0.01159 -0.00442 -0.03074
Sr1 0.00055 0.00740 0.00495
Sr2 0.00213 0.00383 0.00020
Sr3 0.00244 -0.00483 -0.00790
Sr4 0.00361 -0.00512 -0.00745
Sr5 -0.00585 -0.00967 0.00275
Hg1 0.01061 -0.00249 0.01892
Hg2 -0.00253 0.00404 0.00868
Hg3 0.00153 -0.00360 0.00637
Pb1 0.00080 0.00617 0.00454

O6 moved by -0.00001 -0.00018 -0.01500
O1 0.00451 -0.00600 0.00476
O2 0.01825 -0.04058 -0.02452
O3 -0.01044 0.01901 -0.02833
O4 0.00113 -0.00066 0.00543
O5 0.00531 0.00465 0.01195
O6 -0.07785 -0.02726 0.17012
O7 0.01842 0.00522 -0.00924
O8 0.00192 -0.00121 0.00246
O9 0.00482 0.02089 -0.03549
O10 0.01438 0.00735 -0.01855
O11 0.00781 -0.02357 -0.00646
O12 -0.00878 0.00512 0.00642
O13 0.01259 0.00509 -0.01689
O14 0.00079 -0.01044 -0.00280
O15 -0.00034 0.00272 -0.00471
O16 0.02127 -0.00069 -0.01985
O17 0.00516 -0.00608 -0.00329
O18 -0.00881 0.00250 -0.00626
O19 0.01303 0.00608 -0.01155
O20 0.00374 -0.00695 -0.00333
O21 -0.00997 0.00227 -0.00790
O22 0.02602 0.00478 -0.02480
O23 0.00220 -0.00161 0.00148
O24 -0.00682 -0.00341 0.00064
O25 0.00765 -0.00503 0.02883
O26 0.00780 0.03579 0.01763
O27 -0.00486 0.00417 0.00045
Ti1 -0.01136 -0.00406 0.00554
Ti2 -0.01274 -0.00144 0.01363
Ti3 -0.00517 -0.00337 0.01608
Ti4 -0.02472 0.00295 0.00461
Ti5 -0.00200 0.03364 -0.00856
Ti6 0.00889 -0.00915 -0.03213
Ti7 -0.02865 0.01033 -0.02367
Ti8 0.01181 -0.01280 -0.05724
Ti9 0.00290 -0.01973 0.02426
Sr1 -0.00089 -0.00192 0.00959
Sr2 0.00265 0.00108 0.01141
Sr3 0.00107 0.00136 0.01011
Sr4 0.00455 -0.00110 0.01079
Sr5 0.00473 0.00655 0.00215
Hg1 -0.00158 0.00843 -0.01135
Hg2 0.00088 -0.00056 -0.00866
Hg3 0.00005 0.00228 -0.00501
Pb1 0.00058 -0.00461 0.01227

O7 moved by 0.01500 0.00001 -0.00001
O1 0.01098 -0.00309 -0.00832
O2 -0.00101 -0.00835 -0.00064
O3 -0.00097 0.00543 -0.00507
O4 0.03761 -0.00089 -0.00691
O5 -0.00018 -0.01352 -0.00011
O6 0.00321 0.00632 -0.00261
O7 -0.17204 -0.00673 0.08420
O8 0.01176 0.02569 0.00713
O9 0.00348 0.00565 0.00793
O10 0.00106 0.00488 0.00395
O11 0.01040 -0.03355 -0.01997
O12 -0.02010 0.01147 -0.01326
O13 0.00410 0.00252 0.00127
O14 0.00831 0.02214 0.00524
O15 0.10556 -0.00565 0.02759
O16 0.01980 0.00017 -0.01382
O17 0.00500 0.00017 0.00393
O18 -0.01038 0.00143 0.00188
O19 0.02764 0.00852 -0.02170
O20 0.00968 -0.02227 -0.01485
O21 -0.00339 -0.00012 0.00476
O22 0.01043 0.00288 -0.00695
O23 0.00244 -0.00571 0.00028
O24 -0.00526 -0.00328 0.00448
O25 -0.00530 -0.00197 0.00178
O26 0.00218 0.00761 0.00256
O27 -0.00809 0.00466 -0.00882
Ti1 0.00472 -0.00122 -0.03158
Ti2 -0.02775 -0.00411 0.00087
Ti3 -0.00992 0.00014 0.00384
Ti4 -0.02189 0.01127 -0.01192
Ti5 -0.00592 0.01746 -0.00675
Ti6 0.00851 0.00388 0.00175
Ti7 -0.01809 0.00907 0.00440
Ti8 0.00258 -0.00513 -0.00320
Ti9 -0.00355 -0.03456 -0.01860
Sr1 0.00901 -0.00460 0.00286
Sr2 0.00405 0.00183 -0.00019
Sr3 0.00410 0.00201 -0.00630
Sr4 0.00457 -0.00531 0.00427
Sr5 -0.00042 -0.00195 0.00472
Hg1 0.00327 -0.00012 0.00563
Hg2 -0.00100 0.00231 0.00478
Hg3 -0.00133 0.00250 -0.00393
Pb1 0.00208 0.00213 0.01544

O7 moved by -0.01500 -0.00001 0.00001
O1 0.00642 -0.00459 0.00393
O2 -0.00137 -0.00640 0.00553
O3 0.00264 0.00364 0.00445
O4 -0.03032 0.00843 0.00480
O5 0.00122 -0.01222 -0.00047
O6 -0.00232 0.00668 0.00392
O7 0.20591 0.01932 -0.09154
O8 -0.00732 -0.03501 0.00166
O9 0.00183 0.01105 -0.00005
O10 0.01098 -0.00281 -0.00238
O11 -0.01079 0.03025 0.02193
O12 -0.00427 -0.00371 0.01219
O13 0.00920 0.00118 -0.00567
O14 -0.00657 -0.02949 0.00559
O15 -0.09972 0.00927 -0.02578
O16 0.01429 0.00072 -0.00674
O17 0.00433 -0.00141 0.00544
O18 0.00162 -0.00012 0.00641
O19 -0.01290 -0.00106 0.02159
O20 -0.00352 0.01063 0.02006
O21 -0.00742 0.00034 0.00002
O22 0.00330 -0.00045 0.00452
O23 0.00134 0.00086 0.00686
O24 -0.00170 -0.00391 0.01053
O25 -0.00059 0.00009 0.00814
O26 0.00295 0.01369 0.01027
O27 -0.00625 0.00345 -0.00045
Ti1 -0.03150 -0.02908 0.03981
Ti2 0.00492 -0.00219 -0.01043
Ti3 0.00092 0.00504 -0.01871
Ti4 -0.02198 -0.00687 -0.01903
Ti5 -0.00390 0.01601 -0.02331
Ti6 0.00312 0.00635 -0.01847
Ti7 -0.01805 0.00878 -0.01184
Ti8 -0.00063 -0.03489 -0.00979
Ti9 -0.00533 0.01033 0.01214
Sr1 -0.00887 0.00941 0.01191
Sr2 0.00045 0.00288 0.01152
Sr3 -0.00086 -0.00515 0.00846
Sr4 0.00360 -0.00091 -0.00087
Sr5 -0.00085 -0.00122 -0.00025
Hg1 0.00597 0.00578 0.00182
Hg2 -0.00067 0.00123 -0.00491
Hg3 0.00334 -0.00326 0.00584
Pb1 -0.00070 -0.00064 0.00136

O7 moved by 0.00475 0.01423 0.00000
O1 0.00992 -0.00320 -0.00668
O2 -0.00123 -0.00641 0.00153
O3 -0.00056 0.00516 -0.00386
O4 0.02375 -0.00344 -0.00717
O5 0.00002 -0.01019 -0.00107
O6 0.00057 0.00831 0.00030
O7 -0.05709 -0.09946 0.05715
O8 0.01776 0.03203 0.00131
O9 0.00279 0.01342 0.00469
O10 0.00275 0.01222 0.00138
O11 -0.00980 -0.00924 0.00847
O12 -0.01419 0.00811 -0.01858
O13 0.00674 0.00856 -0.00026
O14 0.01688 0.02875 -0.00039
O15 0.04236 -0.01344 0.01485
O16 0.01750 0.00141 -0.00953
O17 0.00499 0.00371 0.00445
O18 -0.00957 0.00063 -0.01294
O19 0.01931 0.00733 -0.01557
O20 -0.00301 -0.00863 0.01105
O21 -0.00509 0.00465 0.00512
O22 0.00972 0.00273 -0.00589
O23 0.00187 -0.00652 0.00141
O24 -0.00390 -0.00278 0.00688
O25 -0.00366 -0.00100 0.00409
O26 0.00218 0.00719 0.00424
O27 -0.00775 0.00412 -0.00739
Ti1 -0.01224 0.02128 -0.01181
Ti2 -0.02142 0.02245 -0.00204
Ti3 -0.00535 0.00023 0.00405
Ti4 -0.02223 -0.00342 -0.01775
Ti5 -0.00520 0.01748 -0.01154
Ti6 0.01060 0.00567 0.00020
Ti7 -0.01827 0.00904 0.00052
Ti8 0.00358 -0.02337 -0.00831
Ti9 -0.00416 -0.04928 -0.01557
Sr1 -0.00275 0.01493 0.00278
Sr2 0.00031 0.00476 -0.00318
Sr3 0.00624 -0.00585 -0.00053
Sr4 0.00437 -0.00670 0.00456
Sr5 -0.00055 -0.00280 0.00340
Hg1 0.00363 -0.00136 0.00639
Hg2 -0.00133 0.00372 0.00205
Hg3 0.00038 0.00471 -0.00219
Pb1 0.00111 0.00448 0.01140

O7 moved by -0.00475 -0.01423 0.00000
O1 0.00750 -0.00447 0.00227
O2 -0.00115 -0.00835 0.00334
O3 0.00223 0.00390 0.00324
O4 -0.01598 0.01078 0.00491
O5 0.00099 -0.01554 0.00054
O6 0.00032 0.00466 0.00103
O7 0.08715 0.11139 -0.06195
O8 -0.01383 -0.04167 0.00775
O9 0.00260 0.00322 0.00330
O10 0.00913 -0.01003 0.00028
O11 0.00930 0.00517 -0.00681
O12 -0.01045 -0.00019 0.01756
O13 0.00663 -0.00479 -0.00423
O14 -0.01456 -0.03572 0.01085
O15 -0.03603 0.01706 -0.01272
O16 0.01659 -0.00051 -0.01110
O17 0.00435 -0.00501 0.00487
O18 0.00086 0.00064 0.02104
O19 -0.00494 0.00012 0.01578
O20 0.00935 -0.00271 -0.00576
O21 -0.00575 -0.00440 -0.00041
O22 0.00399 -0.00031 0.00347
O23 0.00189 0.00170 0.00572
O24 -0.00307 -0.00439 0.00808
O25 -0.00225 -0.00092 0.00582
O26 0.00295 0.01410 0.00857
O27 -0.00660 0.00401 -0.00192
Ti1 -0.01016 -0.04978 0.01609
Ti2 -0.00274 -0.02948 -0.00631
Ti3 -0.00354 0.00502 -0.01897
Ti4 -0.02168 0.00776 -0.01304
Ti5 -0.00463 0.01596 -0.01844
Ti6 0.00103 0.00449 -0.01683
Ti7 -0.01786 0.00884 -0.00796
Ti8 -0.00153 -0.01639 -0.00479
Ti9 -0.00482 0.02505 0.00912
Sr1 0.00304 -0.01034 0.01207
Sr2 0.00432 -0.00009 0.01462
Sr3 -0.00288 0.00280 0.00265
Sr4 0.00380 0.00051 -0.00110
Sr5 -0.00072 -0.00037 0.00109
Hg1 0.00558 0.00696 0.00101
Hg2 -0.00033 -0.00017 -0.00213
Hg3 0.00158 -0.00542 0.00406
Pb1 0.00026 -0.00302 0.00540

O7 moved by 0.00001 0.00018 0.01500
O1 0.00343 -0.00615 0.01222
O2 -0.00163 -0.00562 0.00860
O3 0.00525 0.00241 0.00981
O4 -0.01422 -0.00341 0.01693
O5 0.00110 -0.01386 0.00153
O6 -0.00336 0.00689 0.00764
O7 0.10357 0.03799 -0.17995
O8 -0.00058 -0.02153 -0.00829
O9 -0.00075 0.00961 -0.00346
O10 0.00833 0.00724 -0.00663
O11 -0.01810 0.03045 0.01787
O12 -0.01189 -0.01320 0.02993
O13 0.01094 0.00323 -0.01005
O14 -0.00581 -0.02769 -0.00428
O15 -0.01697 0.00798 -0.02968
O16 0.01353 0.00204 -0.00235
O17 0.00504 -0.00368 0.00651
O18 0.00578 -0.01702 0.04772
O19 -0.00720 -0.00131 0.02427
O20 -0.01248 0.01972 0.02614
O21 -0.00838 0.00079 -0.00460
O22 -0.00036 -0.00269 0.01212
O23 0.00157 0.00416 0.01193
O24 -0.00058 -0.00387 0.01440
O25 -0.00010 -0.00047 0.01109
O26 0.00299 0.01734 0.01519
O27 -0.00464 0.00297 0.00526
Ti1 -0.02512 -0.03005 0.06724
Ti2 0.01112 0.00252 0.00641
Ti3 -0.00807 0.00929 -0.03543
Ti4 -0.02219 -0.01216 -0.01904
Ti5 -0.00245 0.01488 -0.03372
Ti6 0.00408 0.00932 -0.03598
Ti7 -0.01707 0.00761 -0.02199
Ti8 0.00220 -0.03509 -0.01316
Ti9 -0.00741 0.00241 0.02249
Sr1 0.00180 -0.00309 0.02330
Sr2 -0.00335 -0.00728 0.00400
Sr3 -0.00175 0.00436 0.01440
Sr4 0.00467 0.00117 -0.00120
Sr5 -0.00122 -0.00041 -0.00317
Hg1 0.00678 0.00825 0.00101
Hg2 -0.00050 -0.00014 -0.00847
Hg3 0.00447 -0.00132 0.00890
Pb1 -0.00050 -0.00257 -0.00543

O7 moved by -0.00001 -0.00018 -0.01500
O1 0.01397 -0.00153 -0.01658
O2 -0.00076 -0.00914 -0.00373
O3 -0.00360 0.00668 -0.01049
O4 0.02169 0.01084 -0.01895
O5 -0.00007 -0.01191 -0.00215
O6 0.00426 0.00610 -0.00635
O7 -0.07136 -0.02640 0.17519
O8 0.00506 0.01267 0.01700
O9 0.00608 0.00713 0.01129
O10 0.00370 -0.00511 0.00815
O11 0.01728 -0.03384 -0.01602
O12 -0.01283 0.02061 -0.03040
O13 0.00228 0.00040 0.00577
O14 0.00760 0.02007 0.01533
O15 0.02354 -0.00445 0.03203
O16 0.02057 -0.00119 -0.01825
O17 0.00428 0.00248 0.00289
O18 -0.01469 0.01894 -0.04072
O19 0.02159 0.00871 -0.02429
O20 0.01911 -0.03166 -0.02117
O21 -0.00238 -0.00060 0.00948
O22 0.01411 0.00516 -0.01466
O23 0.00220 -0.00903 -0.00482
O24 -0.00636 -0.00333 0.00063
O25 -0.00582 -0.00142 -0.00125
O26 0.00214 0.00396 -0.00240
O27 -0.00971 0.00514 -0.01454
Ti1 -0.00050 0.00019 -0.06153
Ti2 -0.03385 -0.00875 -0.01577
Ti3 -0.00068 -0.00418 0.02072
Ti4 -0.02169 0.01671 -0.01201
Ti5 -0.00737 0.01862 0.00370
Ti6 0.00748 0.00090 0.01930
Ti7 -0.01907 0.01025 0.01465
Ti8 -0.00023 -0.00492 0.00025
Ti9 -0.00145 -0.02665 -0.02903
Sr1 -0.00200 0.00838 -0.00870
Sr2 0.00794 0.01200 0.00713
Sr3 0.00517 -0.00761 -0.01231
Sr4 0.00348 -0.00741 0.00455
Sr5 -0.00005 -0.00277 0.00766
Hg1 0.00249 -0.00255 0.00651
Hg2 -0.00116 0.00367 0.00841
Hg3 -0.00229 0.00080 -0.00677
Pb1 0.00186 0.00407 0.02226

O8 moved by 0.01500 0.00001 -0.00001
O1 0.00937 -0.00413 -0.00246
O2 -0.00107 -0.00741 0.00250
O3 0.00098 0.00463 0.00010
O4 0.01116 -0.00631 -0.00869
O5 0.00380 -0.01060 -0.00177
O6 -0.00016 0.00588 0.00091
O7 0.02470 0.01960 -0.00531
O8 -0.09506 0.01288 -0.00641
O9 0.01886 -0.00958 0.01109
O10 0.00378 0.01260 -0.00154
O11 0.00302 -0.00054 0.00242
O12 -0.00517 0.01326 0.01798
O13 0.01731 -0.00682 -0.01958
O14 0.00384 -0.01330 0.00179
O15 0.00799 -0.01615 0.00843
O16 0.01722 0.00027 -0.01009
O17 0.00670 -0.00036 0.00466
O18 -0.00402 0.00033 0.00380
O19 0.00749 0.00344 0.00017
O20 0.00478 -0.00628 0.00318
O21 0.00160 0.01161 0.02141
O22 0.00703 0.00102 -0.00148
O23 0.00196 -0.00241 0.00347
O24 -0.00315 -0.00323 0.00730
O25 -0.00201 -0.00110 0.00574
O26 0.00372 0.01064 0.00510
O27 -0.00726 0.00391 -0.00442
Ti1 0.00825 -0.00760 0.00274
Ti2 -0.02079 0.00137 -0.00412
Ti3 -0.00449 0.00249 -0.00754
Ti4 -0.03372 0.00181 -0.01633
Ti5 -0.00469 0.01686 -0.01508
Ti6 -0.00119 0.00478 -0.00604
Ti7 -0.01858 0.00926 -0.00380
Ti8 -0.00576 -0.02044 -0.01414
Ti9 0.02162 -0.02208 -0.00757
Sr1 0.00040 -0.00026 0.00805
Sr2 0.00707 0.00173 0.00568
Sr3 0.00083 -0.00131 0.00198
Sr4 0.00537 -0.00304 0.00229
Sr5 -0.00055 -0.00171 0.00238
Hg1 0.00764 0.00358 0.00562
Hg2 -0.00007 0.00151 -0.00058
Hg3 0.00050 0.00046 -0.00015
Pb1 0.00073 0.00076 0.00834

O8 moved by -0.01500 -0.00001 0.00001
O1 0.00802 -0.00355 -0.00189
O2 -0.00132 -0.00734 0.00239
O3 0.00070 0.00445 -0.00070
O4 -0.00346 0.01397 0.00659
O5 -0.00281 -0.01523 0.00128
O6 0.00106 0.00712 0.00043
O7 0.00560 -0.00736 0.00066
O8 0.10142 -0.02246 0.01516
O9 -0.01353 0.02580 -0.00314
O10 0.00835 -0.01048 0.00303
O11 -0.00354 -0.00357 -0.00074
O12 -0.01963 -0.00527 -0.01874
O13 -0.00412 0.01028 0.01501
O14 -0.00193 0.00596 0.00914
O15 -0.00188 0.01988 -0.00648
O16 0.01687 0.00060 -0.01049
O17 0.00263 -0.00091 0.00472
O18 -0.00464 0.00111 0.00419
O19 0.00682 0.00395 0.00007
O20 0.00159 -0.00517 0.00200
O21 -0.01218 -0.01150 -0.01669
O22 0.00667 0.00140 -0.00093
O23 0.00181 -0.00241 0.00369
O24 -0.00379 -0.00396 0.00771
O25 -0.00390 -0.00081 0.00416
O26 0.00141 0.01070 0.00776
O27 -0.00708 0.00421 -0.00484
Ti1 -0.02925 -0.02140 0.00024
Ti2 -0.00420 -0.00883 -0.00303
Ti3 -0.00435 0.00271 -0.00739
Ti4 -0.01021 0.00268 -0.01460
Ti5 -0.00512 0.01661 -0.01499
Ti6 0.01282 0.00540 -0.01076
Ti7 -0.01755 0.00858 -0.00366
Ti8 0.00771 -0.01932 0.00115
Ti9 -0.03083 -0.00150 0.00139
Sr1 -0.00257 0.00587 0.00650
Sr2 -0.00229 0.00319 0.00593
Sr3 0.00270 -0.00220 0.00027
Sr4 0.00279 -0.00315 0.00107
Sr5 -0.00072 -0.00146 0.00208
Hg1 0.00155 0.00212 0.00171
Hg2 -0.00158 0.00202 0.00048
Hg3 0.00133 -0.00144 0.00186
Pb1 0.00063 0.00071 0.00844

O8 moved by 0.00475 0.01423 0.00000
O1 0.00597 -0.00648 0.00452
O2 -0.00118 -0.00693 0.00422
O3 0.00165 0.00587 0.00122
O4 -0.00895 0.00926 0.00888
O5 0.00327 -0.01756 -0.00354
O6 0.00099 0.00837 -0.00243
O7 0.04741 0.03771 -0.02005
O8 -0.01339 -0.26572 -0.06613
O9 -0.02791 0.02413 -0.01653
O10 0.02055 0.03915 -0.02252
O11 -0.00057 0.06006 0.01841
O12 0.00941 0.00668 0.03689
O13 -0.01049 -0.00450 0.01829
O14 0.00392 0.05190 0.02207
O15 -0.02562 0.03433 -0.02489
O16 0.01389 -0.00284 -0.00430
O17 0.00530 0.00645 0.01102
O18 -0.00564 0.00470 0.00146
O19 0.00799 0.00703 -0.00260
O20 0.00325 -0.01638 -0.00058
O21 0.01717 0.00593 0.03536
O22 0.00628 0.00227 0.00040
O23 0.00190 -0.00134 0.00448
O24 0.00021 -0.00647 0.01421
O25 -0.00286 0.00366 0.00297
O26 0.00331 0.01717 0.01128
O27 -0.00534 0.00197 0.00037
Ti1 -0.00258 -0.03650 -0.01001
Ti2 -0.00797 -0.02929 0.01890
Ti3 -0.00442 -0.00436 -0.00959
Ti4 -0.02470 0.01462 -0.03905
Ti5 -0.00410 0.02020 -0.02439
Ti6 -0.00209 0.01093 -0.02411
Ti7 -0.01901 0.00408 -0.00568
Ti8 -0.00044 -0.04329 0.01255
Ti9 -0.00561 0.05126 0.01411
Sr1 0.00162 0.02440 0.01320
Sr2 0.00189 0.01156 0.01532
Sr3 0.00106 -0.01433 0.00291
Sr4 0.00416 -0.00585 -0.00372
Sr5 -0.00060 -0.00101 0.00050
Hg1 0.00767 0.01364 0.00238
Hg2 -0.00023 -0.00107 -0.00460
Hg3 0.00440 -0.01495 0.00306
Pb1 0.00039 0.00153 0.00578

O8 moved by -0.00475 -0.01423 0.00000
O1 0.01142 -0.00123 -0.00889
O2 -0.00121 -0.00781 0.00066
O3 0.00002 0.00321 -0.00185
O4 0.01644 -0.00203 -0.01096
O5 -0.00208 -0.00807 0.00289
O6 -0.00015 0.00474 0.00378
O7 -0.01618 -0.02530 0.01496
O8 0.01512 0.26069 0.07723
O9 0.03338 -0.00704 0.02457
O10 -0.00870 -0.03733 0.02446
O11 0.00001 -0.06250 -0.01623
O12 -0.03386 0.00059 -0.03730
O13 0.02378 0.00871 -0.02256
O14 -0.00217 -0.06005 -0.01149
O15 0.03102 -0.03037 0.02633
O16 0.02020 0.00371 -0.01626
O17 0.00403 -0.00762 -0.00161
O18 -0.00314 -0.00326 0.00639
O19 0.00640 0.00037 0.00269
O20 0.00312 0.00466 0.00575
O21 -0.02801 -0.00538 -0.03069
O22 0.00744 0.00017 -0.00284
O23 0.00187 -0.00352 0.00266
O24 -0.00716 -0.00073 0.00081
O25 -0.00302 -0.00550 0.00699
O26 0.00182 0.00413 0.00155
O27 -0.00898 0.00611 -0.00965
Ti1 -0.01835 0.01279 0.01472
Ti2 -0.01701 0.02212 -0.02558
Ti3 -0.00443 0.00951 -0.00523
Ti4 -0.01921 -0.01010 0.00797
Ti5 -0.00572 0.01328 -0.00565
Ti6 0.01373 -0.00057 0.00739
Ti7 -0.01716 0.01374 -0.00175
Ti8 0.00249 0.00285 -0.02569
Ti9 -0.00100 -0.08670 -0.02506
Sr1 -0.00204 -0.01856 0.00139
Sr2 0.00293 -0.00635 -0.00406
Sr3 0.00247 0.01068 -0.00060
Sr4 0.00400 -0.00040 0.00713
Sr5 -0.00067 -0.00219 0.00399
Hg1 0.00163 -0.00805 0.00566
Hg2 -0.00142 0.00464 0.00446
Hg3 -0.00264 0.01399 -0.00151
Pb1 0.00097 -0.00003 0.01102

O8 moved by 0.00001 0.00018 0.01500
O1 0.00496 -0.00532 0.00733
O2 -0.00129 -0.00530 0.00711
O3 0.00357 0.00460 0.00547
O4 -0.00456 0.01496 0.00155
O5 -0.00520 -0.01677 0.00082
O6 0.00046 0.00444 0.00268
O7 0.01824 0.00192 -0.01507
O8 -0.00881 -0.07949 -0.10708
O9 -0.00365 0.00687 -0.01197
O10 0.00844 -0.00485 -0.01202
O11 -0.00180 0.01068 0.00455
O12 0.01302 0.02713 0.02564
O13 -0.01252 0.01455 0.01863
O14 0.00270 0.01311 0.01204
O15 0.00478 -0.01097 -0.00717
O16 0.01350 -0.00161 -0.00159
O17 0.00502 0.00694 0.01292
O18 -0.00331 0.00022 0.00617
O19 0.00648 0.00413 0.00298
O20 0.00326 -0.01175 0.00362
O21 0.01735 0.01714 0.02734
O22 0.00366 0.00097 0.00480
O23 0.00169 -0.00107 0.00958
O24 0.00066 -0.00544 0.01685
O25 -0.00202 0.00002 0.00653
O26 0.00372 0.01725 0.01346
O27 -0.00468 0.00347 0.00263
Ti1 -0.00811 -0.01962 0.03048
Ti2 -0.01545 -0.00673 -0.00101
Ti3 -0.00386 -0.00155 -0.01747
Ti4 -0.02314 0.00926 -0.04053
Ti5 -0.00413 0.01786 -0.03196
Ti6 -0.00301 0.00395 -0.02617
Ti7 -0.01745 0.00578 -0.01468
Ti8 0.00291 -0.01976 0.00110
Ti9 -0.00956 -0.00187 0.03623
Sr1 0.00206 0.00782 0.02353
Sr2 0.00295 0.01137 -0.00295
Sr3 0.00221 -0.00614 0.00703
Sr4 0.00399 -0.00557 -0.00422
Sr5 -0.00095 -0.00109 -0.00308
Hg1 0.00640 0.00368 0.00385
Hg2 0.00012 -0.00029 -0.00487
Hg3 0.00129 -0.00433 0.00592
Pb1 0.00004 0.00144 0.00107

O8 moved by -0.00001 -0.00018 -0.01500
O1 0.01242 -0.00236 -0.01167
O2 -0.00110 -0.00944 -0.00228
O3 -0.00189 0.00447 -0.00607
O4 0.01222 -0.00735 -0.00385
O5 0.00599 -0.00910 -0.00140
O6 0.00049 0.00851 -0.00134
O7 0.01204 0.00983 0.01053
O8 0.01251 0.07107 0.11585
O9 0.00877 0.01001 0.01969
O10 0.00360 0.00710 0.01336
O11 0.00125 -0.01466 -0.00281
O12 -0.03706 -0.01861 -0.02623
O13 0.02607 -0.01116 -0.02321
O14 -0.00086 -0.02061 -0.00124
O15 0.00123 0.01455 0.00928
O16 0.02058 0.00248 -0.01899
O17 0.00431 -0.00824 -0.00357
O18 -0.00532 0.00123 0.00186
O19 0.00779 0.00325 -0.00269
O20 0.00311 0.00035 0.00169
O21 -0.02847 -0.01727 -0.02278
O22 0.01004 0.00146 -0.00721
O23 0.00208 -0.00372 -0.00246
O24 -0.00759 -0.00177 -0.00183
O25 -0.00390 -0.00190 0.00333
O26 0.00143 0.00412 -0.00058
O27 -0.00964 0.00466 -0.01188
Ti1 -0.01280 -0.00842 -0.02745
Ti2 -0.00951 -0.00060 -0.00633
Ti3 -0.00499 0.00676 0.00251
Ti4 -0.02074 -0.00486 0.00961
Ti5 -0.00568 0.01565 0.00189
Ti6 0.01448 0.00622 0.00938
Ti7 -0.01866 0.01204 0.00720
Ti8 -0.00089 -0.02005 -0.01378
Ti9 0.00092 -0.02380 -0.04242
Sr1 -0.00228 -0.00228 -0.00886
Sr2 0.00186 -0.00633 0.01402
Sr3 0.00132 0.00265 -0.00483
Sr4 0.00417 -0.00061 0.00758
Sr5 -0.00033 -0.00207 0.00754
Hg1 0.00290 0.00167 0.00419
Hg2 -0.00177 0.00380 0.00478
Hg3 0.00055 0.00334 -0.00416
Pb1 0.00132 0.00001 0.01568

O9 moved by 0.01500 0.00001 -0.00001
O1 0.00605 -0.00398 0.00171
O2 -0.00056 -0.00414 0.00658
O3 0.00317 0.00375 0.00536
O4 0.00475 0.00411 -0.00333
O5 0.01095 0.00583 0.01672
O6 -0.00810 0.00943 -0.00171
O7 0.01598 0.00577 -0.00568
O8 0.01831 -0.04184 -0.00122
O9 -0.18755 0.03979 -0.09005
O10 0.08134 0.00402 -0.01830
O11 0.00467 -0.03229 -0.00227
O12 -0.01555 0.00183 -0.00451
O13 -0.00498 -0.00469 0.01711
O14 0.00825 0.01763 0.01848
O15 0.00098 0.00031 -0.00269
O16 0.01445 -0.00123 -0.00409
O17 0.00477 0.00442 0.00904
O18 -0.00048 0.00014 0.00630
O19 0.00530 0.00385 0.00348
O20 0.00320 -0.00893 0.00315
O21 0.02109 -0.00537 0.02252
O22 0.00485 0.00044 0.00518
O23 0.00179 -0.00193 0.00678
O24 0.00080 -0.00543 0.01572
O25 0.01796 -0.01535 0.02946
O26 0.00424 0.00857 0.00723
O27 -0.00508 0.00402 -0.00127
Ti1 -0.01002 0.01225 0.01576
Ti2 -0.01311 -0.01395 -0.00614
Ti3 -0.00342 0.00119 -0.01611
Ti4 -0.02221 0.00602 -0.03294
Ti5 -0.00553 0.01710 -0.02555
Ti6 0.00918 -0.00282 -0.01074
Ti7 -0.02483 0.00952 -0.01423
Ti8 0.01295 -0.01369 0.00810
Ti9 0.01982 -0.01688 0.01313
Sr1 0.00703 0.01289 0.01254
Sr2 0.00253 0.00658 0.00296
Sr3 0.00732 -0.00776 0.00298
Sr4 0.00391 -0.00503 -0.00387
Sr5 0.00005 -0.00297 -0.00284
Hg1 0.00284 0.00169 0.00936
Hg2 0.00069 0.00603 -0.00224
Hg3 0.00190 -0.00115 0.00610
Pb1 0.00027 0.00225 0.00410

O9 moved by -0.01500 -0.00001 0.00001
O1 0.01136 -0.00369 -0.00613
O2 -0.00182 -0.01066 -0.00176
O3 -0.00152 0.00533 -0.00606
O4 0.00289 0.00338 0.00113
O5 -0.01008 -0.03144 -0.01718
O6 0.00912 0.00375 0.00260
O7 0.01434 0.00612 0.00114
O8 -0.01408 0.03357 0.01029
O9 0.19707 -0.02330 0.09915
O10 -0.07006 -0.00242 0.02037
O11 -0.00552 0.02871 0.00408
O12 -0.00913 0.00595 0.00353
O13 0.01867 0.00838 -0.02159
O14 -0.00633 -0.02574 -0.00787
O15 0.00501 0.00335 0.00469
O16 0.01968 0.00213 -0.01659
O17 0.00455 -0.00576 0.00026
O18 -0.00824 0.00132 0.00167
O19 0.00904 0.00353 -0.00330
O20 0.00315 -0.00251 0.00207
O21 -0.03244 0.00570 -0.01812
O22 0.00889 0.00200 -0.00770
O23 0.00198 -0.00290 0.00033
O24 -0.00781 -0.00173 -0.00082
O25 -0.02354 0.01343 -0.01944
O26 0.00090 0.01276 0.00559
O27 -0.00927 0.00410 -0.00806
Ti1 -0.01094 -0.04132 -0.01297
Ti2 -0.01183 0.00682 -0.00099
Ti3 -0.00545 0.00403 0.00131
Ti4 -0.02162 -0.00165 0.00229
Ti5 -0.00428 0.01637 -0.00435
Ti6 0.00247 0.01303 -0.00593
Ti7 -0.01142 0.00829 0.00695
Ti8 -0.00903 -0.02784 -0.01737
Ti9 -0.03400 -0.00611 -0.02386
Sr1 -0.00714 -0.00676 0.00184
Sr2 0.00224 -0.00174 0.00873
Sr3 -0.00357 0.00393 -0.00122
Sr4 0.00425 -0.00113 0.00734
Sr5 -0.00131 -0.00018 0.00737
Hg1 0.00626 0.00408 -0.00185
Hg2 -0.00235 -0.00251 0.00215
Hg3 -0.00022 0.00016 -0.00446
Pb1 0.00110 -0.00081 0.01274

O9 moved by 0.00475 0.01423 0.00000
O1 0.00824 -0.00345 -0.00147
O2 -0.00062 -0.00886 0.00210
O3 0.00085 0.00477 -0.00096
O4 0.00559 0.00956 0.00027
O5 0.01044 -0.00964 0.01530
O6 0.00455 0.00399 -0.01167
O7 0.01284 0.01189 -0.00229
O8 -0.00954 0.00463 0.00083
O9 -0.02908 -0.10557 0.02126
O10 0.02368 -0.00771 -0.00098
O11 -0.01361 0.03015 -0.00603
O12 -0.01395 0.00939 -0.00032
O13 0.00276 -0.00107 -0.01723
O14 0.01062 0.00617 0.01881
O15 0.00397 0.00875 -0.00028
O16 0.01741 0.00055 -0.01121
O17 0.00494 -0.00266 0.00464
O18 -0.00374 0.00310 0.00704
O19 0.00694 0.00462 0.00098
O20 0.00329 -0.00277 0.00079
O21 -0.00049 -0.00157 0.00218
O22 0.00684 0.00097 -0.00158
O23 0.00204 -0.00099 0.00424
O24 -0.00380 -0.00319 0.00584
O25 -0.00098 0.00328 0.00340
O26 0.00211 0.01339 0.00680
O27 -0.00636 0.00565 -0.00359
Ti1 -0.00975 -0.03678 -0.00412
Ti2 -0.01134 -0.01636 -0.00461
Ti3 -0.00506 0.00283 -0.00899
Ti4 -0.02563 0.00314 -0.01030
Ti5 -0.00456 0.01648 -0.01494
Ti6 0.00621 -0.00262 -0.01148
Ti7 -0.01934 0.00823 -0.00108
Ti8 -0.00598 0.00172 -0.01320
Ti9 0.00966 0.01475 0.00309
Sr1 0.01125 0.02749 0.00135
Sr2 0.00263 0.00037 0.00749
Sr3 0.00033 0.00646 0.00392
Sr4 0.00450 -0.00112 0.00101
Sr5 -0.00024 -0.00010 0.00199
Hg1 0.00322 0.00581 0.00137
Hg2 -0.00128 -0.00015 0.00138
Hg3 -0.00028 -0.00288 0.00199
Pb1 0.00067 -0.00060 0.00830

O9 moved by -0.00475 -0.01423 0.00000
O1 0.00914 -0.00424 -0.00287
O2 -0.00178 -0.00591 0.00278
O3 0.00080 0.00432 0.00029
O4 0.00210 -0.00204 -0.00237
O5 -0.00928 -0.01615 -0.01561
O6 -0.00353 0.00910 0.01301
O7 0.01745 0.00008 -0.00234
O8 0.01376 -0.01385 0.00795
O9 0.03286 0.11968 -0.01235
O10 -0.01209 0.01000 0.00256
O11 0.01345 -0.03431 0.00810
O12 -0.01076 -0.00160 -0.00062
O13 0.01046 0.00450 0.01307
O14 -0.00899 -0.01396 -0.00833
O15 0.00204 -0.00500 0.00219
O16 0.01667 0.00031 -0.00936
O17 0.00439 0.00143 0.00473
O18 -0.00499 -0.00167 0.00085
O19 0.00740 0.00277 -0.00082
O20 0.00306 -0.00879 0.00433
O21 -0.01005 0.00167 0.00277
O22 0.00689 0.00148 -0.00091
O23 0.00173 -0.00384 0.00289
O24 -0.00313 -0.00403 0.00921
O25 -0.00512 -0.00497 0.00617
O26 0.00300 0.00800 0.00607
O27 -0.00796 0.00247 -0.00565
Ti1 -0.01118 0.00810 0.00709
Ti2 -0.01358 0.00915 -0.00239
Ti3 -0.00379 0.00232 -0.00582
Ti4 -0.01823 0.00139 -0.02072
Ti5 -0.00526 0.01702 -0.01515
Ti6 0.00542 0.01279 -0.00540
Ti7 -0.01671 0.00959 -0.00629
Ti8 0.00759 -0.04137 -0.00024
Ti9 -0.01805 -0.03864 -0.00924
Sr1 -0.01037 -0.01946 0.01260
Sr2 0.00215 0.00458 0.00420
Sr3 0.00342 -0.01013 -0.00195
Sr4 0.00365 -0.00511 0.00239
Sr5 -0.00103 -0.00304 0.00249
Hg1 0.00603 -0.00009 0.00603
Hg2 -0.00040 0.00362 -0.00150
Hg3 0.00209 0.00175 -0.00035
Pb1 0.00069 0.00207 0.00851

O9 moved by 0.00001 0.00018 0.01500
O1 0.00518 -0.00389 0.00468
O2 -0.00093 -0.00024 0.01189
O3 0.00577 0.00192 0.01283
O4 0.00515 0.00272 -0.00770
O5 0.01762 0.01291 0.01719
O6 -0.02080 -0.00564 0.04009
O7 0.01913 0.00539 -0.00962
O8 0.00918 -0.02843 -0.01104
O9 -0.09302 0.05745 -0.21773
O10 0.02505 0.00606 -0.02759
O11 0.00553 -0.03182 -0.01364
O12 -0.01496 0.00468 -0.00763
O13 0.00666 -0.01985 0.05339
O14 0.01284 0.01935 0.01759
O15 -0.00117 0.00281 -0.00602
O16 0.01206 -0.00223 0.00111
O17 0.00433 0.00638 0.01422
O18 -0.00182 0.00282 0.01459
O19 0.00443 0.00401 0.00747
O20 0.00263 -0.01079 0.00560
O21 0.00613 -0.00565 0.02062
O22 0.00099 -0.00098 0.01301
O23 0.00193 -0.00077 0.00979
O24 0.00309 -0.00717 0.02356
O25 0.01590 -0.01995 0.03787
O26 0.00417 0.00613 0.00776
O27 -0.00443 0.00501 0.00145
Ti1 -0.00970 0.00608 0.02503
Ti2 -0.01207 -0.01588 -0.00686
Ti3 -0.00424 0.00102 -0.02822
Ti4 -0.01157 0.00954 -0.04821
Ti5 -0.00669 0.01514 -0.03536
Ti6 0.00881 -0.00506 -0.01085
Ti7 -0.01767 0.01500 -0.03016
Ti8 0.02717 -0.02195 0.05023
Ti9 -0.01589 -0.00868 0.02804
Sr1 0.00029 0.00210 0.02312
Sr2 0.00137 0.00809 0.00259
Sr3 0.00192 -0.00331 0.01345
Sr4 0.00309 -0.00649 -0.00856
Sr5 -0.00073 -0.00501 -0.00737
Hg1 0.00267 -0.00386 0.01052
Hg2 0.00069 0.00879 -0.00239
Hg3 0.00167 0.00098 0.01180
Pb1 0.00024 0.00329 -0.00049

O9 moved by -0.00001 -0.00018 -0.01500
O1 0.01223 -0.00377 -0.00910
O2 -0.00145 -0.01445 -0.00696
O3 -0.00406 0.00712 -0.01333
O4 0.00255 0.00477 0.00538
O5 -0.01631 -0.03814 -0.01758
O6 0.02113 0.01832 -0.03776
O7 0.01122 0.00643 0.00509
O8 -0.00463 0.01914 0.02009
O9 0.09592 -0.03815 0.22179
O10 -0.01293 -0.00378 0.02888
O11 -0.00622 0.02813 0.01510
O12 -0.00979 0.00313 0.00646
O13 0.00662 0.02409 -0.05902
O14 -0.01108 -0.02724 -0.00678
O15 0.00718 0.00074 0.00808
O16 0.02202 0.00312 -0.02167
O17 0.00500 -0.00764 -0.00482
O18 -0.00682 -0.00141 -0.00654
O19 0.00984 0.00336 -0.00715
O20 0.00375 -0.00064 -0.00028
O21 -0.01675 0.00586 -0.01582
O22 0.01268 0.00338 -0.01533
O23 0.00183 -0.00405 -0.00262
O24 -0.01003 0.00001 -0.00860
O25 -0.02156 0.01776 -0.02734
O26 0.00097 0.01509 0.00501
O27 -0.00990 0.00313 -0.01075
Ti1 -0.01123 -0.03470 -0.02195
Ti2 -0.01290 0.00868 -0.00050
Ti3 -0.00460 0.00422 0.01317
Ti4 -0.03254 -0.00517 0.01725
Ti5 -0.00313 0.01827 0.00533
Ti6 0.00287 0.01517 -0.00569
Ti7 -0.01843 0.00297 0.02250
Ti8 -0.02000 -0.02076 -0.05758
Ti9 0.00363 -0.01501 -0.03588
Sr1 -0.00052 0.00367 -0.00849
Sr2 0.00343 -0.00320 0.00897
Sr3 0.00217 -0.00102 -0.01208
Sr4 0.00508 0.00031 0.01191
Sr5 -0.00054 0.00180 0.01181
Hg1 0.00639 0.00954 -0.00276
Hg2 -0.00234 -0.00517 0.00236
Hg3 0.00008 -0.00208 -0.00999
Pb1 0.00112 -0.00182 0.01724

O10 moved by 0.01500 0.00001 -0.00001
O1 0.01084 -0.00419 -0.00544
O2 -0.00134 -0.00939 -0.00026
O3 -0.00016 0.00491 -0.00320
O4 0.00168 0.01201 -0.00128
O5 0.00307 -0.03059 -0.01308
O6 0.03462 0.01020 -0.00769
O7 0.01027 0.00428 0.00005
O8 -0.00019 0.01162 0.00673
O9 0.07821 0.00207 0.02278
O10 -0.15283 -0.01143 0.07197
O11 0.02013 0.03957 0.00072
O12 -0.01133 0.00442 0.00146
O13 0.02657 0.00478 -0.01736
O14 0.00456 -0.01806 -0.01531
O15 0.00544 0.00219 0.00399
O16 0.01923 0.00134 -0.01421
O17 0.00518 -0.00281 0.00261
O18 -0.00633 0.00088 0.00215
O19 0.00979 0.00300 -0.00353
O20 0.00366 -0.00552 0.00142
O21 -0.00845 -0.00095 0.00434
O22 0.00890 0.00173 -0.00539
O23 0.00214 -0.00321 0.00138
O24 -0.00490 -0.00285 0.00407
O25 -0.00402 0.00330 -0.00532
O26 0.00227 0.00973 0.00676
O27 -0.00802 0.00402 -0.00660
Ti1 -0.00859 -0.03419 -0.01104
Ti2 -0.01317 0.00716 -0.00049
Ti3 -0.00577 0.00280 -0.00167
Ti4 -0.02659 0.00088 -0.00677
Ti5 -0.00541 0.01702 -0.00915
Ti6 0.00353 0.01176 -0.00532
Ti7 -0.01666 0.00745 0.00260
Ti8 -0.01888 -0.01729 -0.00465
Ti9 0.00562 0.00061 -0.02763
Sr1 -0.00301 0.00820 0.00237
Sr2 0.00277 0.00090 0.00738
Sr3 -0.00005 -0.00365 -0.00746
Sr4 0.00475 -0.00291 0.00518
Sr5 -0.00095 -0.00122 0.00503
Hg1 0.00835 0.00510 0.00255
Hg2 -0.00104 -0.00019 0.00149
Hg3 0.02498 -0.03380 0.00473
Pb1 0.00112 0.00036 0.01112

O10 moved by -0.01500 -0.00001 0.00001
O1 0.00652 -0.00348 0.00109
O2 -0.00105 -0.00533 0.00518
O3 0.00186 0.00414 0.00265
O4 0.00589 -0.00466 -0.00092
O5 -0.00188 0.00530 0.01280
O6 -0.03443 0.00275 0.00931
O7 0.02019 0.00768 -0.00464
O8 0.00437 -0.02081 0.00226
O9 -0.07325 0.01494 -0.01534
O10 0.16655 0.01404 -0.07104
O11 -0.02089 -0.04445 0.00103
O12 -0.01338 0.00337 -0.00252
O13 -0.01324 -0.00117 0.01301
O14 -0.00296 0.01034 0.02626
O15 0.00050 0.00147 -0.00207
O16 0.01484 -0.00046 -0.00634
O17 0.00414 0.00156 0.00677
O18 -0.00232 0.00054 0.00587
O19 0.00448 0.00440 0.00383
O20 0.00269 -0.00594 0.00382
O21 -0.00237 0.00109 0.00050
O22 0.00478 0.00068 0.00303
O23 0.00162 -0.00161 0.00579
O24 -0.00204 -0.00434 0.01097
O25 -0.00165 -0.00531 0.01544
O26 0.00287 0.01157 0.00603
O27 -0.00631 0.00411 -0.00267
Ti1 -0.01239 0.00572 0.01423
Ti2 -0.01174 -0.01456 -0.00676
Ti3 -0.00306 0.00242 -0.01334
Ti4 -0.01730 0.00354 -0.02420
Ti5 -0.00440 0.01643 -0.02095
Ti6 0.00815 -0.00166 -0.01140
Ti7 -0.01951 0.01045 -0.01014
Ti8 0.01849 -0.02260 -0.00642
Ti9 -0.01299 -0.02312 0.01868
Sr1 0.00263 -0.00274 0.01229
Sr2 0.00201 0.00400 0.00425
Sr3 0.00328 0.00005 0.00954
Sr4 0.00341 -0.00328 -0.00184
Sr5 -0.00032 -0.00197 -0.00060
Hg1 0.00097 0.00069 0.00516
Hg2 -0.00062 0.00378 -0.00160
Hg3 -0.02244 0.03135 -0.00260
Pb1 0.00024 0.00112 0.00564

O10 moved by 0.00475 0.01423 0.00000
O1 0.00982 -0.00209 -0.00292
O2 -0.00097 -0.01023 0.00070
O3 -0.00016 0.00459 -0.00263
O4 0.01011 0.00297 -0.00255
O5 -0.01124 -0.00829 0.01022
O6 0.00957 0.00008 -0.00792
O7 0.01729 0.01533 0.00412
O8 0.01252 0.03566 -0.00110
O9 0.03001 -0.00369 0.01485
O10 -0.05780 -0.13243 0.05729
O11 0.03129 0.03779 -0.00321
O12 -0.01208 0.00943 -0.00030
O13 0.02552 0.00792 -0.02276
O14 -0.00452 -0.01387 0.01424
O15 0.00365 0.00562 0.00386
O16 0.01931 0.00230 -0.01542
O17 0.00473 -0.00522 0.00213
O18 -0.00414 0.00112 0.00477
O19 0.00679 0.00424 0.00126
O20 0.00320 0.00019 0.00317
O21 -0.01044 0.00142 -0.01093
O22 0.00810 0.00124 -0.00453
O23 0.00196 -0.00123 0.00280
O24 -0.00531 -0.00250 0.00319
O25 -0.00010 -0.00172 -0.00476
O26 0.00214 0.01367 0.00358
O27 -0.00757 0.00605 -0.00588
Ti1 -0.01133 -0.05465 -0.00848
Ti2 -0.01063 -0.00738 -0.00933
Ti3 -0.00482 0.00414 -0.00514
Ti4 -0.02377 -0.00179 -0.00139
Ti5 -0.00477 0.01573 -0.01055
Ti6 0.00333 -0.00579 -0.00654
Ti7 -0.01657 0.01037 0.00317
Ti8 -0.00434 0.00662 -0.01436
Ti9 -0.00354 0.01625 -0.00871
Sr1 0.00397 -0.00785 0.00695
Sr2 0.00233 -0.00229 0.00786
Sr3 0.00002 0.00512 -0.00561
Sr4 0.00423 -0.00007 0.00370
Sr5 -0.00066 0.00061 0.00351
Hg1 0.00401 0.00709 -0.00078
Hg2 -0.00127 -0.00135 0.00279
Hg3 -0.01872 0.04831 -0.00837
Pb1 0.00081 -0.00137 0.01007

O10 moved by -0.00475 -0.01423 0.00000
O1 0.00757 -0.00560 -0.00145
O2 -0.00141 -0.00456 0.00415
O3 0.00182 0.00450 0.00198
O4 -0.00242 0.00449 0.00046
O5 0.01212 -0.01761 -0.01073
O6 -0.00854 0.01281 0.00914
O7 0.01313 -0.00341 -0.00884
O8 -0.00788 -0.04379 0.00968
O9 -0.02408 0.02014 -0.00678
O10 0.06733 0.13637 -0.05480
O11 -0.03271 -0.04232 0.00529
O12 -0.01258 -0.00166 -0.00064
O13 -0.01199 -0.00410 0.01816
O14 0.00624 0.00635 -0.00319
O15 0.00226 -0.00192 -0.00197
O16 0.01480 -0.00142 -0.00520
O17 0.00459 0.00393 0.00721
O18 -0.00454 0.00034 0.00318
O19 0.00751 0.00318 -0.00105
O20 0.00317 -0.01166 0.00203
O21 -0.00040 -0.00130 0.01570
O22 0.00562 0.00120 0.00207
O23 0.00180 -0.00359 0.00433
O24 -0.00165 -0.00469 0.01178
O25 -0.00577 -0.00009 0.01466
O26 0.00299 0.00768 0.00930
O27 -0.00677 0.00205 -0.00340
Ti1 -0.00962 0.02572 0.01142
Ti2 -0.01434 -0.00009 0.00225
Ti3 -0.00403 0.00106 -0.00972
Ti4 -0.02016 0.00624 -0.02944
Ti5 -0.00504 0.01776 -0.01945
Ti6 0.00833 0.01609 -0.01028
Ti7 -0.01959 0.00742 -0.01051
Ti8 0.00574 -0.04619 0.00171
Ti9 -0.00413 -0.03977 0.00019
Sr1 -0.00428 0.01347 0.00764
Sr2 0.00246 0.00718 0.00385
Sr3 0.00333 -0.00881 0.00762
Sr4 0.00393 -0.00611 -0.00030
Sr5 -0.00061 -0.00376 0.00100
Hg1 0.00537 -0.00112 0.00842
Hg2 -0.00040 0.00485 -0.00290
Hg3 0.02224 -0.05204 0.01074
Pb1 0.00055 0.00283 0.00674

O10 moved by 0.00001 0.00018 0.01500
O1 0.00569 -0.00335 0.00414
O2 -0.00143 -0.00207 0.00979
O3 0.00432 0.00303 0.00879
O4 0.00349 0.00538 -0.00782
O5 -0.01179 0.00703 0.00762
O6 -0.00591 0.00133 0.02002
O7 0.01838 0.00562 -0.00953
O8 0.00001 -0.02801 -0.00791
O9 -0.01663 0.01275 -0.02417
O10 0.07649 0.03375 -0.13910
O11 -0.00632 -0.01935 -0.01325
O12 -0.01585 0.00479 -0.00577
O13 -0.01416 -0.00452 0.02200
O14 -0.01680 0.02542 0.03436
O15 -0.00047 0.00346 -0.00513
O16 0.01243 -0.00218 0.00036
O17 0.00428 0.00437 0.01191
O18 -0.00166 0.00131 0.01004
O19 0.00318 0.00570 0.00898
O20 0.00317 -0.00806 0.00524
O21 0.00117 -0.01022 0.02398
O22 0.00192 -0.00038 0.00955
O23 0.00140 -0.00058 0.00867
O24 0.00087 -0.00573 0.01702
O25 -0.00737 -0.01134 0.02597
O26 0.00313 0.00840 0.00979
O27 -0.00551 0.00376 -0.00067
Ti1 -0.01074 0.00172 0.02031
Ti2 -0.01241 -0.02203 -0.00787
Ti3 -0.00194 0.00135 -0.02380
Ti4 -0.02237 0.00803 -0.03897
Ti5 -0.00420 0.01482 -0.03060
Ti6 0.00748 -0.00224 -0.01066
Ti7 -0.01761 0.01291 -0.02398
Ti8 0.00709 -0.02242 0.02867
Ti9 0.00575 -0.01580 0.02708
Sr1 -0.00207 0.00807 0.01522
Sr2 0.00253 0.00604 0.00349
Sr3 -0.00310 -0.00954 0.00258
Sr4 0.00369 -0.00448 -0.00689
Sr5 -0.00091 -0.00391 -0.00537
Hg1 0.00533 -0.00126 0.00730
Hg2 0.00023 0.00734 -0.00169
Hg3 0.00758 -0.01113 0.01949
Pb1 -0.00036 0.00222 0.00085

O10 moved by -0.00001 -0.00018 -0.01500
O1 0.01173 -0.00431 -0.00858
O2 -0.00095 -0.01269 -0.00494
O3 -0.00266 0.00604 -0.00940
O4 0.00429 0.00202 0.00555
O5 0.01265 -0.03255 -0.00819
O6 0.00688 0.01149 -0.01853
O7 0.01197 0.00633 0.00509
O8 0.00430 0.01909 0.01704
O9 0.02194 0.00380 0.03226
O10 -0.06585 -0.03337 0.14313
O11 0.00600 0.01584 0.01488
O12 -0.00889 0.00302 0.00471
O13 0.02767 0.00823 -0.02679
O14 0.01910 -0.03378 -0.02409
O15 0.00651 0.00015 0.00719
O16 0.02169 0.00308 -0.02102
O17 0.00506 -0.00567 -0.00258
O18 -0.00701 0.00011 -0.00204
O19 0.01114 0.00165 -0.00878
O20 0.00319 -0.00338 -0.00001
O21 -0.01208 0.01062 -0.01958
O22 0.01181 0.00280 -0.01198
O23 0.00237 -0.00426 -0.00154
O24 -0.00785 -0.00144 -0.00209
O25 0.00135 0.00914 -0.01559
O26 0.00200 0.01289 0.00296
O27 -0.00884 0.00436 -0.00866
Ti1 -0.01020 -0.03069 -0.01739
Ti2 -0.01252 0.01497 0.00061
Ti3 -0.00693 0.00389 0.00892
Ti4 -0.02149 -0.00369 0.00821
Ti5 -0.00563 0.01865 0.00067
Ti6 0.00415 0.01240 -0.00595
Ti7 -0.01856 0.00497 0.01659
Ti8 -0.00697 -0.01755 -0.04075
Ti9 -0.01207 -0.00617 -0.03630
Sr1 0.00173 -0.00253 -0.00069
Sr2 0.00225 -0.00118 0.00813
Sr3 0.00639 0.00591 -0.00083
Sr4 0.00447 -0.00170 0.01032
Sr5 -0.00035 0.00072 0.00987
Hg1 0.00408 0.00723 0.00037
Hg2 -0.00189 -0.00375 0.00167
Hg3 -0.00575 0.01010 -0.01779
Pb1 0.00173 -0.00075 0.01597

O11 moved by 0.01500 0.00001 -0.00001
O1 0.01025 -0.00282 -0.00363
O2 -0.00006 -0.00792 0.00118
O3 0.00042 0.00484 -0.00076
O4 0.02143 0.03277 -0.00929
O5 0.00257 -0.01359 -0.00154
O6 0.00511 -0.00178 -0.00719
O7 0.02572 -0.00781 -0.01996
O8 0.00546 -0.00570 0.00298
O9 0.00782 -0.00757 0.01002
O10 0.02655 0.02844 -0.00583
O11 -0.08116 -0.02210 0.00462
O12 -0.00851 -0.00570 0.00471
O13 0.00795 0.00217 -0.00268
O14 0.00215 -0.00411 0.00471
O15 0.00726 0.00919 0.01238
O16 0.01770 0.00043 -0.01141
O17 0.00473 -0.00070 0.00413
O18 -0.00440 0.00113 0.00290
O19 0.00770 0.00358 -0.00057
O20 0.00500 -0.00642 0.00141
O21 -0.00553 0.00022 0.00188
O22 0.00750 0.00108 -0.00155
O23 0.00199 -0.00285 0.00300
O24 -0.00384 -0.00340 0.00697
O25 -0.00186 0.00542 0.01787
O26 0.00320 0.00854 0.00486
O27 -0.00754 0.00440 -0.00523
Ti1 0.00625 -0.00983 0.00036
Ti2 -0.02311 -0.00446 -0.00048
Ti3 -0.00413 0.00281 -0.00631
Ti4 -0.02201 0.00247 -0.01419
Ti5 -0.00536 0.01720 -0.01338
Ti6 -0.00280 0.00224 -0.00116
Ti7 -0.02311 0.00825 -0.00167
Ti8 0.01523 -0.01830 -0.00425
Ti9 -0.01468 -0.01249 -0.00039
Sr1 -0.00136 0.00301 0.00543
Sr2 0.00363 0.00270 0.00683
Sr3 0.00586 -0.00217 -0.00012
Sr4 0.00407 -0.00320 0.00214
Sr5 0.00016 -0.00205 0.00271
Hg1 0.00402 0.00428 0.00111
Hg2 0.00140 0.00301 -0.00055
Hg3 -0.00257 -0.00403 0.00066
Pb1 0.00084 0.00081 0.00930

O11 moved by -0.01500 -0.00001 0.00001
O1 0.00712 -0.00487 -0.00073
O2 -0.00234 -0.00682 0.00373
O3 0.00126 0.00422 0.00015
O4 -0.01373 -0.02627 0.00725
O5 -0.00164 -0.01252 0.00088
O6 -0.00418 0.01498 0.00873
O7 0.00454 0.01943 0.01510
O8 -0.00110 -0.00293 0.00600
O9 -0.00236 0.02431 -0.00211
O10 -0.01448 -0.02537 0.00716
O11 0.08063 0.01787 -0.00289
O12 -0.01635 0.01344 -0.00584
O13 0.00533 0.00150 -0.00172
O14 -0.00030 -0.00361 0.00606
O15 -0.00110 -0.00561 -0.01034
O16 0.01638 0.00045 -0.00917
O17 0.00459 -0.00056 0.00524
O18 -0.00428 0.00030 0.00508
O19 0.00662 0.00379 0.00080
O20 0.00138 -0.00508 0.00382
O21 -0.00526 0.00000 0.00289
O22 0.00620 0.00134 -0.00087
O23 0.00178 -0.00197 0.00413
O24 -0.00312 -0.00379 0.00804
O25 -0.00416 -0.00722 -0.00790
O26 0.00191 0.01274 0.00799
O27 -0.00681 0.00371 -0.00406
Ti1 -0.02717 -0.01823 0.00302
Ti2 -0.00194 -0.00273 -0.00670
Ti3 -0.00471 0.00239 -0.00861
Ti4 -0.02187 0.00197 -0.01674
Ti5 -0.00445 0.01624 -0.01667
Ti6 0.01459 0.00818 -0.01564
Ti7 -0.01297 0.00962 -0.00584
Ti8 -0.01315 -0.02201 -0.00891
Ti9 0.00565 -0.01185 -0.00593
Sr1 0.00105 0.00250 0.00920
Sr2 0.00116 0.00220 0.00480
Sr3 -0.00232 -0.00129 0.00237
Sr4 0.00409 -0.00300 0.00125
Sr5 -0.00144 -0.00113 0.00176
Hg1 0.00524 0.00132 0.00635
Hg2 -0.00308 0.00055 0.00039
Hg3 0.00423 0.00318 0.00103
Pb1 0.00052 0.00066 0.00748

O11 moved by 0.00475 0.01423 0.00000
O1 0.01106 0.00033 -0.00662
O2 -0.00078 -0.00129 0.00855
O3 0.00338 0.00201 0.00599
O4 0.05079 0.03666 -0.02418
O5 0.01102 0.03676 0.01035
O6 -0.02007 0.00993 0.01871
O7 -0.01155 0.00478 0.02255
O8 0.00453 0.05547 0.01516
O9 -0.02502 0.04543 -0.02339
O10 0.05284 0.03646 -0.01842
O11 -0.04503 -0.30061 -0.07262
O12 -0.03121 0.02759 -0.02497
O13 0.00868 0.00586 -0.00703
O14 0.00116 -0.01531 0.00107
O15 0.02546 0.00297 0.03294
O16 0.01641 0.00196 -0.00826
O17 0.00478 0.00006 0.00546
O18 0.00043 -0.00313 0.01089
O19 0.00338 0.00051 0.00786
O20 0.00363 0.00192 0.00981
O21 -0.00601 0.00356 0.00038
O22 0.00384 -0.00153 0.00590
O23 0.00171 -0.00165 0.00575
O24 -0.00295 -0.00210 0.00877
O25 0.01222 -0.00472 0.03924
O26 0.00476 0.00026 0.00189
O27 -0.00683 0.00734 -0.00662
Ti1 -0.01109 0.06079 0.02471
Ti2 -0.01822 0.01251 -0.02874
Ti3 -0.00313 0.00678 -0.01793
Ti4 -0.02247 -0.00541 -0.01735
Ti5 -0.00627 0.01032 -0.01708
Ti6 0.00812 -0.01389 0.01610
Ti7 -0.02114 0.01954 -0.02042
Ti8 -0.00835 -0.01583 -0.00883
Ti9 0.00309 -0.03727 0.02135
Sr1 -0.00116 -0.01157 0.00833
Sr2 0.00304 -0.00134 -0.00002
Sr3 0.00138 0.01223 0.00616
Sr4 0.00404 -0.00233 -0.00014
Sr5 -0.00016 -0.00483 -0.00279
Hg1 -0.00010 -0.01327 0.00532
Hg2 0.00098 0.01322 0.00076
Hg3 0.00030 0.01917 0.00601
Pb1 0.00048 0.00172 0.00545

O11 moved by -0.00475 -0.01423 0.00000
O1 0.00631 -0.00799 0.00229
O2 -0.00162 -0.01343 -0.00363
O3 -0.00168 0.00704 -0.00658
O4 -0.04413 -0.02931 0.02219
O5 -0.00974 -0.06165 -0.01073
O6 0.02053 0.00284 -0.01712
O7 0.04221 0.00761 -0.02727
O8 -0.00040 -0.06524 -0.00646
O9 0.02968 -0.02826 0.03062
O10 -0.03979 -0.03406 0.01975
O11 0.04395 0.30278 0.07624
O12 0.00672 -0.01969 0.02421
O13 0.00467 -0.00219 0.00253
O14 0.00069 0.00749 0.00969
O15 -0.01960 0.00106 -0.03111
O16 0.01768 -0.00107 -0.01233
O17 0.00454 -0.00135 0.00394
O18 -0.00913 0.00458 -0.00289
O19 0.01095 0.00688 -0.00764
O20 0.00274 -0.01338 -0.00458
O21 -0.00485 -0.00337 0.00433
O22 0.00984 0.00393 -0.00828
O23 0.00205 -0.00316 0.00137
O24 -0.00401 -0.00509 0.00622
O25 -0.01797 0.00230 -0.02886
O26 0.00039 0.02105 0.01093
O27 -0.00743 0.00090 -0.00268
Ti1 -0.00863 -0.10299 -0.02649
Ti2 -0.00680 -0.01976 0.02158
Ti3 -0.00572 -0.00157 0.00299
Ti4 -0.02144 0.00984 -0.01352
Ti5 -0.00351 0.02308 -0.01295
Ti6 0.00341 0.02381 -0.03283
Ti7 -0.01493 -0.00157 0.01287
Ti8 0.01000 -0.01786 -0.00131
Ti9 -0.01173 0.01336 -0.02752
Sr1 0.00079 0.01702 0.00630
Sr2 0.00175 0.00621 0.01168
Sr3 0.00217 -0.01545 -0.00446
Sr4 0.00412 -0.00385 0.00353
Sr5 -0.00112 0.00166 0.00724
Hg1 0.00934 0.01888 0.00206
Hg2 -0.00257 -0.00969 -0.00038
Hg3 0.00135 -0.02007 -0.00427
Pb1 0.00088 -0.00026 0.01135

O11 moved by 0.00001 0.00018 0.01500
O1 0.00825 -0.00309 -0.00093
O2 0.00000 -0.00230 0.00883
O3 0.00369 0.00336 0.00711
O4 0.00529 -0.00017 -0.01552
O5 0.00582 0.00527 0.00382
O6 -0.01232 0.01587 0.00821
O7 -0.00604 0.02089 0.01484
O8 0.00376 0.01405 0.00804
O9 -0.00090 0.00247 -0.01068
O10 0.00626 -0.00314 -0.01340
O11 0.00287 -0.08555 -0.12101
O12 -0.01668 0.00205 -0.01288
O13 0.00635 0.00166 -0.00160
O14 0.00147 -0.00871 0.00471
O15 0.02008 0.01406 0.02227
O16 0.01456 0.00016 -0.00466
O17 0.00481 -0.00004 0.01099
O18 -0.00078 -0.00027 0.01340
O19 0.00384 0.00255 0.00889
O20 0.00356 0.00034 0.01021
O21 -0.00515 -0.00131 0.00454
O22 0.00332 -0.00076 0.00730
O23 0.00170 -0.00044 0.00946
O24 -0.00075 -0.00382 0.01304
O25 0.01701 0.01618 0.03424
O26 0.00404 0.00667 0.00539
O27 -0.00819 0.00176 -0.00196
Ti1 -0.01320 -0.00205 0.04116
Ti2 -0.01587 0.00326 -0.02478
Ti3 -0.00336 0.00271 -0.02376
Ti4 -0.02246 -0.00032 -0.02481
Ti5 -0.00637 0.01423 -0.02549
Ti6 0.00876 0.00050 -0.00246
Ti7 -0.02516 0.01411 -0.01901
Ti8 0.00003 -0.01705 0.02883
Ti9 -0.00344 -0.01536 0.00277
Sr1 -0.00023 -0.00165 0.01236
Sr2 0.00286 -0.00005 0.00016
Sr3 0.00233 0.00284 0.00636
Sr4 0.00404 -0.00238 -0.00297
Sr5 0.00045 -0.00402 -0.00334
Hg1 0.00419 -0.00180 0.00919
Hg2 -0.00113 0.00496 -0.00103
Hg3 0.00234 0.00330 0.01264
Pb1 0.00027 0.00107 0.00156

O11 moved by -0.00001 -0.00018 -0.01500
O1 0.00919 -0.00456 -0.00353
O2 -0.00235 -0.01239 -0.00389
O3 -0.00200 0.00570 -0.00769
O4 0.00266 0.00790 0.01311
O5 -0.00480 -0.03105 -0.00436
O6 0.01305 -0.00266 -0.00685
O7 0.03661 -0.00929 -0.01947
O8 0.00057 -0.02295 0.00083
O9 0.00620 0.01419 0.01863
O10 0.00556 0.00502 0.01506
O11 -0.00398 0.08118 0.12320
O12 -0.00808 0.00584 0.01167
O13 0.00686 0.00202 -0.00272
O14 0.00037 0.00105 0.00616
O15 -0.01430 -0.01075 -0.02050
O16 0.01953 0.00073 -0.01591
O17 0.00451 -0.00118 -0.00167
O18 -0.00787 0.00167 -0.00542
O19 0.01044 0.00481 -0.00865
O20 0.00279 -0.01186 -0.00499
O21 -0.00560 0.00156 0.00028
O22 0.01039 0.00317 -0.00970
O23 0.00206 -0.00440 -0.00232
O24 -0.00620 -0.00336 0.00197
O25 -0.02226 -0.01743 -0.02353
O26 0.00110 0.01449 0.00734
O27 -0.00623 0.00629 -0.00734
Ti1 -0.00774 -0.02783 -0.03777
Ti2 -0.00905 -0.01049 0.01756
Ti3 -0.00548 0.00253 0.00883
Ti4 -0.02140 0.00472 -0.00617
Ti5 -0.00348 0.01920 -0.00455
Ti6 0.00286 0.00973 -0.01391
Ti7 -0.01116 0.00386 0.01146
Ti8 0.00197 -0.02184 -0.04192
Ti9 -0.00538 -0.00889 -0.00941
Sr1 -0.00010 0.00714 0.00219
Sr2 0.00192 0.00497 0.01145
Sr3 0.00126 -0.00586 -0.00551
Sr4 0.00411 -0.00383 0.00635
Sr5 -0.00169 0.00080 0.00781
Hg1 0.00507 0.00736 -0.00165
Hg2 -0.00058 -0.00153 0.00126
Hg3 -0.00046 -0.00417 -0.01094
Pb1 0.00110 0.00041 0.01524

O12 moved by 0.01500 0.00001 -0.00001
O1 0.00109 -0.01077 0.01836
O2 -0.00174 -0.00797 0.00266
O3 0.00341 0.00543 0.00318
O4 0.07154 0.01683 -0.02404
O5 0.01996 -0.03961 -0.00300
O6 0.00439 0.00779 -0.00295
O7 0.00732 0.00655 -0.00177
O8 0.00950 0.01578 0.02923
O9 -0.00057 0.00776 0.00137
O10 0.00704 0.00099 -0.00270
O11 0.00371 -0.02308 -0.00310
O12 -0.17734 0.00874 -0.07845
O13 0.00377 0.00163 0.00152
O14 0.00144 -0.00394 0.00666
O15 0.02162 0.00022 0.01835
O16 0.01510 -0.00051 -0.00627
O17 0.00496 0.00042 0.00763
O18 -0.00132 -0.00006 0.00929
O19 0.00557 0.00331 0.00543
O20 0.00374 -0.00325 0.00634
O21 -0.00164 0.00033 0.00661
O22 0.00487 0.00105 0.00136
O23 0.00150 0.00044 0.00703
O24 -0.00070 -0.00511 0.01406
O25 -0.00636 -0.00296 0.00172
O26 0.00765 0.03417 0.01924
O27 0.02797 0.00420 0.00136
Ti1 0.00002 -0.02390 0.01776
Ti2 -0.01726 -0.00124 -0.01495
Ti3 -0.00474 0.00204 -0.01500
Ti4 -0.02301 0.00214 -0.02457
Ti5 0.00073 0.01991 -0.02636
Ti6 0.01272 -0.00199 -0.00045
Ti7 -0.01783 -0.00296 -0.00601
Ti8 0.00398 -0.00399 0.00590
Ti9 -0.00277 -0.02549 -0.00769
Sr1 -0.00055 0.00482 0.01599
Sr2 0.00318 0.00193 0.00098
Sr3 0.00229 0.00010 -0.00099
Sr4 0.00425 -0.00260 -0.00090
Sr5 -0.00137 0.00065 0.00125
Hg1 0.00473 0.01822 0.00484
Hg2 -0.00195 -0.00151 0.00344
Hg3 0.00187 -0.00370 0.00602
Pb1 -0.00079 -0.00076 0.00164

O12 moved by -0.01500 -0.00001 0.00001
O1 0.01585 0.00295 -0.02243
O2 -0.00067 -0.00681 0.00220
O3 -0.00170 0.00364 -0.00380
O4 -0.06282 -0.00879 0.02127
O5 -0.01884 0.01341 0.00234
O6 -0.00357 0.00540 0.00424
O7 0.02312 0.00518 -0.00265
O8 -0.00496 -0.02495 -0.02034
O9 0.00585 0.00897 0.00651
O10 0.00500 0.00114 0.00425
O11 -0.00413 0.01947 0.00497
O12 0.14904 -0.00127 0.07632
O13 0.00948 0.00203 -0.00587
O14 0.00040 -0.00377 0.00413
O15 -0.01574 0.00336 -0.01639
O16 0.01896 0.00137 -0.01427
O17 0.00437 -0.00167 0.00176
O18 -0.00734 0.00148 -0.00127
O19 0.00874 0.00407 -0.00518
O20 0.00262 -0.00824 -0.00109
O21 -0.00912 -0.00011 -0.00178
O22 0.00883 0.00138 -0.00378
O23 0.00225 -0.00523 0.00014
O24 -0.00623 -0.00210 0.00102
O25 0.00040 0.00104 0.00817
O26 -0.00260 -0.01236 -0.00620
O27 -0.04184 0.00394 -0.01048
Ti1 -0.02298 -0.00313 -0.01748
Ti2 -0.00764 -0.00597 0.00773
Ti3 -0.00411 0.00314 0.00005
Ti4 -0.02088 0.00231 -0.00646
Ti5 -0.01042 0.01360 -0.00378
Ti6 0.00310 0.01170 -0.01289
Ti7 -0.01833 0.02064 -0.00141
Ti8 -0.00191 -0.03591 -0.01890
Ti9 -0.00611 0.00124 0.00120
Sr1 0.00054 0.00057 -0.00160
Sr2 0.00160 0.00298 0.01062
Sr3 0.00123 -0.00361 0.00324
Sr4 0.00390 -0.00359 0.00427
Sr5 0.00009 -0.00378 0.00323
Hg1 0.00419 -0.01381 0.00303
Hg2 0.00016 0.00517 -0.00334
Hg3 0.00005 0.00275 -0.00434
Pb1 0.00213 0.00220 0.01507

O12 moved by 0.00475 0.01423 0.00000
O1 0.00248 -0.01018 -0.00738
O2 -0.00090 -0.00541 0.00068
O3 0.00149 0.00664 0.00097
O4 0.02611 0.00089 -0.00537
O5 -0.00429 -0.00555 -0.00406
O6 0.00012 0.01772 -0.00177
O7 0.01983 0.00783 -0.01823
O8 0.01320 0.00208 0.03378
O9 -0.00031 0.01430 0.00375
O10 0.00682 0.00640 0.00044
O11 -0.00826 0.01811 -0.00257
O12 -0.05829 -0.09026 0.01185
O13 0.00492 0.00236 0.00012
O14 0.00117 0.00130 0.00649
O15 -0.00308 0.00409 -0.00913
O16 0.01724 -0.00011 -0.01031
O17 0.00481 0.00126 0.00557
O18 -0.00573 0.00173 0.00103
O19 0.00765 0.00405 -0.00247
O20 0.00339 -0.00874 0.00163
O21 -0.00274 0.00188 0.00595
O22 0.00733 0.00216 -0.00109
O23 0.00179 -0.00412 0.00322
O24 -0.00340 -0.00370 0.00734
O25 -0.00319 0.00564 0.00305
O26 0.01214 0.02370 0.01985
O27 0.00187 -0.00319 -0.00818
Ti1 -0.01140 0.00981 0.00815
Ti2 -0.01344 -0.00696 0.00440
Ti3 -0.00448 0.00191 -0.00685
Ti4 -0.02239 0.00363 -0.01799
Ti5 -0.00596 0.01869 -0.01303
Ti6 0.01050 0.02587 -0.01276
Ti7 -0.02158 -0.00516 -0.00331
Ti8 0.00490 -0.04067 -0.01058
Ti9 -0.00347 -0.02861 -0.00888
Sr1 0.00106 0.00938 0.00560
Sr2 0.00270 0.00546 0.00529
Sr3 0.00178 -0.00512 0.00253
Sr4 0.00413 -0.00423 0.00151
Sr5 -0.00021 -0.00298 0.00392
Hg1 0.01487 0.02767 -0.00008
Hg2 0.00009 0.00435 -0.00211
Hg3 -0.00021 -0.00698 0.00114
Pb1 0.00092 0.00309 0.00793

O12 moved by -0.00475 -0.01423 0.00000
O1 0.01491 0.00260 0.00281
O2 -0.00151 -0.00931 0.00426
O3 0.00023 0.00241 -0.00154
O4 -0.01812 0.00636 0.00309
O5 0.00516 -0.02015 0.00356
O6 0.00078 -0.00501 0.00321
O7 0.01047 0.00392 0.01360
O8 -0.00899 -0.01105 -0.02530
O9 0.00563 0.00238 0.00405
O10 0.00518 -0.00430 0.00109
O11 0.00743 -0.02174 0.00423
O12 0.03556 0.10167 -0.01358
O13 0.00836 0.00132 -0.00455
O14 0.00067 -0.00908 0.00427
O15 0.00921 -0.00045 0.01129
O16 0.01685 0.00100 -0.01028
O17 0.00451 -0.00251 0.00380
O18 -0.00293 -0.00032 0.00698
O19 0.00665 0.00331 0.00271
O20 0.00298 -0.00273 0.00361
O21 -0.00807 -0.00165 -0.00120
O22 0.00634 0.00025 -0.00129
O23 0.00197 -0.00072 0.00392
O24 -0.00356 -0.00348 0.00762
O25 -0.00266 -0.00749 0.00688
O26 -0.00683 -0.00235 -0.00677
O27 -0.01645 0.01143 -0.00112
Ti1 -0.00954 -0.03884 -0.00506
Ti2 -0.01156 -0.00019 -0.01162
Ti3 -0.00435 0.00332 -0.00811
Ti4 -0.02148 0.00077 -0.01291
Ti5 -0.00390 0.01468 -0.01694
Ti6 0.00118 -0.01576 -0.00389
Ti7 -0.01450 0.02305 -0.00430
Ti8 -0.00300 0.00072 -0.00243
Ti9 -0.00537 0.00448 0.00258
Sr1 -0.00132 -0.00402 0.00894
Sr2 0.00209 -0.00057 0.00635
Sr3 0.00174 0.00165 -0.00025
Sr4 0.00402 -0.00197 0.00188
Sr5 -0.00107 -0.00023 0.00052
Hg1 -0.00744 -0.02522 0.00846
Hg2 -0.00181 -0.00075 0.00205
Hg3 0.00203 0.00620 0.00056
Pb1 0.00045 -0.00158 0.00885

O12 moved by 0.00001 0.00018 0.01500
O1 0.01337 -0.01547 0.03826
O2 -0.00140 -0.01033 0.00435
O3 0.00351 0.00569 0.00601
O4 0.01631 0.00738 -0.02491
O5 0.00443 -0.02888 -0.01159
O6 0.00378 0.00501 -0.00627
O7 0.00271 -0.00867 0.02750
O8 0.02044 0.02812 0.03011
O9 -0.00137 0.00993 -0.00305
O10 0.00799 0.00066 -0.00440
O11 0.00486 -0.02908 -0.01092
O12 -0.08958 0.04116 -0.17382
O13 0.00295 0.00168 0.00489
O14 0.00103 -0.00546 0.00808
O15 0.02099 -0.00130 0.02488
O16 0.01263 -0.00160 -0.00065
O17 0.00518 0.00111 0.01016
O18 0.00144 -0.00164 0.01671
O19 0.00349 0.00279 0.01186
O20 0.00354 -0.00095 0.01164
O21 -0.00099 0.00121 0.01171
O22 0.00331 0.00045 0.00431
O23 0.00175 0.00378 0.01126
O24 0.00189 -0.00690 0.02117
O25 -0.00584 0.00375 -0.00218
O26 0.01099 0.03303 0.01442
O27 0.00200 -0.00172 0.01482
Ti1 -0.01269 -0.01786 0.03016
Ti2 -0.01189 0.00295 -0.03004
Ti3 -0.00480 0.00063 -0.02414
Ti4 -0.02404 0.00147 -0.03482
Ti5 0.00150 0.02382 -0.04166
Ti6 0.00670 -0.00289 0.03635
Ti7 -0.01844 -0.00084 -0.00736
Ti8 0.00436 -0.00502 0.01828
Ti9 -0.00122 -0.02859 -0.00910
Sr1 0.00438 -0.00508 0.00883
Sr2 0.00281 0.00040 -0.00353
Sr3 0.00163 0.00228 -0.00226
Sr4 0.00435 -0.00187 -0.00384
Sr5 -0.00149 0.00294 0.00022
Hg1 -0.00052 -0.00195 0.01831
Hg2 -0.00114 -0.00228 0.00487
Hg3 0.00204 0.00203 0.01017
Pb1 -0.00093 -0.00386 -0.00471

O12 moved by -0.00001 -0.00018 -0.01500
O1 0.00415 0.00733 -0.04156
O2 -0.00100 -0.00445 0.00046
O3 -0.00184 0.00338 -0.00669
O4 -0.00879 -0.00009 0.02291
O5 -0.00350 0.00329 0.01092
O6 -0.00289 0.00812 0.00757
O7 0.02794 0.02090 -0.03279
O8 -0.01652 -0.03785 -0.02152
O9 0.00673 0.00677 0.01105
O10 0.00401 0.00149 0.00605
O11 -0.00546 0.02563 0.01303
O12 0.06544 -0.03489 0.17441
O13 0.01030 0.00198 -0.00925
O14 0.00082 -0.00220 0.00273
O15 -0.01516 0.00492 -0.02325
O16 0.02147 0.00247 -0.01994
O17 0.00414 -0.00239 -0.00081
O18 -0.01015 0.00310 -0.00883
O19 0.01086 0.00461 -0.01170
O20 0.00282 -0.01058 -0.00646
O21 -0.00980 -0.00101 -0.00694
O22 0.01044 0.00199 -0.00681
O23 0.00201 -0.00860 -0.00416
O24 -0.00885 -0.00033 -0.00611
O25 -0.00005 -0.00561 0.01210
O26 -0.00577 -0.01154 -0.00160
O27 -0.01635 0.00972 -0.02397
Ti1 -0.01116 -0.00877 -0.03008
Ti2 -0.01312 -0.01027 0.02309
Ti3 -0.00404 0.00455 0.00935
Ti4 -0.01984 0.00300 0.00389
Ti5 -0.01113 0.00970 0.01162
Ti6 0.00777 0.01307 -0.05179
Ti7 -0.01773 0.01865 0.00003
Ti8 -0.00238 -0.03516 -0.03147
Ti9 -0.00770 0.00452 0.00257
Sr1 -0.00448 0.01049 0.00530
Sr2 0.00198 0.00453 0.01521
Sr3 0.00191 -0.00585 0.00451
Sr4 0.00381 -0.00433 0.00726
Sr5 0.00021 -0.00607 0.00432
Hg1 0.00952 0.00724 -0.01088
Hg2 -0.00072 0.00616 -0.00469
Hg3 -0.00020 -0.00289 -0.00858
Pb1 0.00227 0.00527 0.02153

O13 moved by 0.01500 0.00001 -0.00001
O1 0.01313 -0.00220 -0.00925
O2 -0.00074 -0.01143 -0.00217
O3 -0.00094 0.00452 -0.00354
O4 0.00648 0.00483 -0.00305
O5 0.00150 -0.01614 -0.00350
O6 0.00360 0.00739 -0.00535
O7 0.01262 0.00686 0.00203
O8 0.01297 -0.02609 -0.01455
O9 -0.00919 0.00837 0.00361
O10 0.02571 0.01413 -0.02019
O11 0.00101 -0.00021 0.00062
O12 -0.01521 0.00304 -0.00419
O13 -0.19285 -0.03390 0.10068
O14 0.00728 0.02838 0.00839
O15 0.00630 0.00104 0.00472
O16 0.04120 0.00960 -0.03384
O17 0.01265 -0.02339 -0.01403
O18 -0.00227 -0.00005 0.00784
O19 0.00498 0.00489 0.00416
O20 0.01387 0.03298 0.00176
O21 0.10224 -0.00693 0.02655
O22 0.01092 0.00143 -0.00469
O23 0.00219 -0.00133 0.00326
O24 -0.01243 -0.00140 -0.00019
O25 -0.00446 0.00041 -0.00012
O26 0.00218 0.00988 0.00281
O27 -0.00859 0.00528 -0.00928
Ti1 -0.00985 -0.00447 0.00362
Ti2 -0.01363 -0.02892 -0.02088
Ti3 -0.00544 0.01434 -0.00417
Ti4 -0.01617 0.00282 -0.02922
Ti5 -0.00983 0.01376 -0.00058
Ti6 0.00551 0.00575 0.00098
Ti7 -0.01859 0.00983 0.00523
Ti8 -0.00382 -0.02109 0.00552
Ti9 0.01066 -0.01277 -0.02635
Sr1 0.00111 0.00146 -0.00020
Sr2 0.00886 -0.00095 0.00027
Sr3 0.00155 0.00500 -0.00662
Sr4 0.00725 -0.00089 -0.00261
Sr5 -0.00003 -0.00033 0.00761
Hg1 0.00520 0.00417 0.01023
Hg2 -0.00127 0.00060 0.00257
Hg3 0.00264 -0.00452 0.00336
Pb1 0.00165 -0.00369 0.01276

O13 moved by -0.01500 -0.00001 0.00001
O1 0.00431 -0.00547 0.00484
O2 -0.00164 -0.00336 0.00702
O3 0.00259 0.00455 0.00290
O4 0.00120 0.00265 0.00081
O5 -0.00050 -0.00962 0.00290
O6 -0.00268 0.00562 0.00664
O7 0.01772 0.00504 -0.00662
O8 -0.00847 0.01724 0.02353
O9 0.01449 0.00854 0.00365
O10 -0.01409 -0.01216 0.02201
O11 -0.00160 -0.00357 0.00118
O12 -0.00949 0.00475 0.00315
O13 0.20520 0.03767 -0.10528
O14 -0.00516 -0.03601 0.00235
O15 -0.00030 0.00260 -0.00277
O16 -0.00653 -0.00854 0.01282
O17 -0.00346 0.02171 0.02321
O18 -0.00639 0.00148 0.00018
O19 0.00932 0.00250 -0.00390
O20 -0.00767 -0.04395 0.00359
O21 -0.11254 0.00697 -0.02145
O22 0.00282 0.00101 0.00225
O23 0.00159 -0.00349 0.00388
O24 0.00535 -0.00587 0.01548
O25 -0.00146 -0.00228 0.00998
O26 0.00295 0.01142 0.01000
O27 -0.00577 0.00285 -0.00004
Ti1 -0.01109 -0.02424 -0.00058
Ti2 -0.01132 0.02148 0.01359
Ti3 -0.00343 -0.00902 -0.01071
Ti4 -0.02419 0.00260 -0.00551
Ti5 -0.00017 0.01968 -0.02934
Ti6 0.00613 0.00448 -0.01763
Ti7 -0.01754 0.00804 -0.01263
Ti8 0.00596 -0.01892 -0.01838
Ti9 -0.02289 -0.01303 0.02432
Sr1 -0.00107 0.00433 0.01512
Sr2 -0.00445 0.00648 0.01116
Sr3 0.00230 -0.00880 0.00891
Sr4 0.00061 -0.00561 0.00556
Sr5 -0.00122 -0.00283 -0.00309
Hg1 0.00402 0.00147 -0.00278
Hg2 -0.00040 0.00293 -0.00265
Hg3 -0.00084 0.00361 -0.00167
Pb1 -0.00026 0.00510 0.00405

O13 moved by 0.00475 0.01423 0.00000
O1 0.01173 -0.00251 -0.00760
O2 -0.00134 -0.01164 -0.00071
O3 0.00016 0.00554 -0.00152
O4 0.00498 0.00652 -0.00107
O5 0.00023 -0.01662 -0.00217
O6 0.00291 0.00718 -0.00433
O7 0.01494 0.01267 0.00040
O8 -0.00249 -0.01537 0.01057
O9 -0.00729 0.00771 -0.01700
O10 0.01515 0.01027 -0.01206
O11 0.00044 0.00258 0.00062
O12 -0.01345 0.00419 -0.00181
O13 -0.08988 -0.11949 0.07261
O14 0.02113 0.04578 0.00105
O15 0.00323 0.00629 0.00454
O16 0.02815 0.00519 -0.02414
O17 -0.00325 -0.00363 0.01356
O18 -0.00321 0.00575 0.00623
O19 0.00657 0.01168 0.00195
O20 0.02825 0.04146 -0.00677
O21 0.03521 -0.01526 0.01606
O22 0.00806 0.00398 -0.00043
O23 0.00218 0.00190 0.00228
O24 -0.00851 -0.00492 -0.01074
O25 -0.00418 0.00040 0.00098
O26 0.00221 0.01198 0.00480
O27 -0.00821 0.00501 -0.00797
Ti1 -0.01119 -0.01701 0.00042
Ti2 -0.01284 -0.04519 -0.02023
Ti3 -0.00560 -0.00340 -0.00764
Ti4 -0.02326 0.02938 -0.01954
Ti5 -0.00445 0.01489 -0.00183
Ti6 0.00522 0.00502 -0.00330
Ti7 -0.01786 0.00930 0.00039
Ti8 0.00140 -0.02200 0.00631
Ti9 0.00672 0.01715 -0.01937
Sr1 -0.00144 0.00443 -0.00100
Sr2 0.00205 0.00797 0.00141
Sr3 0.00680 -0.00657 -0.00004
Sr4 0.00458 0.00245 -0.00300
Sr5 -0.00070 0.00105 0.00446
Hg1 0.00450 0.00529 0.00658
Hg2 -0.00117 0.00002 0.00138
Hg3 0.00205 -0.00488 0.00383
Pb1 0.00138 -0.00452 0.01387

O13 moved by -0.00475 -0.01423 0.00000
O1 0.00564 -0.00519 0.00327
O2 -0.00106 -0.00309 0.00561
O3 0.00151 0.00355 0.00088
O4 0.00268 0.00096 -0.00109
O5 0.00080 -0.00914 0.00161
O6 -0.00199 0.00584 0.00564
O7 0.01529 -0.00084 -0.00487
O8 0.00692 0.00615 -0.00185
O9 0.01264 0.00920 0.02465
O10 -0.00309 -0.00819 0.01353
O11 -0.00102 -0.00632 0.00123
O12 -0.01126 0.00357 0.00081
O13 0.10389 0.12294 -0.07732
O14 -0.01982 -0.05447 0.01006
O15 0.00282 -0.00268 -0.00251
O16 0.00589 -0.00426 0.00365
O17 0.01257 0.00256 -0.00414
O18 -0.00553 -0.00429 0.00167
O19 0.00787 -0.00417 -0.00187
O20 -0.02122 -0.05194 0.01161
O21 -0.04601 0.01550 -0.01127
O22 0.00565 -0.00155 -0.00204
O23 0.00160 -0.00678 0.00481
O24 0.00154 -0.00246 0.02599
O25 -0.00173 -0.00227 0.00890
O26 0.00292 0.00932 0.00803
O27 -0.00613 0.00309 -0.00130
Ti1 -0.00969 -0.01162 0.00245
Ti2 -0.01212 0.03791 0.01306
Ti3 -0.00331 0.00849 -0.00714
Ti4 -0.01969 -0.02515 -0.01253
Ti5 -0.00541 0.01867 -0.02831
Ti6 0.00644 0.00523 -0.01346
Ti7 -0.01828 0.00852 -0.00780
Ti8 0.00060 -0.01799 -0.01925
Ti9 -0.01709 -0.04138 0.01496
Sr1 0.00135 0.00138 0.01591
Sr2 0.00226 -0.00227 0.00999
Sr3 -0.00314 0.00269 0.00237
Sr4 0.00323 -0.00907 0.00590
Sr5 -0.00057 -0.00424 0.00000
Hg1 0.00474 0.00037 0.00086
Hg2 -0.00049 0.00352 -0.00148
Hg3 -0.00024 0.00391 -0.00221
Pb1 0.00000 0.00604 0.00302

O13 moved by 0.00001 0.00018 0.01500
O1 0.00067 -0.00810 0.01372
O2 -0.00118 -0.00004 0.01224
O3 0.00375 0.00466 0.00710
O4 0.00113 0.00517 0.00536
O5 0.00054 -0.00617 0.00743
O6 -0.00676 0.00412 0.01538
O7 0.01868 0.00698 -0.01027
O8 -0.01534 0.02295 0.02527
O9 0.02223 -0.01442 0.06076
O10 -0.00916 -0.01548 0.02546
O11 -0.00075 -0.00677 0.00149
O12 -0.00866 0.00514 0.00651
O13 0.10964 0.04585 -0.22463
O14 -0.00449 -0.02825 -0.00963
O15 -0.00130 0.00304 -0.00786
O16 0.00274 -0.00821 0.01176
O17 -0.01098 0.02640 0.02389
O18 -0.00815 0.00117 -0.00307
O19 0.01099 0.00453 -0.00686
O20 -0.00515 -0.03378 -0.00838
O21 -0.02937 0.00668 -0.03309
O22 0.00352 0.00360 0.00929
O23 0.00200 -0.00553 0.00585
O24 0.00498 -0.02070 0.05896
O25 0.00093 -0.00512 0.01698
O26 0.00316 0.01235 0.01299
O27 -0.00393 0.00142 0.00487
Ti1 -0.01126 -0.02696 0.00081
Ti2 -0.01176 0.01573 0.02133
Ti3 -0.00410 -0.01144 -0.01173
Ti4 -0.01200 0.00687 0.01359
Ti5 -0.01147 0.02477 -0.04764
Ti6 0.00763 0.00403 -0.02812
Ti7 -0.01620 0.00736 -0.02399
Ti8 -0.00319 -0.01119 -0.03896
Ti9 -0.01986 -0.01162 0.05380
Sr1 -0.00339 -0.00527 0.01428
Sr2 0.00121 0.00352 0.02098
Sr3 -0.00032 0.00048 0.01576
Sr4 0.00060 -0.01034 0.00685
Sr5 -0.00050 -0.00451 -0.00772
Hg1 0.00439 -0.00021 -0.00718
Hg2 -0.00008 0.00425 -0.00554
Hg3 -0.00028 0.00587 -0.00142
Pb1 0.00080 0.00719 0.00345

O13 moved by -0.00001 -0.00018 -0.01500
O1 0.01675 0.00046 -0.01815
O2 -0.00121 -0.01473 -0.00735
O3 -0.00205 0.00439 -0.00765
O4 0.00654 0.00233 -0.00760
O5 0.00049 -0.01953 -0.00798
O6 0.00761 0.00887 -0.01395
O7 0.01174 0.00495 0.00555
O8 0.01943 -0.03155 -0.01623
O9 -0.01641 0.03050 -0.05164
O10 0.02107 0.01739 -0.02356
O11 0.00019 0.00290 0.00025
O12 -0.01606 0.00267 -0.00759
O13 -0.09494 -0.04074 0.21778
O14 0.00657 0.02090 0.02013
O15 0.00725 0.00061 0.00972
O16 0.03133 0.00913 -0.03249
O17 0.02052 -0.02811 -0.01463
O18 -0.00050 0.00022 0.01114
O19 0.00327 0.00280 0.00720
O20 0.01134 0.02216 0.01393
O21 0.01864 -0.00646 0.03791
O22 0.01017 -0.00120 -0.01168
O23 0.00176 0.00075 0.00137
O24 -0.01207 0.01392 -0.04499
O25 -0.00682 0.00317 -0.00700
O26 0.00197 0.00894 -0.00014
O27 -0.01041 0.00673 -0.01416
Ti1 -0.00971 -0.00185 0.00237
Ti2 -0.01318 -0.02304 -0.02851
Ti3 -0.00473 0.01676 -0.00332
Ti4 -0.02835 -0.00155 -0.04698
Ti5 0.00175 0.00860 0.01766
Ti6 0.00402 0.00615 0.01145
Ti7 -0.01994 0.01055 0.01646
Ti8 0.00512 -0.02861 0.02577
Ti9 0.00569 -0.01460 -0.05567
Sr1 0.00341 0.01112 0.00100
Sr2 0.00342 0.00174 -0.00944
Sr3 0.00401 -0.00430 -0.01334
Sr4 0.00714 0.00363 -0.00422
Sr5 -0.00077 0.00135 0.01218
Hg1 0.00484 0.00582 0.01463
Hg2 -0.00158 -0.00069 0.00544
Hg3 0.00210 -0.00675 0.00317
Pb1 0.00054 -0.00576 0.01322

O14 moved by 0.01500 0.00001 -0.00001
O1 0.00855 -0.00415 -0.00260
O2 -0.00113 -0.00741 0.00259
O3 0.00141 0.00471 0.00007
O4 0.00402 0.00351 -0.00089
O5 0.00223 -0.01293 -0.00004
O6 0.00000 0.00637 0.00080
O7 0.02264 0.01995 -0.00918
O8 0.00508 -0.00248 0.00612
O9 0.00993 0.01633 0.01591
O10 0.00982 -0.00582 -0.01701
O11 0.00095 -0.00211 0.00148
O12 -0.01184 0.00398 -0.00042
O13 0.01280 0.02146 -0.00799
O14 -0.08368 -0.00469 0.01051
O15 0.01012 -0.01599 0.00500
O16 0.01726 0.00039 -0.00998
O17 0.00669 -0.00130 0.00435
O18 0.01028 0.01295 0.02296
O19 0.01214 -0.00746 -0.01790
O20 0.00733 -0.00623 0.00258
O21 0.00593 -0.01967 0.00851
O22 0.00677 0.00092 -0.00059
O23 0.00367 -0.00149 0.00442
O24 -0.00314 -0.00395 0.00739
O25 -0.00231 -0.00087 0.00557
O26 0.00270 0.01087 0.00642
O27 -0.00686 0.00414 -0.00420
Ti1 -0.01944 -0.01424 0.00058
Ti2 0.01117 -0.00279 -0.00156
Ti3 -0.01659 0.00379 -0.01093
Ti4 -0.03302 0.00265 -0.01610
Ti5 -0.00483 0.01650 -0.01551
Ti6 0.00558 0.00512 -0.00854
Ti7 -0.01804 0.00877 -0.00423
Ti8 -0.00604 -0.01872 -0.01035
Ti9 0.01598 -0.01331 -0.00421
Sr1 -0.00044 0.00219 0.00762
Sr2 0.00169 0.00201 0.00658
Sr3 -0.00791 -0.00177 0.00448
Sr4 0.00974 -0.00289 0.00240
Sr5 -0.00063 -0.00149 0.00208
Hg1 0.00531 0.00337 0.00394
Hg2 -0.00076 0.00177 -0.00035
Hg3 0.00421 -0.00139 0.00122
Pb1 0.00257 0.00138 0.00903

O14 moved by -0.01500 -0.00001 0.00001
O1 0.00885 -0.00353 -0.00177
O2 -0.00125 -0.00733 0.00232
O3 0.00025 0.00435 -0.00069
O4 0.00365 0.00395 -0.00132
O5 -0.00120 -0.01278 -0.00051
O6 0.00089 0.00664 0.00056
O7 0.00776 -0.00825 0.00459
O8 -0.00068 -0.00699 0.00261
O9 -0.00465 0.00055 -0.00782
O10 0.00230 0.00807 0.01875
O11 -0.00150 -0.00178 0.00038
O12 -0.01288 0.00380 -0.00062
O13 0.00037 -0.01759 0.00355
O14 0.08529 -0.00348 0.00008
O15 -0.00425 0.01936 -0.00305
O16 0.01683 0.00050 -0.01059
O17 0.00264 0.00009 0.00496
O18 -0.01892 -0.01178 -0.01526
O19 0.00196 0.01476 0.01813
O20 -0.00096 -0.00483 0.00280
O21 -0.01670 0.02025 -0.00382
O22 0.00694 0.00151 -0.00183
O23 0.00009 -0.00335 0.00272
O24 -0.00381 -0.00323 0.00762
O25 -0.00358 -0.00104 0.00436
O26 0.00243 0.01043 0.00641
O27 -0.00749 0.00398 -0.00508
Ti1 -0.00148 -0.01425 0.00245
Ti2 -0.03609 -0.00362 -0.00529
Ti3 0.00781 0.00147 -0.00393
Ti4 -0.01083 0.00151 -0.01481
Ti5 -0.00499 0.01697 -0.01455
Ti6 0.00608 0.00509 -0.00817
Ti7 -0.01809 0.00910 -0.00324
Ti8 0.00800 -0.02124 -0.00278
Ti9 -0.02496 -0.01135 -0.00235
Sr1 0.00010 0.00329 0.00702
Sr2 0.00309 0.00290 0.00506
Sr3 0.01175 -0.00171 -0.00216
Sr4 -0.00160 -0.00331 0.00104
Sr5 -0.00064 -0.00168 0.00239
Hg1 0.00393 0.00225 0.00352
Hg2 -0.00090 0.00179 0.00025
Hg3 -0.00238 0.00050 0.00037
Pb1 -0.00122 0.00010 0.00772

O14 moved by 0.00475 0.01423 0.00000
O1 0.00874 -0.00206 -0.00021
O2 -0.00113 -0.00626 0.00374
O3 0.00381 0.00161 0.00554
O4 0.00467 0.00738 -0.00461
O5 0.00047 -0.00702 0.00448
O6 -0.00262 0.00383 0.00699
O7 0.04177 0.03433 -0.02723
O8 -0.00612 0.05571 0.02042
O9 0.02577 0.01394 0.02995
O10 -0.00623 -0.00704 0.02319
O11 -0.00014 -0.01317 -0.00340
O12 -0.01224 0.00915 -0.00204
O13 0.03958 0.04844 -0.02821
O14 -0.02648 -0.28728 -0.06571
O15 -0.03017 0.02877 -0.02072
O16 0.01806 0.00498 -0.01349
O17 0.00567 -0.01202 -0.00007
O18 0.02357 0.00640 0.03364
O19 -0.01218 0.00249 0.02851
O20 0.00749 0.05701 0.01961
O21 -0.03325 0.02591 -0.01599
O22 0.00179 -0.00307 0.00487
O23 0.00187 0.00528 0.01047
O24 -0.00471 0.00047 0.00387
O25 -0.00056 -0.00435 0.01065
O26 0.00305 0.01095 0.00862
O27 -0.00658 0.00576 -0.00268
Ti1 -0.01434 -0.03439 0.02902
Ti2 -0.00177 0.05122 0.00836
Ti3 -0.00364 0.01745 -0.03176
Ti4 -0.02794 -0.02396 0.01257
Ti5 -0.00501 0.00903 -0.01684
Ti6 0.00539 0.00008 -0.01065
Ti7 -0.01775 0.01195 -0.01268
Ti8 -0.00233 -0.00834 -0.02655
Ti9 0.01312 -0.02137 -0.01133
Sr1 -0.00049 -0.01025 0.00844
Sr2 0.00366 -0.01191 0.00717
Sr3 -0.00200 0.02260 0.00799
Sr4 0.00620 0.01012 0.00751
Sr5 -0.00074 -0.00124 0.00073
Hg1 0.00384 -0.00006 -0.00228
Hg2 -0.00043 0.00285 -0.00187
Hg3 0.00058 0.00982 0.00220
Pb1 -0.00030 -0.00372 -0.00019

O14 moved by -0.00475 -0.01423 0.00000
O1 0.00867 -0.00560 -0.00417
O2 -0.00126 -0.00854 0.00116
O3 -0.00215 0.00748 -0.00614
O4 0.00291 0.00021 0.00242
O5 0.00059 -0.01874 -0.00504
O6 0.00349 0.00915 -0.00563
O7 -0.01186 -0.02272 0.02304
O8 0.01035 -0.06378 -0.01126
O9 -0.02001 0.00257 -0.02167
O10 0.01828 0.00859 -0.02177
O11 -0.00045 0.00957 0.00523
O12 -0.01240 -0.00135 0.00111
O13 -0.02538 -0.04378 0.02306
O14 0.02804 0.28514 0.07808
O15 0.03667 -0.02501 0.02302
O16 0.01611 -0.00410 -0.00720
O17 0.00366 0.01053 0.00938
O18 -0.03252 -0.00466 -0.02591
O19 0.02658 0.00552 -0.02817
O20 -0.00118 -0.06929 -0.01471
O21 0.02224 -0.02591 0.02065
O22 0.01195 0.00552 -0.00727
O23 0.00188 -0.01006 -0.00331
O24 -0.00232 -0.00770 0.01102
O25 -0.00531 0.00244 -0.00074
O26 0.00208 0.01039 0.00419
O27 -0.00776 0.00237 -0.00660
Ti1 -0.00649 0.00537 -0.02634
Ti2 -0.02313 -0.07110 -0.01992
Ti3 -0.00516 -0.01224 0.01681
Ti4 -0.01628 0.02866 -0.04309
Ti5 -0.00481 0.02442 -0.01313
Ti6 0.00620 0.01010 -0.00607
Ti7 -0.01838 0.00593 0.00521
Ti8 0.00414 -0.03155 0.01348
Ti9 -0.02228 0.00299 0.00785
Sr1 0.00011 0.01579 0.00609
Sr2 0.00116 0.01674 0.00456
Sr3 0.00551 -0.02606 -0.00567
Sr4 0.00196 -0.01601 -0.00468
Sr5 -0.00053 -0.00191 0.00374
Hg1 0.00543 0.00575 0.00969
Hg2 -0.00123 0.00067 0.00177
Hg3 0.00121 -0.01087 -0.00004
Pb1 0.00165 0.00511 0.01703

O14 moved by 0.00001 0.00018 0.01500
O1 0.00581 -0.00381 0.00497
O2 -0.00109 -0.00597 0.00858
O3 0.00400 0.00344 0.00811
O4 0.00417 0.00091 0.00144
O5 -0.00066 -0.00662 0.00616
O6 -0.00347 0.00502 0.00900
O7 0.01535 0.00045 -0.01243
O8 -0.00163 0.01510 0.01105
O9 0.01620 0.01838 0.01634
O10 -0.01526 0.01740 0.03051
O11 -0.00095 -0.00644 0.00013
O12 -0.01111 0.00471 0.00210
O13 0.01002 -0.00347 -0.01728
O14 0.00623 -0.08530 -0.12456
O15 -0.00418 0.00041 -0.01457
O16 0.01669 -0.00004 -0.00875
O17 0.00419 -0.00629 0.00422
O18 0.01658 0.01509 0.02089
O19 -0.01047 0.02274 0.02661
O20 0.00423 0.00974 0.00878
O21 -0.00655 -0.00418 -0.01043
O22 0.00264 0.00005 0.00861
O23 0.00115 0.00502 0.01138
O24 -0.00323 -0.00512 0.00955
O25 -0.00053 -0.00341 0.01282
O26 0.00316 0.01288 0.01306
O27 -0.00515 0.00425 0.00088
Ti1 -0.00954 -0.01889 0.00694
Ti2 -0.01012 0.00243 0.03284
Ti3 -0.00109 0.00816 -0.03013
Ti4 -0.02264 0.00064 -0.00959
Ti5 -0.00473 0.01311 -0.02573
Ti6 0.00735 0.00275 -0.02052
Ti7 -0.01760 0.00890 -0.02037
Ti8 0.00549 -0.01450 -0.02648
Ti9 -0.00218 -0.01230 0.02901
Sr1 0.00009 -0.00051 0.01271
Sr2 0.00278 -0.00166 0.01147
Sr3 0.00038 0.00345 0.01869
Sr4 0.00364 0.00145 0.00664
Sr5 -0.00086 -0.00114 -0.00276
Hg1 0.00332 0.00023 -0.00310
Hg2 -0.00034 0.00268 -0.00478
Hg3 0.00084 0.00310 -0.00162
Pb1 -0.00095 -0.00281 -0.00036

O14 moved by -0.00001 -0.00018 -0.01500
O1 0.01159 -0.00386 -0.00933
O2 -0.00130 -0.00875 -0.00371
O3 -0.00230 0.00561 -0.00871
O4 0.00356 0.00650 -0.00366
O5 0.00165 -0.01905 -0.00667
O6 0.00434 0.00798 -0.00763
O7 0.01508 0.01154 0.00762
O8 0.00595 -0.02424 -0.00216
O9 -0.01069 -0.00151 -0.00835
O10 0.02662 -0.01472 -0.02826
O11 0.00040 0.00248 0.00158
O12 -0.01364 0.00310 -0.00319
O13 0.00322 0.00701 0.01295
O14 -0.00400 0.07680 0.13582
O15 0.00998 0.00347 0.01638
O16 0.01735 0.00094 -0.01177
O17 0.00516 0.00512 0.00522
O18 -0.02547 -0.01388 -0.01292
O19 0.02507 -0.01576 -0.02664
O20 0.00216 -0.02094 -0.00352
O21 -0.00413 0.00422 0.01532
O22 0.01104 0.00234 -0.01104
O23 0.00263 -0.00987 -0.00425
O24 -0.00367 -0.00203 0.00551
O25 -0.00537 0.00149 -0.00290
O26 0.00197 0.00841 -0.00022
O27 -0.00920 0.00388 -0.01015
Ti1 -0.01141 -0.00977 -0.00360
Ti2 -0.01489 -0.01083 -0.03969
Ti3 -0.00780 -0.00295 0.01518
Ti4 -0.02127 0.00364 -0.02158
Ti5 -0.00508 0.02034 -0.00435
Ti6 0.00432 0.00743 0.00380
Ti7 -0.01853 0.00899 0.01291
Ti8 -0.00338 -0.02534 0.01334
Ti9 -0.00672 -0.01059 -0.03543
Sr1 -0.00041 0.00596 0.00200
Sr2 0.00201 0.00656 0.00011
Sr3 0.00311 -0.00689 -0.01642
Sr4 0.00448 -0.00712 -0.00474
Sr5 -0.00041 -0.00204 0.00722
Hg1 0.00589 0.00537 0.01055
Hg2 -0.00132 0.00087 0.00469
Hg3 0.00103 -0.00416 0.00363
Pb1 0.00232 0.00429 0.01709

O15 moved by 0.01500 0.00001 -0.00001
O1 0.00691 -0.00424 0.00416
O2 -0.00102 -0.00666 0.00560
O3 0.00416 0.00297 0.00648
O4 -0.00196 0.00387 -0.00286
O5 0.00145 -0.01288 0.00050
O6 -0.00152 0.00559 0.00403
O7 0.11818 0.01299 -0.02260
O8 0.00698 -0.03598 0.00655
O9 0.00064 0.01006 -0.00025
O10 0.00846 0.00096 -0.00270
O11 0.00380 0.02058 0.01783
O12 0.00649 -0.00887 0.01775
O13 0.00992 0.00096 -0.00645
O14 0.00821 -0.04121 -0.00114
O15 -0.20810 0.04435 -0.10333
O16 0.01472 0.00041 -0.00816
O17 0.00498 -0.00294 0.00484
O18 0.02830 -0.00468 0.02275
O19 -0.00376 -0.00071 0.01609
O20 0.01635 0.02072 0.02396
O21 -0.00694 0.00027 -0.00284
O22 0.00324 -0.00068 0.00522
O23 0.00176 0.00277 0.00726
O24 0.00018 -0.00402 0.01026
O25 0.00004 0.00000 0.01010
O26 0.00316 0.01405 0.01059
O27 -0.00535 0.00349 0.00042
Ti1 -0.01485 -0.00469 0.00521
Ti2 0.02376 -0.01894 0.03903
Ti3 -0.00384 0.00648 -0.02419
Ti4 -0.02205 -0.00999 -0.01740
Ti5 -0.00470 0.01541 -0.02334
Ti6 0.00050 0.00476 -0.01945
Ti7 -0.01904 0.00890 -0.01381
Ti8 0.00075 -0.03090 -0.01106
Ti9 -0.00556 0.01316 0.01544
Sr1 0.00168 0.00051 0.01302
Sr2 0.00915 -0.00398 0.00600
Sr3 0.00430 -0.00434 0.01035
Sr4 0.00421 0.00089 -0.00093
Sr5 -0.00067 -0.00094 -0.00062
Hg1 0.00590 0.00594 0.00031
Hg2 -0.00022 0.00115 -0.00529
Hg3 0.00119 -0.00277 0.00289
Pb1 0.00016 -0.00180 -0.00021

O15 moved by -0.01500 -0.00001 0.00001
O1 0.01051 -0.00343 -0.00859
O2 -0.00136 -0.00808 -0.00072
O3 -0.00251 0.00610 -0.00712
O4 0.00975 0.00366 0.00024
O5 -0.00042 -0.01285 -0.00107
O6 0.00242 0.00742 -0.00270
O7 -0.08702 -0.00108 0.01812
O8 -0.00290 0.02696 0.00224
O9 0.00468 0.00667 0.00813
O10 0.00353 0.00115 0.00428
O11 -0.00455 -0.02410 -0.01599
O12 -0.03089 0.01656 -0.01864
O13 0.00334 0.00273 0.00207
O14 -0.00615 0.03400 0.01211
O15 0.21846 -0.04262 0.10856
O16 0.01937 0.00047 -0.01242
O17 0.00433 0.00172 0.00453
O18 -0.03760 0.00622 -0.01519
O19 0.01849 0.00798 -0.01563
O20 -0.00985 -0.03257 -0.01890
O21 -0.00385 -0.00004 0.00765
O22 0.01052 0.00313 -0.00773
O23 0.00200 -0.00766 -0.00014
O24 -0.00715 -0.00316 0.00475
O25 -0.00593 -0.00190 -0.00022
O26 0.00198 0.00722 0.00220
O27 -0.00900 0.00463 -0.00973
Ti1 -0.00444 -0.02477 0.00083
Ti2 -0.05596 0.01435 -0.05178
Ti3 -0.00486 -0.00133 0.00948
Ti4 -0.02185 0.01443 -0.01355
Ti5 -0.00513 0.01808 -0.00667
Ti6 0.01103 0.00544 0.00283
Ti7 -0.01711 0.00897 0.00642
Ti8 0.00124 -0.00909 -0.00195
Ti9 -0.00330 -0.03751 -0.02197
Sr1 -0.00238 0.00456 0.00173
Sr2 -0.00398 0.00844 0.00502
Sr3 -0.00043 0.00132 -0.00820
Sr4 0.00393 -0.00713 0.00434
Sr5 -0.00059 -0.00225 0.00510
Hg1 0.00335 -0.00029 0.00716
Hg2 -0.00144 0.00239 0.00520
Hg3 0.00048 0.00196 -0.00113
Pb1 0.00119 0.00329 0.01705

O15 moved by 0.00475 0.01423 0.00000
O1 0.00864 -0.00416 -0.00243
O2 -0.00101 -0.00606 0.00328
O3 0.00042 0.00493 -0.00165
O4 0.00631 -0.00045 -0.01387
O5 0.00090 -0.01126 -0.00074
O6 -0.00009 0.00732 0.00087
O7 0.04059 -0.00474 -0.00274
O8 -0.01320 0.02339 -0.00730
O9 0.00057 0.01618 0.00356
O10 0.00713 0.00467 0.00122
O11 0.00816 0.00378 0.01822
O12 -0.00800 0.00271 0.00218
O13 0.00694 0.00629 -0.00247
O14 -0.01371 0.01675 0.00138
O15 -0.02372 -0.09495 -0.00225
O16 0.01657 0.00109 -0.00855
O17 0.00490 0.00366 0.00431
O18 -0.00417 0.00100 0.00029
O19 0.00473 0.00231 -0.01463
O20 0.01880 0.00633 0.02499
O21 -0.00572 0.00875 0.00076
O22 0.00775 0.00138 -0.00216
O23 0.00195 -0.00481 0.00375
O24 -0.00223 -0.00160 0.01097
O25 -0.00223 0.00016 0.00650
O26 0.00294 0.00930 0.00597
O27 -0.00692 0.00370 -0.00446
Ti1 -0.00625 0.01137 0.00422
Ti2 -0.01039 0.02292 -0.00210
Ti3 -0.00722 0.00219 -0.00231
Ti4 -0.02036 -0.01268 -0.01857
Ti5 -0.00570 0.01752 -0.01771
Ti6 0.00372 0.00499 -0.00638
Ti7 -0.01847 0.00873 -0.00338
Ti8 0.00216 -0.02778 -0.00787
Ti9 -0.00349 -0.03520 -0.00919
Sr1 -0.00385 -0.00249 0.01060
Sr2 0.00025 0.01127 0.00959
Sr3 0.00266 0.00118 0.00246
Sr4 0.00418 -0.00575 0.00348
Sr5 -0.00052 -0.00246 0.00194
Hg1 0.00472 0.00185 0.00570
Hg2 -0.00055 0.00278 -0.00091
Hg3 0.00122 0.00166 -0.00168
Pb1 0.00156 0.00428 0.00714

O15 moved by -0.00475 -0.01423 0.00000
O1 0.00877 -0.00350 -0.00198
O2 -0.00138 -0.00869 0.00161
O3 0.00127 0.00412 0.00107
O4 0.00143 0.00802 0.01157
O5 0.00012 -0.01444 0.00021
O6 0.00097 0.00567 0.00050
O7 -0.01029 0.01658 -0.00193
O8 0.01789 -0.03279 0.01645
O9 0.00474 0.00040 0.00443
O10 0.00489 -0.00259 0.00038
O11 -0.00855 -0.00761 -0.01606
O12 -0.01686 0.00524 -0.00339
O13 0.00633 -0.00262 -0.00197
O14 0.01529 -0.02441 0.00925
O15 0.02891 0.09823 0.00415
O16 0.01754 -0.00019 -0.01208
O17 0.00441 -0.00499 0.00499
O18 -0.00418 0.00034 0.00788
O19 0.00951 0.00491 0.01504
O20 -0.01267 -0.01778 -0.02011
O21 -0.00505 -0.00843 0.00391
O22 0.00594 0.00103 -0.00024
O23 0.00181 0.00002 0.00341
O24 -0.00476 -0.00559 0.00397
O25 -0.00364 -0.00207 0.00346
O26 0.00219 0.01199 0.00685
O27 -0.00743 0.00443 -0.00484
Ti1 -0.01519 -0.04001 -0.00164
Ti2 -0.01393 -0.03033 -0.00450
Ti3 -0.00162 0.00311 -0.01272
Ti4 -0.02348 0.01711 -0.01220
Ti5 -0.00412 0.01590 -0.01228
Ti6 0.00797 0.00519 -0.01029
Ti7 -0.01767 0.00916 -0.00412
Ti8 -0.00021 -0.01216 -0.00529
Ti9 -0.00543 0.01116 0.00276
Sr1 0.00315 0.00741 0.00423
Sr2 0.00469 -0.00646 0.00190
Sr3 0.00154 -0.00341 -0.00036
Sr4 0.00397 -0.00039 -0.00006
Sr5 -0.00075 -0.00071 0.00253
Hg1 0.00451 0.00374 0.00172
Hg2 -0.00111 0.00079 0.00080
Hg3 0.00061 -0.00252 0.00334
Pb1 -0.00021 -0.00285 0.00963

O15 moved by 0.00001 0.00018 0.01500
O1 0.00278 -0.00605 0.01275
O2 -0.00097 -0.00542 0.00842
O3 0.00596 0.00176 0.01230
O4 -0.01462 -0.00622 0.04711
O5 0.00181 -0.01470 0.00146
O6 -0.00227 0.00584 0.00639
O7 0.04206 0.01144 -0.03346
O8 0.00937 -0.03358 -0.00376
O9 -0.00109 0.00841 -0.00318
O10 0.00906 0.00318 -0.00545
O11 0.01130 0.02847 0.02227
O12 0.00514 -0.01278 0.02392
O13 0.01036 0.00435 -0.01099
O14 0.00486 -0.02804 -0.00973
O15 -0.10265 0.03270 -0.22880
O16 0.01471 0.00111 -0.00432
O17 0.00453 -0.00404 0.00607
O18 0.01542 -0.00579 0.02348
O19 0.00627 -0.01255 0.04505
O20 0.02124 0.02118 0.02076
O21 -0.00906 0.00081 -0.00574
O22 0.00022 -0.00184 0.00964
O23 0.00126 0.00386 0.01274
O24 -0.00029 -0.00215 0.01681
O25 0.00059 0.00060 0.01318
O26 0.00284 0.01784 0.01571
O27 -0.00331 0.00229 0.00633
Ti1 -0.00969 -0.00728 0.04195
Ti2 -0.00098 -0.01190 0.04952
Ti3 0.00527 0.01051 -0.03491
Ti4 -0.02212 -0.01245 -0.01712
Ti5 -0.00478 0.01497 -0.03474
Ti6 0.00741 0.00935 -0.03550
Ti7 -0.01999 0.00681 -0.02215
Ti8 0.00133 -0.03452 -0.01202
Ti9 -0.00547 0.00615 0.02285
Sr1 0.00151 0.00720 0.01980
Sr2 -0.00106 0.00529 0.02376
Sr3 0.00264 -0.00206 0.01663
Sr4 0.00346 0.00158 -0.00080
Sr5 -0.00066 -0.00068 -0.00336
Hg1 0.00606 0.00780 -0.00014
Hg2 -0.00055 0.00024 -0.00914
Hg3 0.00351 -0.00795 0.00295
Pb1 -0.00145 -0.00374 -0.00649

O15 moved by -0.00001 -0.00018 -0.01500
O1 0.01455 -0.00167 -0.01697
O2 -0.00142 -0.00932 -0.00349
O3 -0.00427 0.00732 -0.01291
O4 0.02168 0.01336 -0.04792
O5 -0.00076 -0.01108 -0.00206
O6 0.00316 0.00718 -0.00506
O7 -0.01117 0.00052 0.02829
O8 -0.00512 0.02445 0.01231
O9 0.00634 0.00836 0.01090
O10 0.00301 -0.00103 0.00689
O11 -0.01161 -0.03146 -0.02008
O12 -0.02963 0.02032 -0.02454
O13 0.00290 -0.00071 0.00663
O14 -0.00277 0.01997 0.02068
O15 0.10865 -0.02857 0.22857
O16 0.01934 -0.00025 -0.01619
O17 0.00480 0.00281 0.00337
O18 -0.02400 0.00721 -0.01560
O19 0.00805 0.02034 -0.04560
O20 -0.01501 -0.03289 -0.01547
O21 -0.00172 -0.00067 0.01058
O22 0.01347 0.00427 -0.01202
O23 0.00251 -0.00867 -0.00556
O24 -0.00661 -0.00506 -0.00172
O25 -0.00646 -0.00246 -0.00323
O26 0.00229 0.00353 -0.00282
O27 -0.01100 0.00580 -0.01552
Ti1 -0.00760 -0.02262 -0.03488
Ti2 -0.02883 0.00619 -0.05852
Ti3 -0.01425 -0.00534 0.01988
Ti4 -0.02179 0.01687 -0.01400
Ti5 -0.00502 0.01852 0.00455
Ti6 0.00428 0.00095 0.01856
Ti7 -0.01616 0.01102 0.01464
Ti8 0.00066 -0.00570 -0.00092
Ti9 -0.00340 -0.03012 -0.02908
Sr1 -0.00201 -0.00202 -0.00495
Sr2 0.00663 -0.00128 -0.01309
Sr3 0.00105 -0.00121 -0.01435
Sr4 0.00471 -0.00778 0.00410
Sr5 -0.00061 -0.00249 0.00780
Hg1 0.00320 -0.00210 0.00764
Hg2 -0.00111 0.00328 0.00898
Hg3 -0.00177 0.00705 -0.00100
Pb1 0.00282 0.00523 0.02319

O16 moved by 0.01500 0.00001 -0.00001
O1 0.03503 0.00029 -0.01681
O2 0.00436 -0.03088 -0.02161
O3 0.00275 0.00404 0.00294
O4 0.00604 0.00511 -0.00578
O5 0.00021 -0.01548 -0.00286
O6 0.00420 0.00457 -0.00354
O7 0.01793 0.00550 -0.00583
O8 0.00234 -0.00795 0.00092
O9 0.00004 0.00960 -0.00104
O10 0.00820 0.00270 -0.00388
O11 0.00037 -0.00280 -0.00158
O12 -0.01430 0.00474 -0.00497
O13 0.03036 0.00558 -0.01650
O14 0.00114 -0.00291 0.00505
O15 0.00066 0.00208 -0.00136
O16 -0.15935 -0.02713 0.07410
O17 0.01305 0.02838 0.00547
O18 -0.00219 0.00134 0.00641
O19 0.00478 0.00362 0.00304
O20 0.01148 -0.02608 -0.01284
O21 -0.01355 0.00221 -0.00374
O22 0.00634 -0.00134 0.00316
O23 0.01348 0.03230 0.00469
O24 0.10100 -0.01227 0.03056
O25 -0.00422 -0.00031 0.00395
O26 0.00238 0.01144 0.00781
O27 -0.01028 0.00782 -0.01067
Ti1 -0.01103 -0.01348 0.00857
Ti2 -0.01181 0.00565 -0.00001
Ti3 -0.00306 -0.02229 -0.02118
Ti4 -0.02258 0.00799 -0.03180
Ti5 -0.01437 0.02178 -0.02373
Ti6 0.00356 0.00084 0.00269
Ti7 -0.01863 0.02100 -0.00298
Ti8 -0.00009 -0.01927 0.00087
Ti9 -0.00561 -0.01569 0.01027
Sr1 0.00005 0.00377 0.01195
Sr2 0.00362 0.00197 -0.00219
Sr3 0.00189 -0.00420 0.00346
Sr4 0.00567 0.00236 -0.00447
Sr5 0.00375 0.00152 -0.00061
Hg1 0.00481 0.00332 0.00925
Hg2 -0.00105 -0.00087 0.00154
Hg3 0.00150 -0.00134 0.00283
Pb1 0.00112 0.00277 0.00050

O16 moved by -0.01500 -0.00001 0.00001
O1 -0.01720 -0.00794 0.01233
O2 -0.00698 0.01576 0.02633
O3 -0.00107 0.00503 -0.00353
O4 0.00164 0.00238 0.00357
O5 0.00082 -0.01028 0.00230
O6 -0.00328 0.00842 0.00489
O7 0.01241 0.00638 0.00121
O8 0.00199 -0.00117 0.00794
O9 0.00530 0.00707 0.00897
O10 0.00381 -0.00060 0.00544
O11 -0.00094 -0.00102 0.00338
O12 -0.01043 0.00305 0.00391
O13 -0.01738 -0.00196 0.01225
O14 0.00071 -0.00483 0.00572
O15 0.00532 0.00155 0.00328
O16 0.19284 0.02809 -0.09498
O17 -0.00352 -0.02982 0.00381
O18 -0.00647 0.00008 0.00156
O19 0.00952 0.00378 -0.00284
O20 -0.00492 0.01478 0.01812
O21 0.00299 -0.00195 0.00834
O22 0.00741 0.00372 -0.00555
O23 -0.00975 -0.03673 0.00254
O24 -0.10726 0.00488 -0.01519
O25 -0.00168 -0.00159 0.00597
O26 0.00275 0.00987 0.00506
O27 -0.00423 0.00030 0.00139
Ti1 -0.00989 -0.01521 -0.00552
Ti2 -0.01314 -0.01287 -0.00709
Ti3 -0.00581 0.02744 0.00626
Ti4 -0.02457 -0.00472 0.00438
Ti5 0.00746 0.01286 -0.00953
Ti6 0.00806 0.00934 -0.01932
Ti7 -0.01749 -0.00304 -0.00451
Ti8 0.00205 -0.02064 -0.01390
Ti9 -0.00321 -0.00837 -0.01674
Sr1 -0.00039 0.00173 0.00267
Sr2 0.00149 0.00314 0.01415
Sr3 0.00163 0.00071 -0.00119
Sr4 0.00281 -0.00891 0.00798
Sr5 -0.00537 -0.00502 0.00466
Hg1 0.00443 0.00232 -0.00178
Hg2 -0.00061 0.00439 -0.00164
Hg3 0.00031 0.00042 -0.00115
Pb1 -0.00016 -0.00076 0.01609

O16 moved by 0.00475 0.01423 0.00000
O1 0.02300 -0.00273 -0.01203
O2 -0.01047 -0.01078 0.01245
O3 0.00232 0.01043 0.00068
O4 0.00548 0.00455 -0.00482
O5 0.00048 -0.01608 -0.00191
O6 0.00129 0.00798 0.00038
O7 0.01578 0.00684 -0.00189
O8 0.00206 -0.00886 0.00142
O9 0.00023 0.00940 -0.00019
O10 0.00755 0.00316 -0.00322
O11 -0.00009 -0.00067 -0.00017
O12 -0.01387 0.00390 -0.00385
O13 0.02277 0.00484 -0.01501
O14 0.00094 0.00101 0.00478
O15 0.00222 0.00254 0.00089
O16 -0.06478 -0.11040 0.03108
O17 0.02426 0.04177 -0.00054
O18 -0.00391 0.00532 0.00728
O19 0.00758 0.01160 0.00451
O20 -0.00290 -0.01244 0.00985
O21 -0.00962 0.00138 -0.01355
O22 0.00413 0.01246 0.00028
O23 0.01937 0.03862 -0.00053
O24 0.03634 -0.01912 0.02140
O25 -0.00417 0.00145 0.00400
O26 0.00242 0.01432 0.00354
O27 -0.00827 0.00601 -0.01335
Ti1 -0.01042 -0.01346 0.00479
Ti2 -0.01315 -0.00756 -0.00583
Ti3 -0.00184 -0.03783 -0.02448
Ti4 -0.03098 0.03038 -0.01688
Ti5 -0.00929 0.04683 -0.02214
Ti6 0.00560 0.00502 0.00138
Ti7 -0.01909 0.00285 -0.00270
Ti8 0.00181 -0.02051 -0.00193
Ti9 -0.00296 -0.01527 0.01017
Sr1 -0.00048 0.00557 0.00963
Sr2 0.00210 0.00750 -0.00156
Sr3 0.00159 -0.00596 0.00404
Sr4 0.00803 -0.00750 -0.00040
Sr5 0.00031 0.00324 -0.00243
Hg1 0.00460 0.00498 0.00569
Hg2 -0.00096 -0.00157 0.00295
Hg3 0.00117 -0.00227 0.00224
Pb1 0.00376 -0.00092 0.00600

O16 moved by -0.00475 -0.01423 0.00000
O1 -0.00560 -0.00491 0.00771
O2 0.00804 -0.00373 -0.00740
O3 -0.00069 -0.00133 -0.00136
O4 0.00219 0.00292 0.00262
O5 0.00054 -0.00966 0.00134
O6 -0.00040 0.00505 0.00094
O7 0.01456 0.00502 -0.00270
O8 0.00227 -0.00027 0.00744
O9 0.00509 0.00729 0.00807
O10 0.00446 -0.00104 0.00476
O11 -0.00048 -0.00314 0.00198
O12 -0.01085 0.00388 0.00282
O13 -0.00953 -0.00126 0.01059
O14 0.00091 -0.00871 0.00604
O15 0.00376 0.00107 0.00108
O16 0.09901 0.11113 -0.05165
O17 -0.01543 -0.04379 0.01020
O18 -0.00470 -0.00393 0.00078
O19 0.00658 -0.00434 -0.00421
O20 0.00935 0.00069 -0.00479
O21 -0.00111 -0.00105 0.01824
O22 0.00970 -0.00994 -0.00282
O23 -0.01498 -0.04255 0.00744
O24 -0.04335 0.01193 -0.00633
O25 -0.00173 -0.00334 0.00588
O26 0.00272 0.00695 0.00925
O27 -0.00611 0.00204 0.00404
Ti1 -0.01051 -0.01521 -0.00178
Ti2 -0.01178 0.00050 -0.00141
Ti3 -0.00703 0.04300 0.00954
Ti4 -0.01407 -0.02603 -0.01259
Ti5 0.00056 -0.01328 -0.00921
Ti6 0.00606 0.00525 -0.01811
Ti7 -0.01708 0.01490 -0.00463
Ti8 0.00018 -0.01944 -0.01105
Ti9 -0.00592 -0.00888 -0.01653
Sr1 0.00015 -0.00006 0.00501
Sr2 0.00292 -0.00231 0.01349
Sr3 0.00194 0.00244 -0.00183
Sr4 0.00032 0.00085 0.00392
Sr5 -0.00193 -0.00684 0.00643
Hg1 0.00464 0.00066 0.00175
Hg2 -0.00069 0.00514 -0.00300
Hg3 0.00065 0.00134 -0.00056
Pb1 -0.00265 0.00302 0.01067

O16 moved by 0.00001 0.00018 0.01500
O1 -0.01156 -0.01102 0.01524
O2 -0.01936 0.02154 0.02896
O3 -0.00130 0.00653 -0.00642
O4 0.00013 0.00163 0.00857
O5 0.00071 -0.00869 0.00619
O6 -0.00415 0.00887 0.01024
O7 0.01164 0.00798 0.00565
O8 0.00237 0.00165 0.01305
O9 0.00892 0.00527 0.01536
O10 0.00208 -0.00302 0.01152
O11 -0.00140 0.00063 0.00649
O12 -0.00836 0.00254 0.00911
O13 -0.01668 -0.00503 0.02006
O14 0.00123 -0.00725 0.00691
O15 0.00511 0.00298 0.00689
O16 0.10163 0.01501 -0.17280
O17 -0.00266 -0.02709 -0.00810
O18 -0.00711 0.00211 -0.00372
O19 0.00991 0.00236 -0.00967
O20 -0.01445 0.02424 0.02074
O21 -0.00041 -0.01417 0.03816
O22 0.01271 0.00079 -0.00915
O23 -0.00152 -0.02314 -0.00838
O24 -0.02622 0.00305 -0.02713
O25 -0.00145 -0.00064 0.01060
O26 0.00304 0.00946 0.00865
O27 -0.00714 -0.00842 0.01229
Ti1 -0.00940 -0.01682 -0.01476
Ti2 -0.01323 -0.01842 -0.00590
Ti3 -0.00724 0.02105 0.01627
Ti4 -0.00759 0.00029 0.02694
Ti5 0.01786 0.01895 0.01615
Ti6 0.00559 0.00965 -0.02972
Ti7 -0.01725 -0.00572 -0.00728
Ti8 0.00208 -0.02084 -0.02493
Ti9 -0.01047 -0.00395 -0.03234
Sr1 0.00036 0.00000 -0.00235
Sr2 -0.00205 -0.00592 0.01126
Sr3 0.00265 0.00359 -0.00178
Sr4 0.00161 0.00087 0.01546
Sr5 -0.00317 -0.00639 0.00983
Hg1 0.00464 0.00189 -0.00625
Hg2 0.00041 0.00618 -0.00199
Hg3 -0.00025 0.00122 -0.00442
Pb1 -0.00029 0.00623 0.02654

O16 moved by -0.00001 -0.00018 -0.01500
O1 0.02911 0.00336 -0.01978
O2 0.01730 -0.03694 -0.02436
O3 0.00299 0.00248 0.00590
O4 0.00753 0.00587 -0.01078
O5 0.00031 -0.01705 -0.00674
O6 0.00505 0.00410 -0.00888
O7 0.01870 0.00393 -0.01025
O8 0.00197 -0.01073 -0.00415
O9 -0.00356 0.01138 -0.00741
O10 0.00991 0.00508 -0.00989
O11 0.00083 -0.00444 -0.00468
O12 -0.01635 0.00525 -0.01015
O13 0.02970 0.00864 -0.02416
O14 0.00062 -0.00053 0.00382
O15 0.00085 0.00066 -0.00497
O16 -0.06638 -0.01321 0.15077
O17 0.01212 0.02588 0.01716
O18 -0.00161 -0.00065 0.01159
O19 0.00444 0.00507 0.00975
O20 0.02054 -0.03520 -0.01533
O21 -0.01022 0.01404 -0.03265
O22 0.00101 0.00150 0.00683
O23 0.00521 0.01813 0.01573
O24 0.01925 -0.01028 0.04224
O25 -0.00443 -0.00127 -0.00063
O26 0.00210 0.01184 0.00429
O27 -0.00718 0.01678 -0.02189
Ti1 -0.01152 -0.01189 0.01778
Ti2 -0.01173 0.01104 -0.00112
Ti3 -0.00163 -0.01580 -0.03111
Ti4 -0.03998 0.00275 -0.05446
Ti5 -0.02511 0.01557 -0.04845
Ti6 0.00613 0.00052 0.01298
Ti7 -0.01886 0.02377 -0.00031
Ti8 -0.00011 -0.01906 0.01184
Ti9 0.00141 -0.02005 0.02576
Sr1 -0.00067 0.00547 0.01694
Sr2 0.00712 0.01111 0.00101
Sr3 0.00090 -0.00704 0.00409
Sr4 0.00667 -0.00733 -0.01190
Sr5 0.00149 0.00272 -0.00609
Hg1 0.00460 0.00376 0.01368
Hg2 -0.00209 -0.00268 0.00182
Hg3 0.00206 -0.00214 0.00608
Pb1 0.00147 -0.00438 -0.00988

O17 moved by 0.01500 0.00001 -0.00001
O1 0.00878 -0.00383 -0.00155
O2 0.00033 -0.00685 0.00221
O3 0.00816 0.01292 0.01561
O4 0.00399 0.00358 -0.00126
O5 0.00064 -0.01285 -0.00018
O6 0.00102 0.00649 0.00016
O7 0.01550 0.00616 -0.00193
O8 0.00420 -0.00457 0.00479
O9 0.00278 0.00859 0.00361
O10 0.00652 0.00095 0.00039
O11 -0.00021 -0.00180 0.00104
O12 -0.01206 0.00395 0.00000
O13 0.01475 -0.00914 -0.01777
O14 0.00295 -0.00352 0.00494
O15 0.00331 0.00196 0.00083
O16 0.02529 0.01874 -0.01793
O17 -0.08831 0.00745 0.00461
O18 0.00283 -0.01927 0.01109
O19 0.01798 0.02489 -0.00486
O20 0.00747 -0.00205 0.00345
O21 0.00243 0.01113 0.01987
O22 0.02135 -0.01115 -0.02101
O23 0.00596 -0.00586 0.00204
O24 0.00784 -0.02586 0.01689
O25 -0.00303 -0.00088 0.00457
O26 0.00416 0.01055 0.00587
O27 -0.00674 0.00409 -0.00459
Ti1 -0.01051 -0.01429 0.00118
Ti2 -0.02300 -0.00556 -0.00184
Ti3 0.01617 -0.00080 -0.00903
Ti4 -0.00133 0.00446 -0.01473
Ti5 -0.01593 0.01875 -0.01657
Ti6 0.00566 0.00536 -0.00873
Ti7 -0.02916 0.00778 -0.00105
Ti8 0.00090 -0.02016 -0.00639
Ti9 -0.01495 -0.01223 -0.00137
Sr1 0.00112 0.00263 0.00689
Sr2 0.00168 0.00294 0.00566
Sr3 0.00709 -0.00167 0.00081
Sr4 -0.00597 -0.00363 0.00017
Sr5 0.00478 -0.00144 0.00201
Hg1 0.00468 0.00284 0.00369
Hg2 0.00015 0.00153 -0.00012
Hg3 0.00092 -0.00052 0.00090
Pb1 -0.00021 0.00021 0.00765

O17 moved by -0.01500 -0.00001 0.00001
O1 0.00861 -0.00385 -0.00282
O2 -0.00270 -0.00784 0.00267
O3 -0.00638 -0.00396 -0.01632
O4 0.00368 0.00390 -0.00095
O5 0.00038 -0.01290 -0.00038
O6 -0.00011 0.00653 0.00116
O7 0.01484 0.00571 -0.00268
O8 0.00013 -0.00454 0.00409
O9 0.00255 0.00809 0.00429
O10 0.00548 0.00116 0.00117
O11 -0.00036 -0.00201 0.00075
O12 -0.01265 0.00383 -0.00103
O13 -0.00136 0.01294 0.01348
O14 -0.00111 -0.00428 0.00592
O15 0.00266 0.00166 0.00111
O16 0.00872 -0.01760 -0.00270
O17 0.09856 -0.00851 0.00487
O18 -0.01161 0.02046 -0.00309
O19 -0.00360 -0.01782 0.00513
O20 -0.00109 -0.00986 0.00164
O21 -0.01334 -0.01074 -0.01493
O22 -0.00766 0.01328 0.01826
O23 -0.00217 0.00141 0.00525
O24 -0.01469 0.01897 -0.00194
O25 -0.00287 -0.00101 0.00532
O26 0.00097 0.01072 0.00694
O27 -0.00759 0.00404 -0.00467
Ti1 -0.01042 -0.01440 0.00184
Ti2 -0.00192 -0.00142 -0.00532
Ti3 -0.02513 0.00655 -0.00569
Ti4 -0.04265 -0.00067 -0.01638
Ti5 0.00609 0.01452 -0.01349
Ti6 0.00598 0.00488 -0.00799
Ti7 -0.00702 0.01010 -0.00631
Ti8 0.00108 -0.01978 -0.00661
Ti9 0.00604 -0.01192 -0.00509
Sr1 -0.00145 0.00287 0.00775
Sr2 0.00309 0.00194 0.00601
Sr3 -0.00358 -0.00184 0.00145
Sr4 0.01337 -0.00255 0.00322
Sr5 -0.00605 -0.00174 0.00246
Hg1 0.00456 0.00280 0.00375
Hg2 -0.00182 0.00203 0.00002
Hg3 0.00090 -0.00041 0.00077
Pb1 0.00157 0.00128 0.00910

O17 moved by 0.00475 0.01423 0.00000
O1 0.01178 0.00010 -0.00496
O2 -0.00004 -0.01726 -0.00206
O3 0.01801 0.00957 0.02796
O4 0.00355 0.00529 -0.00009
O5 0.00043 -0.01220 0.00097
O6 -0.00188 0.00305 0.00576
O7 0.01599 0.01013 -0.00510
O8 0.00309 0.00237 0.01167
O9 0.00755 0.00475 0.01053
O10 0.00409 -0.00287 0.00547
O11 -0.00033 -0.00111 0.00147
O12 -0.01126 0.00546 0.00130
O13 -0.01221 0.00214 0.01860
O14 0.00092 -0.01468 -0.00002
O15 0.00093 0.00694 -0.00232
O16 0.04755 0.03999 -0.03854
O17 -0.01769 -0.29298 -0.06470
O18 -0.03463 0.03251 -0.02112
O19 0.04536 0.04505 -0.01960
O20 0.00091 0.06312 0.01649
O21 0.01870 0.00513 0.03675
O22 -0.01604 0.00102 0.02039
O23 0.00434 0.05945 0.02009
O24 -0.03378 0.02390 -0.01621
O25 -0.00014 -0.00405 0.01058
O26 0.00355 0.01815 0.01140
O27 -0.00699 0.00907 -0.00559
Ti1 -0.01057 -0.02065 0.00045
Ti2 -0.01110 -0.03036 0.02382
Ti3 0.00100 0.00675 -0.00843
Ti4 -0.00820 0.03313 -0.00417
Ti5 -0.00966 -0.00797 0.01005
Ti6 0.00457 -0.00062 -0.01105
Ti7 -0.02136 0.01808 -0.02421
Ti8 0.00027 -0.01671 -0.01530
Ti9 -0.01000 0.00210 -0.02605
Sr1 0.00065 -0.00072 0.00136
Sr2 0.00126 -0.01162 0.00769
Sr3 0.00262 0.01071 0.00819
Sr4 0.00122 0.02127 0.00695
Sr5 0.00125 0.01064 0.00615
Hg1 0.00435 0.00332 0.00169
Hg2 -0.00054 -0.00063 -0.00501
Hg3 0.00070 0.00041 -0.00039
Pb1 0.00177 -0.01915 0.00917

O17 moved by -0.00475 -0.01423 0.00000
O1 0.00568 -0.00784 0.00054
O2 -0.00236 0.00233 0.00692
O3 -0.01639 -0.00022 -0.02868
O4 0.00411 0.00219 -0.00209
O5 0.00059 -0.01359 -0.00150
O6 0.00279 0.00997 -0.00439
O7 0.01428 0.00176 0.00060
O8 0.00128 -0.01151 -0.00279
O9 -0.00218 0.01191 -0.00263
O10 0.00790 0.00496 -0.00390
O11 -0.00024 -0.00263 0.00031
O12 -0.01344 0.00232 -0.00231
O13 0.02543 0.00104 -0.02312
O14 0.00095 0.00719 0.01084
O15 0.00515 -0.00329 0.00438
O16 -0.01284 -0.03865 0.01737
O17 0.02619 0.28973 0.07323
O18 0.02644 -0.03101 0.02953
O19 -0.03189 -0.03832 0.02025
O20 0.00546 -0.07362 -0.01105
O21 -0.02909 -0.00528 -0.03151
O22 0.02988 0.00196 -0.02274
O23 -0.00063 -0.06518 -0.01317
O24 0.02661 -0.03135 0.03106
O25 -0.00578 0.00219 -0.00065
O26 0.00158 0.00321 0.00143
O27 -0.00738 -0.00096 -0.00375
Ti1 -0.01036 -0.00807 0.00246
Ti2 -0.01379 0.02283 -0.03136
Ti3 -0.00909 -0.00949 -0.00998
Ti4 -0.03578 -0.01852 -0.02280
Ti5 -0.00038 0.04175 -0.03990
Ti6 0.00708 0.01085 -0.00565
Ti7 -0.01479 -0.00022 0.01667
Ti8 0.00172 -0.02323 0.00226
Ti9 0.00093 -0.02620 0.01963
Sr1 -0.00096 0.00626 0.01320
Sr2 0.00349 0.01658 0.00392
Sr3 0.00093 -0.01447 -0.00534
Sr4 0.00683 -0.02747 -0.00352
Sr5 -0.00248 -0.01358 -0.00229
Hg1 0.00490 0.00235 0.00574
Hg2 -0.00112 0.00414 0.00494
Hg3 0.00112 -0.00137 0.00206
Pb1 -0.00035 0.02056 0.00779

O17 moved by 0.00001 0.00018 0.01500
O1 0.00838 -0.00601 -0.00014
O2 -0.00192 -0.01170 0.00304
O3 0.01790 0.01863 0.02227
O4 0.00167 0.00364 0.00375
O5 0.00026 -0.01166 0.00502
O6 -0.00285 0.00464 0.00876
O7 0.01444 0.00602 -0.00055
O8 0.00214 0.00222 0.01271
O9 0.00712 0.00679 0.01357
O10 0.00392 -0.00098 0.00811
O11 -0.00084 -0.00093 0.00725
O12 -0.00940 0.00387 0.00499
O13 -0.01237 0.01757 0.01727
O14 0.00061 -0.00894 0.00485
O15 0.00309 0.00147 0.00225
O16 0.01817 -0.00515 -0.02309
O17 0.00431 -0.07698 -0.11935
O18 -0.00604 -0.00653 -0.01026
O19 0.01014 0.00006 -0.01352
O20 0.00196 0.01426 0.00781
O21 0.01411 0.01691 0.02370
O22 -0.01596 0.01783 0.01784
O23 0.00204 0.01437 0.00993
O24 -0.00254 -0.01183 -0.00340
O25 -0.00012 -0.00179 0.01295
O26 0.00346 0.01856 0.01280
O27 -0.00604 0.00507 -0.00260
Ti1 -0.01037 -0.01719 -0.00714
Ti2 -0.01219 -0.00679 0.00172
Ti3 -0.00544 0.00005 0.02711
Ti4 -0.01915 0.00367 0.02137
Ti5 -0.00602 0.01412 -0.01266
Ti6 0.00551 0.00206 -0.01842
Ti7 -0.02011 0.01176 -0.02507
Ti8 0.00025 -0.01986 -0.02273
Ti9 -0.00534 -0.00598 -0.02657
Sr1 0.00022 0.00020 0.00172
Sr2 0.00220 -0.00203 0.01191
Sr3 0.00320 0.00514 -0.00146
Sr4 0.00503 0.00177 0.01945
Sr5 -0.00011 0.00450 -0.00108
Hg1 0.00466 0.00344 -0.00156
Hg2 -0.00040 -0.00006 -0.00506
Hg3 0.00042 0.00047 -0.00351
Pb1 0.00196 -0.00469 0.01606

O17 moved by -0.00001 -0.00018 -0.01500
O1 0.00896 -0.00164 -0.00418
O2 -0.00044 -0.00293 0.00195
O3 -0.01651 -0.00987 -0.02315
O4 0.00600 0.00384 -0.00596
O5 0.00077 -0.01406 -0.00561
O6 0.00373 0.00837 -0.00742
O7 0.01593 0.00585 -0.00410
O8 0.00219 -0.01130 -0.00380
O9 -0.00180 0.00991 -0.00567
O10 0.00811 0.00309 -0.00655
O11 0.00026 -0.00293 -0.00540
O12 -0.01531 0.00392 -0.00602
O13 0.02539 -0.01362 -0.02153
O14 0.00123 0.00110 0.00586
O15 0.00283 0.00215 -0.00037
O16 0.01582 0.00586 0.00268
O17 0.00459 0.07558 0.12880
O18 -0.00273 0.00811 0.01807
O19 0.00429 0.00749 0.01365
O20 0.00440 -0.02594 -0.00257
O21 -0.02453 -0.01633 -0.01868
O22 0.03007 -0.01574 -0.02044
O23 0.00173 -0.01908 -0.00279
O24 -0.00428 0.00448 0.01860
O25 -0.00577 -0.00014 -0.00305
O26 0.00167 0.00268 0.00001
O27 -0.00828 0.00303 -0.00663
Ti1 -0.01056 -0.01148 0.01020
Ti2 -0.01272 -0.00032 -0.00861
Ti3 -0.00342 0.00426 -0.04186
Ti4 -0.02470 0.00180 -0.05256
Ti5 -0.00380 0.01927 -0.01767
Ti6 0.00614 0.00817 0.00168
Ti7 -0.01601 0.00609 0.01768
Ti8 0.00173 -0.02007 0.00973
Ti9 -0.00359 -0.01810 0.02011
Sr1 -0.00054 0.00528 0.01292
Sr2 0.00257 0.00690 -0.00019
Sr3 0.00039 -0.00891 0.00471
Sr4 0.00318 -0.00799 -0.01606
Sr5 -0.00115 -0.00742 0.00451
Hg1 0.00458 0.00218 0.00899
Hg2 -0.00126 0.00363 0.00494
Hg3 0.00140 -0.00138 0.00520
Pb1 -0.00062 0.00623 0.00062

O18 moved by 0.01500 0.00001 -0.00001
O1 0.00643 -0.00467 0.00075
O2 -0.00090 -0.00807 0.00387
O3 0.02046 -0.00117 0.01594
O4 0.00181 0.00252 0.00412
O5 0.00079 -0.01213 0.00222
O6 -0.00143 0.00527 0.00520
O7 0.00909 0.00247 0.00789
O8 0.00248 -0.00599 0.00546
O9 0.00656 0.00769 0.00645
O10 0.00399 0.00194 0.00345
O11 -0.00034 0.00319 0.00441
O12 -0.00932 0.00140 0.00533
O13 0.00870 0.00237 -0.00605
O14 0.01551 0.02112 0.02627
O15 0.03636 -0.00929 0.02099
O16 0.01919 0.00015 -0.01305
O17 0.01202 -0.03520 0.00348
O18 -0.20229 0.03681 -0.10439
O19 0.10771 0.01002 -0.02421
O20 0.01348 -0.03829 -0.00123
O21 -0.00811 -0.00063 -0.00190
O22 -0.00526 -0.00037 0.00090
O23 0.00751 0.02073 0.02177
O24 -0.00478 -0.00348 0.00439
O25 -0.00012 -0.00194 0.01054
O26 0.00298 0.01519 0.00944
O27 -0.00423 0.00503 -0.00048
Ti1 -0.01242 -0.01207 -0.01408
Ti2 -0.01944 -0.00081 0.01363
Ti3 0.01858 -0.00436 0.02494
Ti4 -0.02138 0.02875 0.00075
Ti5 -0.00482 0.00675 -0.01987
Ti6 0.00484 0.00448 -0.01721
Ti7 -0.02148 0.00921 -0.01641
Ti8 0.00086 -0.02101 -0.01504
Ti9 -0.00506 -0.02386 -0.00667
Sr1 0.00025 0.00569 0.00535
Sr2 0.00770 0.00534 0.01320
Sr3 0.00757 -0.00849 0.00126
Sr4 0.00284 -0.00949 0.00969
Sr5 -0.00033 0.00084 -0.00039
Hg1 0.00478 0.00380 0.00068
Hg2 -0.00048 0.00074 -0.00516
Hg3 0.00113 -0.00155 -0.00415
Pb1 -0.00149 0.00139 0.01796

O18 moved by -0.01500 -0.00001 0.00001
O1 0.01094 -0.00301 -0.00508
O2 -0.00149 -0.00669 0.00103
O3 -0.01898 0.01026 -0.01660
O4 0.00581 0.00494 -0.00623
O5 0.00023 -0.01361 -0.00276
O6 0.00232 0.00773 -0.00381
O7 0.02107 0.00944 -0.01259
O8 0.00186 -0.00316 0.00342
O9 -0.00119 0.00897 0.00145
O10 0.00799 0.00018 -0.00186
O11 -0.00022 -0.00692 -0.00256
O12 -0.01535 0.00636 -0.00630
O13 0.00459 0.00130 0.00160
O14 -0.01368 -0.02824 -0.01516
O15 -0.02955 0.01271 -0.01864
O16 0.01492 0.00074 -0.00756
O17 -0.00242 0.03394 0.00594
O18 0.19208 -0.03562 0.11309
O19 -0.09281 -0.00260 0.02406
O20 -0.00722 0.02636 0.00635
O21 -0.00270 0.00085 0.00662
O22 0.01906 0.00267 -0.00289
O23 -0.00348 -0.02564 -0.01455
O24 -0.00218 -0.00373 0.01061
O25 -0.00576 0.00003 -0.00056
O26 0.00215 0.00614 0.00344
O27 -0.01010 0.00309 -0.00875
Ti1 -0.00864 -0.01657 0.01684
Ti2 -0.00209 -0.00757 -0.01755
Ti3 -0.03093 0.01105 -0.04482
Ti4 -0.02251 -0.02412 -0.03154
Ti5 -0.00500 0.02665 -0.01022
Ti6 0.00681 0.00575 0.00038
Ti7 -0.01453 0.00866 0.00883
Ti8 0.00113 -0.01895 0.00194
Ti9 -0.00384 -0.00040 0.00023
Sr1 -0.00056 -0.00013 0.00925
Sr2 -0.00322 -0.00098 -0.00136
Sr3 -0.00432 0.00534 0.00158
Sr4 0.00565 0.00359 -0.00631
Sr5 -0.00095 -0.00400 0.00484
Hg1 0.00446 0.00184 0.00673
Hg2 -0.00119 0.00280 0.00503
Hg3 0.00070 0.00060 0.00576
Pb1 0.00310 -0.00004 -0.00129

O18 moved by 0.00475 0.01423 0.00000
O1 0.00825 -0.00292 -0.00123
O2 -0.00089 -0.00446 0.00274
O3 0.00234 0.00455 -0.00098
O4 0.00395 0.00357 -0.00156
O5 0.00084 -0.01125 0.00045
O6 0.00053 0.00684 0.00040
O7 0.01401 0.00466 -0.01615
O8 0.00189 -0.00087 0.00426
O9 0.00336 0.01071 0.00675
O10 0.00552 0.00166 0.00221
O11 0.00009 -0.00430 0.00114
O12 -0.01214 0.00439 -0.00094
O13 0.00657 0.00724 -0.00300
O14 0.01744 0.00557 0.02587
O15 0.00812 0.00046 0.00099
O16 0.01831 0.00478 -0.00995
O17 -0.01206 0.02653 -0.00321
O18 -0.03220 -0.09963 0.00010
O19 0.03278 -0.00651 -0.00168
O20 -0.01170 0.01535 -0.00064
O21 -0.00550 0.00756 0.00148
O22 0.00839 0.00151 -0.01789
O23 0.01234 0.00677 0.02574
O24 -0.00577 0.00402 0.00612
O25 -0.00329 -0.00111 0.00384
O26 0.00284 0.00849 0.00642
O27 -0.00589 0.00538 -0.00169
Ti1 -0.01390 -0.01362 0.00523
Ti2 -0.01078 0.02043 0.00039
Ti3 -0.00017 0.03172 -0.00760
Ti4 -0.02234 -0.02390 -0.02097
Ti5 -0.00376 0.00589 -0.01789
Ti6 0.00530 0.00535 -0.00948
Ti7 -0.02122 0.00855 0.00059
Ti8 0.00046 -0.01962 -0.00832
Ti9 -0.00359 -0.02411 -0.00607
Sr1 0.00006 0.00086 0.00898
Sr2 0.00552 0.00921 0.00746
Sr3 -0.00003 0.00589 0.00346
Sr4 -0.00161 -0.01188 0.00508
Sr5 -0.00055 -0.00354 0.00391
Hg1 0.00468 0.00166 0.00319
Hg2 -0.00051 0.00362 -0.00116
Hg3 0.00142 0.00138 -0.00012
Pb1 0.00283 0.00316 0.00376

O18 moved by -0.00475 -0.01423 0.00000
O1 0.00917 -0.00474 -0.00317
O2 -0.00150 -0.01036 0.00211
O3 -0.00045 0.00443 0.00059
O4 0.00372 0.00392 -0.00065
O5 0.00018 -0.01450 -0.00100
O6 0.00036 0.00614 0.00098
O7 0.01636 0.00736 0.01145
O8 0.00244 -0.00819 0.00467
O9 0.00202 0.00597 0.00121
O10 0.00647 0.00043 -0.00061
O11 -0.00066 0.00047 0.00067
O12 -0.01258 0.00342 -0.00011
O13 0.00672 -0.00363 -0.00135
O14 -0.01529 -0.01329 -0.01470
O15 -0.00243 0.00331 0.00080
O16 0.01577 -0.00388 -0.01073
O17 0.02108 -0.02767 0.01236
O18 0.02401 0.10239 0.00717
O19 -0.01828 0.01391 0.00190
O20 0.01834 -0.02697 0.00598
O21 -0.00532 -0.00744 0.00335
O22 0.00519 0.00078 0.01552
O23 -0.00875 -0.01153 -0.01896
O24 -0.00117 -0.01113 0.00878
O25 -0.00258 -0.00081 0.00612
O26 0.00230 0.01286 0.00643
O27 -0.00847 0.00275 -0.00763
Ti1 -0.00702 -0.01512 -0.00213
Ti2 -0.01456 -0.02770 -0.00776
Ti3 -0.00815 -0.02674 -0.00671
Ti4 -0.02153 0.02837 -0.00990
Ti5 -0.00605 0.02758 -0.01199
Ti6 0.00636 0.00484 -0.00722
Ti7 -0.01495 0.00936 -0.00817
Ti8 0.00151 -0.02028 -0.00477
Ti9 -0.00534 -0.00001 -0.00051
Sr1 -0.00039 0.00461 0.00560
Sr2 -0.00155 -0.00591 0.00448
Sr3 0.00340 -0.00930 -0.00100
Sr4 0.00998 0.00612 -0.00175
Sr5 -0.00072 0.00042 0.00058
Hg1 0.00456 0.00397 0.00425
Hg2 -0.00115 -0.00010 0.00105
Hg3 0.00041 -0.00228 0.00179
Pb1 -0.00148 -0.00183 0.01304

O18 moved by 0.00001 0.00018 0.01500
O1 0.00564 -0.00434 0.00568
O2 -0.00134 -0.01035 0.00532
O3 0.01890 -0.00327 0.02181
O4 -0.00062 0.00111 0.00986
O5 0.00109 -0.01067 0.00485
O6 -0.00407 0.00341 0.01096
O7 0.01293 -0.01144 0.04233
O8 0.00197 -0.00706 0.00659
O9 0.00496 0.01087 0.01449
O10 0.00416 0.00253 0.00679
O11 -0.00137 0.00568 0.01021
O12 -0.00707 -0.00102 0.01231
O13 0.01046 0.00305 -0.00936
O14 0.02030 0.02136 0.02219
O15 0.02196 -0.00854 0.02066
O16 0.01945 0.00311 -0.01792
O17 0.01160 -0.02929 -0.00906
O18 -0.11102 0.03080 -0.21844
O19 0.03288 0.00991 -0.03279
O20 0.00906 -0.02588 -0.01034
O21 -0.00958 0.00212 -0.00609
O22 -0.00948 -0.01625 0.03986
O23 0.01599 0.03116 0.02745
O24 -0.00682 -0.00278 0.00095
O25 0.00312 -0.00362 0.01875
O26 0.00325 0.01874 0.01485
O27 -0.00375 0.00615 0.00417
Ti1 -0.00173 -0.00841 -0.02857
Ti2 -0.03428 0.00412 0.02323
Ti3 0.01688 -0.00685 0.06899
Ti4 -0.02145 0.02125 0.00964
Ti5 -0.00426 0.00129 -0.02079
Ti6 0.00429 0.00303 -0.02802
Ti7 -0.01391 0.01266 -0.03325
Ti8 -0.00073 -0.02175 -0.02755
Ti9 -0.00446 -0.02588 -0.00655
Sr1 -0.00092 0.00702 0.00518
Sr2 0.00400 0.00533 0.02089
Sr3 -0.00023 -0.00255 0.01434
Sr4 0.00570 -0.00077 0.01648
Sr5 -0.00142 0.00332 -0.00107
Hg1 0.00506 0.00437 -0.00290
Hg2 -0.00047 -0.00011 -0.00962
Hg3 0.00002 -0.00249 -0.00847
Pb1 0.00532 -0.00904 0.01199

O18 moved by -0.00001 -0.00018 -0.01500
O1 0.01175 -0.00333 -0.01000
O2 -0.00103 -0.00433 -0.00039
O3 -0.01738 0.01241 -0.02270
O4 0.00828 0.00635 -0.01204
O5 -0.00006 -0.01507 -0.00542
O6 0.00498 0.00962 -0.00965
O7 0.01738 0.02290 -0.04610
O8 0.00236 -0.00210 0.00222
O9 0.00033 0.00584 -0.00663
O10 0.00788 -0.00041 -0.00528
O11 0.00079 -0.00947 -0.00841
O12 -0.01763 0.00876 -0.01329
O13 0.00283 0.00067 0.00488
O14 -0.01823 -0.02872 -0.01137
O15 -0.01590 0.01210 -0.01852
O16 0.01459 -0.00225 -0.00257
O17 -0.00211 0.02791 0.01877
O18 0.10609 -0.03161 0.23033
O19 -0.01866 -0.00254 0.03329
O20 -0.00289 0.01468 0.01540
O21 -0.00125 -0.00184 0.01077
O22 0.02363 0.01920 -0.04325
O23 -0.01248 -0.03667 -0.02057
O24 -0.00006 -0.00448 0.01420
O25 -0.00906 0.00174 -0.00894
O26 0.00188 0.00249 -0.00203
O27 -0.01061 0.00195 -0.01344
Ti1 -0.01906 -0.02020 0.03153
Ti2 0.01195 -0.01206 -0.02897
Ti3 -0.03176 0.01439 -0.08989
Ti4 -0.02243 -0.01690 -0.04062
Ti5 -0.00557 0.03233 -0.00938
Ti6 0.00737 0.00724 0.01127
Ti7 -0.02237 0.00514 0.02602
Ti8 0.00272 -0.01822 0.01461
Ti9 -0.00443 0.00168 0.00029
Sr1 0.00058 -0.00149 0.00951
Sr2 0.00065 -0.00070 -0.00915
Sr3 0.00312 -0.00015 -0.01105
Sr4 0.00262 -0.00512 -0.01326
Sr5 0.00017 -0.00656 0.00550
Hg1 0.00419 0.00127 0.01036
Hg2 -0.00119 0.00368 0.00954
Hg3 0.00179 0.00154 0.01017
Pb1 -0.00379 0.01034 0.00430

O19 moved by 0.01500 0.00001 -0.00001
O1 0.01406 -0.00093 -0.00188
O2 -0.00069 -0.00527 0.00081
O3 -0.00491 0.00763 -0.01021
O4 0.00636 0.00469 -0.00583
O5 0.00055 -0.01322 -0.00247
O6 0.00341 0.00887 -0.00529
O7 0.03533 0.01194 -0.01674
O8 0.00250 -0.00382 0.00376
O9 0.00078 0.00873 0.00122
O10 0.00867 -0.00022 -0.00321
O11 0.00025 -0.00609 -0.00236
O12 -0.01395 0.00495 -0.00422
O13 0.00446 0.00189 0.00168
O14 0.00617 -0.02595 -0.01214
O15 -0.00808 0.00310 -0.00017
O16 0.01467 0.00176 -0.00756
O17 0.01539 0.03677 0.00722
O18 0.09631 -0.00592 0.03007
O19 -0.18614 -0.02821 0.10467
O20 0.01022 0.02371 0.00487
O21 -0.00291 0.00008 0.00575
O22 0.04082 0.01342 -0.02590
O23 0.01644 -0.02940 -0.01896
O24 -0.00157 -0.00330 0.01014
O25 -0.00490 0.00013 -0.00046
O26 0.00246 0.00441 0.00407
O27 -0.00984 0.00342 -0.00696
Ti1 -0.01378 -0.01502 0.01270
Ti2 -0.00381 0.00018 -0.02833
Ti3 -0.00172 0.00233 -0.02540
Ti4 -0.02137 -0.02440 -0.03077
Ti5 -0.00637 0.02860 -0.00947
Ti6 0.00668 0.00656 -0.00179
Ti7 -0.02082 0.00733 0.01304
Ti8 -0.00002 -0.01941 0.00210
Ti9 -0.00417 -0.00213 -0.00003
Sr1 0.00009 0.00040 0.00911
Sr2 0.00179 0.00924 -0.00216
Sr3 0.00077 -0.00364 -0.00852
Sr4 0.00927 -0.00730 -0.00529
Sr5 0.00002 -0.00514 0.00486
Hg1 0.00467 0.00158 0.00636
Hg2 -0.00057 0.00322 0.00494
Hg3 0.00130 0.00059 0.00561
Pb1 0.00216 0.00385 0.00318

O19 moved by -0.01500 -0.00001 0.00001
O1 0.00340 -0.00670 -0.00245
O2 -0.00169 -0.00945 0.00407
O3 0.00646 0.00138 0.00978
O4 0.00132 0.00279 0.00359
O5 0.00047 -0.01253 0.00189
O6 -0.00248 0.00416 0.00659
O7 -0.00522 -0.00010 0.01225
O8 0.00183 -0.00529 0.00510
O9 0.00453 0.00796 0.00665
O10 0.00335 0.00232 0.00474
O11 -0.00083 0.00226 0.00415
O12 -0.01076 0.00283 0.00319
O13 0.00879 0.00180 -0.00606
O14 -0.00402 0.01837 0.02289
O15 0.01419 0.00068 0.00169
O16 0.01941 -0.00088 -0.01301
O17 -0.00619 -0.03753 0.00226
O18 -0.10429 0.00725 -0.02161
O19 0.19783 0.03531 -0.10391
O20 -0.00363 -0.03526 0.00034
O21 -0.00786 0.00013 -0.00097
O22 -0.02625 -0.01077 0.02299
O23 -0.01263 0.02401 0.02581
O24 -0.00536 -0.00387 0.00488
O25 -0.00103 -0.00202 0.01030
O26 0.00268 0.01681 0.00876
O27 -0.00454 0.00469 -0.00234
Ti1 -0.00702 -0.01366 -0.00964
Ti2 -0.02418 -0.00864 0.02511
Ti3 -0.00305 0.00422 0.00675
Ti4 -0.02250 0.02863 -0.00024
Ti5 -0.00347 0.00497 -0.02053
Ti6 0.00500 0.00369 -0.01491
Ti7 -0.01549 0.01051 -0.02028
Ti8 0.00201 -0.02053 -0.01505
Ti9 -0.00472 -0.02194 -0.00635
Sr1 -0.00043 0.00510 0.00552
Sr2 0.00331 -0.00463 0.01386
Sr3 0.00302 0.00026 0.01093
Sr4 -0.00144 0.00167 0.00853
Sr5 -0.00127 0.00191 -0.00037
Hg1 0.00457 0.00404 0.00110
Hg2 -0.00108 0.00035 -0.00499
Hg3 0.00052 -0.00152 -0.00392
Pb1 -0.00127 -0.00277 0.01295

O19 moved by 0.00475 0.01423 0.00000
O1 0.01234 0.00150 0.00241
O2 -0.00048 -0.00238 0.00112
O3 -0.00266 0.00589 -0.02088
O4 0.00545 0.00419 -0.00453
O5 0.00021 -0.01121 -0.00073
O6 0.00209 0.00846 -0.00351
O7 0.02618 0.00992 -0.01174
O8 0.00203 -0.00090 0.00461
O9 0.00223 0.00933 0.00340
O10 0.00619 0.00139 0.00144
O11 -0.00021 -0.00640 -0.00117
O12 -0.01323 0.00473 -0.00258
O13 0.00701 0.00934 -0.00018
O14 -0.00798 -0.00900 0.01803
O15 -0.00465 0.00236 -0.01500
O16 0.01626 0.00893 -0.01088
O17 0.02865 0.04656 0.00141
O18 0.03349 -0.01361 0.01825
O19 -0.08348 -0.11639 0.06297
O20 0.02203 0.03710 -0.00179
O21 -0.00509 0.00417 0.00532
O22 0.02382 0.00719 -0.01699
O23 -0.00221 -0.00948 0.00863
O24 -0.00234 0.00251 0.00745
O25 -0.00433 -0.00056 0.00093
O26 0.00211 0.00355 0.00607
O27 -0.00866 0.00444 -0.00446
Ti1 -0.01000 -0.01514 0.01130
Ti2 -0.00747 0.02789 -0.02403
Ti3 -0.01004 0.02500 -0.01081
Ti4 -0.02113 -0.04064 -0.03005
Ti5 -0.00750 0.01128 -0.01258
Ti6 0.00747 0.00668 -0.00715
Ti7 -0.01582 0.00898 0.01156
Ti8 0.00075 -0.01954 -0.00249
Ti9 -0.00495 -0.01623 -0.00531
Sr1 -0.00005 -0.00055 0.00966
Sr2 0.00717 -0.00191 0.00413
Sr3 -0.00153 -0.00119 -0.01018
Sr4 0.00342 0.00292 -0.00126
Sr5 -0.00034 -0.00610 0.00597
Hg1 0.00453 0.00073 0.00459
Hg2 -0.00124 0.00476 0.00215
Hg3 0.00087 0.00208 0.00242
Pb1 0.00108 0.00938 0.00449

O19 moved by -0.00475 -0.01423 0.00000
O1 0.00504 -0.00920 -0.00687
O2 -0.00189 -0.01241 0.00373
O3 0.00430 0.00304 0.02034
O4 0.00225 0.00330 0.00227
O5 0.00081 -0.01455 0.00015
O6 -0.00119 0.00454 0.00487
O7 0.00426 0.00193 0.00700
O8 0.00230 -0.00818 0.00428
O9 0.00311 0.00734 0.00452
O10 0.00583 0.00069 0.00013
O11 -0.00035 0.00255 0.00296
O12 -0.01150 0.00308 0.00151
O13 0.00612 -0.00578 -0.00408
O14 0.00984 0.00102 -0.00736
O15 0.01066 0.00145 0.01677
O16 0.01791 -0.00790 -0.00984
O17 -0.01866 -0.04682 0.00774
O18 -0.04204 0.01499 -0.01021
O19 0.09821 0.12341 -0.06252
O20 -0.01619 -0.04948 0.00740
O21 -0.00563 -0.00399 -0.00046
O22 -0.01012 -0.00466 0.01463
O23 0.00590 0.00486 -0.00136
O24 -0.00466 -0.00966 0.00749
O25 -0.00157 -0.00134 0.00897
O26 0.00303 0.01778 0.00671
O27 -0.00568 0.00369 -0.00484
Ti1 -0.01092 -0.01358 -0.00817
Ti2 -0.01868 -0.03501 0.01854
Ti3 0.00239 -0.01991 -0.00531
Ti4 -0.02275 0.04502 -0.00090
Ti5 -0.00235 0.02207 -0.01738
Ti6 0.00416 0.00353 -0.00948
Ti7 -0.02036 0.00892 -0.01907
Ti8 0.00123 -0.02036 -0.01051
Ti9 -0.00391 -0.00773 -0.00121
Sr1 -0.00028 0.00602 0.00492
Sr2 -0.00224 0.00645 0.00760
Sr3 0.00516 -0.00213 0.01252
Sr4 0.00423 -0.00817 0.00443
Sr5 -0.00092 0.00295 -0.00145
Hg1 0.00471 0.00491 0.00287
Hg2 -0.00042 -0.00122 -0.00225
Hg3 0.00095 -0.00300 -0.00072
Pb1 -0.00009 -0.00845 0.01166

O19 moved by 0.00001 0.00018 0.01500
O1 0.00789 0.00016 0.01256
O2 -0.00081 -0.00887 0.00481
O3 0.00421 -0.00828 0.03632
O4 -0.00329 0.00067 0.01401
O5 0.00011 -0.01012 0.00519
O6 -0.00458 0.00289 0.01241
O7 -0.00649 -0.00338 0.02221
O8 0.00222 -0.00736 0.00729
O9 0.00606 0.00817 0.01125
O10 0.00232 0.00353 0.00967
O11 -0.00097 0.00650 0.00958
O12 -0.00703 -0.00063 0.01135
O13 0.01072 0.00263 -0.00932
O14 -0.01738 0.03248 0.03200
O15 0.01910 -0.01944 0.04692
O16 0.01996 0.00412 -0.02003
O17 -0.00019 -0.01971 -0.00863
O18 -0.02850 0.00675 -0.02914
O19 0.11187 0.03449 -0.20668
O20 -0.00419 -0.03360 -0.01054
O21 -0.00871 0.00209 -0.00521
O22 -0.01113 -0.00759 0.01703
O23 -0.01108 0.01946 0.01843
O24 -0.00577 -0.00072 0.00024
O25 0.00101 -0.00326 0.01521
O26 0.00321 0.01669 0.01639
O27 -0.00583 0.00515 0.00250
Ti1 -0.01445 -0.00955 -0.03073
Ti2 -0.01514 -0.00632 0.05186
Ti3 0.00213 0.00610 0.02962
Ti4 -0.02328 0.02003 0.01030
Ti5 -0.00591 0.00349 -0.01785
Ti6 0.00896 0.00492 -0.03175
Ti7 -0.02547 0.01391 -0.02989
Ti8 0.00264 -0.02290 -0.02602
Ti9 -0.00490 -0.02880 -0.00904
Sr1 0.00063 0.00808 0.00411
Sr2 -0.00087 0.00748 0.02010
Sr3 -0.00478 -0.01154 0.00047
Sr4 0.00417 -0.00446 0.01729
Sr5 0.00008 0.00102 0.00001
Hg1 0.00431 0.00391 -0.00334
Hg2 -0.00017 0.00073 -0.00867
Hg3 0.00059 -0.00235 -0.00959
Pb1 -0.00130 -0.00654 0.01730

O19 moved by -0.00001 -0.00018 -0.01500
O1 0.00947 -0.00785 -0.01686
O2 -0.00159 -0.00585 0.00015
O3 -0.00253 0.01773 -0.03762
O4 0.01089 0.00678 -0.01606
O5 0.00091 -0.01561 -0.00573
O6 0.00546 0.01014 -0.01106
O7 0.03663 0.01516 -0.02645
O8 0.00212 -0.00183 0.00154
O9 -0.00074 0.00852 -0.00338
O10 0.00967 -0.00138 -0.00808
O11 0.00039 -0.01022 -0.00772
O12 -0.01765 0.00837 -0.01229
O13 0.00265 0.00110 0.00475
O14 0.01890 -0.03935 -0.02085
O15 -0.01260 0.02246 -0.04383
O16 0.01410 -0.00331 -0.00049
O17 0.00928 0.01805 0.01816
O18 0.01958 -0.00529 0.03689
O19 -0.09543 -0.02545 0.20369
O20 0.01067 0.02218 0.01543
O21 -0.00214 -0.00185 0.00984
O22 0.02485 0.01004 -0.01957
O23 0.01508 -0.02458 -0.01129
O24 -0.00117 -0.00653 0.01483
O25 -0.00690 0.00136 -0.00529
O26 0.00192 0.00460 -0.00348
O27 -0.00849 0.00297 -0.01170
Ti1 -0.00663 -0.01904 0.03342
Ti2 -0.01442 -0.00274 -0.05424
Ti3 -0.00780 -0.00004 -0.04621
Ti4 -0.02061 -0.01548 -0.04109
Ti5 -0.00389 0.03003 -0.01233
Ti6 0.00271 0.00531 0.01485
Ti7 -0.01055 0.00395 0.02239
Ti8 -0.00065 -0.01708 0.01296
Ti9 -0.00401 0.00447 0.00275
Sr1 -0.00094 -0.00250 0.01055
Sr2 0.00579 -0.00286 -0.00823
Sr3 0.00842 0.00813 0.00223
Sr4 0.00385 -0.00147 -0.01392
Sr5 -0.00136 -0.00421 0.00438
Hg1 0.00493 0.00173 0.01074
Hg2 -0.00150 0.00284 0.00852
Hg3 0.00123 0.00139 0.01121
Pb1 0.00206 0.00726 -0.00149

O20 moved by 0.01500 0.00001 -0.00001
O1 0.00878 -0.00420 -0.00223
O2 0.00066 -0.00754 0.00183
O3 0.00109 0.00417 -0.00057
O4 0.00381 0.00371 -0.00081
O5 0.00069 -0.01291 -0.00044
O6 0.00081 0.00639 0.00011
O7 0.02182 -0.00273 -0.01795
O8 0.00377 -0.00506 0.00452
O9 0.00268 0.00846 0.00337
O10 0.00650 0.00090 0.00076
O11 0.00153 -0.00203 0.00129
O12 -0.01180 0.00392 -0.00015
O13 0.01747 0.02419 -0.01070
O14 0.00508 -0.00084 0.00633
O15 0.01608 0.01416 0.01911
O16 0.02519 -0.00886 -0.02775
O17 0.00895 -0.00422 0.00359
O18 0.00603 -0.01841 0.01016
O19 0.01405 0.02167 -0.00756
O20 -0.08601 -0.01251 0.00415
O21 0.00182 -0.01837 0.00899
O22 0.00699 0.00124 -0.00112
O23 0.00245 -0.00251 0.00388
O24 0.00425 0.00524 0.02205
O25 -0.00284 -0.00083 0.00505
O26 0.00268 0.01055 0.00620
O27 -0.00686 0.00427 -0.00426
Ti1 -0.02073 -0.01311 -0.00062
Ti2 0.00728 -0.00180 -0.00157
Ti3 -0.01529 0.00465 -0.00962
Ti4 -0.00067 0.00077 -0.01480
Ti5 -0.01580 0.01673 -0.01613
Ti6 0.00558 0.00520 -0.00822
Ti7 -0.01828 0.00905 -0.00326
Ti8 0.00075 -0.02005 -0.00604
Ti9 -0.01478 -0.01364 -0.00132
Sr1 0.00507 0.00257 0.00738
Sr2 -0.00704 0.00318 0.00707
Sr3 0.00124 -0.00160 0.00136
Sr4 0.00322 -0.00346 0.00171
Sr5 0.00066 -0.00145 0.00267
Hg1 0.00469 0.00278 0.00383
Hg2 -0.00076 0.00185 -0.00010
Hg3 0.00185 -0.00018 0.00104
Pb1 0.00730 0.00069 0.00883

O20 moved by -0.01500 -0.00001 0.00001
O1 0.00862 -0.00347 -0.00215
O2 -0.00305 -0.00723 0.00305
O3 0.00058 0.00491 -0.00003
O4 0.00385 0.00377 -0.00138
O5 0.00034 -0.01284 -0.00014
O6 0.00009 0.00662 0.00124
O7 0.00863 0.01472 0.01345
O8 0.00058 -0.00413 0.00437
O9 0.00263 0.00822 0.00451
O10 0.00553 0.00119 0.00078
O11 -0.00210 -0.00175 0.00053
O12 -0.01291 0.00386 -0.00086
O13 -0.00408 -0.02081 0.00635
O14 -0.00321 -0.00724 0.00433
O15 -0.01013 -0.01024 -0.01683
O16 0.00880 0.00956 0.00702
O17 0.00039 0.00340 0.00593
O18 -0.01468 0.02016 -0.00225
O19 0.00020 -0.01403 0.00775
O20 0.09318 0.00071 0.00089
O21 -0.01271 0.01835 -0.00421
O22 0.00671 0.00121 -0.00129
O23 0.00131 -0.00226 0.00319
O24 -0.01112 -0.01257 -0.00714
O25 -0.00306 -0.00107 0.00485
O26 0.00245 0.01075 0.00664
O27 -0.00749 0.00385 -0.00503
Ti1 -0.00024 -0.01559 0.00355
Ti2 -0.03229 -0.00588 -0.00576
Ti3 0.00646 0.00029 -0.00527
Ti4 -0.04329 0.00430 -0.01599
Ti5 0.00597 0.01679 -0.01384
Ti6 0.00606 0.00502 -0.00849
Ti7 -0.01785 0.00883 -0.00420
Ti8 0.00123 -0.01990 -0.00696
Ti9 0.00586 -0.01027 -0.00504
Sr1 -0.00540 0.00295 0.00725
Sr2 0.01114 0.00172 0.00457
Sr3 0.00228 -0.00194 0.00092
Sr4 0.00493 -0.00272 0.00166
Sr5 -0.00192 -0.00171 0.00178
Hg1 0.00455 0.00286 0.00362
Hg2 -0.00090 0.00169 0.00001
Hg3 -0.00003 -0.00077 0.00064
Pb1 -0.00595 0.00075 0.00804

O20 moved by 0.00475 0.01423 0.00000
O1 0.00367 -0.00817 0.00277
O2 -0.00105 -0.00100 0.00903
O3 0.00081 0.00863 -0.00229
O4 0.00119 0.00052 0.00407
O5 0.00078 -0.01270 0.00029
O6 -0.00027 0.00804 0.00164
O7 0.00166 0.00524 0.01703
O8 0.00213 -0.01495 -0.00112
O9 -0.00033 0.01243 -0.00104
O10 0.00633 0.00686 -0.00146
O11 -0.00034 0.00592 0.00674
O12 -0.00978 0.00009 0.00423
O13 0.04610 0.04319 -0.03157
O14 0.00160 0.06103 0.01961
O15 0.03273 0.00914 0.03253
O16 0.00034 -0.00235 0.01242
O17 0.00965 0.06484 0.02243
O18 -0.03192 0.02598 -0.01375
O19 0.03770 0.04366 -0.02956
O20 -0.03188 -0.28949 -0.06093
O21 -0.03205 0.02693 -0.02006
O22 0.00850 0.00610 -0.00337
O23 0.00323 -0.01238 -0.00024
O24 0.01693 0.00149 0.03570
O25 -0.00276 0.00082 0.00582
O26 0.00257 0.01232 0.00594
O27 -0.00479 0.00065 -0.00087
Ti1 -0.01318 -0.00385 -0.02021
Ti2 -0.00530 -0.00448 0.00007
Ti3 -0.01135 -0.02482 0.01583
Ti4 -0.02250 0.02995 -0.01149
Ti5 -0.00583 0.03019 -0.03789
Ti6 0.00616 0.00845 -0.01526
Ti7 -0.01790 0.00230 -0.00526
Ti8 0.00232 -0.02635 -0.00734
Ti9 -0.00680 -0.03830 0.02565
Sr1 0.00122 0.01586 0.01216
Sr2 -0.00105 0.02715 0.01143
Sr3 0.00037 -0.01542 0.00288
Sr4 0.00472 -0.01650 0.00225
Sr5 -0.00068 -0.00402 -0.00311
Hg1 0.00499 0.00379 0.00249
Hg2 -0.00072 0.00214 -0.00122
Hg3 0.00121 -0.00329 -0.00382
Pb1 0.00356 0.01439 0.01888

O20 moved by -0.00475 -0.01423 0.00000
O1 0.01375 0.00054 -0.00710
O2 -0.00134 -0.01371 -0.00412
O3 0.00079 0.00038 0.00159
O4 0.00642 0.00693 -0.00624
O5 0.00024 -0.01299 -0.00087
O6 0.00116 0.00497 -0.00027
O7 0.02865 0.00627 -0.02171
O8 0.00217 0.00603 0.01006
O9 0.00576 0.00430 0.00904
O10 0.00563 -0.00477 0.00312
O11 -0.00022 -0.00972 -0.00489
O12 -0.01488 0.00766 -0.00521
O13 -0.03363 -0.04009 0.02776
O14 0.00033 -0.06774 -0.00860
O15 -0.02615 -0.00581 -0.03004
O16 0.03386 0.00369 -0.03295
O17 -0.00044 -0.06701 -0.01334
O18 0.02289 -0.02461 0.02153
O19 -0.02257 -0.03554 0.02904
O20 0.03725 0.28047 0.06675
O21 0.02163 -0.02654 0.02515
O22 0.00535 -0.00372 0.00083
O23 0.00053 0.00732 0.00731
O24 -0.02405 -0.00845 -0.02089
O25 -0.00313 -0.00273 0.00411
O26 0.00257 0.00891 0.00701
O27 -0.00958 0.00749 -0.00837
Ti1 -0.00790 -0.02481 0.02308
Ti2 -0.01989 0.00429 -0.00409
Ti3 0.00221 0.03032 -0.03030
Ti4 -0.02039 -0.03563 -0.02329
Ti5 -0.00398 0.00327 0.00781
Ti6 0.00549 0.00175 -0.00154
Ti7 -0.01824 0.01561 -0.00215
Ti8 -0.00034 -0.01362 -0.00578
Ti9 -0.00200 0.01390 -0.03240
Sr1 -0.00151 -0.01054 0.00299
Sr2 0.00572 -0.02215 0.00027
Sr3 0.00312 0.01193 -0.00069
Sr4 0.00347 0.01023 0.00124
Sr5 -0.00060 0.00080 0.00761
Hg1 0.00425 0.00182 0.00493
Hg2 -0.00093 0.00144 0.00111
Hg3 0.00062 0.00240 0.00542
Pb1 -0.00215 -0.01251 -0.00289

O20 moved by 0.00001 0.00018 0.01500
O1 0.00554 -0.00404 0.00783
O2 -0.00129 -0.00150 0.00982
O3 0.00072 0.00288 0.00167
O4 0.00023 0.00322 0.00813
O5 0.00101 -0.01131 0.00565
O6 -0.00281 0.00622 0.00664
O7 -0.00263 0.02082 0.02164
O8 0.00277 -0.00830 0.00532
O9 0.00313 0.00634 0.00681
O10 0.00482 0.00214 0.00333
O11 -0.00150 0.00622 0.00850
O12 -0.00861 0.00156 0.00862
O13 0.00627 -0.00701 -0.01370
O14 0.00080 0.01504 0.01151
O15 0.02495 0.01864 0.01930
O16 0.00148 0.01316 0.00786
O17 0.00561 0.01457 0.00996
O18 -0.00846 -0.00120 -0.00906
O19 0.00973 -0.00153 -0.01307
O20 0.00444 -0.07704 -0.11281
O21 -0.00705 -0.00687 -0.01070
O22 0.00820 -0.00065 -0.00051
O23 0.00069 -0.00684 0.00168
O24 0.01070 0.00807 0.02314
O25 -0.00050 -0.00154 0.01029
O26 0.00328 0.01119 0.01606
O27 -0.00618 0.00332 0.00317
Ti1 -0.00780 -0.01104 -0.02217
Ti2 -0.01109 -0.01647 0.02657
Ti3 -0.00472 -0.00072 0.00028
Ti4 -0.02390 0.01465 0.02256
Ti5 -0.00375 0.02139 -0.03385
Ti6 0.00667 0.00369 -0.02596
Ti7 -0.01841 0.00770 -0.01261
Ti8 0.00118 -0.02315 -0.01812
Ti9 -0.00318 -0.01526 -0.00154
Sr1 -0.00090 0.00880 0.00332
Sr2 0.00159 0.00718 0.02291
Sr3 0.00116 -0.00560 0.00630
Sr4 0.00429 -0.00660 0.00813
Sr5 -0.00100 -0.00359 -0.00268
Hg1 0.00459 0.00332 -0.00201
Hg2 -0.00019 0.00286 -0.00479
Hg3 0.00046 -0.00227 -0.00532
Pb1 -0.00037 0.00959 0.00198

O20 moved by -0.00001 -0.00018 -0.01500
O1 0.01182 -0.00368 -0.01219
O2 -0.00110 -0.01328 -0.00495
O3 0.00101 0.00624 -0.00223
O4 0.00745 0.00428 -0.01032
O5 0.00003 -0.01448 -0.00618
O6 0.00371 0.00679 -0.00530
O7 0.03266 -0.00862 -0.02594
O8 0.00159 -0.00097 0.00344
O9 0.00212 0.01033 0.00100
O10 0.00721 -0.00001 -0.00184
O11 0.00092 -0.00996 -0.00666
O12 -0.01612 0.00623 -0.00965
O13 0.00718 0.01086 0.00907
O14 0.00105 -0.02283 -0.00070
O15 -0.01858 -0.01469 -0.01719
O16 0.03291 -0.01261 -0.02861
O17 0.00371 -0.01556 -0.00054
O18 -0.00010 0.00247 0.01712
O19 0.00450 0.00879 0.01345
O20 0.00153 0.06563 0.11753
O21 -0.00386 0.00727 0.01527
O22 0.00542 0.00311 -0.00182
O23 0.00310 0.00211 0.00557
O24 -0.01782 -0.01551 -0.00821
O25 -0.00540 -0.00035 -0.00037
O26 0.00185 0.01018 -0.00334
O27 -0.00813 0.00478 -0.01247
Ti1 -0.01311 -0.01762 0.02512
Ti2 -0.01384 0.01008 -0.03378
Ti3 -0.00410 0.00581 -0.01549
Ti4 -0.01998 -0.01142 -0.05328
Ti5 -0.00611 0.01206 0.00378
Ti6 0.00498 0.00656 0.00924
Ti7 -0.01770 0.01012 0.00510
Ti8 0.00081 -0.01680 0.00515
Ti9 -0.00572 -0.00878 -0.00450
Sr1 0.00057 -0.00351 0.01236
Sr2 0.00323 -0.00224 -0.01124
Sr3 0.00236 0.00204 -0.00396
Sr4 0.00386 0.00042 -0.00482
Sr5 -0.00026 0.00043 0.00711
Hg1 0.00465 0.00234 0.00948
Hg2 -0.00148 0.00067 0.00468
Hg3 0.00135 0.00130 0.00703
Pb1 0.00177 -0.00794 0.01411

O21 moved by 0.01500 0.00001 -0.00001
O1 0.00609 -0.00503 0.00281
O2 -0.00100 -0.00397 0.00617
O3 0.00346 0.00485 0.00324
O4 0.00218 0.00313 0.00044
O5 0.00041 -0.01018 0.00239
O6 -0.00155 0.00574 0.00528
O7 0.01719 0.00562 -0.00530
O8 0.00895 0.01715 0.02718
O9 0.02966 0.00443 0.01546
O10 0.00287 -0.00323 0.00745
O11 -0.00042 -0.00247 0.00113
O12 -0.00860 0.00546 0.00387
O13 0.11424 0.00883 -0.02642
O14 0.01220 -0.03708 0.00455
O15 0.00145 0.00199 -0.00271
O16 0.00888 -0.00132 -0.00528
O17 0.01266 0.02184 0.02373
O18 -0.00705 0.00153 -0.00018
O19 0.00964 0.00316 -0.00317
O20 0.01056 -0.03640 0.00144
O21 -0.19126 0.02627 -0.09054
O22 0.00460 0.00084 0.00123
O23 0.00199 -0.00311 0.00397
O24 0.01939 -0.00748 0.02382
O25 -0.00070 -0.00238 0.00965
O26 0.00321 0.01154 0.00946
O27 -0.00507 0.00267 0.00025
Ti1 -0.01105 -0.02440 -0.00045
Ti2 -0.01058 0.02075 0.01141
Ti3 -0.00364 -0.00892 -0.01066
Ti4 -0.00611 -0.00783 0.01374
Ti5 -0.00663 0.02020 -0.02837
Ti6 0.00487 0.00432 -0.01609
Ti7 -0.01850 0.00802 -0.01104
Ti8 -0.00102 -0.01693 -0.01803
Ti9 -0.02534 -0.01335 0.00301
Sr1 0.00432 0.00091 0.01144
Sr2 0.00219 -0.00327 0.01240
Sr3 0.00712 0.00158 0.00636
Sr4 0.00447 -0.00245 0.00933
Sr5 -0.00034 -0.00244 -0.00248
Hg1 0.00478 0.00226 -0.00177
Hg2 -0.00027 0.00269 -0.00228
Hg3 0.00066 0.00214 -0.00108
Pb1 0.00105 0.00432 0.00467

O21 moved by -0.01500 -0.00001 0.00001
O1 0.01131 -0.00264 -0.00718
O2 -0.00139 -0.01077 -0.00127
O3 -0.00178 0.00422 -0.00381
O4 0.00547 0.00435 -0.00264
O5 0.00061 -0.01554 -0.00294
O6 0.00242 0.00726 -0.00388
O7 0.01317 0.00626 0.00068
O8 -0.00483 -0.02584 -0.01810
O9 -0.02386 0.01223 -0.00747
O10 0.00894 0.00530 -0.00586
O11 -0.00016 -0.00135 0.00066
O12 -0.01608 0.00234 -0.00489
O13 -0.10046 -0.00505 0.02181
O14 -0.01043 0.02894 0.00617
O15 0.00454 0.00166 0.00462
O16 0.02540 0.00211 -0.01507
O17 -0.00309 -0.02324 -0.01434
O18 -0.00164 -0.00010 0.00815
O19 0.00469 0.00424 0.00338
O20 -0.00397 0.02500 0.00388
O21 0.18109 -0.02676 0.09713
O22 0.00910 0.00159 -0.00362
O23 0.00178 -0.00171 0.00319
O24 -0.02661 0.00030 -0.00892
O25 -0.00519 0.00047 0.00029
O26 0.00192 0.00977 0.00339
O27 -0.00927 0.00545 -0.00951
Ti1 -0.00987 -0.00438 0.00348
Ti2 -0.01437 -0.02787 -0.01849
Ti3 -0.00522 0.01406 -0.00431
Ti4 -0.04183 0.01401 -0.04946
Ti5 -0.00310 0.01324 -0.00167
Ti6 0.00676 0.00588 -0.00065
Ti7 -0.01763 0.00985 0.00351
Ti8 0.00299 -0.02296 0.00490
Ti9 0.01884 -0.01162 -0.00687
Sr1 -0.00495 0.00490 0.00359
Sr2 0.00290 0.00852 -0.00082
Sr3 -0.00390 -0.00568 -0.00390
Sr4 0.00405 -0.00398 -0.00626
Sr5 -0.00094 -0.00073 0.00693
Hg1 0.00447 0.00337 0.00917
Hg2 -0.00139 0.00086 0.00217
Hg3 0.00116 -0.00304 0.00275
Pb1 0.00030 -0.00286 0.01210

O21 moved by 0.00475 0.01423 0.00000
O1 0.00929 -0.00376 -0.00273
O2 -0.00095 -0.00937 0.00181
O3 0.00222 0.00607 0.00247
O4 0.00396 0.00535 -0.00093
O5 0.00044 -0.01449 -0.00027
O6 0.00066 0.00609 0.00007
O7 0.01560 0.01042 -0.00262
O8 0.01542 0.00423 0.02811
O9 0.00577 0.00729 0.00205
O10 0.00408 0.00143 -0.00703
O11 -0.00022 0.00137 -0.00039
O12 -0.01094 0.00609 0.00194
O13 0.03415 -0.00917 -0.00346
O14 -0.01431 0.01787 0.00082
O15 0.00262 0.01036 0.00044
O16 0.01636 0.00040 -0.02207
O17 0.01747 0.00832 0.02631
O18 -0.00589 0.00874 0.00440
O19 0.00792 0.00762 0.00086
O20 -0.01206 0.01709 -0.00495
O21 -0.03911 -0.10211 -0.00752
O22 0.00590 0.00223 0.00026
O23 0.00216 0.00153 0.00349
O24 -0.00388 -0.00318 0.00461
O25 -0.00287 -0.00062 0.00439
O26 0.00275 0.01251 0.00681
O27 -0.00720 0.00474 -0.00531
Ti1 -0.01025 -0.02525 0.00068
Ti2 -0.01259 -0.02828 -0.00961
Ti3 -0.00324 -0.00979 -0.01158
Ti4 -0.01777 0.03276 -0.01293
Ti5 -0.00746 0.01614 -0.01121
Ti6 0.00458 0.00444 -0.00892
Ti7 -0.01868 0.00910 -0.00515
Ti8 -0.00055 -0.01895 -0.00338
Ti9 -0.00042 0.01372 0.00122
Sr1 0.00147 0.00707 0.00498
Sr2 -0.00103 -0.00401 0.00796
Sr3 0.00456 0.00426 0.00171
Sr4 0.00614 0.00139 -0.00174
Sr5 -0.00017 0.00047 0.00132
Hg1 0.00486 0.00469 0.00240
Hg2 -0.00077 0.00063 -0.00025
Hg3 0.00118 -0.00269 0.00236
Pb1 0.00077 -0.00272 0.01061

O21 moved by -0.00475 -0.01423 0.00000
O1 0.00808 -0.00394 -0.00162
O2 -0.00144 -0.00535 0.00311
O3 -0.00057 0.00301 -0.00311
O4 0.00369 0.00212 -0.00124
O5 0.00058 -0.01128 -0.00029
O6 0.00025 0.00693 0.00127
O7 0.01476 0.00143 -0.00193
O8 -0.01089 -0.01338 -0.01882
O9 -0.00068 0.00949 0.00570
O10 0.00795 0.00077 0.00856
O11 -0.00035 -0.00514 0.00227
O12 -0.01373 0.00170 -0.00291
O13 -0.02071 0.01278 -0.00096
O14 0.01640 -0.02568 0.01007
O15 0.00331 -0.00683 0.00157
O16 0.01766 0.00037 0.00159
O17 -0.00829 -0.00946 -0.01723
O18 -0.00277 -0.00724 0.00348
O19 0.00640 -0.00022 -0.00070
O20 0.01819 -0.02856 0.01000
O21 0.02852 0.10336 0.01154
O22 0.00783 0.00021 -0.00271
O23 0.00160 -0.00641 0.00360
O24 -0.00285 -0.00410 0.01060
O25 -0.00304 -0.00126 0.00550
O26 0.00238 0.00880 0.00603
O27 -0.00713 0.00335 -0.00393
Ti1 -0.01071 -0.00343 0.00219
Ti2 -0.01236 0.02110 0.00250
Ti3 -0.00559 0.01495 -0.00319
Ti4 -0.02580 -0.02847 -0.01766
Ti5 -0.00237 0.01742 -0.01895
Ti6 0.00705 0.00580 -0.00784
Ti7 -0.01744 0.00873 -0.00229
Ti8 0.00257 -0.02105 -0.00958
Ti9 -0.00865 -0.03787 -0.00770
Sr1 -0.00187 -0.00143 0.00978
Sr2 0.00612 0.00949 0.00356
Sr3 -0.00181 -0.00920 0.00095
Sr4 0.00205 -0.00771 0.00508
Sr5 -0.00110 -0.00367 0.00313
Hg1 0.00438 0.00097 0.00502
Hg2 -0.00089 0.00291 0.00015
Hg3 0.00064 0.00173 -0.00071
Pb1 0.00059 0.00425 0.00620

O21 moved by 0.00001 0.00018 0.01500
O1 0.00272 -0.00665 0.00878
O2 -0.00148 -0.00122 0.01116
O3 0.00440 0.00608 0.00814
O4 0.00212 0.00449 0.00456
O5 0.00061 -0.00826 0.00646
O6 -0.00371 0.00519 0.01098
O7 0.01755 0.00815 -0.00941
O8 0.02154 0.02426 0.02951
O9 0.02304 0.00123 0.02227
O10 0.00794 -0.01376 0.02280
O11 -0.00079 -0.00379 0.00302
O12 -0.00815 0.00630 0.00880
O13 0.03063 0.00805 -0.03773
O14 0.00678 -0.02475 -0.00739
O15 -0.00228 0.00205 -0.00723
O16 0.01111 -0.01416 0.02482
O17 0.02209 0.02934 0.02565
O18 -0.00860 0.00123 -0.00438
O19 0.01050 0.00566 -0.00738
O20 0.00965 -0.03146 -0.01000
O21 -0.09789 0.01927 -0.17161
O22 0.00445 0.00159 0.00551
O23 0.00169 -0.00487 0.00544
O24 0.01660 -0.00996 0.02910
O25 0.00085 -0.00384 0.01520
O26 0.00366 0.01318 0.01287
O27 -0.00355 0.00095 0.00553
Ti1 -0.01085 -0.02748 -0.00097
Ti2 -0.00999 0.01389 0.02102
Ti3 -0.00366 -0.01367 -0.01116
Ti4 -0.02009 -0.00526 0.04416
Ti5 0.00140 0.02367 -0.04283
Ti6 0.00491 0.00370 -0.02635
Ti7 -0.01879 0.00660 -0.02096
Ti8 0.00131 -0.01512 -0.03017
Ti9 -0.03703 -0.00677 0.02260
Sr1 0.00372 -0.00427 0.01282
Sr2 0.00393 0.00519 0.01943
Sr3 0.00350 0.00152 0.01587
Sr4 0.00760 -0.01004 0.00788
Sr5 -0.00116 -0.00394 -0.00740
Hg1 0.00449 0.00143 -0.00644
Hg2 0.00028 0.00351 -0.00536
Hg3 -0.00060 0.00493 -0.00143
Pb1 -0.00051 0.00783 0.00384

O21 moved by -0.00001 -0.00018 -0.01500
O1 0.01469 -0.00101 -0.01316
O2 -0.00091 -0.01355 -0.00627
O3 -0.00271 0.00298 -0.00872
O4 0.00555 0.00299 -0.00680
O5 0.00041 -0.01748 -0.00703
O6 0.00460 0.00781 -0.00960
O7 0.01282 0.00378 0.00472
O8 -0.01685 -0.03272 -0.02035
O9 -0.01750 0.01542 -0.01419
O10 0.00408 0.01557 -0.02087
O11 0.00022 -0.00004 -0.00125
O12 -0.01655 0.00151 -0.00982
O13 -0.01723 -0.00441 0.03330
O14 -0.00507 0.01721 0.01796
O15 0.00822 0.00165 0.00908
O16 0.02309 0.01533 -0.04601
O17 -0.01299 -0.03107 -0.01641
O18 -0.00004 0.00015 0.01246
O19 0.00379 0.00171 0.00768
O20 -0.00311 0.01981 0.01553
O21 0.08954 -0.02054 0.17870
O22 0.00924 0.00083 -0.00789
O23 0.00207 0.00009 0.00176
O24 -0.02371 0.00278 -0.01432
O25 -0.00675 0.00192 -0.00525
O26 0.00147 0.00813 -0.00001
O27 -0.01079 0.00720 -0.01483
Ti1 -0.01008 -0.00137 0.00408
Ti2 -0.01496 -0.02113 -0.02816
Ti3 -0.00522 0.01897 -0.00388
Ti4 -0.02877 0.01167 -0.07937
Ti5 -0.01134 0.00973 0.01285
Ti6 0.00673 0.00650 0.00964
Ti7 -0.01734 0.01129 0.01345
Ti8 0.00074 -0.02479 0.01712
Ti9 0.03017 -0.01812 -0.02710
Sr1 -0.00438 0.01022 0.00248
Sr2 0.00099 0.00002 -0.00790
Sr3 -0.00008 -0.00531 -0.01348
Sr4 0.00091 0.00349 -0.00513
Sr5 -0.00011 0.00079 0.01188
Hg1 0.00475 0.00420 0.01388
Hg2 -0.00194 0.00004 0.00526
Hg3 0.00240 -0.00581 0.00317
Pb1 0.00189 -0.00642 0.01285

O22 moved by 0.01500 0.00001 -0.00001
O1 0.00695 -0.00559 0.00178
O2 0.00291 0.02482 0.00051
O3 0.09932 -0.00258 0.01783
O4 0.00685 0.00307 -0.00605
O5 0.00116 -0.01261 -0.00093
O6 0.01848 0.01827 -0.01885
O7 0.01872 0.00777 -0.00954
O8 0.00235 -0.00524 0.00126
O9 0.00065 0.00899 -0.00189
O10 0.00806 0.00168 -0.00417
O11 0.00036 -0.00527 -0.00257
O12 -0.01434 0.00507 -0.00409
O13 0.01067 0.00174 -0.00553
O14 0.00084 -0.00917 0.00127
O15 -0.00064 0.00397 -0.00564
O16 0.01650 -0.00229 -0.00444
O17 0.01921 -0.02947 -0.01788
O18 -0.01628 0.00651 -0.01272
O19 0.04039 0.01032 -0.01781
O20 0.00332 -0.00414 0.00397
O21 -0.00764 -0.00016 -0.00001
O22 -0.19403 -0.04157 0.10195
O23 0.01048 0.03328 0.00994
O24 -0.00064 -0.00379 0.01179
O25 -0.00721 -0.00160 0.00916
O26 0.00525 -0.01163 -0.00721
O27 -0.00480 0.00441 -0.00180
Ti1 -0.01151 -0.01447 0.01191
Ti2 -0.01107 -0.00856 0.01436
Ti3 0.01519 0.01275 -0.03647
Ti4 -0.02144 0.01744 -0.01290
Ti5 -0.00652 -0.00840 -0.03278
Ti6 0.00572 0.01533 -0.00382
Ti7 -0.00973 0.00545 -0.01815
Ti8 -0.00564 -0.01945 0.00349
Ti9 -0.00430 -0.01086 0.00578
Sr1 -0.00020 0.00199 0.01009
Sr2 0.00235 -0.00188 0.00785
Sr3 0.00149 0.00007 0.00732
Sr4 0.01178 0.00495 0.00213
Sr5 0.00090 0.00070 -0.00353
Hg1 0.00591 -0.00050 0.00719
Hg2 -0.00129 0.00360 -0.00264
Hg3 0.00160 0.00046 0.00605
Pb1 -0.00017 0.00660 -0.00417

O22 moved by -0.01500 -0.00001 0.00001
O1 0.01042 -0.00213 -0.00613
O2 -0.00557 -0.03968 0.00449
O3 -0.09679 0.01160 -0.01851
O4 0.00082 0.00440 0.00387
O5 -0.00013 -0.01315 0.00038
O6 -0.01728 -0.00515 0.02003
O7 0.01159 0.00410 0.00499
O8 0.00199 -0.00389 0.00762
O9 0.00471 0.00769 0.00984
O10 0.00394 0.00043 0.00575
O11 -0.00093 0.00149 0.00442
O12 -0.01037 0.00270 0.00308
O13 0.00257 0.00191 0.00113
O14 0.00100 0.00150 0.00955
O15 0.00667 -0.00037 0.00767
O16 0.01757 0.00321 -0.01621
O17 -0.00980 0.02868 0.02748
O18 0.00807 -0.00502 0.02059
O19 -0.02669 -0.00307 0.01840
O20 0.00304 -0.00738 0.00122
O21 -0.00314 0.00037 0.00478
O22 0.21022 0.04516 -0.10616
O23 -0.00661 -0.03860 -0.00295
O24 -0.00632 -0.00341 0.00319
O25 0.00146 -0.00033 0.00114
O26 -0.00028 0.03271 0.02000
O27 -0.00956 0.00370 -0.00749
Ti1 -0.00943 -0.01422 -0.00898
Ti2 -0.01380 0.00141 -0.02171
Ti3 -0.02979 -0.00977 0.02606
Ti4 -0.02246 -0.01310 -0.01800
Ti5 -0.00325 0.04209 0.00282
Ti6 0.00593 -0.00506 -0.01291
Ti7 -0.02427 0.01327 0.00695
Ti8 0.00752 -0.02046 -0.01658
Ti9 -0.00461 -0.01326 -0.01222
Sr1 -0.00012 0.00353 0.00451
Sr2 0.00243 0.00683 0.00380
Sr3 0.00203 -0.00360 -0.00511
Sr4 -0.00324 -0.01073 0.00190
Sr5 -0.00255 -0.00344 0.00788
Hg1 0.00333 0.00613 0.00023
Hg2 -0.00051 -0.00015 0.00247
Hg3 0.00023 -0.00139 -0.00438
Pb1 0.00190 -0.00551 0.02113

O22 moved by 0.00475 0.01423 0.00000
O1 0.01037 0.00367 0.00110
O2 0.01766 0.04312 -0.01107
O3 0.04033 -0.00943 0.01105
O4 0.00500 0.00426 -0.00272
O5 0.00067 -0.01105 -0.00125
O6 0.00757 0.01313 -0.00881
O7 0.01787 0.00751 -0.00833
O8 0.00204 -0.00367 0.00319
O9 0.00129 0.00853 0.00006
O10 0.00714 0.00110 -0.00228
O11 -0.00021 -0.00565 -0.00202
O12 -0.01315 0.00528 -0.00240
O13 0.00811 0.00450 -0.00098
O14 0.00062 -0.00976 0.00306
O15 0.00003 0.00328 -0.00402
O16 0.01442 0.01152 -0.00886
O17 -0.00226 -0.00654 0.01331
O18 -0.00958 0.00346 -0.01809
O19 0.02921 0.00784 -0.01400
O20 0.00323 -0.00032 0.00122
O21 -0.00646 0.00114 0.00199
O22 -0.09752 -0.11346 0.06204
O23 0.01530 0.03735 0.00467
O24 -0.00135 0.00190 0.00995
O25 -0.00843 -0.00569 -0.00563
O26 -0.00255 0.00197 0.01057
O27 -0.00708 0.00779 -0.00099
Ti1 -0.01082 -0.01441 0.00844
Ti2 -0.00949 -0.00567 0.01240
Ti3 0.01379 0.03650 -0.03181
Ti4 -0.02400 -0.00478 -0.01594
Ti5 -0.00610 -0.02165 -0.03470
Ti6 0.00426 0.00446 -0.00703
Ti7 -0.02216 0.02674 -0.00280
Ti8 -0.00092 -0.01985 0.00250
Ti9 -0.00338 -0.01074 0.00012
Sr1 -0.00029 0.00126 0.00893
Sr2 0.00247 -0.00253 0.00911
Sr3 0.00119 0.00150 0.00403
Sr4 0.01061 0.00829 0.00432
Sr5 0.00324 -0.00487 0.00080
Hg1 0.00533 -0.00063 0.00797
Hg2 -0.00120 0.00585 -0.00380
Hg3 0.00108 0.00116 0.00344
Pb1 0.00404 -0.00240 0.00331

O22 moved by -0.00475 -0.01423 0.00000
O1 0.00716 -0.01125 -0.00557
O2 -0.01962 -0.05707 0.01541
O3 -0.03859 0.01842 -0.01156
O4 0.00266 0.00324 0.00052
O5 0.00034 -0.01474 0.00067
O6 -0.00676 -0.00018 0.01034
O7 0.01246 0.00437 0.00374
O8 0.00229 -0.00546 0.00569
O9 0.00406 0.00813 0.00790
O10 0.00485 0.00099 0.00388
O11 -0.00036 0.00187 0.00385
O12 -0.01157 0.00252 0.00136
O13 0.00515 -0.00085 -0.00336
O14 0.00123 0.00203 0.00776
O15 0.00596 0.00035 0.00600
O16 0.01957 -0.01074 -0.01164
O17 0.01169 0.00507 -0.00409
O18 0.00104 -0.00188 0.02608
O19 -0.01496 -0.00058 0.01425
O20 0.00312 -0.01115 0.00404
O21 -0.00432 -0.00094 0.00281
O22 0.11260 0.11599 -0.06651
O23 -0.01206 -0.04311 0.00263
O24 -0.00553 -0.00912 0.00511
O25 0.00262 0.00373 0.01585
O26 0.00768 0.01947 0.00232
O27 -0.00733 0.00037 -0.00837
Ti1 -0.01011 -0.01430 -0.00545
Ti2 -0.01545 -0.00158 -0.01956
Ti3 -0.02513 -0.03139 0.01897
Ti4 -0.01984 0.00933 -0.01509
Ti5 -0.00380 0.05524 0.00478
Ti6 0.00738 0.00565 -0.00959
Ti7 -0.01345 -0.00894 -0.00571
Ti8 0.00289 -0.02003 -0.01561
Ti9 -0.00552 -0.01334 -0.00661
Sr1 -0.00004 0.00425 0.00567
Sr2 0.00231 0.00742 0.00247
Sr3 0.00233 -0.00501 -0.00179
Sr4 -0.00191 -0.01397 -0.00010
Sr5 -0.00474 0.00213 0.00355
Hg1 0.00389 0.00631 -0.00047
Hg2 -0.00053 -0.00247 0.00368
Hg3 0.00074 -0.00210 -0.00180
Pb1 -0.00245 0.00334 0.01358

O22 moved by 0.00001 0.00018 0.01500
O1 0.01169 -0.00478 -0.01088
O2 -0.00850 -0.03968 -0.00578
O3 -0.02673 0.01025 -0.03083
O4 0.00025 0.00518 0.00685
O5 -0.00060 -0.01556 0.00124
O6 -0.01461 -0.00788 0.02439
O7 0.00947 0.00293 0.01110
O8 0.00189 -0.00275 0.01040
O9 0.00907 0.00585 0.01805
O10 0.00182 -0.00101 0.01152
O11 -0.00063 0.00562 0.00927
O12 -0.00979 0.00314 0.00505
O13 0.00320 0.00388 0.00826
O14 0.00154 0.00228 0.01511
O15 0.00945 -0.00136 0.01179
O16 0.02135 0.00084 -0.01834
O17 -0.01520 0.02886 0.02367
O18 -0.00243 -0.01774 0.04597
O19 -0.01711 -0.00479 0.01850
O20 0.00327 -0.00794 0.00321
O21 -0.00299 0.00089 0.00904
O22 0.10984 0.03278 -0.22747
O23 -0.00089 -0.02528 -0.01094
O24 -0.00727 -0.00113 -0.00110
O25 0.01425 -0.01021 0.05216
O26 -0.00705 0.04135 0.02534
O27 -0.00954 0.00563 -0.01124
Ti1 -0.00808 -0.01664 -0.01719
Ti2 -0.02168 0.00470 -0.03201
Ti3 -0.00963 -0.00469 0.04187
Ti4 -0.02161 -0.01495 -0.01915
Ti5 -0.00395 0.03596 0.01150
Ti6 0.00519 -0.00998 -0.01293
Ti7 -0.02132 0.01244 0.03831
Ti8 -0.00003 -0.01524 -0.03319
Ti9 -0.00468 -0.01321 -0.02408
Sr1 -0.00018 0.00383 0.00166
Sr2 0.00304 0.00736 0.00351
Sr3 0.00295 -0.00446 -0.00953
Sr4 0.00744 -0.00043 0.02020
Sr5 -0.00169 0.00240 0.01522
Hg1 0.00336 0.00807 0.00024
Hg2 -0.00324 -0.00601 0.00235
Hg3 0.00060 -0.00236 -0.00834
Pb1 -0.00029 0.00388 0.02725

O22 moved by -0.00001 -0.00018 -0.01500
O1 0.00565 -0.00298 0.00669
O2 0.00602 0.02501 0.01101
O3 0.02902 -0.00125 0.03085
O4 0.00744 0.00226 -0.00909
O5 0.00165 -0.01014 -0.00176
O6 0.01568 0.02110 -0.02342
O7 0.02088 0.00894 -0.01566
O8 0.00244 -0.00638 -0.00156
O9 -0.00381 0.01086 -0.01029
O10 0.01021 0.00314 -0.01003
O11 0.00005 -0.00948 -0.00749
O12 -0.01493 0.00463 -0.00606
O13 0.01012 -0.00020 -0.01273
O14 0.00031 -0.01000 -0.00435
O15 -0.00347 0.00497 -0.00986
O16 0.01271 0.00018 -0.00234
O17 0.02435 -0.02979 -0.01430
O18 -0.00623 0.01874 -0.03714
O19 0.03142 0.01215 -0.01809
O20 0.00310 -0.00358 0.00190
O21 -0.00784 -0.00066 -0.00435
O22 -0.09666 -0.03075 0.22688
O23 0.00480 0.02073 0.01793
O24 0.00032 -0.00603 0.01606
O25 -0.02071 0.00860 -0.04358
O26 0.01239 -0.02081 -0.01289
O27 -0.00476 0.00245 0.00209
Ti1 -0.01286 -0.01200 0.02022
Ti2 -0.00343 -0.01184 0.02489
Ti3 -0.00368 0.00829 -0.05479
Ti4 -0.02232 0.01933 -0.01158
Ti5 -0.00583 -0.00263 -0.04173
Ti6 0.00647 0.02051 -0.00388
Ti7 -0.01079 0.00669 -0.05005
Ti8 0.00204 -0.02477 0.02036
Ti9 -0.00420 -0.01093 0.01781
Sr1 -0.00014 0.00167 0.01299
Sr2 0.00176 -0.00244 0.00824
Sr3 0.00059 0.00093 0.01182
Sr4 0.00149 -0.00496 -0.01582
Sr5 0.00024 -0.00526 -0.01095
Hg1 0.00589 -0.00248 0.00715
Hg2 0.00149 0.00951 -0.00273
Hg3 0.00121 0.00145 0.01007
Pb1 0.00187 -0.00275 -0.01041

O23 moved by 0.01500 0.00001 -0.00001
O1 0.01649 -0.00807 -0.00969
O2 0.00152 -0.00972 0.00050
O3 0.00856 -0.00473 0.00472
O4 0.00433 0.00352 -0.00154
O5 0.00177 -0.01268 -0.00042
O6 0.00095 0.00641 0.00036
O7 0.01572 0.00575 -0.00261
O8 0.00224 -0.00458 0.00423
O9 0.00256 0.00854 0.00399
O10 0.00627 0.00105 0.00029
O11 -0.00018 -0.00212 0.00073
O12 -0.01274 0.00393 -0.00066
O13 0.00694 0.00204 -0.00210
O14 0.00270 -0.00445 0.00467
O15 0.00287 0.00192 0.00034
O16 0.02870 0.01447 -0.01379
O17 0.00874 0.00040 0.00474
O18 0.00103 0.01004 0.01810
O19 0.02171 -0.00529 -0.01269
O20 0.00376 -0.00455 0.00140
O21 -0.00530 0.00036 0.00218
O22 0.01534 0.01295 -0.00421
O23 -0.05967 -0.00245 -0.00059
O24 0.00283 -0.01922 0.01125
O25 -0.00295 -0.00056 0.00465
O26 0.00245 0.01071 0.00560
O27 -0.00214 0.00953 0.00983
Ti1 -0.01042 -0.01418 0.00211
Ti2 -0.02161 -0.00411 -0.00097
Ti3 0.01087 0.00319 -0.00785
Ti4 -0.02922 0.00113 -0.01525
Ti5 0.00946 0.01646 -0.01406
Ti6 0.00025 0.00414 -0.00545
Ti7 -0.02479 0.00900 -0.00268
Ti8 0.00084 -0.02016 -0.00599
Ti9 -0.00449 -0.01191 -0.00264
Sr1 -0.00018 0.00269 0.00759
Sr2 0.00646 0.00223 0.00560
Sr3 0.00272 -0.00195 0.00101
Sr4 0.00358 -0.00258 0.00089
Sr5 -0.00090 -0.00111 0.00197
Hg1 0.00518 0.00233 0.00367
Hg2 0.00151 0.00242 -0.00008
Hg3 0.00094 -0.00048 0.00127
Pb1 -0.02470 -0.00029 0.00161

O23 moved by -0.01500 -0.00001 0.00001
O1 0.00088 0.00019 0.00510
O2 -0.00383 -0.00461 0.00457
O3 -0.00681 0.01402 -0.00536
O4 0.00335 0.00397 -0.00069
O5 -0.00074 -0.01310 -0.00016
O6 -0.00006 0.00661 0.00100
O7 0.01461 0.00614 -0.00198
O8 0.00209 -0.00455 0.00462
O9 0.00275 0.00814 0.00390
O10 0.00574 0.00106 0.00127
O11 -0.00039 -0.00169 0.00109
O12 -0.01198 0.00387 -0.00039
O13 0.00634 0.00162 -0.00232
O14 -0.00088 -0.00324 0.00614
O15 0.00311 0.00170 0.00161
O16 0.00546 -0.01401 -0.00671
O17 0.00061 -0.00215 0.00446
O18 -0.00997 -0.00849 -0.01013
O19 -0.00736 0.01299 0.01327
O20 0.00262 -0.00701 0.00385
O21 -0.00551 -0.00016 0.00257
O22 -0.00175 -0.01022 0.00177
O23 0.06349 -0.00222 0.00775
O24 -0.00996 0.01180 0.00375
O25 -0.00294 -0.00132 0.00526
O26 0.00270 0.01064 0.00724
O27 -0.01202 -0.00155 -0.01931
Ti1 -0.01051 -0.01450 0.00092
Ti2 -0.00323 -0.00314 -0.00625
Ti3 -0.01972 0.00174 -0.00716
Ti4 -0.01460 0.00357 -0.01568
Ti5 -0.01939 0.01723 -0.01596
Ti6 0.01137 0.00609 -0.01115
Ti7 -0.01132 0.00867 -0.00476
Ti8 0.00115 -0.01975 -0.00702
Ti9 -0.00441 -0.01221 -0.00374
Sr1 -0.00014 0.00282 0.00703
Sr2 -0.00170 0.00266 0.00606
Sr3 0.00080 -0.00157 0.00127
Sr4 0.00458 -0.00363 0.00251
Sr5 -0.00038 -0.00204 0.00248
Hg1 0.00406 0.00333 0.00378
Hg2 -0.00317 0.00108 0.00004
Hg3 0.00088 -0.00046 0.00040
Pb1 0.02615 0.00174 0.01513

O23 moved by 0.00475 0.01423 0.00000
O1 -0.00844 -0.00423 0.01427
O2 0.00862 0.04978 0.02062
O3 -0.01879 0.02289 -0.01876
O4 0.00197 0.00078 0.00384
O5 0.00178 -0.00747 0.00397
O6 0.00011 0.01100 -0.00031
O7 0.01222 0.00280 0.00391
O8 0.00219 -0.00345 0.00562
O9 0.00310 0.00967 0.00552
O10 0.00533 0.00248 0.00237
O11 -0.00067 -0.00109 0.00273
O12 -0.00978 0.00130 0.00536
O13 0.00770 0.00591 -0.00513
O14 0.00239 0.00330 0.01213
O15 0.00793 -0.00223 0.00676
O16 0.05306 0.03433 -0.03113
O17 0.00251 0.06364 0.01997
O18 0.01959 0.00525 0.04085
O19 -0.01357 0.00183 0.01679
O20 0.00324 -0.01505 -0.00189
O21 -0.00598 0.00438 -0.00002
O22 0.04405 0.03404 -0.02464
O23 -0.01773 -0.27115 -0.07028
O24 -0.03174 0.02902 -0.01387
O25 -0.00356 0.00284 0.00136
O26 0.00307 0.00029 0.00258
O27 0.00594 0.00008 0.02488
Ti1 -0.01055 -0.01151 -0.00736
Ti2 -0.02105 0.00928 -0.02607
Ti3 -0.00132 0.04430 0.00348
Ti4 -0.02282 -0.02439 0.01039
Ti5 -0.01119 0.01658 -0.02385
Ti6 0.00494 0.01536 -0.02399
Ti7 -0.01959 -0.01173 0.02224
Ti8 0.00165 -0.02505 -0.00858
Ti9 -0.00452 -0.01903 -0.00561
Sr1 -0.00004 0.00335 0.00590
Sr2 0.00354 0.01584 0.01149
Sr3 0.00288 -0.00481 -0.00509
Sr4 0.00243 -0.01714 0.00361
Sr5 -0.00028 -0.01313 0.00282
Hg1 0.00561 0.00045 -0.00226
Hg2 0.00138 0.01149 0.00205
Hg3 0.00054 0.00020 -0.00095
Pb1 -0.00621 0.02903 0.01431

O23 moved by -0.00475 -0.01423 0.00000
O1 0.02602 -0.00312 -0.01867
O2 -0.01121 -0.06545 -0.01607
O3 0.02038 -0.01403 0.01805
O4 0.00571 0.00671 -0.00603
O5 -0.00075 -0.01822 -0.00450
O6 0.00086 0.00200 0.00157
O7 0.01809 0.00906 -0.00848
O8 0.00214 -0.00562 0.00326
O9 0.00224 0.00701 0.00241
O10 0.00668 -0.00039 -0.00079
O11 0.00010 -0.00274 -0.00089
O12 -0.01493 0.00649 -0.00636
O13 0.00546 -0.00222 0.00085
O14 -0.00051 -0.01106 -0.00134
O15 -0.00190 0.00583 -0.00481
O16 -0.01973 -0.03400 0.01100
O17 0.00685 -0.06410 -0.01032
O18 -0.02792 -0.00423 -0.03238
O19 0.02783 0.00505 -0.01673
O20 0.00311 0.00379 0.00714
O21 -0.00472 -0.00416 0.00491
O22 -0.02950 -0.03099 0.02163
O23 0.02136 0.26361 0.07639
O24 0.02547 -0.03645 0.02939
O25 -0.00241 -0.00485 0.00853
O26 0.00206 0.02079 0.01023
O27 -0.02027 0.00849 -0.03433
Ti1 -0.01037 -0.01718 0.01033
Ti2 -0.00409 -0.01649 0.01891
Ti3 -0.00837 -0.02897 -0.01466
Ti4 -0.02104 0.02857 -0.04178
Ti5 0.00174 0.01021 -0.00938
Ti6 0.00663 -0.00511 0.00720
Ti7 -0.01678 0.02995 -0.02931
Ti8 0.00027 -0.01485 -0.00447
Ti9 -0.00438 -0.00507 -0.00092
Sr1 -0.00028 0.00213 0.00870
Sr2 0.00124 -0.01122 0.00070
Sr3 0.00066 0.00134 0.00729
Sr4 0.00570 0.01102 -0.00028
Sr5 -0.00097 0.00991 0.00177
Hg1 0.00364 0.00513 0.00974
Hg2 -0.00309 -0.00784 -0.00261
Hg3 0.00128 -0.00111 0.00261
Pb1 0.00765 -0.02759 0.00253

O23 moved by 0.00001 0.00018 0.01500
O1 -0.00436 0.00337 0.00771
O2 0.00204 0.00981 0.00953
O3 0.00127 0.00020 -0.00926
O4 0.00181 0.00154 0.00599
O5 0.00211 -0.00711 0.00573
O6 -0.00047 0.00742 0.00276
O7 0.01185 0.00474 0.00617
O8 0.00206 -0.00357 0.01047
O9 0.00589 0.00799 0.01017
O10 0.00379 0.00100 0.00590
O11 -0.00085 0.00061 0.00678
O12 -0.00888 0.00234 0.00728
O13 0.00637 0.00063 -0.00001
O14 0.00179 0.00323 0.01322
O15 0.00674 0.00072 0.01022
O16 0.01859 -0.00365 -0.02261
O17 0.00302 0.01813 0.01101
O18 0.01427 0.01845 0.02834
O19 -0.01566 0.01657 0.01511
O20 0.00354 -0.01001 0.00062
O21 -0.00504 -0.00003 0.00416
O22 0.01365 0.00041 -0.01586
O23 -0.00222 -0.08144 -0.11854
O24 -0.00814 -0.00756 -0.00801
O25 -0.00350 -0.00393 0.00737
O26 0.00318 0.00617 0.00403
O27 0.01395 0.01968 0.02338
Ti1 -0.01065 -0.01456 -0.01452
Ti2 -0.01613 0.00220 -0.02572
Ti3 -0.00509 0.00314 0.02494
Ti4 -0.02082 -0.00192 -0.01027
Ti5 -0.00587 0.02059 0.01647
Ti6 0.00031 0.01132 -0.02607
Ti7 -0.01904 0.00385 0.00215
Ti8 -0.00051 -0.02225 -0.01783
Ti9 -0.00477 -0.01500 -0.01387
Sr1 0.00007 0.00333 0.00266
Sr2 0.00289 0.00749 0.00940
Sr3 0.00243 -0.00404 -0.00491
Sr4 0.00363 -0.00755 0.00716
Sr5 -0.00081 -0.00455 0.00742
Hg1 0.00596 0.00057 -0.00263
Hg2 -0.00123 0.00427 -0.00176
Hg3 0.00042 0.00017 -0.00358
Pb1 0.00238 0.00724 0.02929

O23 moved by -0.00001 -0.00018 -0.01500
O1 0.02191 -0.01122 -0.01216
O2 -0.00442 -0.02447 -0.00463
O3 0.00047 0.00880 0.00881
O4 0.00585 0.00596 -0.00821
O5 -0.00112 -0.01870 -0.00633
O6 0.00133 0.00557 -0.00136
O7 0.01850 0.00716 -0.01077
O8 0.00227 -0.00559 -0.00158
O9 -0.00057 0.00869 -0.00228
O10 0.00822 0.00110 -0.00435
O11 0.00028 -0.00441 -0.00498
O12 -0.01585 0.00544 -0.00833
O13 0.00696 0.00300 -0.00444
O14 0.00007 -0.01092 -0.00242
O15 -0.00079 0.00294 -0.00825
O16 0.01561 0.00470 0.00190
O17 0.00632 -0.01962 -0.00166
O18 -0.02263 -0.01660 -0.02008
O19 0.02973 -0.00894 -0.01484
O20 0.00285 -0.00157 0.00453
O21 -0.00580 0.00023 0.00054
O22 -0.00010 0.00182 0.01356
O23 0.00630 0.07697 0.12514
O24 0.00116 0.00049 0.02297
O25 -0.00235 0.00211 0.00254
O26 0.00197 0.01528 0.00891
O27 -0.02890 -0.01215 -0.03332
Ti1 -0.01028 -0.01414 0.01753
Ti2 -0.00887 -0.00943 0.01857
Ti3 -0.00376 0.00321 -0.04004
Ti4 -0.02309 0.00650 -0.02041
Ti5 -0.00397 0.01171 -0.04649
Ti6 0.01147 -0.00118 0.00946
Ti7 -0.01711 0.01397 -0.00990
Ti8 0.00253 -0.01765 0.00483
Ti9 -0.00412 -0.00909 0.00750
Sr1 -0.00039 0.00219 0.01197
Sr2 0.00188 -0.00301 0.00356
Sr3 0.00110 0.00052 0.00719
Sr4 0.00454 0.00134 -0.00370
Sr5 -0.00046 0.00142 -0.00303
Hg1 0.00325 0.00511 0.01007
Hg2 -0.00037 -0.00054 0.00128
Hg3 0.00140 -0.00111 0.00524
Pb1 -0.00107 -0.00582 -0.01249

O24 moved by 0.01500 0.00001 -0.00001
O1 -0.00224 -0.00298 -0.00363
O2 0.00842 0.01526 0.02180
O3 -0.00160 0.00434 -0.00462
O4 0.00260 0.00258 0.00359
O5 0.00176 -0.00987 0.00256
O6 -0.00226 0.00758 0.00401
O7 0.01338 0.00610 0.00060
O8 0.00249 -0.00076 0.00853
O9 0.00699 0.00654 0.01055
O10 0.00457 -0.00041 0.00518
O11 -0.00065 -0.00123 0.00363
O12 -0.00958 0.00305 0.00489
O13 -0.00234 -0.00047 0.00624
O14 0.00126 -0.00524 0.00562
O15 0.00668 0.00192 0.00414
O16 0.12131 0.00772 -0.03323
O17 0.01587 -0.03647 0.00592
O18 -0.00564 -0.00127 0.00061
O19 0.00905 0.00429 -0.00222
O20 0.01082 0.01348 0.01673
O21 0.01790 -0.00821 0.02281
O22 0.00970 0.00247 -0.00502
O23 0.00841 -0.03473 -0.00065
O24 -0.20295 0.03621 -0.09563
O25 -0.00090 -0.00240 0.00612
O26 0.00365 0.00973 0.00561
O27 0.01237 -0.00867 0.01729
Ti1 -0.01082 -0.01514 -0.00655
Ti2 -0.01301 -0.01240 -0.00667
Ti3 -0.00597 0.02760 0.00811
Ti4 -0.03160 0.00446 -0.01223
Ti5 0.03225 0.00750 0.02416
Ti6 -0.00014 0.00630 -0.01823
Ti7 -0.01691 -0.00221 -0.00518
Ti8 0.00088 -0.02042 -0.01499
Ti9 -0.00844 -0.00894 -0.01716
Sr1 0.00033 0.00142 0.00238
Sr2 0.00578 0.00033 0.01048
Sr3 0.00223 0.00104 -0.00147
Sr4 0.01199 0.00148 0.00620
Sr5 0.00032 -0.00083 0.00853
Hg1 0.00528 0.00154 -0.00255
Hg2 0.00091 0.00583 -0.00206
Hg3 0.00045 0.00066 -0.00141
Pb1 -0.00264 -0.00674 0.01724

O24 moved by -0.01500 -0.00001 0.00001
O1 0.01957 -0.00495 -0.00017
O2 -0.01062 -0.03022 -0.01696
O3 0.00328 0.00474 0.00399
O4 0.00505 0.00488 -0.00573
O5 -0.00075 -0.01585 -0.00309
O6 0.00316 0.00542 -0.00263
O7 0.01693 0.00579 -0.00516
O8 0.00185 -0.00831 0.00038
O9 -0.00162 0.01012 -0.00259
O10 0.00742 0.00249 -0.00357
O11 0.00007 -0.00258 -0.00180
O12 -0.01510 0.00472 -0.00585
O13 0.01542 0.00417 -0.01078
O14 0.00059 -0.00251 0.00516
O15 -0.00065 0.00171 -0.00217
O16 -0.08687 -0.00672 0.01246
O17 -0.00666 0.03467 0.00333
O18 -0.00304 0.00270 0.00732
O19 0.00527 0.00310 0.00239
O20 -0.00454 -0.02456 -0.01130
O21 -0.02812 0.00824 -0.01765
O22 0.00403 -0.00004 0.00258
O23 -0.00439 0.02980 0.00786
O24 0.19732 -0.04432 0.11299
O25 -0.00499 0.00050 0.00382
O26 0.00147 0.01154 0.00723
O27 -0.02710 0.01691 -0.02683
Ti1 -0.01010 -0.01355 0.00948
Ti2 -0.01196 0.00505 -0.00050
Ti3 -0.00289 -0.02215 -0.02288
Ti4 -0.01004 -0.00058 -0.01614
Ti5 -0.04623 0.02833 -0.05979
Ti6 0.01194 0.00401 0.00135
Ti7 -0.01924 0.02007 -0.00230
Ti8 0.00109 -0.01951 0.00189
Ti9 -0.00058 -0.01510 0.01056
Sr1 -0.00065 0.00406 0.01218
Sr2 -0.00125 0.00482 0.00157
Sr3 0.00131 -0.00450 0.00372
Sr4 -0.00418 -0.00832 -0.00254
Sr5 -0.00121 -0.00264 -0.00438
Hg1 0.00395 0.00409 0.00997
Hg2 -0.00258 -0.00229 0.00195
Hg3 0.00137 -0.00157 0.00306
Pb1 0.00426 0.00838 -0.00042

O24 moved by 0.00475 0.01423 0.00000
O1 0.01149 -0.00377 -0.02038
O2 0.00997 -0.00363 0.02081
O3 0.00006 0.01153 -0.00060
O4 0.00418 0.00395 -0.00190
O5 0.00132 -0.01455 -0.00017
O6 -0.00022 0.00757 0.00153
O7 0.01489 0.00669 -0.00162
O8 0.00262 -0.00637 0.00402
O9 0.00226 0.00879 0.00259
O10 0.00625 0.00146 0.00012
O11 -0.00021 -0.00025 0.00154
O12 -0.01290 0.00399 -0.00191
O13 0.00597 -0.00077 -0.01597
O14 0.00069 -0.00007 0.00400
O15 0.00377 0.00398 0.00337
O16 0.04203 -0.01009 -0.01108
O17 -0.01287 0.02275 -0.00297
O18 -0.00464 0.00757 0.00367
O19 0.00804 0.00986 0.00211
O20 0.01419 0.00245 0.01840
O21 -0.00190 -0.00075 0.00263
O22 0.00756 0.00720 -0.00022
O23 -0.01095 0.02509 -0.00215
O24 -0.02843 -0.10017 0.02235
O25 -0.00260 0.00133 0.00599
O26 0.00244 0.01450 0.00521
O27 -0.00341 0.00424 -0.00434
Ti1 -0.01085 -0.01446 0.00059
Ti2 -0.01112 -0.01437 -0.00567
Ti3 -0.00512 -0.02309 -0.01446
Ti4 -0.01615 0.02537 -0.00826
Ti5 -0.01110 0.04841 -0.02151
Ti6 0.00254 0.00426 -0.00302
Ti7 -0.01649 -0.00121 -0.00571
Ti8 0.00151 -0.02057 -0.00693
Ti9 -0.00771 -0.01213 0.00148
Sr1 0.00026 0.00460 0.00648
Sr2 0.00361 0.00633 0.00373
Sr3 0.00157 -0.00359 0.00304
Sr4 0.00820 0.00272 0.00098
Sr5 0.00128 0.00072 -0.00113
Hg1 0.00517 0.00452 0.00251
Hg2 -0.00098 -0.00008 0.00162
Hg3 0.00093 -0.00150 0.00087
Pb1 -0.00516 -0.00842 0.01039

O24 moved by -0.00475 -0.01423 0.00000
O1 0.00576 -0.00410 0.01611
O2 -0.01246 -0.01095 -0.01612
O3 0.00160 -0.00239 -0.00012
O4 0.00347 0.00349 -0.00025
O5 -0.00029 -0.01117 -0.00038
O6 0.00114 0.00546 -0.00021
O7 0.01542 0.00518 -0.00292
O8 0.00172 -0.00279 0.00485
O9 0.00304 0.00791 0.00526
O10 0.00575 0.00066 0.00143
O11 -0.00036 -0.00355 0.00028
O12 -0.01179 0.00378 0.00093
O13 0.00738 0.00457 0.01141
O14 0.00116 -0.00760 0.00688
O15 0.00226 -0.00035 -0.00134
O16 -0.00769 0.01096 -0.00957
O17 0.02254 -0.02416 0.01250
O18 -0.00404 -0.00624 0.00436
O19 0.00631 -0.00251 -0.00180
O20 -0.00759 -0.01390 -0.01281
O21 -0.00910 0.00108 0.00193
O22 0.00613 -0.00474 -0.00231
O23 0.01445 -0.02976 0.00908
O24 0.02194 0.09448 -0.00825
O25 -0.00332 -0.00322 0.00388
O26 0.00269 0.00673 0.00753
O27 -0.01076 0.00370 -0.00471
Ti1 -0.01009 -0.01418 0.00234
Ti2 -0.01384 0.00713 -0.00165
Ti3 -0.00376 0.02836 -0.00043
Ti4 -0.02810 -0.02105 -0.02276
Ti5 0.00169 -0.01517 -0.00812
Ti6 0.00908 0.00605 -0.01380
Ti7 -0.01960 0.01904 -0.00159
Ti8 0.00047 -0.01939 -0.00605
Ti9 -0.00116 -0.01205 -0.00782
Sr1 -0.00058 0.00094 0.00813
Sr2 0.00108 -0.00130 0.00806
Sr3 0.00196 0.00004 -0.00083
Sr4 -0.00090 -0.01040 0.00292
Sr5 -0.00251 -0.00404 0.00554
Hg1 0.00407 0.00109 0.00492
Hg2 -0.00067 0.00370 -0.00169
Hg3 0.00089 0.00057 0.00080
Pb1 0.00657 0.01012 0.00642

O24 moved by 0.00001 0.00018 0.01500
O1 -0.00999 -0.02600 0.04787
O2 0.01438 0.01981 0.02348
O3 -0.00229 0.00583 -0.00757
O4 0.00031 0.00046 0.00997
O5 0.00103 -0.00673 0.00698
O6 -0.00317 0.00777 0.00754
O7 0.01216 0.00634 0.00456
O8 0.00197 0.00255 0.01368
O9 0.01095 0.00378 0.02011
O10 0.00257 -0.00234 0.01038
O11 -0.00081 -0.00036 0.00643
O12 -0.00585 0.00157 0.01310
O13 -0.00124 -0.01518 0.05039
O14 0.00080 -0.00757 0.00740
O15 0.00575 0.00463 0.01022
O16 0.03996 0.00724 -0.04502
O17 0.01376 -0.02827 -0.00624
O18 -0.00749 0.00048 -0.00269
O19 0.00980 0.00288 -0.00721
O20 0.01801 0.01949 0.01822
O21 0.01098 -0.00855 0.02424
O22 0.01115 0.00238 -0.00974
O23 0.00554 -0.02619 -0.01156
O24 -0.10615 0.04508 -0.21305
O25 -0.00068 -0.00014 0.01103
O26 0.00296 0.00655 0.00646
O27 0.00590 -0.01027 0.01820
Ti1 -0.01187 -0.01579 -0.01725
Ti2 -0.01257 -0.01515 -0.00678
Ti3 -0.00531 0.02240 0.01556
Ti4 -0.04185 0.01013 0.00333
Ti5 0.02618 0.00984 0.05608
Ti6 0.00970 0.01404 -0.03763
Ti7 -0.01705 -0.00483 -0.00440
Ti8 -0.00073 -0.02059 -0.02605
Ti9 0.00145 -0.00362 -0.03586
Sr1 -0.00035 -0.00047 -0.00228
Sr2 0.00722 -0.00679 0.00900
Sr3 0.00142 0.00310 -0.00212
Sr4 0.00595 -0.00084 0.01607
Sr5 0.00079 -0.00767 0.01120
Hg1 0.00483 0.00010 -0.00675
Hg2 0.00030 0.00756 -0.00162
Hg3 0.00015 0.00193 -0.00437
Pb1 0.00141 0.00142 0.02673

O24 moved by -0.00001 -0.00018 -0.01500
O1 0.02776 0.01882 -0.05329
O2 -0.01696 -0.03500 -0.01872
O3 0.00403 0.00318 0.00707
O4 0.00735 0.00705 -0.01220
O5 -0.00001 -0.01904 -0.00753
O6 0.00404 0.00523 -0.00613
O7 0.01820 0.00556 -0.00919
O8 0.00236 -0.01163 -0.00479
O9 -0.00557 0.01285 -0.01207
O10 0.00943 0.00440 -0.00877
O11 0.00024 -0.00344 -0.00461
O12 -0.01888 0.00622 -0.01415
O13 0.01430 0.01837 -0.05356
O14 0.00104 -0.00021 0.00331
O15 0.00022 -0.00096 -0.00827
O16 -0.00561 -0.00641 0.02440
O17 -0.00455 0.02701 0.01529
O18 -0.00126 0.00101 0.01053
O19 0.00454 0.00453 0.00730
O20 -0.01140 -0.03050 -0.01281
O21 -0.02172 0.00868 -0.01924
O22 0.00256 0.00001 0.00739
O23 -0.00158 0.02099 0.01895
O24 0.10201 -0.05417 0.23095
O25 -0.00520 -0.00178 -0.00105
O26 0.00218 0.01482 0.00647
O27 -0.02029 0.01853 -0.02773
Ti1 -0.00907 -0.01294 0.02027
Ti2 -0.01237 0.00777 -0.00023
Ti3 -0.00353 -0.01708 -0.03036
Ti4 0.00060 -0.00627 -0.03230
Ti5 -0.04226 0.02631 -0.09110
Ti6 0.00191 -0.00393 0.02099
Ti7 -0.01913 0.02280 -0.00324
Ti8 0.00270 -0.01930 0.01291
Ti9 -0.01021 -0.02034 0.02924
Sr1 0.00001 0.00595 0.01687
Sr2 -0.00274 0.01207 0.00334
Sr3 0.00210 -0.00657 0.00444
Sr4 0.00208 -0.00569 -0.01251
Sr5 -0.00161 0.00407 -0.00742
Hg1 0.00441 0.00555 0.01417
Hg2 -0.00195 -0.00406 0.00143
Hg3 0.00167 -0.00285 0.00603
Pb1 0.00015 0.00042 -0.01002

O25 moved by 0.01500 0.00001 -0.00001
O1 0.00942 -0.00524 -0.00362
O2 0.00609 0.00769 0.00936
O3 0.03447 -0.00537 0.01673
O4 0.00710 0.00370 -0.00433
O5 -0.00217 -0.02429 -0.00336
O6 0.06612 0.00435 -0.01022
O7 0.01280 0.00598 0.00059
O8 0.00312 -0.00479 0.00538
O9 0.02342 0.00354 0.02282
O10 0.00478 0.00442 -0.00362
O11 0.00097 0.01365 0.02045
O12 -0.01578 0.00478 -0.00342
O13 0.00513 0.00103 0.00173
O14 0.00156 -0.00157 0.00780
O15 0.00600 0.00157 0.00454
O16 0.01576 -0.00042 -0.00877
O17 0.00458 0.00239 0.00749
O18 -0.00149 -0.00061 0.01012
O19 0.00520 0.00288 0.00412
O20 0.00329 -0.00559 0.00508
O21 -0.00314 -0.00056 0.00621
O22 0.00237 -0.00317 0.01630
O23 0.00188 -0.00301 0.00298
O24 -0.00140 -0.00391 0.00978
O25 -0.16365 0.02492 -0.06735
O26 0.02103 -0.03250 0.00591
O27 -0.00934 -0.00280 -0.00490
Ti1 -0.01145 -0.02495 -0.00170
Ti2 -0.01384 -0.00325 -0.01095
Ti3 -0.00247 0.00604 -0.01879
Ti4 -0.02201 0.00154 -0.02120
Ti5 -0.00600 0.01155 -0.01780
Ti6 0.00547 0.02293 0.00332
Ti7 -0.02924 0.01352 -0.00802
Ti8 0.01059 -0.03438 0.01714
Ti9 -0.01151 -0.01113 -0.01119
Sr1 0.00057 0.00438 0.00642
Sr2 0.00252 0.00312 0.00386
Sr3 0.00271 -0.00225 -0.00260
Sr4 0.00368 -0.00426 -0.00136
Sr5 0.00684 -0.00923 -0.00075
Hg1 0.00250 0.00459 0.00755
Hg2 0.02405 0.03223 -0.00233
Hg3 -0.00094 -0.00168 0.00518
Pb1 0.00033 0.00417 0.00548

O25 moved by -0.01500 -0.00001 0.00001
O1 0.00800 -0.00245 -0.00078
O2 -0.00840 -0.02199 -0.00417
O3 -0.03187 0.01416 -0.01679
O4 0.00062 0.00379 0.00207
O5 0.00320 -0.00171 0.00288
O6 -0.06547 0.00912 0.01114
O7 0.01751 0.00590 -0.00513
O8 0.00123 -0.00433 0.00350
O9 -0.01806 0.01302 -0.01468
O10 0.00714 -0.00235 0.00520
O11 -0.00134 -0.01737 -0.01841
O12 -0.00902 0.00308 0.00237
O13 0.00811 0.00261 -0.00603
O14 0.00029 -0.00613 0.00302
O15 0.00003 0.00207 -0.00250
O16 0.01830 0.00130 -0.01177
O17 0.00474 -0.00360 0.00192
O18 -0.00713 0.00202 -0.00206
O19 0.00907 0.00448 -0.00380
O20 0.00307 -0.00590 0.00019
O21 -0.00763 0.00076 -0.00139
O22 0.01102 0.00558 -0.01870
O23 0.00189 -0.00181 0.00413
O24 -0.00549 -0.00330 0.00526
O25 0.15520 -0.02639 0.07652
O26 -0.01576 0.05258 0.00687
O27 -0.00494 0.01073 -0.00438
Ti1 -0.00949 -0.00392 0.00463
Ti2 -0.01112 -0.00396 0.00366
Ti3 -0.00646 -0.00078 0.00368
Ti4 -0.02185 0.00288 -0.00983
Ti5 -0.00386 0.02173 -0.01232
Ti6 0.00617 -0.01241 -0.01980
Ti7 -0.00411 0.00462 0.00226
Ti8 -0.00919 -0.00399 -0.03276
Ti9 0.00254 -0.01296 0.00468
Sr1 -0.00089 0.00113 0.00818
Sr2 0.00226 0.00180 0.00776
Sr3 0.00083 -0.00126 0.00479
Sr4 0.00448 -0.00195 0.00468
Sr5 -0.00815 0.00630 0.00555
Hg1 0.00679 0.00095 -0.00002
Hg2 -0.02620 -0.03008 0.00262
Hg3 0.00284 0.00073 -0.00349
Pb1 0.00104 -0.00265 0.01127

O25 moved by 0.00475 0.01423 0.00000
O1 0.00878 0.00147 -0.00382
O2 0.01044 0.00563 0.01496
O3 0.01719 -0.00433 -0.00106
O4 0.00482 0.00705 -0.00002
O5 -0.00587 0.02055 -0.00803
O6 0.00771 -0.00080 0.00130
O7 0.01345 0.00625 -0.00095
O8 0.00233 -0.00003 0.00557
O9 -0.00430 0.01551 -0.00795
O10 0.00969 -0.00010 -0.01031
O11 0.00607 -0.00239 0.02299
O12 -0.01532 0.01132 0.00285
O13 0.00742 0.00247 -0.00488
O14 0.00121 -0.00655 0.00388
O15 0.00483 0.00256 0.00353
O16 0.01723 0.00235 -0.00952
O17 0.00471 -0.00283 0.00482
O18 -0.00439 0.00048 0.00336
O19 0.00756 0.00349 -0.00083
O20 0.00333 -0.00395 0.00281
O21 -0.00603 0.00066 0.00087
O22 0.00486 -0.00463 -0.00467
O23 0.00224 0.00115 0.00054
O24 -0.00418 -0.00096 0.00900
O25 -0.02751 -0.13338 0.01968
O26 -0.02032 0.02299 0.00266
O27 -0.01563 -0.00156 -0.00403
Ti1 -0.01122 -0.02432 -0.00470
Ti2 -0.01318 -0.00219 -0.00419
Ti3 -0.00467 0.00511 -0.00391
Ti4 -0.02274 0.00156 -0.01518
Ti5 -0.00437 0.00258 -0.01499
Ti6 0.00763 -0.02154 -0.01415
Ti7 -0.02874 0.03607 -0.01474
Ti8 0.00273 -0.00402 0.00077
Ti9 -0.00222 -0.01467 0.00312
Sr1 -0.00015 -0.00016 0.00847
Sr2 0.00254 0.00114 0.00591
Sr3 0.00197 0.00083 0.00109
Sr4 0.00408 -0.00125 0.00171
Sr5 -0.00044 0.00668 0.00346
Hg1 -0.00010 -0.00382 0.00458
Hg2 0.03750 0.07178 -0.01123
Hg3 0.00039 0.00551 -0.00050
Pb1 0.00061 -0.00166 0.01179

O25 moved by -0.00475 -0.01423 0.00000
O1 0.00861 -0.00916 -0.00053
O2 -0.01256 -0.02014 -0.00975
O3 -0.01570 0.01360 0.00041
O4 0.00285 0.00048 -0.00225
O5 0.00666 -0.04566 0.00721
O6 -0.00642 0.01372 0.00000
O7 0.01690 0.00566 -0.00365
O8 0.00201 -0.00914 0.00326
O9 0.00988 0.00115 0.01613
O10 0.00229 0.00212 0.01186
O11 -0.00668 -0.00121 -0.02132
O12 -0.00938 -0.00362 -0.00403
O13 0.00582 0.00116 0.00054
O14 0.00064 -0.00116 0.00693
O15 0.00114 0.00109 -0.00159
O16 0.01682 -0.00148 -0.01102
O17 0.00463 0.00155 0.00455
O18 -0.00430 0.00098 0.00459
O19 0.00676 0.00391 0.00104
O20 0.00303 -0.00753 0.00243
O21 -0.00474 -0.00047 0.00394
O22 0.00882 0.00716 0.00195
O23 0.00152 -0.00592 0.00672
O24 -0.00273 -0.00624 0.00608
O25 0.02480 0.13777 -0.01177
O26 0.02561 -0.00151 0.01025
O27 0.00135 0.00989 -0.00522
Ti1 -0.00967 -0.00449 0.00781
Ti2 -0.01175 -0.00507 -0.00296
Ti3 -0.00424 -0.00003 -0.01091
Ti4 -0.02114 0.00290 -0.01584
Ti5 -0.00548 0.03083 -0.01520
Ti6 0.00406 0.03155 -0.00258
Ti7 -0.00753 -0.01847 0.00734
Ti8 -0.00075 -0.03663 -0.01347
Ti9 -0.00673 -0.00936 -0.00961
Sr1 -0.00018 0.00570 0.00619
Sr2 0.00224 0.00376 0.00572
Sr3 0.00157 -0.00434 0.00114
Sr4 0.00409 -0.00492 0.00167
Sr5 -0.00108 -0.00954 0.00142
Hg1 0.00929 0.00955 0.00291
Hg2 -0.04256 -0.07499 0.01250
Hg3 0.00146 -0.00650 0.00216
Pb1 0.00075 0.00307 0.00496

O25 moved by 0.00001 0.00018 0.01500
O1 0.01109 -0.00180 -0.00909
O2 0.00650 0.00527 0.00379
O3 0.00584 -0.00009 0.01760
O4 0.00728 0.00539 -0.00745
O5 0.00038 -0.03771 -0.00915
O6 0.02404 0.00853 -0.02309
O7 0.01198 0.00609 0.00389
O8 0.00295 -0.00686 0.00609
O9 0.02678 -0.00111 0.03609
O10 -0.00417 -0.00568 0.02130
O11 0.01249 0.02927 0.02935
O12 -0.01560 0.00307 -0.00751
O13 0.00163 -0.00063 0.00972
O14 0.00153 0.00187 0.01314
O15 0.00816 0.00169 0.00919
O16 0.01607 -0.00018 -0.00470
O17 0.00429 0.00537 0.01258
O18 0.00120 -0.00235 0.01785
O19 0.00180 0.00124 0.01035
O20 0.00329 -0.00486 0.00790
O21 -0.00074 -0.00202 0.01256
O22 0.01099 -0.01170 0.04731
O23 0.00159 -0.00606 0.00594
O24 -0.00237 -0.00283 0.01350
O25 -0.07336 0.03615 -0.18713
O26 0.01053 -0.00965 -0.00764
O27 -0.00700 0.00304 -0.01190
Ti1 -0.00976 -0.03116 -0.00275
Ti2 -0.01563 -0.00427 -0.02177
Ti3 0.00489 0.01059 -0.03420
Ti4 -0.02130 0.00009 -0.03251
Ti5 -0.00608 0.01393 -0.01535
Ti6 0.00400 0.02256 0.01332
Ti7 -0.03230 0.01262 0.01717
Ti8 0.01090 -0.03872 0.04325
Ti9 -0.00942 -0.00595 -0.02635
Sr1 0.00034 0.00644 0.00490
Sr2 0.00263 0.00394 0.00048
Sr3 0.00276 -0.00377 -0.00797
Sr4 0.00297 -0.00628 -0.00602
Sr5 -0.00230 0.00097 0.01724
Hg1 0.00534 0.00689 0.01240
Hg2 -0.00575 -0.00258 0.01760
Hg3 0.00187 -0.00591 0.00488
Pb1 -0.00038 0.00721 0.00521

O25 moved by -0.00001 -0.00018 -0.01500
O1 0.00629 -0.00583 0.00469
O2 -0.00890 -0.02003 0.00102
O3 -0.00427 0.00906 -0.01824
O4 0.00035 0.00208 0.00536
O5 0.00066 0.01227 0.00882
O6 -0.02306 0.00429 0.02485
O7 0.01836 0.00578 -0.00846
O8 0.00137 -0.00220 0.00281
O9 -0.02185 0.01794 -0.02889
O10 0.01645 0.00792 -0.02018
O11 -0.01345 -0.03380 -0.02807
O12 -0.00909 0.00477 0.00664
O13 0.01168 0.00433 -0.01423
O14 0.00031 -0.00965 -0.00239
O15 -0.00220 0.00193 -0.00726
O16 0.01806 0.00108 -0.01595
O17 0.00502 -0.00664 -0.00326
O18 -0.00989 0.00375 -0.00986
O19 0.01252 0.00612 -0.01016
O20 0.00307 -0.00664 -0.00273
O21 -0.01009 0.00225 -0.00787
O22 0.00291 0.01376 -0.04852
O23 0.00218 0.00120 0.00110
O24 -0.00464 -0.00435 0.00142
O25 0.07034 -0.04149 0.20067
O26 -0.00567 0.03121 0.02032
O27 -0.00746 0.00499 0.00259
Ti1 -0.01119 0.00263 0.00567
Ti2 -0.00932 -0.00290 0.01466
Ti3 -0.01356 -0.00530 0.01938
Ti4 -0.02259 0.00432 0.00172
Ti5 -0.00371 0.01954 -0.01454
Ti6 0.00766 -0.01265 -0.03022
Ti7 -0.00223 0.00536 -0.02419
Ti8 -0.01255 0.00205 -0.06091
Ti9 0.00063 -0.01825 0.02014
Sr1 -0.00067 -0.00099 0.00971
Sr2 0.00215 0.00097 0.01121
Sr3 0.00075 0.00029 0.01027
Sr4 0.00517 0.00007 0.00946
Sr5 0.00060 -0.00326 -0.01201
Hg1 0.00388 -0.00122 -0.00506
Hg2 0.00414 0.00601 -0.01768
Hg3 0.00006 0.00497 -0.00347
Pb1 0.00173 -0.00572 0.01170

O26 moved by 0.01500 0.00001 -0.00001
O1 0.01245 0.01066 -0.00737
O2 0.00181 -0.00612 0.00356
O3 0.00854 0.01711 0.01461
O4 0.00609 -0.00281 -0.01506
O5 0.00246 -0.01261 0.00098
O6 0.00476 0.01578 -0.00467
O7 0.01479 0.00566 -0.00187
O8 0.00331 -0.00417 0.00557
O9 0.00432 0.00733 0.00554
O10 0.00570 0.00072 0.00135
O11 0.00035 0.00019 0.00234
O12 -0.00720 0.01209 0.00769
O13 0.00625 0.00158 -0.00161
O14 0.00106 -0.00341 0.00598
O15 0.00357 0.00201 0.00124
O16 0.01686 0.00035 -0.00983
O17 0.00627 -0.00012 0.00557
O18 -0.00392 0.00086 0.00466
O19 0.00704 0.00323 0.00075
O20 0.00330 -0.00578 0.00331
O21 -0.00475 0.00009 0.00347
O22 0.00969 -0.00507 -0.01089
O23 0.00176 -0.00185 0.00418
O24 -0.00238 -0.00409 0.00790
O25 0.01542 -0.03078 0.01330
O26 -0.07678 0.03098 0.00415
O27 0.01252 -0.02096 0.00128
Ti1 -0.01642 -0.01354 -0.00025
Ti2 -0.01233 -0.00397 -0.00461
Ti3 -0.01242 0.00284 -0.00954
Ti4 -0.02210 0.00222 -0.01667
Ti5 -0.01315 0.01695 -0.01758
Ti6 0.01992 0.00236 -0.01170
Ti7 -0.00132 0.00529 -0.00140
Ti8 -0.00803 -0.01662 -0.01370
Ti9 -0.00493 -0.01237 -0.00487
Sr1 0.00071 0.00327 0.00681
Sr2 0.00243 0.00256 0.00539
Sr3 0.00188 -0.00183 0.00054
Sr4 0.00517 -0.00330 0.00071
Sr5 -0.00177 -0.00177 0.00404
Hg1 0.00385 0.00162 0.00653
Hg2 -0.00294 0.00554 0.00012
Hg3 0.00329 -0.00173 0.00139
Pb1 0.00483 0.00165 0.00867

O26 moved by -0.01500 -0.00001 0.00001
O1 0.00507 -0.01840 0.00294
O2 -0.00415 -0.00910 0.00123
O3 -0.00692 -0.00775 -0.01494
O4 0.00145 0.01018 0.01280
O5 -0.00152 -0.01275 -0.00143
O6 -0.00399 -0.00271 0.00609
O7 0.01555 0.00622 -0.00273
O8 0.00100 -0.00497 0.00329
O9 0.00098 0.00938 0.00232
O10 0.00631 0.00140 0.00021
O11 -0.00094 -0.00399 -0.00055
O12 -0.01747 -0.00447 -0.00888
O13 0.00702 0.00208 -0.00280
O14 0.00078 -0.00433 0.00481
O15 0.00240 0.00162 0.00070
O16 0.01723 0.00053 -0.01076
O17 0.00308 -0.00113 0.00380
O18 -0.00476 0.00057 0.00331
O19 0.00726 0.00414 -0.00054
O20 0.00306 -0.00570 0.00189
O21 -0.00604 0.00012 0.00129
O22 0.00416 0.00757 0.00841
O23 0.00201 -0.00299 0.00298
O24 -0.00456 -0.00311 0.00711
O25 -0.02138 0.02994 -0.00362
O26 0.08215 -0.00958 0.00869
O27 -0.02686 0.02818 -0.01040
Ti1 -0.00446 -0.01514 0.00330
Ti2 -0.01262 -0.00325 -0.00253
Ti3 0.00348 0.00235 -0.00538
Ti4 -0.02178 0.00219 -0.01425
Ti5 0.00322 0.01672 -0.01252
Ti6 -0.00821 0.00836 -0.00480
Ti7 -0.03484 0.01194 -0.00639
Ti8 0.01017 -0.02354 0.00083
Ti9 -0.00395 -0.01172 -0.00152
Sr1 -0.00105 0.00224 0.00780
Sr2 0.00235 0.00234 0.00626
Sr3 0.00165 -0.00167 0.00172
Sr4 0.00301 -0.00290 0.00269
Sr5 0.00051 -0.00143 0.00041
Hg1 0.00540 0.00404 0.00090
Hg2 0.00106 -0.00208 -0.00022
Hg3 -0.00149 0.00078 0.00037
Pb1 -0.00345 -0.00019 0.00811

O26 moved by 0.00475 0.01423 0.00000
O1 0.03739 0.04049 -0.03651
O2 -0.00231 0.05494 0.01208
O3 0.03316 0.01121 0.03463
O4 -0.01051 -0.00488 0.02438
O5 -0.00662 0.03633 0.01248
O6 0.02085 0.03624 -0.02557
O7 0.01218 0.00337 0.00421
O8 0.00249 0.00209 0.01093
O9 0.00120 0.01135 0.00016
O10 0.00507 0.00417 -0.00120
O11 -0.00207 -0.01097 -0.00222
O12 0.01110 0.01222 0.02293
O13 0.00578 0.00333 -0.00039
O14 0.00118 -0.00351 0.00771
O15 0.00641 -0.00055 0.00788
O16 0.01767 0.00389 -0.01128
O17 0.00512 0.00705 0.01244
O18 0.00013 -0.00288 0.01198
O19 0.00121 -0.00165 0.00613
O20 0.00312 -0.00398 0.00324
O21 -0.00435 0.00168 0.00512
O22 -0.01336 -0.00277 0.02525
O23 0.00189 -0.01246 -0.00041
O24 -0.00396 0.00044 0.00372
O25 -0.03757 0.01480 -0.01201
O26 -0.00340 -0.26924 -0.07492
O27 -0.04009 0.01929 -0.02050
Ti1 -0.01092 -0.00284 -0.01665
Ti2 -0.01387 0.00051 -0.01399
Ti3 -0.00327 0.01863 -0.03500
Ti4 -0.02152 -0.00600 -0.01923
Ti5 -0.01898 -0.00797 0.00615
Ti6 0.02320 0.02661 -0.00470
Ti7 -0.00608 0.06206 0.01638
Ti8 -0.00703 -0.03811 0.01345
Ti9 -0.00340 -0.01849 -0.00588
Sr1 0.00001 -0.00023 0.00220
Sr2 0.00244 0.00295 0.00376
Sr3 0.00202 -0.00085 -0.00131
Sr4 0.00413 -0.00673 -0.00515
Sr5 -0.00004 -0.01619 0.00487
Hg1 0.00824 -0.01395 0.00716
Hg2 -0.00193 0.02376 0.00565
Hg3 0.00029 0.01014 0.00368
Pb1 0.00498 0.01672 0.01839

O26 moved by -0.00475 -0.01423 0.00000
O1 -0.02091 -0.04931 0.03309
O2 -0.00020 -0.06879 -0.00702
O3 -0.03070 -0.00235 -0.03445
O4 0.01819 0.01296 -0.02661
O5 0.00781 -0.06303 -0.01328
O6 -0.01961 -0.02294 0.02648
O7 0.01818 0.00853 -0.00881
O8 0.00181 -0.01123 -0.00209
O9 0.00413 0.00529 0.00771
O10 0.00700 -0.00218 0.00278
O11 0.00151 0.00715 0.00406
O12 -0.03631 -0.00433 -0.02444
O13 0.00748 0.00034 -0.00397
O14 0.00067 -0.00423 0.00311
O15 -0.00045 0.00418 -0.00592
O16 0.01630 -0.00292 -0.00924
O17 0.00426 -0.00826 -0.00301
O18 -0.00873 0.00426 -0.00394
O19 0.01302 0.00894 -0.00588
O20 0.00324 -0.00743 0.00187
O21 -0.00644 -0.00146 -0.00033
O22 0.02690 0.00470 -0.02765
O23 0.00189 0.00770 0.00760
O24 -0.00292 -0.00759 0.01142
O25 0.03149 -0.01742 0.02197
O26 0.00834 0.28860 0.08630
O27 0.02588 -0.01050 0.01118
Ti1 -0.00981 -0.02598 0.01973
Ti2 -0.01109 -0.00769 0.00680
Ti3 -0.00579 -0.01330 0.01981
Ti4 -0.02240 0.01032 -0.01180
Ti5 0.00972 0.04120 -0.03649
Ti6 -0.01098 -0.02453 -0.01552
Ti7 -0.03017 -0.03313 -0.01960
Ti8 0.00869 -0.00143 -0.02651
Ti9 -0.00545 -0.00555 -0.00057
Sr1 -0.00036 0.00571 0.01245
Sr2 0.00235 0.00194 0.00789
Sr3 0.00151 -0.00265 0.00354
Sr4 0.00406 0.00054 0.00848
Sr5 -0.00133 0.01305 -0.00038
Hg1 0.00105 0.01957 0.00035
Hg2 0.00011 -0.02017 -0.00571
Hg3 0.00160 -0.01101 -0.00247
Pb1 -0.00356 -0.01553 -0.00091

O26 moved by 0.00001 0.00018 0.01500
O1 0.01550 -0.00610 -0.01888
O2 -0.00302 0.01418 0.00504
O3 0.01910 0.01694 0.01503
O4 -0.01851 0.02152 0.02904
O5 -0.00389 0.00319 0.00388
O6 0.00395 0.00372 -0.01088
O7 0.01130 0.00492 0.00659
O8 0.00086 0.00106 0.01145
O9 0.00348 0.00848 0.00531
O10 0.00633 -0.00200 0.00421
O11 -0.00187 -0.00620 -0.00002
O12 0.00060 0.01366 0.00766
O13 0.00303 0.00134 0.00440
O14 0.00094 -0.00152 0.01204
O15 0.00724 -0.00008 0.01034
O16 0.01846 -0.00301 -0.00812
O17 0.00412 0.00491 0.01111
O18 -0.00129 -0.00033 0.01253
O19 0.00476 0.00409 0.01012
O20 0.00296 -0.00624 0.01237
O21 -0.00234 -0.00049 0.00886
O22 -0.00711 0.01024 0.01828
O23 0.00106 -0.00634 0.00108
O24 -0.00434 -0.00450 0.00742
O25 -0.00382 -0.00461 -0.00914
O26 0.00022 -0.07718 -0.10415
O27 -0.01016 0.00095 -0.01956
Ti1 -0.00169 -0.00857 -0.01628
Ti2 -0.01322 -0.00478 -0.02216
Ti3 -0.00099 0.00863 -0.02487
Ti4 -0.02064 0.00158 -0.02553
Ti5 -0.00715 0.01109 -0.00546
Ti6 0.00572 0.01043 0.02708
Ti7 -0.01410 0.02284 0.03138
Ti8 -0.00152 -0.02372 -0.00083
Ti9 -0.00258 -0.01432 -0.01577
Sr1 -0.00134 0.00019 0.00099
Sr2 0.00241 0.00308 0.00078
Sr3 0.00183 -0.00136 -0.00438
Sr4 0.00355 -0.00525 -0.00375
Sr5 -0.00031 -0.00598 0.00790
Hg1 0.00452 -0.00180 0.00963
Hg2 -0.00220 0.00588 0.01129
Hg3 0.00183 0.00193 0.00012
Pb1 -0.00170 0.00952 0.00386

O26 moved by -0.00001 -0.00018 -0.01500
O1 0.00191 -0.00150 0.01444
O2 0.00062 -0.02906 -0.00017
O3 -0.01717 -0.00756 -0.01555
O4 0.02685 -0.01472 -0.03197
O5 0.00489 -0.02882 -0.00443
O6 -0.00307 0.00921 0.01239
O7 0.01906 0.00697 -0.01119
O8 0.00351 -0.01025 -0.00261
O9 0.00189 0.00818 0.00267
O10 0.00561 0.00420 -0.00265
O11 0.00131 0.00253 0.00192
O12 -0.02541 -0.00606 -0.00865
O13 0.01023 0.00231 -0.00880
O14 0.00091 -0.00619 -0.00124
O15 -0.00125 0.00372 -0.00840
O16 0.01569 0.00383 -0.01253
O17 0.00519 -0.00614 -0.00173
O18 -0.00742 0.00178 -0.00456
O19 0.00959 0.00333 -0.00990
O20 0.00339 -0.00531 -0.00705
O21 -0.00845 0.00069 -0.00410
O22 0.02062 -0.00751 -0.02049
O23 0.00270 0.00144 0.00596
O24 -0.00269 -0.00271 0.00750
O25 -0.00183 0.00244 0.01922
O26 0.00441 0.09828 0.11704
O27 -0.00441 0.00740 0.01017
Ti1 -0.01947 -0.02020 0.01934
Ti2 -0.01171 -0.00249 0.01500
Ti3 -0.00782 -0.00338 0.00999
Ti4 -0.02322 0.00289 -0.00534
Ti5 -0.00262 0.02246 -0.02429
Ti6 0.00597 -0.00136 -0.04368
Ti7 -0.02202 -0.00356 -0.03896
Ti8 0.00347 -0.01625 -0.01252
Ti9 -0.00636 -0.00975 0.00936
Sr1 0.00105 0.00536 0.01362
Sr2 0.00237 0.00183 0.01088
Sr3 0.00170 -0.00215 0.00663
Sr4 0.00460 -0.00097 0.00717
Sr5 -0.00097 0.00279 -0.00335
Hg1 0.00475 0.00748 -0.00228
Hg2 0.00060 -0.00235 -0.01140
Hg3 -0.00009 -0.00265 0.00112
Pb1 0.00305 -0.00818 0.01346

O27 moved by 0.01500 0.00001 -0.00001
O1 0.08231 0.00148 -0.02163
O2 -0.00305 -0.02146 0.00132
O3 -0.00418 0.00679 -0.00196
O4 0.00204 -0.00089 0.00956
O5 0.00231 0.00517 0.01243
O6 0.00154 0.00615 -0.00163
O7 0.01426 0.00565 0.00021
O8 0.00208 -0.00263 0.00687
O9 0.00474 0.00848 0.00667
O10 0.00516 0.00092 0.00244
O11 -0.00065 -0.00145 -0.00006
O12 0.02219 0.00192 0.00848
O13 0.00523 0.00120 0.00103
O14 0.00123 -0.00335 0.00739
O15 0.00480 0.00148 0.00479
O16 0.01402 0.00034 -0.01031
O17 0.00508 -0.00057 0.00579
O18 -0.00143 0.00109 0.00737
O19 0.00452 0.00301 0.00143
O20 0.00350 -0.00334 0.00353
O21 -0.00330 -0.00063 0.00599
O22 0.00921 0.00054 -0.00357
O23 0.00671 0.00974 0.02475
O24 0.01628 -0.00629 0.02059
O25 -0.00522 -0.00909 0.00528
O26 0.02217 -0.03010 0.00409
O27 -0.16299 0.01048 -0.07028
Ti1 -0.00839 -0.01273 -0.00371
Ti2 -0.01390 -0.00332 -0.00866
Ti3 -0.00516 -0.00706 -0.01174
Ti4 -0.02520 0.00285 -0.02405
Ti5 -0.00658 0.01253 -0.00189
Ti6 -0.00319 0.00145 -0.00445
Ti7 -0.01596 0.02765 0.00862
Ti8 -0.00119 -0.02663 -0.00851
Ti9 -0.00494 -0.01205 -0.00849
Sr1 -0.00053 0.00239 0.00487
Sr2 0.00292 0.00221 0.00246
Sr3 0.00200 -0.00142 -0.00055
Sr4 0.00441 -0.00158 0.00024
Sr5 -0.00294 -0.00709 0.00691
Hg1 0.00826 0.00059 0.00542
Hg2 0.02229 0.03409 -0.00424
Hg3 0.00070 0.00143 -0.00052
Pb1 -0.00119 0.00207 0.01780

O27 moved by -0.01500 -0.00001 0.00001
O1 -0.06531 -0.00955 0.01781
O2 0.00049 0.00685 0.00346
O3 0.00599 0.00221 0.00135
O4 0.00590 0.00846 -0.01194
O5 -0.00111 -0.03133 -0.01327
O6 -0.00064 0.00684 0.00300
O7 0.01610 0.00625 -0.00486
O8 0.00225 -0.00653 0.00196
O9 0.00055 0.00820 0.00121
O10 0.00687 0.00119 -0.00089
O11 0.00008 -0.00233 0.00191
O12 -0.04763 0.00592 -0.00987
O13 0.00804 0.00246 -0.00545
O14 0.00061 -0.00439 0.00336
O15 0.00115 0.00216 -0.00290
O16 0.02005 0.00059 -0.01033
O17 0.00423 -0.00071 0.00356
O18 -0.00729 0.00033 0.00053
O19 0.00982 0.00438 -0.00125
O20 0.00286 -0.00816 0.00166
O21 -0.00751 0.00085 -0.00126
O22 0.00446 0.00187 0.00119
O23 -0.00318 -0.01455 -0.01777
O24 -0.02317 -0.00086 -0.00561
O25 -0.00081 0.00735 0.00462
O26 -0.01721 0.05259 0.00884
O27 0.15131 -0.00347 0.06276
Ti1 -0.01255 -0.01600 0.00682
Ti2 -0.01102 -0.00392 0.00161
Ti3 -0.00366 0.01242 -0.00307
Ti4 -0.01870 0.00159 -0.00683
Ti5 -0.00201 0.01982 -0.02632
Ti6 0.01162 0.00879 -0.01472
Ti7 -0.02023 -0.01008 -0.01630
Ti8 0.00321 -0.01321 -0.00449
Ti9 -0.00394 -0.01203 0.00214
Sr1 0.00021 0.00313 0.00979
Sr2 0.00186 0.00268 0.00924
Sr3 0.00152 -0.00209 0.00283
Sr4 0.00375 -0.00462 0.00318
Sr5 0.00161 0.00396 -0.00247
Hg1 0.00108 0.00488 0.00174
Hg2 -0.02313 -0.02896 0.00376
Hg3 0.00112 -0.00240 0.00222
Pb1 0.00231 -0.00057 -0.00092

O27 moved by 0.00475 0.01423 0.00000
O1 0.03005 -0.01149 -0.00479
O2 -0.01256 0.02149 -0.00484
O3 -0.00535 0.01446 0.00399
O4 0.00031 0.00024 -0.00469
O5 0.01450 0.00530 0.01875
O6 0.00081 0.01133 -0.00026
O7 0.01545 0.00570 -0.00251
O8 0.00200 -0.00596 0.00467
O9 0.00326 0.00999 0.00565
O10 0.00570 0.00303 0.00099
O11 -0.00007 0.00132 -0.00165
O12 -0.00108 -0.00416 -0.00290
O13 0.00735 0.00222 -0.00371
O14 0.00110 -0.00204 0.00618
O15 0.00303 0.00152 0.00055
O16 0.01965 0.00121 -0.02222
O17 0.00482 0.00442 0.00596
O18 -0.00248 0.00183 0.00705
O19 0.00571 0.00404 0.00156
O20 0.00348 -0.00847 0.00225
O21 -0.00606 0.00101 0.00054
O22 0.00794 0.00458 -0.00047
O23 0.00873 -0.00461 0.02554
O24 -0.00945 -0.00012 -0.00213
O25 -0.01006 -0.00724 0.00416
O26 -0.01453 0.02015 0.00229
O27 -0.05210 -0.12727 0.00432
Ti1 -0.01148 -0.01200 0.00372
Ti2 -0.01305 -0.00303 -0.00506
Ti3 -0.00602 -0.00757 -0.01445
Ti4 -0.02272 0.00010 -0.00878
Ti5 0.00119 0.03601 -0.00393
Ti6 0.00040 0.03006 -0.01580
Ti7 -0.01581 -0.01643 -0.00561
Ti8 0.00209 -0.03650 -0.00659
Ti9 -0.00516 -0.01306 -0.00338
Sr1 -0.00028 0.00488 0.00645
Sr2 0.00270 0.00513 0.00529
Sr3 0.00187 -0.00294 0.00094
Sr4 0.00434 -0.00636 0.00259
Sr5 -0.00624 -0.01515 0.00555
Hg1 0.00699 0.00686 0.00084
Hg2 0.03825 0.08101 -0.01529
Hg3 0.00116 -0.00244 0.00267
Pb1 0.00157 0.00901 0.00659

O27 moved by -0.00475 -0.01423 0.00000
O1 -0.01297 0.00393 0.00047
O2 0.01051 -0.03671 0.00994
O3 0.00694 -0.00532 -0.00444
O4 0.00735 0.00717 0.00259
O5 -0.01378 -0.03131 -0.01980
O6 0.00008 0.00169 0.00157
O7 0.01488 0.00617 -0.00207
O8 0.00233 -0.00315 0.00420
O9 0.00201 0.00670 0.00217
O10 0.00633 -0.00091 0.00054
O11 -0.00050 -0.00518 0.00335
O12 -0.02344 0.01180 0.00196
O13 0.00593 0.00146 -0.00071
O14 0.00075 -0.00571 0.00459
O15 0.00296 0.00210 0.00143
O16 0.01445 -0.00030 0.00169
O17 0.00451 -0.00565 0.00343
O18 -0.00618 -0.00043 0.00093
O19 0.00859 0.00332 -0.00134
O20 0.00288 -0.00302 0.00296
O21 -0.00476 -0.00079 0.00420
O22 0.00575 -0.00219 -0.00189
O23 -0.00494 -0.00040 -0.01826
O24 0.00232 -0.00704 0.01697
O25 0.00416 0.00514 0.00572
O26 0.01961 0.00098 0.01044
O27 0.03422 0.12926 -0.01197
Ti1 -0.00944 -0.01658 -0.00075
Ti2 -0.01190 -0.00416 -0.00209
Ti3 -0.00286 0.01290 -0.00055
Ti4 -0.02111 0.00428 -0.02209
Ti5 -0.01101 -0.00227 -0.02623
Ti6 0.01152 -0.01969 -0.00089
Ti7 -0.02031 0.03449 -0.00180
Ti8 -0.00006 -0.00338 -0.00628
Ti9 -0.00372 -0.01106 -0.00298
Sr1 -0.00005 0.00059 0.00817
Sr2 0.00208 -0.00023 0.00638
Sr3 0.00166 -0.00056 0.00132
Sr4 0.00382 0.00014 0.00077
Sr5 0.00502 0.01197 -0.00114
Hg1 0.00230 -0.00137 0.00652
Hg2 -0.03637 -0.07078 0.01371
Hg3 0.00066 0.00155 -0.00097
Pb1 -0.00024 -0.00742 0.01027

O27 moved by 0.00001 0.00018 0.01500
O1 0.02794 0.00136 -0.02966
O2 0.00117 -0.02879 -0.01020
O3 -0.00249 0.00469 -0.00714
O4 0.00799 -0.00702 0.02056
O5 0.01302 0.00676 0.00784
O6 0.00419 0.00713 -0.00448
O7 0.01098 0.00446 0.00762
O8 0.00238 0.00063 0.01165
O9 0.00608 0.00830 0.01010
O10 0.00403 0.00043 0.00481
O11 -0.00086 -0.00374 0.00363
O12 -0.00633 -0.00182 0.01883
O13 0.00202 -0.00015 0.00736
O14 0.00137 -0.00191 0.01091
O15 0.00808 0.00032 0.01191
O16 0.01100 -0.00679 0.00692
O17 0.00470 -0.00157 0.00672
O18 -0.00017 0.00249 0.01282
O19 0.00484 0.00468 0.00721
O20 0.00358 -0.00194 0.01040
O21 -0.00050 -0.00226 0.01261
O22 0.00973 0.00422 -0.00796
O23 0.01677 0.02421 0.03210
O24 0.01863 -0.01076 0.03060
O25 -0.00324 -0.00023 -0.00230
O26 0.00825 -0.00788 -0.00819
O27 -0.07423 0.03399 -0.13904
Ti1 -0.01024 -0.00992 -0.01894
Ti2 -0.01469 -0.00426 -0.02148
Ti3 -0.00452 -0.01449 -0.01156
Ti4 -0.02233 0.00738 -0.03702
Ti5 -0.01897 0.01658 0.00862
Ti6 0.00425 0.00149 0.02800
Ti7 -0.01793 0.02384 0.01588
Ti8 -0.00101 -0.02802 -0.00917
Ti9 -0.00516 -0.01379 -0.01926
Sr1 0.00010 0.00049 -0.00046
Sr2 0.00291 0.00144 -0.00270
Sr3 0.00223 -0.00079 -0.00436
Sr4 0.00395 -0.00004 -0.00019
Sr5 0.00130 0.00308 0.01012
Hg1 0.00267 0.00091 0.00890
Hg2 -0.00737 -0.00917 0.02004
Hg3 -0.00029 0.00493 -0.00062
Pb1 0.00611 -0.00842 0.00864

O27 moved by -0.00001 -0.00018 -0.01500
O1 -0.01058 -0.00893 0.02510
O2 -0.00356 0.01384 0.01483
O3 0.00418 0.00432 0.00636
O4 -0.00046 0.01480 -0.02324
O5 -0.01214 -0.03267 -0.00838
O6 -0.00331 0.00586 0.00583
O7 0.01933 0.00743 -0.01219
O8 0.00196 -0.00974 -0.00272
O9 -0.00072 0.00837 -0.00213
O10 0.00796 0.00168 -0.00319
O11 0.00029 -0.00005 -0.00174
O12 -0.01823 0.00977 -0.01996
O13 0.01121 0.00379 -0.01167
O14 0.00048 -0.00579 -0.00009
O15 -0.00207 0.00332 -0.00993
O16 0.02295 0.00749 -0.02714
O17 0.00462 0.00027 0.00264
O18 -0.00848 -0.00103 -0.00480
O19 0.00947 0.00272 -0.00699
O20 0.00279 -0.00951 -0.00513
O21 -0.01025 0.00244 -0.00774
O22 0.00404 -0.00176 0.00540
O23 -0.01253 -0.02834 -0.02437
O24 -0.02524 0.00349 -0.01515
O25 -0.00255 -0.00157 0.01224
O26 -0.00285 0.02888 0.02118
O27 0.05897 -0.02431 0.12763
Ti1 -0.01074 -0.01879 0.02185
Ti2 -0.01029 -0.00300 0.01426
Ti3 -0.00432 0.01948 -0.00327
Ti4 -0.02153 -0.00285 0.00588
Ti5 0.01110 0.01515 -0.03622
Ti6 0.00532 0.00877 -0.04565
Ti7 -0.01823 -0.00570 -0.02319
Ti8 0.00297 -0.01187 -0.00396
Ti9 -0.00376 -0.01031 0.01270
Sr1 -0.00042 0.00504 0.01504
Sr2 0.00188 0.00345 0.01429
Sr3 0.00130 -0.00271 0.00658
Sr4 0.00420 -0.00611 0.00361
Sr5 -0.00258 -0.00627 -0.00554
Hg1 0.00681 0.00428 -0.00172
Hg2 0.00570 0.01271 -0.02003
Hg3 0.00211 -0.00590 0.00221
Pb1 -0.00485 0.00990 0.00853

Ti1 moved by 0.01500 0.00001 -0.00001
O1 0.00053 -0.00587 -0.00236
O2 -0.00179 -0.00630 0.00200
O3 0.00099 0.00454 -0.00087
O4 -0.00043 0.01298 0.00866
O5 -0.00249 -0.01454 0.00037
O6 0.00060 0.01120 0.00152
O7 0.03688 -0.00046 -0.01742
O8 0.02108 -0.00199 0.00678
O9 0.00312 0.00901 0.00466
O10 0.00797 -0.00035 0.00048
O11 0.01647 -0.00904 -0.00195
O12 0.00035 -0.00153 -0.00013
O13 0.00731 0.00085 -0.00302
O14 -0.00803 -0.00503 0.00634
O15 -0.00275 0.00850 -0.00118
O16 0.01648 0.00069 -0.00923
O17 0.00462 -0.00072 0.00477
O18 -0.00622 -0.00229 0.01269
O19 0.00384 0.00530 -0.00384
O20 -0.00704 -0.00508 0.00533
O21 -0.00602 0.00055 0.00198
O22 0.00583 0.00118 0.00117
O23 0.00193 -0.00253 0.00339
O24 -0.00384 -0.00387 0.00612
O25 -0.00386 -0.00141 0.00576
O26 -0.00336 0.01201 0.01516
O27 -0.00509 0.00231 -0.00442
Ti1 -0.24277 -0.01109 0.00755
Ti2 0.09243 -0.00322 -0.01581
Ti3 -0.00880 0.00320 -0.00930
Ti4 -0.02093 0.00131 -0.01533
Ti5 -0.00480 0.01645 -0.01353
Ti6 0.07311 0.02661 -0.02840
Ti7 -0.01726 0.00459 -0.00512
Ti8 -0.00074 -0.02297 -0.00731
Ti9 -0.00639 -0.00803 -0.00184
Sr1 0.04872 0.00231 0.01079
Sr2 -0.00952 0.00194 0.00397
Sr3 -0.01096 0.00114 0.00035
Sr4 0.00439 -0.00320 0.00167
Sr5 -0.00074 -0.00207 0.00253
Hg1 -0.00661 -0.00901 0.00640
Hg2 -0.00824 0.00504 0.00140
Hg3 0.04112 -0.01304 0.01118
Pb1 0.00092 0.00196 0.00807

Ti1 moved by -0.01500 -0.00001 0.00001
O1 0.01690 -0.00177 -0.00205
O2 -0.00059 -0.00843 0.00291
O3 0.00067 0.00452 0.00024
O4 0.00482 -0.00634 -0.00886
O5 0.00353 -0.01093 -0.00098
O6 0.00017 0.00179 -0.00010
O7 0.00057 0.01374 0.00723
O8 -0.01644 -0.00608 0.00221
O9 0.00219 0.00783 0.00317
O10 0.00417 0.00274 0.00099
O11 -0.01697 0.00462 0.00339
O12 -0.02266 0.00814 0.00135
O13 0.00606 0.00284 -0.00148
O14 0.00992 -0.00269 0.00445
O15 0.00764 -0.00441 0.00114
O16 0.01762 0.00021 -0.01136
O17 0.00471 -0.00053 0.00457
O18 -0.00248 0.00371 -0.00475
O19 0.01061 0.00208 0.00396
O20 0.01344 -0.00640 0.00000
O21 -0.00483 -0.00032 0.00276
O22 0.00792 0.00124 -0.00364
O23 0.00184 -0.00233 0.00374
O24 -0.00312 -0.00330 0.00889
O25 -0.00190 -0.00043 0.00432
O26 0.00860 0.00914 -0.00263
O27 -0.00927 0.00586 -0.00499
Ti1 0.21759 -0.01736 -0.00064
Ti2 -0.11796 -0.00376 0.00834
Ti3 -0.00009 0.00201 -0.00553
Ti4 -0.02298 0.00302 -0.01555
Ti5 -0.00499 0.01698 -0.01648
Ti6 -0.06225 -0.01694 0.01274
Ti7 -0.01892 0.01348 -0.00232
Ti8 0.00272 -0.01784 -0.00614
Ti9 -0.00253 -0.01590 -0.00432
Sr1 -0.04914 0.00199 0.00338
Sr2 0.01431 0.00285 0.00765
Sr3 0.01448 -0.00464 0.00214
Sr4 0.00378 -0.00301 0.00173
Sr5 -0.00053 -0.00113 0.00194
Hg1 0.01586 0.01461 0.00096
Hg2 0.00664 -0.00142 -0.00165
Hg3 -0.03959 0.01307 -0.00943
Pb1 0.00045 -0.00048 0.00876

Ti1 moved by 0.00475 0.01423 0.00000
O1 0.00596 -0.00556 0.00433
O2 -0.00160 -0.01196 -0.00076
O3 0.00075 0.00481 -0.00191
O4 -0.00010 0.03499 0.00434
O5 -0.00523 -0.03401 -0.00187
O6 0.01242 -0.00314 -0.00868
O7 0.03479 0.03488 -0.02146
O8 0.01447 -0.03290 -0.00062
O9 0.02807 -0.02226 0.02377
O10 -0.01231 -0.03308 0.01639
O11 0.00852 0.08377 0.01379
O12 -0.01843 0.03031 -0.00533
O13 0.01613 -0.00423 -0.01414
O14 -0.00192 -0.02387 0.00162
O15 0.01104 0.02659 0.00792
O16 0.01768 0.00110 -0.01228
O17 0.00470 -0.00691 0.00213
O18 -0.00286 -0.00015 0.01226
O19 0.00548 0.00366 0.00328
O20 0.00112 0.00441 0.00639
O21 -0.01498 -0.00741 -0.00984
O22 0.00641 0.00120 -0.00267
O23 0.00205 0.00032 0.00328
O24 -0.00433 -0.00359 0.00574
O25 -0.01320 -0.00766 -0.01075
O26 0.00144 0.02243 0.01461
O27 -0.00495 0.00525 -0.00034
Ti1 -0.08079 -0.31202 -0.00236
Ti2 0.01251 0.00254 -0.02678
Ti3 -0.00641 0.00517 -0.00934
Ti4 -0.02228 -0.00249 -0.00267
Ti5 -0.00322 0.01871 -0.01593
Ti6 0.00520 0.01057 -0.03528
Ti7 -0.01403 0.00191 0.00368
Ti8 0.00166 0.08514 0.02116
Ti9 -0.01752 0.08994 0.01474
Sr1 0.01694 0.00945 0.01837
Sr2 -0.00064 -0.00707 0.01769
Sr3 0.00023 0.02945 -0.03150
Sr4 0.00443 0.00008 0.00372
Sr5 -0.00130 0.00190 0.00430
Hg1 0.00513 0.02622 -0.01955
Hg2 -0.00139 -0.00986 0.01360
Hg3 0.00981 -0.00445 0.01035
Pb1 0.00050 -0.00214 0.00664

Ti1 moved by -0.00475 -0.01423 0.00000
O1 0.01146 -0.00215 -0.00870
O2 -0.00078 -0.00277 0.00565
O3 0.00092 0.00429 0.00128
O4 0.00856 -0.02738 -0.00693
O5 0.00633 0.00833 0.00123
O6 -0.01158 0.01620 0.01002
O7 -0.00303 -0.02289 0.01572
O8 -0.01052 0.01943 0.00786
O9 -0.02308 0.03922 -0.01611
O10 0.02428 0.03563 -0.01501
O11 -0.00994 -0.07308 -0.00719
O12 -0.00604 -0.02186 0.00437
O13 -0.00301 0.00805 0.01002
O14 0.00375 0.01662 0.00919
O15 -0.00468 -0.02253 -0.00534
O16 0.01640 -0.00026 -0.00826
O17 0.00463 0.00576 0.00733
O18 -0.00594 0.00167 -0.00443
O19 0.00890 0.00377 -0.00325
O20 0.00527 -0.01617 -0.00129
O21 0.00439 0.00780 0.01498
O22 0.00731 0.00125 0.00022
O23 0.00172 -0.00517 0.00385
O24 -0.00259 -0.00363 0.00932
O25 0.00738 0.00581 0.02068
O26 0.00372 -0.00110 -0.00178
O27 -0.00938 0.00283 -0.00888
Ti1 0.05878 0.27225 0.00325
Ti2 -0.03729 -0.01006 0.02036
Ti3 -0.00246 -0.00008 -0.00546
Ti4 -0.02165 0.00714 -0.02855
Ti5 -0.00661 0.01479 -0.01415
Ti6 0.00604 -0.00029 0.01875
Ti7 -0.02214 0.01590 -0.01111
Ti8 0.00033 -0.12495 -0.03371
Ti9 0.00892 -0.11643 -0.02193
Sr1 -0.01791 -0.00377 -0.00397
Sr2 0.00543 0.01230 -0.00614
Sr3 0.00325 -0.03270 0.03310
Sr4 0.00373 -0.00636 -0.00036
Sr5 0.00003 -0.00508 0.00018
Hg1 0.00418 -0.02062 0.02748
Hg2 -0.00027 0.01330 -0.01374
Hg3 -0.00772 0.00334 -0.00868
Pb1 0.00087 0.00364 0.01019

Ti1 moved by 0.00001 0.00018 0.01500
O1 0.01822 0.00200 -0.03038
O2 -0.00093 -0.00968 -0.00842
O3 -0.00623 0.00611 -0.01752
O4 0.00481 -0.00649 0.02334
O5 -0.00498 0.00004 0.00440
O6 0.00265 0.00742 -0.00349
O7 -0.01816 0.00390 0.06066
O8 0.00364 -0.01812 0.03350
O9 0.01732 -0.00269 0.02773
O10 -0.00682 -0.00552 0.01984
O11 -0.00152 0.02704 0.04000
O12 0.00685 0.00427 0.03131
O13 0.00889 0.00002 -0.00318
O14 0.00001 0.02529 0.01020
O15 0.00364 0.00503 0.03727
O16 0.02408 0.00158 -0.02657
O17 0.00433 -0.00167 -0.00400
O18 -0.01980 0.00973 -0.02605
O19 0.01828 0.01016 -0.03187
O20 0.00113 -0.02765 -0.02065
O21 -0.00750 -0.00011 -0.00033
O22 0.01725 0.00502 -0.01994
O23 0.00248 -0.01188 -0.01231
O24 -0.01150 -0.00182 -0.01125
O25 -0.00616 -0.00655 0.00076
O26 0.00079 -0.00781 -0.01107
O27 -0.01239 0.00819 -0.02494
Ti1 -0.00820 -0.02284 -0.29041
Ti2 0.01409 -0.04145 0.08403
Ti3 -0.00747 -0.00135 0.03525
Ti4 -0.02102 0.01540 0.00873
Ti5 -0.00730 0.01531 0.02455
Ti6 0.02771 -0.00694 0.04884
Ti7 -0.01790 0.01714 0.02215
Ti8 0.00080 0.00763 -0.02225
Ti9 -0.01046 0.00227 -0.02624
Sr1 0.00304 0.02020 -0.02376
Sr2 -0.00080 0.02081 0.04287
Sr3 0.00078 -0.03563 0.00046
Sr4 0.00411 -0.00711 0.01198
Sr5 -0.00004 -0.00398 0.01173
Hg1 -0.00566 -0.02622 0.00242
Hg2 -0.00330 0.01465 0.03066
Hg3 -0.00985 0.01130 -0.03109
Pb1 0.00305 0.00501 0.03308

Ti1 moved by -0.00001 -0.00018 -0.01500
O1 -0.00088 -0.00965 0.02606
O2 -0.00145 -0.00501 0.01338
O3 0.00798 0.00291 0.01702
O4 0.00175 0.01371 -0.02486
O5 0.00593 -0.02570 -0.00492
O6 -0.00186 0.00555 0.00499
O7 0.05274 0.00876 -0.06785
O8 0.00090 0.00954 -0.02464
O9 -0.01209 0.01951 -0.01999
O10 0.01888 0.00789 -0.01842
O11 0.00098 -0.02973 -0.03857
O12 -0.02823 0.00148 -0.02880
O13 0.00445 0.00371 -0.00136
O14 0.00190 -0.03320 0.00048
O15 -0.00108 -0.00025 -0.03971
O16 0.01000 -0.00067 0.00605
O17 0.00500 0.00039 0.01337
O18 0.01111 -0.00837 0.03410
O19 -0.00400 -0.00289 0.03234
O20 0.00530 0.01634 0.02603
O21 -0.00332 0.00036 0.00503
O22 -0.00360 -0.00264 0.01761
O23 0.00129 0.00710 0.01951
O24 0.00458 -0.00534 0.02633
O25 0.00042 0.00469 0.00945
O26 0.00434 0.02907 0.02395
O27 -0.00187 -0.00009 0.01583
Ti1 -0.01566 -0.00721 0.29751
Ti2 -0.03970 0.03476 -0.09185
Ti3 -0.00130 0.00665 -0.05038
Ti4 -0.02290 -0.01114 -0.03967
Ti5 -0.00254 0.01810 -0.05475
Ti6 -0.01586 0.01708 -0.06549
Ti7 -0.01830 0.00080 -0.02989
Ti8 0.00122 -0.04815 0.00884
Ti9 0.00157 -0.02648 0.02022
Sr1 -0.00337 -0.01470 0.03866
Sr2 0.00568 -0.01632 -0.03204
Sr3 0.00280 0.03257 0.00194
Sr4 0.00404 0.00095 -0.00860
Sr5 -0.00123 0.00078 -0.00732
Hg1 0.01483 0.03167 0.00487
Hg2 0.00158 -0.01091 -0.03060
Hg3 0.01160 -0.01230 0.03257
Pb1 -0.00170 -0.00356 -0.01640

Ti2 moved by 0.01500 0.00001 -0.00001
O1 0.01014 -0.00222 -0.00085
O2 -0.00118 -0.00707 0.00192
O3 -0.00363 0.00421 0.00197
O4 0.00607 0.00424 -0.01079
O5 -0.00007 -0.01227 -0.00020
O6 0.00000 0.00677 0.00096
O7 -0.00187 0.00129 0.02088
O8 -0.00613 0.00303 0.00135
O9 0.00208 0.00976 0.00438
O10 0.00524 0.00326 0.00087
O11 -0.01084 -0.00435 -0.00251
O12 -0.01711 0.00448 0.00014
O13 0.00550 0.00189 -0.00152
O14 0.02461 -0.00102 0.00756
O15 0.04706 -0.01103 0.01803
O16 0.01774 -0.00050 -0.01108
O17 -0.00582 0.00418 0.00493
O18 -0.01462 0.00603 -0.02031
O19 0.01915 0.00675 -0.00201
O20 0.02308 -0.00404 0.00419
O21 -0.00353 -0.00064 0.00485
O22 0.00822 0.00387 -0.01028
O23 -0.00725 -0.00823 0.00012
O24 -0.00402 -0.00200 0.00736
O25 -0.00430 -0.00126 0.00184
O26 0.00271 0.00915 0.00570
O27 -0.00860 0.00395 -0.00680
Ti1 0.09440 -0.02331 0.02865
Ti2 -0.28846 0.01086 -0.03811
Ti3 0.10123 -0.00207 0.01908
Ti4 -0.02321 0.00298 -0.01603
Ti5 -0.00482 0.01835 -0.01254
Ti6 0.00497 0.00487 -0.00701
Ti7 -0.02216 0.00951 -0.00017
Ti8 0.00269 -0.01886 -0.00590
Ti9 -0.00586 -0.01576 -0.00504
Sr1 -0.01412 0.00002 0.00779
Sr2 0.04873 -0.00048 -0.00206
Sr3 0.05224 0.00189 -0.00455
Sr4 -0.00795 -0.00334 0.00228
Sr5 -0.00018 -0.00243 0.00310
Hg1 0.00466 0.00263 0.00463
Hg2 -0.00062 0.00187 0.00129
Hg3 -0.00859 -0.00104 -0.00089
Pb1 -0.01560 -0.00396 0.00482

Ti2 moved by -0.01500 -0.00001 0.00001
O1 0.00726 -0.00544 -0.00347
O2 -0.00120 -0.00767 0.00297
O3 0.00526 0.00488 -0.00265
O4 0.00151 0.00325 0.00861
O5 0.00110 -0.01345 -0.00034
O6 0.00090 0.00622 0.00039
O7 0.03075 0.01004 -0.02420
O8 0.01047 -0.01198 0.00747
O9 0.00337 0.00698 0.00359
O10 0.00667 -0.00113 0.00083
O11 0.01034 0.00057 0.00421
O12 -0.00750 0.00326 -0.00112
O13 0.00780 0.00188 -0.00293
O14 -0.02265 -0.00781 0.00294
O15 -0.03267 0.01187 -0.01010
O16 0.01641 0.00138 -0.00959
O17 0.01526 -0.00564 0.00452
O18 0.00274 -0.00376 0.02602
O19 -0.00131 0.00166 -0.00117
O20 -0.01650 -0.00621 0.00154
O21 -0.00732 0.00088 -0.00012
O22 0.00553 -0.00148 0.00798
O23 0.01113 0.00346 0.00720
O24 -0.00297 -0.00521 0.00761
O25 -0.00159 -0.00066 0.00811
O26 0.00242 0.01215 0.00716
O27 -0.00573 0.00419 -0.00243
Ti1 -0.11605 -0.00555 -0.02510
Ti2 0.25729 -0.01677 0.02937
Ti3 -0.11128 0.00759 -0.03503
Ti4 -0.02067 0.00188 -0.01462
Ti5 -0.00502 0.01499 -0.01753
Ti6 0.00666 0.00534 -0.00976
Ti7 -0.01390 0.00836 -0.00731
Ti8 -0.00071 -0.02102 -0.00719
Ti9 -0.00301 -0.00910 -0.00172
Sr1 0.01382 0.00542 0.00672
Sr2 -0.04396 0.00425 0.01334
Sr3 -0.04879 -0.00419 0.00731
Sr4 0.01620 -0.00285 0.00133
Sr5 -0.00109 -0.00075 0.00135
Hg1 0.00458 0.00300 0.00280
Hg2 -0.00105 0.00168 -0.00141
Hg3 0.01048 0.00023 0.00249
Pb1 0.01702 0.00529 0.01199

Ti2 moved by 0.00475 0.01423 0.00000
O1 0.00996 -0.00325 -0.00182
O2 -0.00101 -0.01325 -0.00078
O3 0.00192 0.00418 0.00607
O4 0.00110 0.00482 0.00380
O5 0.00117 -0.01853 -0.00249
O6 0.00099 0.00644 -0.00129
O7 0.00897 0.03080 0.01007
O8 0.00439 -0.02947 0.00089
O9 -0.00738 -0.00069 -0.00751
O10 0.01604 -0.00533 -0.01669
O11 -0.00443 0.01379 0.00621
O12 -0.01160 -0.00006 0.00601
O13 -0.01749 -0.03162 0.01673
O14 0.00885 0.06492 0.01392
O15 -0.00056 0.03041 -0.00389
O16 0.02600 -0.00677 -0.02432
O17 -0.00064 -0.02486 0.00200
O18 -0.00332 0.02522 0.00446
O19 0.01502 0.03476 -0.00259
O20 0.01124 -0.01362 -0.01061
O21 0.01826 -0.03246 0.02013
O22 0.00262 0.00163 0.00368
O23 -0.00149 0.00867 0.00775
O24 -0.01187 -0.01102 -0.00320
O25 -0.00304 0.00030 0.00330
O26 0.00227 0.01438 0.00506
O27 -0.00734 0.00448 -0.00592
Ti1 0.02276 -0.01085 -0.02632
Ti2 -0.08597 -0.31313 -0.00608
Ti3 0.03276 0.00841 -0.02924
Ti4 -0.02263 0.11398 0.00056
Ti5 -0.00599 0.01174 -0.00387
Ti6 0.00483 0.00749 -0.01101
Ti7 -0.01960 0.01035 -0.00616
Ti8 -0.00049 -0.02726 0.00421
Ti9 -0.00784 0.09760 0.02302
Sr1 -0.00395 0.03280 -0.02092
Sr2 0.01514 0.00888 0.01502
Sr3 0.01795 0.00376 0.01106
Sr4 -0.00070 0.02801 -0.02953
Sr5 -0.00025 0.00157 0.00405
Hg1 0.00563 0.00716 0.00639
Hg2 -0.00114 -0.00076 -0.00129
Hg3 -0.00281 -0.01395 0.01484
Pb1 -0.00635 -0.01965 0.02635

Ti2 moved by -0.00475 -0.01423 0.00000
O1 0.00741 -0.00444 -0.00250
O2 -0.00138 -0.00147 0.00573
O3 -0.00027 0.00492 -0.00672
O4 0.00650 0.00260 -0.00586
O5 -0.00015 -0.00718 0.00192
O6 -0.00010 0.00658 0.00263
O7 0.02116 -0.01898 -0.01430
O8 -0.00005 0.02040 0.00799
O9 0.01273 0.01736 0.01531
O10 -0.00410 0.00745 0.01823
O11 0.00393 -0.01746 -0.00430
O12 -0.01305 0.00782 -0.00702
O13 0.03099 0.03550 -0.02132
O14 -0.00685 -0.05935 0.00120
O15 0.00575 -0.02615 0.00511
O16 0.00803 0.00775 0.00393
O17 0.00995 0.02388 0.00738
O18 -0.00422 -0.02389 0.00437
O19 0.00022 -0.02697 0.00174
O20 -0.00516 -0.00430 0.01350
O21 -0.02911 0.03281 -0.01543
O22 0.01120 0.00086 -0.00622
O23 0.00526 -0.01370 -0.00072
O24 0.00502 0.00392 0.01842
O25 -0.00285 -0.00217 0.00662
O26 0.00286 0.00691 0.00780
O27 -0.00700 0.00362 -0.00332
Ti1 -0.04438 -0.01766 0.02905
Ti2 0.06045 0.29852 -0.00240
Ti3 -0.04165 -0.00339 0.01478
Ti4 -0.02124 -0.11121 -0.03214
Ti5 -0.00385 0.02190 -0.02633
Ti6 0.00685 0.00275 -0.00578
Ti7 -0.01656 0.00749 -0.00125
Ti8 0.00252 -0.01281 -0.01723
Ti9 -0.00112 -0.12155 -0.02897
Sr1 0.00378 -0.02768 0.03628
Sr2 -0.01092 -0.00382 -0.00344
Sr3 -0.01392 -0.00737 -0.00868
Sr4 0.00877 -0.03388 0.03228
Sr5 -0.00102 -0.00478 0.00040
Hg1 0.00361 -0.00152 0.00105
Hg2 -0.00052 0.00432 0.00119
Hg3 0.00468 0.01291 -0.01319
Pb1 0.00775 0.02148 -0.00977

Ti2 moved by 0.00001 0.00018 0.01500
O1 0.01634 -0.00347 -0.02635
O2 -0.00111 -0.01032 -0.00825
O3 -0.00947 0.01165 -0.02615
O4 0.01631 0.01153 -0.02867
O5 0.00003 -0.01631 -0.00931
O6 0.00841 0.00896 -0.01664
O7 0.01961 0.00607 0.01015
O8 0.00168 0.01878 0.00679
O9 0.00000 0.00793 0.00068
O10 0.00921 -0.00617 -0.00350
O11 0.00283 -0.02923 -0.01982
O12 -0.02369 0.01611 -0.02716
O13 -0.01084 -0.01036 0.02307
O14 0.00293 0.01139 0.04139
O15 0.05026 -0.01234 0.05586
O16 0.02070 -0.00315 -0.01286
O17 0.00635 0.02744 0.00946
O18 0.01023 0.00040 0.02962
O19 -0.01714 -0.00855 0.05085
O20 0.00539 -0.00444 0.03270
O21 0.00985 -0.01165 0.02729
O22 0.02481 0.01203 -0.02971
O23 0.00449 -0.02679 -0.01816
O24 -0.00667 -0.00477 0.00408
O25 -0.01024 0.00085 -0.01325
O26 0.00152 0.00012 -0.01204
O27 -0.01231 0.00422 -0.02249
Ti1 -0.02258 -0.03519 0.08933
Ti2 -0.04858 0.00187 -0.32060
Ti3 -0.02702 -0.02976 0.07807
Ti4 -0.02090 0.02394 -0.03860
Ti5 -0.00666 0.03102 0.01246
Ti6 0.00397 0.00299 0.03712
Ti7 -0.01759 0.00755 0.03911
Ti8 -0.00069 -0.00617 0.02235
Ti9 -0.00145 0.01235 -0.02346
Sr1 -0.00018 -0.03055 0.00858
Sr2 0.00236 0.01554 -0.02955
Sr3 0.00298 0.01316 -0.03403
Sr4 0.00514 -0.03491 0.00017
Sr5 -0.00006 -0.00423 0.01255
Hg1 0.00383 -0.00077 0.01594
Hg2 -0.00169 0.00275 0.01660
Hg3 0.00251 0.01391 0.03450
Pb1 0.00710 0.02655 0.06187

Ti2 moved by -0.00001 -0.00018 -0.01500
O1 0.00104 -0.00419 0.02205
O2 -0.00127 -0.00444 0.01314
O3 0.01122 -0.00267 0.02577
O4 -0.00876 -0.00412 0.02668
O5 0.00098 -0.00939 0.00880
O6 -0.00757 0.00399 0.01807
O7 0.00835 0.00473 -0.01219
O8 0.00267 -0.02779 0.00210
O9 0.00541 0.00879 0.00732
O10 0.00268 0.00831 0.00525
O11 -0.00335 0.02549 0.02170
O12 -0.00102 -0.00826 0.02609
O13 0.02418 0.01410 -0.02755
O14 -0.00087 -0.01859 -0.03094
O15 -0.04018 0.01465 -0.05229
O16 0.01340 0.00406 -0.00781
O17 0.00294 -0.02891 -0.00011
O18 -0.02101 0.00162 -0.02277
O19 0.03616 0.01780 -0.05558
O20 0.00109 -0.00719 -0.02730
O21 -0.02069 0.01193 -0.02258
O22 -0.01109 -0.00961 0.02728
O23 -0.00077 0.02207 0.02540
O24 -0.00028 -0.00240 0.01088
O25 0.00439 -0.00277 0.02323
O26 0.00362 0.02123 0.02488
O27 -0.00202 0.00391 0.01326
Ti1 0.00133 0.00633 -0.08616
Ti2 0.01905 -0.00931 0.31599
Ti3 0.01857 0.03530 -0.09357
Ti4 -0.02301 -0.01941 0.00794
Ti5 -0.00319 0.00235 -0.04253
Ti6 0.00775 0.00719 -0.05398
Ti7 -0.01864 0.01036 -0.04672
Ti8 0.00271 -0.03376 -0.03558
Ti9 -0.00743 -0.03692 0.01677
Sr1 -0.00011 0.03574 0.00603
Sr2 0.00244 -0.01062 0.04145
Sr3 0.00056 -0.01673 0.03621
Sr4 0.00296 0.02912 0.00329
Sr5 -0.00119 0.00109 -0.00810
Hg1 0.00538 0.00639 -0.00853
Hg2 0.00003 0.00080 -0.01674
Hg3 -0.00063 -0.01468 -0.03263
Pb1 -0.00584 -0.02555 -0.04596

Ti3 moved by 0.01500 0.00001 -0.00001
O1 0.00750 -0.00645 -0.00411
O2 -0.00860 -0.01561 0.00543
O3 -0.02623 0.00935 -0.02947
O4 0.00244 0.00408 0.00191
O5 0.00015 -0.01347 -0.00021
O6 -0.00337 0.00561 0.00142
O7 0.00971 0.00677 -0.00590
O8 0.00210 -0.00453 0.00501
O9 0.00369 0.00732 0.00416
O10 0.00465 0.00108 0.00328
O11 0.00000 -0.00062 0.00197
O12 -0.01266 0.00393 -0.00086
O13 0.00560 0.00098 -0.00185
O14 -0.01120 0.00103 0.00864
O15 0.00357 -0.00130 0.01074
O16 0.01840 0.00272 -0.01315
O17 0.02544 -0.00284 0.00345
O18 0.02251 -0.00402 0.03066
O19 0.00593 -0.00355 0.00674
O20 -0.00763 -0.00922 0.00230
O21 -0.00457 0.00110 0.00319
O22 0.03287 0.01556 -0.00700
O23 0.01723 -0.00331 0.00309
O24 -0.00501 -0.00384 0.00661
O25 -0.00096 -0.00186 0.01423
O26 -0.00535 0.01468 0.00987
O27 -0.00796 0.00265 -0.00478
Ti1 -0.01478 -0.01496 -0.00163
Ti2 0.09312 0.00002 -0.02616
Ti3 -0.27487 -0.00876 0.00907
Ti4 -0.02427 -0.00111 -0.01530
Ti5 -0.00477 0.02095 -0.01256
Ti6 0.00676 0.00302 -0.00875
Ti7 0.08088 0.01729 -0.03329
Ti8 -0.00020 -0.01924 -0.00919
Ti9 -0.00380 -0.01354 -0.00593
Sr1 0.00031 0.00322 0.00652
Sr2 -0.01040 0.00199 0.00542
Sr3 -0.00991 0.00041 0.00147
Sr4 0.05182 -0.00025 0.00939
Sr5 -0.01323 0.00155 0.00221
Hg1 0.00461 0.00316 0.00266
Hg2 -0.00930 0.00168 0.00078
Hg3 0.00122 -0.00047 -0.00058
Pb1 0.05852 -0.00114 0.02057

Ti3 moved by -0.01500 -0.00001 0.00001
O1 0.01001 -0.00124 -0.00026
O2 0.00622 0.00067 -0.00050
O3 0.02725 0.00005 0.02838
O4 0.00521 0.00341 -0.00410
O5 0.00088 -0.01230 -0.00036
O6 0.00433 0.00743 -0.00008
O7 0.02056 0.00507 0.00146
O8 0.00224 -0.00459 0.00388
O9 0.00165 0.00935 0.00375
O10 0.00737 0.00101 -0.00173
O11 -0.00058 -0.00317 -0.00015
O12 -0.01204 0.00386 -0.00013
O13 0.00760 0.00272 -0.00250
O14 0.01318 -0.00876 0.00201
O15 0.00251 0.00496 -0.00889
O16 0.01565 -0.00183 -0.00747
O17 -0.01588 0.00025 0.00551
O18 -0.02702 0.00410 -0.01792
O19 0.00453 0.00992 -0.00322
O20 0.01412 -0.00213 0.00284
O21 -0.00614 -0.00086 0.00166
O22 -0.01220 -0.01057 -0.00055
O23 -0.01337 -0.00058 0.00445
O24 -0.00193 -0.00342 0.00840
O25 -0.00498 -0.00007 -0.00428
O26 0.01054 0.00666 0.00310
O27 -0.00646 0.00547 -0.00460
Ti1 -0.00606 -0.01372 0.00458
Ti2 -0.11931 -0.00749 0.01976
Ti3 0.26053 0.01378 -0.02656
Ti4 -0.01961 0.00506 -0.01586
Ti5 -0.00505 0.01319 -0.01712
Ti6 0.00490 0.00713 -0.00797
Ti7 -0.11777 0.00077 0.02520
Ti8 0.00215 -0.02068 -0.00386
Ti9 -0.00512 -0.01048 -0.00051
Sr1 -0.00064 0.00229 0.00810
Sr2 0.01529 0.00289 0.00608
Sr3 0.01353 -0.00383 0.00074
Sr4 -0.04369 -0.00480 -0.00560
Sr5 0.01199 -0.00468 0.00242
Hg1 0.00463 0.00249 0.00478
Hg2 0.00770 0.00176 -0.00081
Hg3 0.00059 -0.00047 0.00224
Pb1 -0.05738 0.00141 -0.00428

Ti3 moved by 0.00475 0.01423 0.00000
O1 0.01687 -0.01326 -0.01305
O2 -0.00822 -0.03542 -0.00005
O3 -0.00292 0.02898 -0.00072
O4 0.00295 0.00452 -0.00063
O5 -0.00067 -0.01891 -0.00247
O6 -0.00282 0.00296 0.00663
O7 0.01111 0.00457 0.00300
O8 0.00204 -0.01145 0.00074
O9 0.00163 0.00874 0.00248
O10 0.00575 0.00256 0.00035
O11 0.00001 0.00261 0.00129
O12 -0.01298 0.00336 -0.00247
O13 0.01741 -0.00813 -0.01543
O14 -0.00181 0.01227 0.01160
O15 0.00691 -0.00091 0.01165
O16 -0.00605 -0.03138 0.00668
O17 0.00745 0.01217 0.00377
O18 -0.00411 0.03125 0.00076
O19 0.00606 0.02421 0.00469
O20 0.00184 -0.03521 -0.00025
O21 -0.01605 -0.00837 -0.01280
O22 0.02562 0.03589 -0.00953
O23 0.00760 0.02857 0.00118
O24 0.01973 -0.03732 0.02640
O25 0.00093 0.00028 0.01540
O26 0.00028 0.02774 0.01295
O27 -0.01665 -0.00352 -0.02062
Ti1 -0.01127 -0.01209 -0.00335
Ti2 0.01635 0.00510 -0.04198
Ti3 -0.10030 -0.29883 0.01188
Ti4 -0.02187 0.12124 0.00648
Ti5 -0.00213 0.12429 0.00797
Ti6 0.00843 -0.00266 0.00107
Ti7 0.01445 0.01672 -0.04750
Ti8 0.00179 -0.01833 -0.00947
Ti9 -0.00345 -0.01955 0.00970
Sr1 -0.00028 0.00712 0.00931
Sr2 -0.00065 0.03438 -0.02354
Sr3 -0.00126 -0.01488 0.01621
Sr4 0.02117 0.00320 0.01512
Sr5 -0.00531 0.02928 -0.02714
Hg1 0.00382 0.00720 0.00589
Hg2 -0.00278 -0.01037 0.01400
Hg3 0.00129 -0.00324 -0.00130
Pb1 0.02010 0.00469 0.02510

Ti3 moved by -0.00475 -0.01423 0.00000
O1 0.00048 0.00559 0.00881
O2 0.00577 0.02062 0.00497
O3 0.00524 -0.02023 0.00074
O4 0.00471 0.00294 -0.00153
O5 0.00169 -0.00684 0.00194
O6 0.00377 0.01009 -0.00534
O7 0.01918 0.00727 -0.00747
O8 0.00229 0.00233 0.00810
O9 0.00369 0.00797 0.00541
O10 0.00626 -0.00043 0.00121
O11 -0.00058 -0.00640 0.00055
O12 -0.01173 0.00440 0.00148
O13 -0.00409 0.01170 0.01088
O14 0.00371 -0.01979 -0.00069
O15 -0.00083 0.00447 -0.00964
O16 0.04019 0.03225 -0.02728
O17 0.00138 -0.00547 0.00851
O18 -0.00517 -0.02953 0.00623
O19 0.00747 -0.01704 -0.00377
O20 0.00457 0.02354 0.00543
O21 0.00525 0.00846 0.01745
O22 -0.00992 -0.03317 0.00552
O23 -0.00342 -0.04343 0.00243
O24 -0.02653 0.03002 -0.01126
O25 -0.00682 -0.00213 -0.00549
O26 0.00485 -0.00657 -0.00019
O27 0.00232 0.01166 0.01147
Ti1 -0.00963 -0.01656 0.00625
Ti2 -0.04177 -0.01213 0.03442
Ti3 0.09025 0.30594 -0.02502
Ti4 -0.02205 -0.11568 -0.03689
Ti5 -0.00771 -0.09143 -0.03857
Ti6 0.00323 0.01302 -0.01788
Ti7 -0.05044 0.00099 0.04013
Ti8 0.00017 -0.02162 -0.00356
Ti9 -0.00545 -0.00473 -0.01604
Sr1 -0.00005 -0.00158 0.00532
Sr2 0.00552 -0.02984 0.03590
Sr3 0.00483 0.01113 -0.01389
Sr4 -0.01253 -0.00944 -0.01152
Sr5 0.00396 -0.03208 0.03095
Hg1 0.00543 -0.00159 0.00153
Hg2 0.00114 0.01405 -0.01415
Hg3 0.00052 0.00230 0.00296
Pb1 -0.01923 -0.00301 -0.00836

Ti3 moved by 0.00001 0.00018 0.01500
O1 0.01277 -0.00169 -0.00313
O2 -0.00036 0.01672 0.00410
O3 -0.01445 0.00566 0.00090
O4 0.01086 0.00559 -0.01841
O5 0.00040 -0.01492 -0.00840
O6 0.01040 0.01609 -0.02296
O7 0.02639 0.01433 -0.03045
O8 0.00209 -0.00691 -0.00556
O9 -0.00606 0.00958 -0.01677
O10 0.01182 0.00153 -0.01559
O11 0.00086 -0.01325 -0.01524
O12 -0.01991 0.00709 -0.01732
O13 0.01002 0.00035 -0.00651
O14 -0.00259 -0.02810 -0.01689
O15 -0.01376 0.01289 -0.02638
O16 0.00304 -0.01334 0.01378
O17 0.00307 0.00095 0.03914
O18 0.03352 -0.01217 0.08663
O19 -0.00999 0.00608 0.03880
O20 0.00102 0.01898 0.01018
O21 -0.00867 -0.00337 -0.00134
O22 -0.02238 -0.01411 0.04644
O23 0.00168 0.00745 0.03608
O24 0.01234 -0.01662 0.03085
O25 -0.01418 0.00653 -0.02185
O26 0.00051 -0.01730 -0.01061
O27 -0.01166 -0.00191 -0.00898
Ti1 -0.01236 -0.01576 0.04427
Ti2 0.01475 -0.03590 0.08232
Ti3 0.00967 0.01296 -0.33455
Ti4 -0.02149 0.02838 -0.03501
Ti5 -0.00812 0.04070 -0.03153
Ti6 0.00860 0.01773 0.01758
Ti7 -0.01067 -0.00907 0.07942
Ti8 0.00217 -0.02197 0.03577
Ti9 -0.00260 0.00096 0.02469
Sr1 -0.00062 -0.00064 0.01701
Sr2 0.00062 -0.03106 0.00429
Sr3 -0.00151 0.01740 0.04466
Sr4 0.00466 0.01238 -0.03320
Sr5 0.00010 -0.03263 0.00335
Hg1 0.00498 -0.00116 0.01476
Hg2 -0.00188 0.01569 0.03123
Hg3 0.00178 0.00132 0.01699
Pb1 -0.00485 0.01457 -0.04251

Ti3 moved by -0.00001 -0.00018 -0.01500
O1 0.00469 -0.00602 -0.00133
O2 -0.00201 -0.03169 0.00076
O3 0.01480 0.00417 -0.00324
O4 -0.00318 0.00191 0.01621
O5 0.00061 -0.01086 0.00782
O6 -0.00955 -0.00318 0.02445
O7 0.00395 -0.00237 0.02574
O8 0.00225 -0.00219 0.01447
O9 0.01142 0.00707 0.02468
O10 0.00017 0.00056 0.01717
O11 -0.00143 0.00947 0.01707
O12 -0.00482 0.00074 0.01629
O13 0.00320 0.00330 0.00221
O14 0.00440 0.02039 0.02768
O15 0.01986 -0.00929 0.02846
O16 0.03104 0.01420 -0.03439
O17 0.00643 -0.00194 -0.02975
O18 -0.03626 0.01133 -0.07230
O19 0.02207 0.00062 -0.03709
O20 0.00533 -0.03040 -0.00492
O21 -0.00204 0.00357 0.00624
O22 0.03973 0.01780 -0.05050
O23 0.00230 -0.01271 -0.02866
O24 -0.01928 0.00938 -0.01584
O25 0.00824 -0.00840 0.03169
O26 0.00467 0.03869 0.02342
O27 -0.00275 0.01003 -0.00044
Ti1 -0.00865 -0.01298 -0.04129
Ti2 -0.03948 0.02843 -0.08927
Ti3 -0.02482 -0.00687 0.31437
Ti4 -0.02240 -0.02416 0.00386
Ti5 -0.00166 -0.00688 0.00181
Ti6 0.00306 -0.00757 -0.03421
Ti7 -0.02584 0.02712 -0.08741
Ti8 -0.00013 -0.01791 -0.04884
Ti9 -0.00634 -0.02501 -0.03124
Sr1 0.00030 0.00612 -0.00242
Sr2 0.00411 0.03561 0.00733
Sr3 0.00499 -0.02051 -0.04154
Sr4 0.00354 -0.01862 0.03645
Sr5 -0.00134 0.02984 0.00115
Hg1 0.00423 0.00683 -0.00731
Hg2 0.00028 -0.01234 -0.03159
Hg3 0.00004 -0.00226 -0.01533
Pb1 0.00621 -0.01298 0.05959

Ti4 moved by 0.01500 0.00001 -0.00001
O1 0.00779 -0.00057 -0.00900
O2 -0.01070 -0.00771 0.00461
O3 0.00068 0.00460 0.00004
O4 0.00328 0.00455 -0.00100
O5 0.00058 -0.01268 -0.00005
O6 -0.00123 0.00645 0.00348
O7 0.01519 0.00565 -0.00251
O8 -0.00955 -0.00349 0.00320
O9 0.00244 0.00455 0.01445
O10 0.00134 0.00066 0.00042
O11 -0.00036 -0.00242 0.00040
O12 -0.01341 0.00376 -0.00258
O13 0.00906 -0.00183 0.00754
O14 -0.01012 -0.00624 0.00470
O15 0.00295 0.00352 0.00083
O16 0.02005 -0.00828 0.00437
O17 0.02546 0.00764 0.00759
O18 -0.00378 0.00006 0.00448
O19 0.00771 0.00437 -0.00128
O20 0.02461 -0.01462 0.00056
O21 0.01488 -0.00242 0.00899
O22 0.00745 -0.00118 -0.00088
O23 -0.00538 -0.00105 0.00472
O24 -0.01520 0.00653 -0.01469
O25 -0.00302 -0.00176 0.00564
O26 0.00241 0.01116 0.00771
O27 -0.01042 0.00430 -0.00504
Ti1 -0.00945 -0.01500 0.00240
Ti2 -0.01376 -0.00417 -0.00263
Ti3 -0.00678 0.00383 -0.00681
Ti4 -0.27696 0.00513 -0.02372
Ti5 0.09381 0.00765 -0.00363
Ti6 0.00475 0.00326 -0.00642
Ti7 -0.01663 0.00922 -0.00598
Ti8 -0.00084 -0.01803 -0.01030
Ti9 0.10115 -0.00203 -0.02013
Sr1 -0.01308 0.00397 0.00877
Sr2 0.05338 0.00311 0.00763
Sr3 -0.01119 -0.00509 0.00190
Sr4 0.05548 -0.00407 0.00090
Sr5 -0.01225 -0.00290 0.00068
Hg1 0.00467 0.00282 0.00346
Hg2 -0.00087 0.00188 -0.00030
Hg3 0.00108 -0.00066 0.00065
Pb1 -0.01527 0.00758 0.00689

Ti4 moved by -0.01500 -0.00001 0.00001
O1 0.00964 -0.00718 0.00476
O2 0.00837 -0.00698 0.00044
O3 0.00094 0.00445 -0.00071
O4 0.00437 0.00290 -0.00119
O5 0.00045 -0.01305 -0.00050
O6 0.00212 0.00658 -0.00211
O7 0.01509 0.00626 -0.00201
O8 0.01396 -0.00559 0.00558
O9 0.00298 0.01218 -0.00665
O10 0.01064 0.00138 0.00125
O11 -0.00022 -0.00137 0.00143
O12 -0.01129 0.00400 0.00158
O13 0.00096 0.00454 -0.00880
O14 0.01206 -0.00131 0.00601
O15 0.00317 0.00016 0.00121
O16 0.01794 0.01017 -0.02817
O17 -0.01587 -0.00765 0.00229
O18 -0.00490 0.00130 0.00351
O19 0.00658 0.00305 0.00143
O20 -0.01802 0.00176 0.00434
O21 -0.02085 0.00105 0.00036
O22 0.00642 0.00355 -0.00164
O23 0.00924 -0.00400 0.00249
O24 0.00636 -0.01328 0.02799
O25 -0.00288 -0.00012 0.00430
O26 0.00272 0.01013 0.00513
O27 -0.00393 0.00383 -0.00428
Ti1 -0.01149 -0.01362 0.00053
Ti2 -0.01122 -0.00363 -0.00480
Ti3 -0.00212 0.00202 -0.00775
Ti4 0.23051 0.00038 -0.01021
Ti5 -0.10466 0.02621 -0.02734
Ti6 0.00694 0.00700 -0.01034
Ti7 -0.01952 0.00854 -0.00146
Ti8 0.00288 -0.02193 -0.00276
Ti9 -0.11113 -0.02236 0.01442
Sr1 0.01283 0.00166 0.00578
Sr2 -0.04873 0.00303 0.00440
Sr3 0.01479 0.00154 0.00023
Sr4 -0.04745 -0.00336 0.00212
Sr5 0.01104 -0.00040 0.00388
Hg1 0.00457 0.00281 0.00397
Hg2 -0.00079 0.00167 0.00019
Hg3 0.00073 -0.00026 0.00102
Pb1 0.01668 -0.00600 0.01012

Ti4 moved by 0.00475 0.01423 0.00000
O1 0.00546 -0.00228 0.00162
O2 -0.00378 0.00439 0.00885
O3 -0.00855 -0.00470 -0.01391
O4 0.00411 0.00408 -0.00276
O5 0.00054 -0.00955 -0.00053
O6 -0.00001 0.00759 0.00084
O7 0.02380 -0.00265 -0.01603
O8 -0.00194 0.00835 0.01068
O9 0.00625 0.00678 0.01429
O10 0.00326 -0.00268 0.00629
O11 -0.00007 -0.00977 -0.00157
O12 -0.01276 0.00532 -0.00191
O13 0.00779 0.02805 0.00428
O14 -0.00201 -0.03116 0.00407
O15 -0.00863 -0.00872 -0.01290
O16 0.02381 0.02377 -0.00701
O17 0.01351 0.02174 0.00434
O18 0.02094 -0.03396 0.02265
O19 -0.01775 -0.03050 0.01694
O20 0.00799 0.03019 0.01586
O21 -0.01043 0.03390 -0.00510
O22 0.02149 -0.01138 -0.01715
O23 -0.00159 -0.02801 0.00025
O24 -0.00405 0.02184 0.00866
O25 -0.00360 -0.00167 0.00319
O26 0.00254 0.00266 0.00632
O27 -0.00760 0.00186 0.00013
Ti1 -0.01095 -0.01919 0.01446
Ti2 -0.01242 0.10902 0.01619
Ti3 -0.00814 0.12189 0.01592
Ti4 -0.09980 -0.31380 -0.02783
Ti5 0.02951 0.02095 -0.03799
Ti6 0.00582 0.00649 -0.00980
Ti7 -0.01729 0.00549 0.00899
Ti8 -0.00004 -0.01644 -0.01016
Ti9 0.02593 -0.00100 -0.03949
Sr1 -0.00330 -0.00960 0.02509
Sr2 0.01851 0.00870 0.01601
Sr3 -0.00100 0.02667 -0.02818
Sr4 0.02034 0.00356 0.01184
Sr5 -0.00515 -0.01434 0.01884
Hg1 0.00458 0.00031 0.00166
Hg2 -0.00049 0.00567 0.00161
Hg3 0.00072 0.00355 0.00236
Pb1 -0.00557 0.03861 -0.02986

Ti4 moved by -0.00475 -0.01423 0.00000
O1 0.01200 -0.00537 -0.00603
O2 0.00139 -0.01926 -0.00404
O3 0.01031 0.01386 0.01349
O4 0.00356 0.00341 0.00055
O5 0.00048 -0.01619 -0.00002
O6 0.00090 0.00539 0.00054
O7 0.00657 0.01447 0.01131
O8 0.00633 -0.01730 -0.00166
O9 -0.00086 0.00987 -0.00635
O10 0.00872 0.00473 -0.00465
O11 -0.00050 0.00598 0.00336
O12 -0.01193 0.00249 0.00090
O13 0.00508 -0.02441 -0.00827
O14 0.00391 0.02337 0.00669
O15 0.01462 0.01225 0.01476
O16 0.01114 -0.02278 -0.01441
O17 -0.00443 -0.03319 0.00136
O18 -0.02962 0.03546 -0.01466
O19 0.03213 0.03793 -0.01673
O20 -0.00212 -0.03138 -0.00699
O21 -0.00102 -0.03316 0.00902
O22 -0.00779 0.01390 0.01484
O23 0.00533 0.02323 0.00690
O24 -0.00198 -0.02927 0.00718
O25 -0.00228 -0.00024 0.00677
O26 0.00261 0.01865 0.00655
O27 -0.00675 0.00629 -0.00938
Ti1 -0.01000 -0.00966 -0.01142
Ti2 -0.01260 -0.11563 -0.02290
Ti3 -0.00074 -0.11756 -0.03134
Ti4 0.05616 0.31797 -0.00264
Ti5 -0.03926 0.01238 0.00814
Ti6 0.00580 0.00370 -0.00693
Ti7 -0.01890 0.01250 -0.01656
Ti8 0.00203 -0.02347 -0.00293
Ti9 -0.03520 -0.02291 0.03277
Sr1 0.00302 0.01489 -0.01037
Sr2 -0.01328 -0.00388 -0.00422
Sr3 0.00462 -0.03051 0.03112
Sr4 -0.01282 -0.00973 -0.00849
Sr5 0.00390 0.01135 -0.01455
Hg1 0.00466 0.00532 0.00577
Hg2 -0.00116 -0.00214 -0.00173
Hg3 0.00110 -0.00445 -0.00069
Pb1 0.00684 -0.03685 0.04598

Ti4 moved by 0.00001 0.00018 0.01500
O1 0.02644 0.00758 -0.03222
O2 0.00010 -0.03084 -0.02203
O3 -0.00319 0.00134 -0.00583
O4 0.00962 0.00461 -0.01772
O5 0.00016 -0.02131 -0.01437
O6 0.00995 0.00709 -0.01942
O7 0.01882 0.00215 -0.00590
O8 0.00128 -0.02886 -0.02024
O9 -0.01488 0.01972 -0.02879
O10 0.01465 0.01289 -0.02287
O11 0.00099 -0.00442 -0.00839
O12 -0.02141 0.00425 -0.01985
O13 -0.00675 0.00199 0.02944
O14 0.00029 0.02541 0.01102
O15 0.00097 -0.00103 -0.00066
O16 0.00085 0.00507 0.02865
O17 0.00562 0.00909 0.04167
O18 0.01214 -0.01096 0.02946
O19 -0.00840 -0.00701 0.02612
O20 0.00386 0.00069 0.04056
O21 0.02858 -0.00842 0.06640
O22 0.00964 -0.00024 -0.00525
O23 0.00209 0.02456 0.00826
O24 -0.00257 0.00392 0.02438
O25 -0.00865 0.00131 -0.01219
O26 0.00135 0.00703 -0.00365
O27 -0.01578 0.01389 -0.02611
Ti1 -0.01037 -0.00079 0.02562
Ti2 -0.01321 0.01514 -0.02693
Ti3 -0.00423 0.02704 -0.02672
Ti4 -0.03068 -0.01207 -0.34761
Ti5 -0.00990 -0.01674 0.07571
Ti6 0.00418 0.00241 0.03314
Ti7 -0.01914 0.02265 0.02281
Ti8 0.00275 -0.02375 0.03757
Ti9 0.00031 -0.04746 0.09191
Sr1 -0.00145 0.02483 0.05112
Sr2 0.00268 0.01882 -0.03177
Sr3 0.00058 -0.03485 0.00073
Sr4 0.00419 0.00891 -0.03680
Sr5 0.00059 0.01726 0.04360
Hg1 0.00467 0.00475 0.02338
Hg2 -0.00243 -0.00261 0.00952
Hg3 0.00266 -0.00553 0.01059
Pb1 0.00300 -0.03746 0.00365

Ti4 moved by -0.00001 -0.00018 -0.01500
O1 -0.00906 -0.01536 0.02798
O2 -0.00251 0.01618 0.02703
O3 0.00486 0.00778 0.00516
O4 -0.00197 0.00282 0.01555
O5 0.00086 -0.00441 0.01384
O6 -0.00907 0.00592 0.02081
O7 0.01149 0.00972 0.00140
O8 0.00304 0.01981 0.02914
O9 0.02031 -0.00303 0.03674
O10 -0.00269 -0.01077 0.02446
O11 -0.00156 0.00066 0.01025
O12 -0.00327 0.00351 0.01888
O13 0.01690 0.00082 -0.03126
O14 0.00159 -0.03303 -0.00023
O15 0.00512 0.00468 0.00274
O16 0.03684 -0.00311 -0.05267
O17 0.00385 -0.01051 -0.03205
O18 -0.02084 0.01239 -0.02152
O19 0.02272 0.01440 -0.02597
O20 0.00266 -0.01208 -0.03545
O21 -0.03448 0.00687 -0.05711
O22 0.00417 0.00267 0.00270
O23 0.00171 -0.02963 -0.00112
O24 -0.00653 -0.01065 -0.01127
O25 0.00276 -0.00317 0.02214
O26 0.00378 0.01426 0.01646
O27 0.00146 -0.00584 0.01690
Ti1 -0.01059 -0.02788 -0.02277
Ti2 -0.01176 -0.02267 0.01955
Ti3 -0.00466 -0.02154 0.01210
Ti4 -0.01653 0.01760 0.31478
Ti5 -0.00008 0.05064 -0.10651
Ti6 0.00748 0.00787 -0.05001
Ti7 -0.01702 -0.00490 -0.03025
Ti8 -0.00076 -0.01621 -0.05067
Ti9 -0.00938 0.02312 -0.09814
Sr1 0.00113 -0.01891 -0.03567
Sr2 0.00213 -0.01398 0.04336
Sr3 0.00294 0.03104 0.00152
Sr4 0.00398 -0.01510 0.04041
Sr5 -0.00186 -0.02087 -0.04001
Hg1 0.00457 0.00089 -0.01598
Hg2 0.00077 0.00619 -0.00964
Hg3 -0.00085 0.00460 -0.00892
Pb1 -0.00165 0.03928 0.01332

Ti5 moved by 0.01500 0.00001 -0.00001
O1 0.01868 -0.01742 0.01209
O2 0.02466 0.00152 0.00833
O3 0.00169 0.00362 0.00224
O4 -0.00239 0.00008 0.00343
O5 -0.00942 -0.00811 0.00342
O6 0.00189 0.00588 -0.00232
O7 0.01415 0.00597 0.00018
O8 0.00238 -0.00376 0.00522
O9 0.00206 0.00891 0.00220
O10 0.00549 0.00136 0.00152
O11 -0.00074 -0.00323 -0.00052
O12 -0.00676 0.00093 0.00593
O13 0.00173 0.00392 -0.00870
O14 0.00100 -0.00400 0.00558
O15 0.00322 0.00090 0.00113
O16 0.00463 -0.00159 0.01246
O17 -0.00631 -0.00182 0.00355
O18 -0.00420 0.00190 0.00468
O19 0.00564 0.00146 -0.00088
O20 -0.00765 -0.00305 0.00372
O21 -0.00713 -0.00199 0.00878
O22 0.00524 0.00053 -0.00027
O23 0.01651 -0.01440 0.00265
O24 0.03785 -0.02460 0.04459
O25 -0.00402 0.00001 0.00377
O26 -0.00562 -0.00196 0.00430
O27 -0.01014 0.01141 -0.02030
Ti1 -0.01040 -0.01256 -0.00095
Ti2 -0.01240 -0.00474 -0.00533
Ti3 -0.00426 0.00523 -0.01084
Ti4 0.07690 0.00523 -0.02028
Ti5 -0.25560 0.03183 -0.05623
Ti6 0.07985 0.03546 -0.05316
Ti7 -0.02072 0.02338 0.00287
Ti8 0.00127 -0.02316 -0.00432
Ti9 -0.00878 -0.01243 -0.00365
Sr1 0.00021 0.00217 0.00626
Sr2 -0.00982 0.00327 0.00635
Sr3 0.00222 -0.00115 0.00099
Sr4 -0.00921 -0.00462 0.00004
Sr5 0.04792 -0.01219 0.00268
Hg1 -0.00305 0.00315 0.00910
Hg2 -0.01359 -0.00588 0.00201
Hg3 0.00072 0.00048 0.00083
Pb1 0.05630 0.00407 0.01689

Ti5 moved by -0.01500 -0.00001 0.00001
O1 0.00268 0.01031 -0.01938
O2 -0.02649 -0.01568 -0.00305
O3 0.00006 0.00541 -0.00286
O4 0.01008 0.00739 -0.00565
O5 0.01036 -0.01753 -0.00384
O6 -0.00085 0.00702 0.00352
O7 0.01618 0.00589 -0.00477
O8 0.00195 -0.00533 0.00367
O9 0.00330 0.00776 0.00575
O10 0.00651 0.00074 0.00007
O11 0.00018 -0.00062 0.00233
O12 -0.01793 0.00683 -0.00681
O13 0.01142 -0.00031 0.00452
O14 0.00085 -0.00374 0.00522
O15 0.00278 0.00272 0.00084
O16 0.02636 0.00144 -0.03047
O17 0.01571 0.00066 0.00574
O18 -0.00439 -0.00045 0.00340
O19 0.00854 0.00593 0.00109
O20 0.01411 -0.00842 0.00138
O21 -0.00363 0.00221 -0.00404
O22 0.00850 0.00186 -0.00214
O23 -0.01236 0.00882 0.00433
O24 -0.04068 0.01511 -0.02418
O25 -0.00187 -0.00186 0.00616
O26 0.01074 0.02288 0.00855
O27 -0.00557 -0.00296 0.00998
Ti1 -0.01058 -0.01609 0.00390
Ti2 -0.01260 -0.00240 -0.00186
Ti3 -0.00453 -0.00060 -0.00435
Ti4 -0.12153 -0.00102 -0.01015
Ti5 0.24077 0.00418 0.02212
Ti6 -0.06742 -0.02477 0.03541
Ti7 -0.01539 -0.00482 -0.01004
Ti8 0.00061 -0.01683 -0.00872
Ti9 -0.00004 -0.01165 -0.00288
Sr1 -0.00054 0.00332 0.00834
Sr2 0.01468 0.00174 0.00526
Sr3 0.00131 -0.00235 0.00126
Sr4 0.01742 -0.00164 0.00326
Sr5 -0.04913 0.00783 0.00147
Hg1 0.01229 0.00238 -0.00152
Hg2 0.01197 0.00950 -0.00200
Hg3 0.00110 -0.00138 0.00083
Pb1 -0.05494 -0.00146 0.00036

Ti5 moved by 0.00475 0.01423 0.00000
O1 0.01155 0.01559 0.00583
O2 0.01438 0.03958 0.00647
O3 0.02178 -0.02406 0.01470
O4 0.00110 0.00013 0.00540
O5 -0.00501 -0.00085 0.00301
O6 0.01419 -0.00533 -0.01616
O7 0.01553 0.00649 -0.00330
O8 0.00235 -0.00088 0.00569
O9 0.00282 0.00813 0.00193
O10 0.00612 0.00003 -0.00078
O11 0.00003 -0.00886 -0.00180
O12 -0.00760 0.00399 0.00816
O13 0.00227 0.00153 0.00348
O14 0.00072 -0.01154 0.00209
O15 0.00179 0.00277 -0.00068
O16 0.01752 0.02853 -0.00204
O17 0.00325 -0.02669 0.00221
O18 -0.01378 -0.00669 -0.01052
O19 0.01794 -0.00620 -0.01275
O20 -0.00027 0.00867 0.00729
O21 -0.00262 -0.00232 0.01107
O22 -0.01759 -0.02944 0.01776
O23 0.00604 0.00056 0.00899
O24 -0.00130 0.02513 0.00982
O25 -0.00810 -0.01316 0.00213
O26 0.00013 -0.01790 0.00065
O27 -0.01129 0.02620 -0.00871
Ti1 -0.01068 -0.01176 -0.00061
Ti2 -0.01082 -0.00967 0.00959
Ti3 -0.00080 0.11087 0.01306
Ti4 0.00037 0.01049 -0.04934
Ti5 -0.06914 -0.26172 -0.03192
Ti6 0.02196 0.01847 -0.04870
Ti7 -0.02394 0.11463 0.00966
Ti8 -0.00763 -0.01997 0.00212
Ti9 -0.00521 -0.00925 -0.00593
Sr1 -0.00009 -0.00025 0.00594
Sr2 -0.00082 -0.01111 0.01987
Sr3 0.00170 0.00256 0.00341
Sr4 0.00091 0.02489 -0.02422
Sr5 0.01179 0.00639 0.01052
Hg1 0.00299 -0.01136 0.02414
Hg2 -0.00270 0.02644 -0.02372
Hg3 0.00114 0.00419 0.00271
Pb1 0.01897 0.00277 0.02348

Ti5 moved by -0.00475 -0.01423 0.00000
O1 0.00636 -0.02338 -0.01082
O2 -0.01806 -0.06602 -0.00645
O3 -0.01994 0.03307 -0.01518
O4 0.00659 0.00736 -0.00761
O5 0.00599 -0.02497 -0.00357
O6 -0.01324 0.01832 0.01758
O7 0.01481 0.00541 -0.00130
O8 0.00198 -0.00823 0.00319
O9 0.00253 0.00853 0.00602
O10 0.00589 0.00204 0.00237
O11 -0.00060 0.00504 0.00365
O12 -0.01712 0.00385 -0.00924
O13 0.01094 0.00209 -0.00769
O14 0.00112 0.00379 0.00865
O15 0.00419 0.00089 0.00263
O16 0.01600 -0.02781 -0.01820
O17 0.00620 0.02515 0.00717
O18 0.00505 0.00795 0.01831
O19 -0.00355 0.01349 0.01284
O20 0.00669 -0.01996 -0.00197
O21 -0.00812 0.00249 -0.00625
O22 0.03128 0.03187 -0.02020
O23 -0.00235 0.00127 0.00107
O24 -0.00640 -0.03249 0.00447
O25 0.00222 0.01127 0.00790
O26 0.00508 0.03920 0.01219
O27 -0.00293 -0.01894 -0.00003
Ti1 -0.01023 -0.01696 0.00362
Ti2 -0.01410 0.00229 -0.01664
Ti3 -0.00818 -0.10425 -0.02744
Ti4 -0.04487 -0.00594 0.01792
Ti5 0.06165 0.30154 0.00398
Ti6 -0.01045 -0.00834 0.03196
Ti7 -0.01223 -0.09720 -0.01755
Ti8 0.00957 -0.01986 -0.01525
Ti9 -0.00365 -0.01478 -0.00059
Sr1 -0.00025 0.00575 0.00866
Sr2 0.00565 0.01573 -0.00818
Sr3 0.00182 -0.00602 -0.00115
Sr4 0.00740 -0.03135 0.02820
Sr5 -0.01359 -0.00950 -0.00602
Hg1 0.00627 0.01715 -0.01675
Hg2 0.00106 -0.02281 0.02330
Hg3 0.00067 -0.00512 -0.00105
Pb1 -0.01720 -0.00157 -0.00650

Ti5 moved by 0.00001 0.00018 0.01500
O1 0.00445 0.00154 0.02398
O2 0.00481 0.00999 0.03851
O3 0.01535 -0.00525 0.02432
O4 0.01123 0.01199 -0.02271
O5 -0.00196 -0.02988 -0.01478
O6 0.00569 0.00109 -0.00597
O7 0.02344 0.00681 -0.02103
O8 0.00211 -0.01436 -0.01233
O9 -0.00795 0.01200 -0.01645
O10 0.01190 0.00378 -0.01491
O11 0.00136 -0.00473 -0.00956
O12 -0.02364 0.00976 -0.02713
O13 0.02091 0.01100 -0.03487
O14 0.00044 -0.00574 -0.00529
O15 -0.00535 0.00173 -0.01866
O16 0.00885 -0.00407 0.02318
O17 0.00315 0.02590 0.00684
O18 -0.00927 -0.00089 -0.00183
O19 0.01280 0.00424 -0.00278
O20 0.00204 -0.02926 -0.01583
O21 -0.01869 0.00862 -0.02542
O22 -0.01120 -0.01407 0.02582
O23 0.00293 -0.01015 0.03524
O24 0.04139 -0.02558 0.08403
O25 -0.00574 -0.00005 0.00447
O26 0.00007 0.03353 0.01545
O27 0.00400 0.01259 0.01650
Ti1 -0.00895 -0.01573 0.04112
Ti2 -0.00997 0.00732 0.02389
Ti3 -0.00212 0.02772 -0.02423
Ti4 -0.01014 -0.02603 0.07561
Ti5 -0.04622 0.00873 -0.32005
Ti6 0.00549 -0.02180 0.05678
Ti7 -0.01940 0.03647 -0.02688
Ti8 0.00185 -0.01191 0.01991
Ti9 -0.00418 -0.01586 0.04342
Sr1 -0.00077 0.00574 0.02415
Sr2 0.00003 0.02195 0.04942
Sr3 0.00110 -0.00574 0.01264
Sr4 0.00114 -0.03481 0.00299
Sr5 0.00084 0.00427 -0.03432
Hg1 0.00325 0.01734 0.03993
Hg2 -0.00750 -0.02833 -0.00399
Hg3 0.00273 -0.00475 0.01021
Pb1 -0.00033 0.02493 -0.03936

Ti5 moved by -0.00001 -0.00018 -0.01500
O1 0.01516 -0.00895 -0.02952
O2 -0.00718 -0.02601 -0.03357
O3 -0.01364 0.01426 -0.02491
O4 -0.00356 -0.00459 0.02062
O5 0.00298 0.00425 0.01427
O6 -0.00468 0.01187 0.00715
O7 0.00689 0.00505 0.01646
O8 0.00222 0.00527 0.02126
O9 0.01328 0.00470 0.02435
O10 0.00011 -0.00164 0.01648
O11 -0.00193 0.00089 0.01138
O12 -0.00110 -0.00194 0.02610
O13 -0.00771 -0.00730 0.03047
O14 0.00142 -0.00196 0.01612
O15 0.01138 0.00186 0.02066
O16 0.02289 0.00414 -0.04160
O17 0.00621 -0.02715 0.00252
O18 0.00063 0.00229 0.00991
O19 0.00146 0.00311 0.00307
O20 0.00435 0.01782 0.02112
O21 0.00798 -0.00843 0.03028
O22 0.02495 0.01644 -0.02826
O23 0.00098 0.00575 -0.02803
O24 -0.04248 0.01576 -0.06347
O25 -0.00013 -0.00179 0.00537
O26 0.00513 -0.01248 -0.00268
O27 -0.02039 -0.00325 -0.02816
Ti1 -0.01195 -0.01291 -0.03818
Ti2 -0.01503 -0.01454 -0.03118
Ti3 -0.00673 -0.02253 0.00915
Ti4 -0.03386 0.03036 -0.10647
Ti5 0.03256 0.02718 0.28513
Ti6 0.00599 0.03228 -0.07397
Ti7 -0.01679 -0.01823 0.01970
Ti8 0.00008 -0.02806 -0.03284
Ti9 -0.00475 -0.00831 -0.04990
Sr1 0.00045 -0.00024 -0.00957
Sr2 0.00474 -0.01670 -0.03691
Sr3 0.00244 0.00223 -0.01042
Sr4 0.00702 0.02831 0.00042
Sr5 -0.00213 -0.00738 0.03897
Hg1 0.00604 -0.01196 -0.03278
Hg2 0.00596 0.03224 0.00404
Hg3 -0.00092 0.00386 -0.00854
Pb1 0.00166 -0.02358 0.05599

Ti6 moved by 0.01500 0.00001 -0.00001
O1 0.03282 0.01456 -0.03259
O2 -0.00836 -0.00802 -0.00015
O3 0.00304 0.00250 -0.00193
O4 0.00702 0.00184 -0.00563
O5 0.01436 -0.01791 -0.00239
O6 0.00330 0.00342 -0.00240
O7 0.01785 0.01005 -0.00397
O8 -0.00481 -0.01053 -0.00419
O9 0.00597 0.00765 0.00688
O10 0.00369 -0.00078 0.00246
O11 -0.00899 0.00341 0.00378
O12 -0.01004 0.00748 -0.00277
O13 0.00632 0.00129 -0.00036
O14 0.00067 -0.00421 0.00691
O15 -0.00228 0.00132 0.00256
O16 0.01480 0.00097 -0.01062
O17 0.00451 -0.00189 0.00440
O18 -0.00532 0.00047 0.00246
O19 0.00799 0.00515 0.00324
O20 0.00294 -0.00530 0.00347
O21 -0.00634 -0.00087 0.00150
O22 0.00670 -0.00041 -0.00177
O23 -0.00374 -0.00144 -0.00209
O24 -0.00951 -0.00505 0.01152
O25 -0.00339 0.00117 0.00305
O26 0.01648 0.02391 0.00607
O27 -0.01302 0.00039 -0.00401
Ti1 0.05698 -0.03719 0.02319
Ti2 -0.01329 -0.00438 -0.00551
Ti3 -0.00349 0.00511 -0.00475
Ti4 -0.02309 0.00258 -0.01717
Ti5 0.06926 0.00905 -0.01494
Ti6 -0.18335 -0.01613 0.04358
Ti7 -0.01981 0.00667 -0.00401
Ti8 -0.00427 -0.02898 -0.01030
Ti9 -0.00412 -0.00384 -0.00493
Sr1 -0.00998 0.00160 0.00598
Sr2 0.00244 0.00169 0.00617
Sr3 0.00173 -0.00174 -0.00007
Sr4 0.00421 -0.00249 0.00148
Sr5 -0.00936 0.00372 0.00445
Hg1 0.04770 0.01673 -0.00474
Hg2 0.04012 0.01239 -0.00633
Hg3 -0.01054 0.01105 -0.00075
Pb1 -0.01381 -0.00496 0.00523

Ti6 moved by -0.01500 -0.00001 0.00001
O1 -0.01774 -0.02398 0.03229
O2 0.00587 -0.00658 0.00501
O3 -0.00116 0.00657 0.00142
O4 0.00149 0.00605 0.00223
O5 -0.01390 -0.00752 0.00183
O6 -0.00240 0.00968 0.00369
O7 0.01249 0.00176 -0.00051
O8 0.00920 0.00144 0.01312
O9 -0.00074 0.00905 0.00093
O10 0.00830 0.00296 -0.00091
O11 0.00841 -0.00732 -0.00199
O12 -0.01970 0.00082 -0.00163
O13 0.00694 0.00237 -0.00401
O14 0.00116 -0.00353 0.00386
O15 0.00822 0.00229 -0.00063
O16 0.01933 -0.00004 -0.01009
O17 0.00482 0.00064 0.00499
O18 -0.00336 0.00093 0.00551
O19 0.00631 0.00222 -0.00301
O20 0.00342 -0.00618 0.00177
O21 -0.00445 0.00110 0.00327
O22 0.00691 0.00281 -0.00052
O23 0.00740 -0.00341 0.00906
O24 0.00255 -0.00217 0.00364
O25 -0.00269 -0.00282 0.00676
O26 -0.01165 -0.00276 0.00671
O27 0.00174 0.00712 -0.00304
Ti1 -0.07845 0.00889 -0.02079
Ti2 -0.01160 -0.00282 -0.00168
Ti3 -0.00535 0.00026 -0.01020
Ti4 -0.02089 0.00182 -0.01379
Ti5 -0.07810 0.02403 -0.01445
Ti6 0.19929 0.02758 -0.06173
Ti7 -0.01640 0.01037 -0.00384
Ti8 0.00627 -0.01079 -0.00254
Ti9 -0.00473 -0.02032 -0.00148
Sr1 0.00974 0.00384 0.00872
Sr2 0.00235 0.00319 0.00548
Sr3 0.00179 -0.00175 0.00232
Sr4 0.00396 -0.00370 0.00190
Sr5 0.00801 -0.00686 -0.00003
Hg1 -0.03857 -0.01183 0.01204
Hg2 -0.04143 -0.00798 0.00636
Hg3 0.01234 -0.01196 0.00260
Pb1 0.01499 0.00652 0.01142

Ti6 moved by 0.00475 0.01423 0.00000
O1 0.01717 0.02495 -0.01777
O2 -0.00336 -0.03215 0.00277
O3 -0.01205 -0.00403 -0.01509
O4 0.01318 0.01942 -0.01527
O5 0.00910 -0.02673 -0.01252
O6 -0.01391 -0.01988 0.01372
O7 0.01489 0.00825 0.00109
O8 -0.00038 -0.00066 0.00053
O9 -0.00378 0.00295 -0.00460
O10 0.01164 -0.01258 -0.00543
O11 -0.00588 -0.01802 -0.00235
O12 -0.01722 0.02793 -0.00846
O13 0.00713 0.00135 -0.00260
O14 0.00086 -0.00897 0.00374
O15 0.00097 0.00168 0.00544
O16 0.01227 0.00183 -0.00604
O17 0.00485 -0.00685 0.00175
O18 -0.00525 0.00111 0.00149
O19 0.00878 0.00529 0.00090
O20 0.00319 -0.00228 0.00147
O21 -0.00643 -0.00065 0.00080
O22 0.01652 -0.00318 -0.01592
O23 -0.00083 0.00853 0.00766
O24 -0.00426 -0.00535 0.01735
O25 0.01380 -0.03244 0.02146
O26 0.00378 0.04544 0.01336
O27 -0.01343 0.02912 -0.00877
Ti1 0.03177 -0.02317 -0.00277
Ti2 -0.01297 -0.00144 -0.00618
Ti3 -0.00609 -0.00390 0.00554
Ti4 -0.02408 0.00434 -0.01865
Ti5 0.04716 0.01836 -0.04095
Ti6 -0.07493 -0.21733 0.02902
Ti7 -0.01698 0.11522 0.02666
Ti8 0.00925 0.06379 0.00352
Ti9 -0.00068 -0.00860 0.00399
Sr1 -0.00492 -0.00866 0.02110
Sr2 0.00265 -0.00016 0.00507
Sr3 0.00147 0.00108 0.00197
Sr4 0.00450 0.00086 0.00351
Sr5 -0.00468 0.02724 -0.01794
Hg1 -0.00234 0.01408 0.00695
Hg2 0.01320 0.00471 0.00341
Hg3 -0.00716 0.03039 -0.02518
Pb1 -0.00654 -0.02087 0.02226

Ti6 moved by -0.00475 -0.01423 0.00000
O1 -0.00151 -0.03331 0.01609
O2 0.00087 0.01709 0.00206
O3 0.01367 0.01306 0.01439
O4 -0.00453 -0.01178 0.01162
O5 -0.00740 -0.00414 0.01042
O6 0.01469 0.03263 -0.01225
O7 0.01552 0.00366 -0.00577
O8 0.00466 -0.00856 0.00830
O9 0.00913 0.01379 0.01257
O10 0.00038 0.01473 0.00708
O11 0.00526 0.01439 0.00415
O12 -0.00724 -0.02015 0.00762
O13 0.00612 0.00230 -0.00175
O14 0.00099 0.00127 0.00710
O15 0.00494 0.00198 -0.00353
O16 0.02175 -0.00096 -0.01449
O17 0.00449 0.00557 0.00759
O18 -0.00343 0.00034 0.00646
O19 0.00553 0.00211 -0.00068
O20 0.00317 -0.00920 0.00374
O21 -0.00436 0.00084 0.00400
O22 -0.00273 0.00549 0.01330
O23 0.00456 -0.01318 -0.00040
O24 -0.00262 -0.00193 -0.00221
O25 -0.01953 0.03058 -0.01152
O26 0.00061 -0.01611 0.00290
O27 -0.00174 -0.02083 -0.00091
Ti1 -0.05242 -0.00564 0.00604
Ti2 -0.01198 -0.00583 -0.00095
Ti3 -0.00281 0.00895 -0.02035
Ti4 -0.01983 0.00012 -0.01236
Ti5 -0.05660 0.01538 0.01059
Ti6 0.08739 0.22442 -0.04913
Ti7 -0.01911 -0.09572 -0.03350
Ti8 -0.00734 -0.10434 -0.01689
Ti9 -0.00819 -0.01540 -0.01051
Sr1 0.00455 0.01431 -0.00653
Sr2 0.00214 0.00507 0.00657
Sr3 0.00206 -0.00460 0.00027
Sr4 0.00366 -0.00703 -0.00010
Sr5 0.00342 -0.03065 0.02288
Hg1 0.01174 -0.00814 0.00055
Hg2 -0.01467 -0.00143 -0.00353
Hg3 0.00886 -0.03114 0.02648
Pb1 0.00786 0.02203 -0.00538

Ti6 moved by 0.00001 0.00018 0.01500
O1 -0.02624 -0.02967 0.06343
O2 0.00550 0.01277 0.01010
O3 -0.00169 0.00097 -0.00534
O4 -0.01300 0.00975 0.03924
O5 0.00218 -0.02114 0.02933
O6 -0.01163 -0.00158 0.02481
O7 0.02525 0.01154 -0.02992
O8 0.00449 -0.02178 -0.01311
O9 0.00011 0.00591 0.00119
O10 0.00910 0.00189 -0.00174
O11 0.00686 0.02113 0.00624
O12 -0.00717 -0.00252 0.04301
O13 0.01592 0.00409 -0.02201
O14 0.00073 -0.00629 -0.00675
O15 -0.00816 0.00756 -0.02594
O16 0.02793 0.00706 -0.03163
O17 0.00429 -0.00342 -0.00534
O18 -0.01313 0.00246 -0.01565
O19 0.01369 0.00272 -0.02312
O20 0.00331 -0.01295 -0.01487
O21 -0.01314 0.00212 -0.01562
O22 0.01150 0.00096 -0.00586
O23 0.00471 -0.01967 -0.01390
O24 -0.01321 0.00537 -0.02177
O25 0.00881 -0.01124 0.02702
O26 -0.00097 0.01832 0.04165
O27 -0.00146 -0.00530 0.03270
Ti1 -0.03057 -0.03582 0.05861
Ti2 -0.01111 -0.00676 0.04187
Ti3 -0.00481 0.01266 0.01838
Ti4 -0.01997 0.00005 0.02603
Ti5 -0.04876 -0.01104 0.05034
Ti6 0.05998 0.02639 -0.32663
Ti7 -0.01787 0.03590 -0.01888
Ti8 0.00471 -0.00500 -0.03150
Ti9 -0.00664 -0.00370 0.02405
Sr1 0.00149 0.02128 0.04769
Sr2 0.00184 0.00471 0.02260
Sr3 0.00139 -0.00523 0.01270
Sr4 0.00386 -0.00600 0.01210
Sr5 0.00508 -0.02886 0.00144
Hg1 0.00369 0.01527 -0.03159
Hg2 0.00393 0.01914 -0.03137
Hg3 0.00956 -0.03585 -0.00275
Pb1 0.00956 0.02385 0.06077

Ti6 moved by -0.00001 -0.00018 -0.01500
O1 0.03772 0.01838 -0.06106
O2 -0.00790 -0.02756 -0.00513
O3 0.00344 0.00805 0.00487
O4 0.02389 -0.00027 -0.04583
O5 -0.00136 -0.00472 -0.03010
O6 0.01258 0.01452 -0.02348
O7 0.00512 0.00030 0.02540
O8 -0.00020 0.01286 0.02206
O9 0.00512 0.01084 0.00653
O10 0.00287 0.00031 0.00316
O11 -0.00752 -0.02517 -0.00454
O12 -0.01947 0.01038 -0.04511
O13 -0.00267 -0.00040 0.01765
O14 0.00112 -0.00147 0.01756
O15 0.01418 -0.00401 0.02814
O16 0.00607 -0.00618 0.01113
O17 0.00504 0.00217 0.01476
O18 0.00450 -0.00106 0.02372
O19 0.00057 0.00462 0.02346
O20 0.00306 0.00151 0.02019
O21 0.00235 -0.00189 0.02045
O22 0.00217 0.00139 0.00355
O23 -0.00095 0.01485 0.02106
O24 0.00639 -0.01252 0.03683
O25 -0.01476 0.00950 -0.01718
O26 0.00595 0.00402 -0.02909
O27 -0.01165 0.01319 -0.04110
Ti1 0.00989 0.00748 -0.05600
Ti2 -0.01391 -0.00039 -0.04926
Ti3 -0.00401 -0.00739 -0.03347
Ti4 -0.02391 0.00434 -0.05710
Ti5 0.03891 0.04434 -0.08046
Ti6 -0.04449 -0.01567 0.30819
Ti7 -0.01831 -0.01806 0.01112
Ti8 -0.00266 -0.03473 0.01885
Ti9 -0.00223 -0.02055 -0.03039
Sr1 -0.00187 -0.01628 -0.03399
Sr2 0.00295 0.00017 -0.01101
Sr3 0.00214 0.00178 -0.01045
Sr4 0.00430 -0.00020 -0.00877
Sr5 -0.00633 0.02543 0.00301
Hg1 0.00545 -0.00961 0.03938
Hg2 -0.00554 -0.01565 0.03108
Hg3 -0.00789 0.03544 0.00467
Pb1 -0.00816 -0.02208 -0.04328

Ti7 moved by 0.01500 0.00001 -0.00001
O1 0.00969 -0.00373 -0.00302
O2 0.01964 -0.00986 0.00194
O3 0.05255 0.00741 0.03444
O4 0.00275 0.00442 -0.00154
O5 -0.00232 -0.01116 -0.00087
O6 0.00434 0.00757 0.00919
O7 0.01513 0.00573 -0.00126
O8 0.00166 -0.00537 0.00505
O9 -0.00401 0.00916 0.00438
O10 0.00742 0.00214 0.00131
O11 -0.00531 -0.00338 -0.00592
O12 -0.01216 0.00008 -0.00086
O13 0.00610 0.00221 -0.00031
O14 0.00095 -0.00351 0.00588
O15 0.00206 0.00171 -0.00089
O16 0.01643 -0.00043 -0.00947
O17 -0.00639 -0.00036 0.00261
O18 -0.00773 -0.00143 0.00832
O19 0.00446 0.00696 -0.00730
O20 0.00297 -0.00550 0.00227
O21 -0.00581 -0.00041 0.00169
O22 0.01345 -0.00607 -0.00515
O23 -0.00483 -0.00167 0.00260
O24 -0.00226 -0.00236 0.00857
O25 -0.01666 -0.00762 -0.01065
O26 0.01940 0.01799 0.01047
O27 -0.00498 0.00558 -0.00449
Ti1 -0.00966 -0.01046 0.00162
Ti2 -0.01661 -0.00383 -0.00315
Ti3 0.09457 0.00354 0.00012
Ti4 -0.02051 0.00261 -0.01658
Ti5 -0.00757 0.01137 -0.01635
Ti6 0.00410 0.00724 -0.00791
Ti7 -0.26799 0.01233 -0.02802
Ti8 0.06654 -0.03934 0.01162
Ti9 -0.00450 -0.01191 -0.00526
Sr1 -0.00027 0.00328 0.00694
Sr2 0.00262 0.00273 0.00565
Sr3 0.00201 -0.00251 0.00091
Sr4 -0.00856 -0.00254 0.00385
Sr5 0.04952 0.00027 -0.00077
Hg1 -0.00530 0.01351 0.00267
Hg2 0.03813 0.01180 -0.01159
Hg3 -0.00632 -0.00378 -0.00092
Pb1 -0.01679 -0.00240 0.01018

Ti7 moved by -0.01500 -0.00001 0.00001
O1 0.00771 -0.00408 -0.00129
O2 -0.02171 -0.00593 0.00295
O3 -0.04212 -0.00013 -0.02802
O4 0.00505 0.00302 -0.00081
O5 0.00335 -0.01486 0.00034
O6 -0.00132 0.00628 -0.00956
O7 0.01518 0.00616 -0.00329
O8 0.00269 -0.00377 0.00381
O9 0.00938 0.00747 0.00359
O10 0.00459 -0.00008 0.00036
O11 0.00483 -0.00025 0.00801
O12 -0.01266 0.00773 -0.00023
O13 0.00715 0.00142 -0.00407
O14 0.00090 -0.00417 0.00493
O15 0.00398 0.00192 0.00292
O16 0.01756 0.00131 -0.01109
O17 0.01576 -0.00087 0.00667
O18 -0.00080 0.00286 -0.00023
O19 0.00982 0.00041 0.00766
O20 0.00340 -0.00600 0.00298
O21 -0.00496 0.00060 0.00310
O22 -0.00112 0.00794 0.00525
O23 0.00864 -0.00317 0.00455
O24 -0.00458 -0.00485 0.00653
O25 0.00844 0.00630 0.01922
O26 -0.01412 0.00376 0.00278
O27 -0.00925 0.00228 -0.00474
Ti1 -0.01132 -0.01843 0.00135
Ti2 -0.00835 -0.00339 -0.00414
Ti3 -0.10414 0.00143 -0.01481
Ti4 -0.02340 0.00190 -0.01442
Ti5 -0.00224 0.02187 -0.01392
Ti6 0.00752 0.00381 -0.00835
Ti7 0.22546 0.00648 0.01324
Ti8 -0.06532 0.00000 -0.02569
Ti9 -0.00440 -0.01216 -0.00123
Sr1 -0.00005 0.00226 0.00767
Sr2 0.00216 0.00219 0.00598
Sr3 0.00152 -0.00102 0.00131
Sr4 0.01675 -0.00357 -0.00045
Sr5 -0.05088 -0.00225 0.00569
Hg1 0.01454 -0.00785 0.00491
Hg2 -0.04008 -0.00916 0.01147
Hg3 0.00820 0.00279 0.00272
Pb1 0.01818 0.00383 0.00639

Ti7 moved by 0.00475 0.01423 0.00000
O1 -0.01678 -0.03553 0.01849
O2 -0.00151 -0.01645 0.00152
O3 -0.00491 0.03662 -0.00828
O4 0.01406 -0.00248 -0.01648
O5 0.00404 -0.03113 -0.00196
O6 0.00735 0.03176 0.00045
O7 0.01528 0.00591 -0.00317
O8 0.00233 -0.00975 0.00176
O9 0.00113 0.00775 0.00980
O10 0.00505 0.00336 0.00468
O11 -0.00256 0.00839 0.00345
O12 -0.02347 -0.00769 -0.00968
O13 0.00730 0.00207 -0.00310
O14 0.00078 -0.00067 0.00551
O15 0.00268 0.00156 -0.00156
O16 0.02833 -0.00976 -0.02404
O17 0.00007 0.00913 0.00672
O18 -0.00511 -0.00050 0.00902
O19 0.00469 0.00518 0.00257
O20 0.00322 -0.01237 0.00142
O21 -0.00639 0.00043 -0.00005
O22 0.00493 0.01778 0.00016
O23 -0.00009 -0.02330 -0.00131
O24 -0.01372 -0.00985 -0.00528
O25 -0.00232 0.02286 0.00340
O26 0.00467 0.05573 0.01741
O27 0.01134 -0.02694 0.00976
Ti1 -0.01444 -0.01865 0.00927
Ti2 -0.01324 -0.00239 -0.00490
Ti3 0.03487 0.00839 -0.02280
Ti4 -0.02117 -0.00142 -0.00267
Ti5 0.00769 0.11737 0.00973
Ti6 0.00353 0.11141 0.01580
Ti7 -0.09358 -0.25725 -0.01214
Ti8 0.04289 -0.02813 -0.01966
Ti9 -0.00631 -0.01014 -0.00521
Sr1 0.00037 0.00663 0.00880
Sr2 0.00227 0.00597 0.00804
Sr3 0.00187 -0.00421 0.00018
Sr4 -0.00050 -0.01265 0.01546
Sr5 0.01232 0.00485 0.01118
Hg1 -0.00146 0.03297 -0.02251
Hg2 0.01625 0.00624 0.00209
Hg3 -0.00339 -0.01354 0.01350
Pb1 -0.00843 0.03247 -0.02538

Ti7 moved by -0.00475 -0.01423 0.00000
O1 0.03395 0.02766 -0.02283
O2 -0.00130 0.00762 0.00531
O3 0.00624 -0.02703 0.00701
O4 -0.00635 0.00997 0.01430
O5 -0.00300 0.00534 0.00144
O6 -0.00525 -0.01870 -0.00054
O7 0.01502 0.00594 -0.00131
O8 0.00201 0.00064 0.00718
O9 0.00420 0.00896 -0.00187
O10 0.00699 -0.00124 -0.00310
O11 0.00196 -0.01216 -0.00159
O12 -0.00124 0.01545 0.00875
O13 0.00594 0.00161 -0.00125
O14 0.00107 -0.00701 0.00537
O15 0.00336 0.00203 0.00363
O16 0.00590 0.01045 0.00319
O17 0.00929 -0.01007 0.00287
O18 -0.00343 0.00184 -0.00082
O19 0.00939 0.00204 -0.00211
O20 0.00314 0.00085 0.00378
O21 -0.00438 -0.00019 0.00487
O22 0.00774 -0.01595 -0.00157
O23 0.00386 0.01800 0.00841
O24 0.00668 0.00254 0.02011
O25 -0.00275 -0.02447 0.00663
O26 0.00040 -0.04614 -0.00905
O27 -0.02583 0.03488 -0.01908
Ti1 -0.00655 -0.01000 -0.00646
Ti2 -0.01171 -0.00474 -0.00253
Ti3 -0.04372 -0.00277 0.00690
Ti4 -0.02275 0.00558 -0.02821
Ti5 -0.01731 -0.08220 -0.03893
Ti6 0.00818 -0.10180 -0.03297
Ti7 0.05692 0.28033 0.00821
Ti8 -0.04068 -0.01191 0.00647
Ti9 -0.00258 -0.01399 -0.00135
Sr1 -0.00069 -0.00112 0.00575
Sr2 0.00251 -0.00101 0.00358
Sr3 0.00166 0.00069 0.00198
Sr4 0.00867 0.00614 -0.01209
Sr5 -0.01310 -0.00828 -0.00641
Hg1 0.01056 -0.02703 0.02943
Hg2 -0.01818 -0.00248 -0.00196
Hg3 0.00520 0.01268 -0.01189
Pb1 0.00993 -0.03095 0.04279

Ti7 moved by 0.00001 0.00018 0.01500
O1 -0.00503 -0.01541 0.02440
O2 -0.00091 -0.01983 0.03357
O3 0.06000 0.00213 0.07944
O4 0.00792 -0.00188 -0.00638
O5 0.00702 0.00156 0.00480
O6 -0.00728 0.01198 0.02037
O7 0.02329 0.00773 -0.02067
O8 0.00210 -0.00669 -0.00653
O9 -0.00794 0.01459 -0.02233
O10 0.01237 0.00617 -0.01955
O11 0.00178 -0.01995 -0.01403
O12 -0.01484 0.00507 -0.00440
O13 0.01555 0.00315 -0.02245
O14 0.00042 -0.01308 -0.01113
O15 -0.00713 0.00559 -0.01748
O16 0.01791 0.00107 -0.01391
O17 0.00730 -0.02297 -0.01642
O18 -0.01697 0.00959 -0.02575
O19 0.02374 0.01429 -0.02606
O20 0.00365 -0.00762 -0.00621
O21 -0.01268 0.00102 -0.01485
O22 -0.00783 0.00654 0.04543
O23 0.00294 0.02421 0.00927
O24 -0.00501 -0.00540 0.00686
O25 -0.00840 -0.01044 0.02557
O26 0.00504 0.02879 0.04165
O27 0.00552 -0.00261 0.01518
Ti1 -0.01194 -0.00621 0.02759
Ti2 -0.00884 -0.00743 0.03936
Ti3 -0.03373 -0.03397 0.07637
Ti4 -0.02419 0.01645 0.01101
Ti5 0.00169 0.03017 -0.03830
Ti6 0.00570 0.03838 -0.02322
Ti7 -0.04031 0.00273 -0.30231
Ti8 -0.02390 -0.03372 0.04771
Ti9 -0.00227 -0.01451 0.03815
Sr1 -0.00057 0.00034 0.01718
Sr2 0.00237 -0.00137 0.01600
Sr3 0.00079 0.00074 0.01810
Sr4 0.00766 0.01528 0.04043
Sr5 -0.00364 0.01626 -0.02842
Hg1 0.01374 -0.02550 -0.00003
Hg2 0.00957 0.01221 -0.03272
Hg3 0.00354 0.01255 0.03170
Pb1 0.00176 -0.04001 0.00305

Ti7 moved by -0.00001 -0.00018 -0.01500
O1 0.02242 0.00767 -0.02869
O2 -0.00128 0.00479 -0.02858
O3 -0.05311 0.00603 -0.07710
O4 -0.00012 0.00934 0.00396
O5 -0.00613 -0.02746 -0.00541
O6 0.01083 0.00257 -0.02200
O7 0.00708 0.00420 0.01605
O8 0.00225 -0.00247 0.01538
O9 0.01326 0.00204 0.03032
O10 -0.00030 -0.00405 0.02104
O11 -0.00236 0.01627 0.01588
O12 -0.00995 0.00276 0.00325
O13 -0.00230 0.00047 0.01807
O14 0.00142 0.00538 0.02192
O15 0.01312 -0.00194 0.01944
O16 0.01611 -0.00021 -0.00657
O17 0.00209 0.02164 0.02572
O18 0.00832 -0.00808 0.03363
O19 -0.00949 -0.00689 0.02636
O20 0.00271 -0.00386 0.01148
O21 0.00192 -0.00084 0.01963
O22 0.01735 -0.00533 -0.04289
O23 0.00088 -0.02892 -0.00203
O24 -0.00186 -0.00185 0.00830
O25 0.00179 0.00874 -0.01613
O26 0.00009 -0.00857 -0.02857
O27 -0.01988 0.01053 -0.02439
Ti1 -0.00906 -0.02259 -0.02444
Ti2 -0.01605 0.00012 -0.04653
Ti3 0.02434 0.03877 -0.09094
Ti4 -0.01971 -0.01190 -0.04205
Ti5 -0.01151 0.00323 0.00795
Ti6 0.00596 -0.02780 0.00692
Ti7 0.00124 0.01692 0.28918
Ti8 0.02628 -0.00606 -0.06109
Ti9 -0.00669 -0.00953 -0.04459
Sr1 0.00025 0.00520 -0.00253
Sr2 0.00241 0.00625 -0.00438
Sr3 0.00274 -0.00425 -0.01584
Sr4 0.00059 -0.02111 -0.03625
Sr5 0.00239 -0.01946 0.03272
Hg1 -0.00462 0.03141 0.00767
Hg2 -0.01135 -0.00862 0.03293
Hg3 -0.00178 -0.01371 -0.03028
Pb1 -0.00033 0.04118 0.01350

Ti8 moved by 0.01500 0.00001 -0.00001
O1 0.01239 -0.00311 -0.00536
O2 -0.00901 -0.00089 0.01265
O3 0.00423 -0.00005 0.00239
O4 0.00401 0.00090 0.00089
O5 0.01539 -0.00365 0.00244
O6 0.01806 0.00584 -0.00653
O7 0.01686 0.00811 -0.00114
O8 -0.00461 -0.00396 0.00634
O9 0.01275 -0.00185 0.02598
O10 -0.01156 0.00220 0.00692
O11 0.01371 -0.01621 0.00016
O12 -0.00943 0.00704 0.00281
O13 0.00173 0.00388 -0.00640
O14 -0.00614 -0.00487 0.00995
O15 0.00270 0.00315 0.00124
O16 0.01596 0.00165 -0.00918
O17 0.00457 -0.00135 0.00397
O18 -0.00446 0.00022 0.00229
O19 0.00613 0.00378 0.00178
O20 0.00294 -0.00427 0.00278
O21 -0.00737 -0.00091 0.00279
O22 0.00025 0.00140 -0.00220
O23 0.00172 -0.00162 0.00206
O24 -0.00357 -0.00302 0.00580
O25 0.00732 -0.00272 0.01737
O26 -0.00653 0.00545 0.00400
O27 -0.00938 0.00588 -0.00665
Ti1 -0.01225 -0.01269 0.00148
Ti2 -0.01076 -0.00587 -0.00527
Ti3 -0.00557 0.00384 -0.00636
Ti4 -0.02384 0.00176 -0.01376
Ti5 -0.00455 0.00757 -0.01407
Ti6 0.00056 0.01550 -0.00485
Ti7 0.04756 0.03080 -0.02887
Ti8 -0.19031 -0.00325 -0.05222
Ti9 0.07375 -0.00422 -0.00316
Sr1 -0.00855 -0.00190 0.00450
Sr2 0.00241 0.00161 0.00612
Sr3 -0.00811 0.00129 0.00169
Sr4 0.00428 -0.00225 0.00119
Sr5 -0.01060 -0.00064 0.00392
Hg1 0.04786 -0.01495 0.01077
Hg2 -0.01225 -0.01060 0.00274
Hg3 0.04084 -0.00767 0.00909
Pb1 0.00083 0.00065 0.00992

Ti8 moved by -0.01500 -0.00001 0.00001
O1 0.00490 -0.00457 0.00109
O2 0.00669 -0.01386 -0.00779
O3 -0.00255 0.00919 -0.00308
O4 0.00351 0.00636 -0.00303
O5 -0.01506 -0.02218 -0.00283
O6 -0.02353 0.00638 0.01213
O7 0.01364 0.00381 -0.00351
O8 0.00884 -0.00532 0.00255
O9 -0.00929 0.01981 -0.02129
O10 0.02575 0.00029 -0.00704
O11 -0.01469 0.01257 0.00181
O12 -0.01531 0.00068 -0.00382
O13 0.01153 -0.00022 0.00191
O14 0.00788 -0.00278 0.00102
O15 0.00318 0.00049 0.00060
O16 0.01811 -0.00078 -0.01138
O17 0.00475 0.00010 0.00540
O18 -0.00421 0.00123 0.00570
O19 0.00816 0.00362 -0.00153
O20 0.00342 -0.00723 0.00243
O21 -0.00338 0.00105 0.00215
O22 0.01342 0.00103 -0.00017
O23 0.00204 -0.00318 0.00511
O24 -0.00337 -0.00418 0.00921
O25 -0.01248 0.00024 -0.00597
O26 0.01166 0.01599 0.00886
O27 -0.00497 0.00217 -0.00262
Ti1 -0.00878 -0.01529 0.00188
Ti2 -0.01415 -0.00153 -0.00189
Ti3 -0.00323 0.00134 -0.00857
Ti4 -0.02013 0.00270 -0.01722
Ti5 -0.00522 0.02594 -0.01602
Ti6 0.01110 -0.00557 -0.01202
Ti7 -0.08419 -0.01329 0.02198
Ti8 0.19865 -0.03715 0.03767
Ti9 -0.08168 -0.01942 -0.00396
Sr1 0.00817 0.00738 0.01021
Sr2 0.00238 0.00330 0.00553
Sr3 0.01151 -0.00487 0.00064
Sr4 0.00388 -0.00393 0.00218
Sr5 0.00941 -0.00248 0.00046
Hg1 -0.03879 0.02133 -0.00318
Hg2 0.01059 0.01413 -0.00295
Hg3 -0.03873 0.00591 -0.00749
Pb1 0.00051 0.00080 0.00684

Ti8 moved by 0.00475 0.01423 0.00000
O1 0.01730 -0.01007 -0.01320
O2 -0.00397 0.00161 0.00454
O3 0.00293 0.00399 0.00508
O4 -0.01252 -0.02827 0.01548
O5 0.00315 0.01257 -0.00104
O6 0.01297 0.03201 -0.00911
O7 0.02973 -0.00154 -0.01607
O8 -0.00058 -0.02710 0.00548
O9 0.01322 0.02437 0.01103
O10 0.00223 0.02689 0.00053
O11 0.00587 -0.00931 0.00148
O12 0.00373 -0.02078 0.01507
O13 0.00406 0.00084 0.00472
O14 -0.00014 0.00693 0.01177
O15 -0.00737 -0.00206 -0.01242
O16 0.01735 0.00009 -0.01078
O17 0.00445 0.00246 0.00452
O18 -0.00535 0.00120 0.00177
O19 0.00736 0.00393 -0.00211
O20 0.00303 -0.01160 -0.00024
O21 -0.00317 -0.00010 0.00706
O22 0.00523 0.00118 0.00300
O23 0.00164 -0.00720 0.00095
O24 -0.00394 -0.00385 0.00634
O25 -0.01421 0.02029 -0.01111
O26 0.00295 -0.01056 0.00234
O27 -0.01423 -0.00982 -0.01282
Ti1 -0.01343 0.09107 0.02633
Ti2 -0.01092 -0.01179 0.00899
Ti3 -0.00412 0.00444 -0.00908
Ti4 -0.02069 0.00494 -0.01850
Ti5 -0.00779 0.01467 -0.00702
Ti6 -0.00455 0.09589 0.00605
Ti7 -0.01578 0.01416 -0.02504
Ti8 -0.04518 -0.23787 -0.00170
Ti9 -0.00763 -0.00691 -0.02594
Sr1 -0.00222 0.02908 -0.01601
Sr2 0.00212 0.00625 0.00774
Sr3 0.00053 -0.01357 0.01407
Sr4 0.00383 -0.00535 0.00058
Sr5 -0.00236 -0.01301 0.01749
Hg1 0.04300 0.00295 0.01271
Hg2 0.00043 0.02583 -0.02309
Hg3 0.01186 -0.00193 0.00930
Pb1 0.00113 0.00505 0.01090

Ti8 moved by -0.00475 -0.01423 0.00000
O1 0.00015 0.00230 0.00870
O2 0.00152 -0.01616 0.00052
O3 -0.00122 0.00505 -0.00557
O4 0.02035 0.03553 -0.01767
O5 -0.00086 -0.02926 0.00343
O6 -0.01281 -0.01877 0.01091
O7 0.00051 0.01350 0.01160
O8 0.00473 0.01823 0.00345
O9 -0.00718 -0.00740 -0.00239
O10 0.00906 -0.02485 0.00132
O11 -0.00665 -0.00109 -0.00264
O12 -0.02845 0.02871 -0.01622
O13 0.00921 0.00287 -0.00920
O14 0.00191 -0.01481 -0.00107
O15 0.01348 0.00581 0.01459
O16 0.01672 0.00082 -0.00980
O17 0.00487 -0.00371 0.00485
O18 -0.00331 0.00020 0.00622
O19 0.00694 0.00342 0.00237
O20 0.00333 0.00014 0.00552
O21 -0.00764 0.00034 -0.00231
O22 0.00843 0.00120 -0.00540
O23 0.00212 0.00238 0.00615
O24 -0.00301 -0.00332 0.00864
O25 0.00836 -0.02103 0.02056
O26 0.00214 0.03164 0.01050
O27 -0.00011 0.01787 0.00342
Ti1 -0.00742 -0.12148 -0.02390
Ti2 -0.01407 0.00472 -0.01629
Ti3 -0.00474 0.00082 -0.00589
Ti4 -0.02320 -0.00056 -0.01240
Ti5 -0.00201 0.01860 -0.02295
Ti6 0.01610 -0.08468 -0.02233
Ti7 -0.02021 0.00394 0.01723
Ti8 0.04574 0.19415 -0.01217
Ti9 -0.00050 -0.01742 0.01991
Sr1 0.00176 -0.02332 0.03004
Sr2 0.00267 -0.00138 0.00388
Sr3 0.00297 0.01034 -0.01183
Sr4 0.00433 -0.00084 0.00280
Sr5 0.00103 0.00960 -0.01292
Hg1 -0.03294 0.00236 -0.00518
Hg2 -0.00211 -0.02222 0.02323
Hg3 -0.01027 0.00130 -0.00760
Pb1 0.00023 -0.00355 0.00590

Ti8 moved by 0.00001 0.00018 0.01500
O1 0.01037 -0.00748 -0.00487
O2 -0.00373 -0.02434 -0.01505
O3 -0.00704 0.01032 -0.02624
O4 -0.00877 -0.00585 0.02106
O5 -0.00051 -0.01263 0.03491
O6 -0.01434 0.00048 0.05140
O7 0.01866 0.00292 -0.00919
O8 -0.00547 0.01783 0.01156
O9 0.01312 -0.00112 0.05482
O10 0.00733 -0.00736 0.03518
O11 0.00205 -0.00692 0.03646
O12 0.00024 -0.00480 0.02459
O13 0.01857 0.01125 -0.03452
O14 -0.00285 -0.02351 -0.01417
O15 -0.00171 0.00195 -0.00478
O16 0.02440 0.00276 -0.02870
O17 0.00476 -0.00988 -0.01143
O18 -0.01286 0.00172 -0.01710
O19 0.01572 0.00508 -0.01941
O20 0.00363 -0.00680 -0.00904
O21 -0.01687 0.00719 -0.02128
O22 0.01686 0.00744 -0.02806
O23 0.00239 -0.00478 -0.00773
O24 -0.01191 -0.00127 -0.01197
O25 0.02381 -0.00288 0.05941
O26 -0.00469 0.03396 0.01199
O27 -0.00926 0.00435 -0.00726
Ti1 -0.01112 0.01600 -0.01393
Ti2 -0.01179 0.00731 0.02543
Ti3 -0.00709 0.00035 0.03484
Ti4 -0.02564 -0.00027 0.02859
Ti5 -0.00273 0.02520 0.01124
Ti6 0.00186 0.01808 -0.03364
Ti7 0.00048 -0.01120 0.05078
Ti8 -0.04262 -0.00185 -0.33084
Ti9 0.04644 -0.04227 0.06843
Sr1 -0.00589 -0.02503 0.00631
Sr2 0.00256 -0.00114 0.01704
Sr3 -0.00358 0.01643 0.04226
Sr4 0.00476 -0.00043 0.01846
Sr5 -0.00226 0.01775 0.04427
Hg1 0.00563 0.01658 -0.02959
Hg2 -0.00893 -0.03475 -0.00138
Hg3 -0.00390 0.01579 -0.03254
Pb1 0.00188 -0.00419 0.02375

Ti8 moved by -0.00001 -0.00018 -0.01500
O1 0.00691 -0.00025 0.00070
O2 0.00132 0.00948 0.01997
O3 0.00881 -0.00124 0.02571
O4 0.01647 0.01325 -0.02330
O5 0.00145 -0.01260 -0.03520
O6 0.01279 0.01238 -0.04881
O7 0.01173 0.00904 0.00452
O8 0.00984 -0.02702 -0.00279
O9 -0.01270 0.02066 -0.05328
O10 0.00542 0.00956 -0.03441
O11 -0.00272 0.00265 -0.03448
O12 -0.02498 0.01274 -0.02573
O13 -0.00525 -0.00768 0.03024
O14 0.00471 0.01587 0.02503
O15 0.00767 0.00173 0.00666
O16 0.00965 -0.00191 0.00815
O17 0.00457 0.00862 0.02080
O18 0.00418 -0.00024 0.02511
O19 -0.00141 0.00233 0.01967
O20 0.00273 -0.00469 0.01427
O21 0.00602 -0.00701 0.02605
O22 -0.00318 -0.00495 0.02553
O23 0.00138 0.00002 0.01492
O24 0.00500 -0.00597 0.02705
O25 -0.02589 -0.00167 -0.04431
O26 0.00977 -0.01252 0.00095
O27 -0.00508 0.00370 -0.00186
Ti1 -0.00984 -0.04492 0.01723
Ti2 -0.01314 -0.01465 -0.03257
Ti3 -0.00184 0.00478 -0.04977
Ti4 -0.01821 0.00478 -0.05962
Ti5 -0.00707 0.00834 -0.04151
Ti6 0.00989 -0.00825 0.01666
Ti7 -0.03649 0.02886 -0.05814
Ti8 0.04781 -0.03783 0.31820
Ti9 -0.05563 0.01849 -0.07515
Sr1 0.00561 0.03087 0.00838
Sr2 0.00222 0.00606 -0.00539
Sr3 0.00718 -0.02032 -0.04094
Sr4 0.00340 -0.00576 -0.01510
Sr5 0.00096 -0.02046 -0.03894
Hg1 0.00347 -0.01101 0.03684
Hg2 0.00717 0.03786 0.00115
Hg3 0.00581 -0.01670 0.03454
Pb1 -0.00052 0.00562 -0.00704

Ti9 moved by 0.01500 0.00001 -0.00001
O1 0.00808 -0.00451 -0.00032
O2 -0.00106 -0.00814 0.00163
O3 -0.00009 0.00466 -0.00281
O4 0.00229 0.00285 0.00025
O5 -0.01128 -0.01845 -0.00483
O6 0.00745 0.01020 -0.00666
O7 0.01610 0.00602 -0.00530
O8 0.02871 -0.01599 -0.00081
O9 0.03247 0.01337 -0.00391
O10 0.01451 -0.00208 0.01043
O11 -0.01045 0.00946 0.00172
O12 -0.01061 0.00439 0.00279
O13 0.02507 0.00957 -0.01708
O14 0.02161 0.00839 0.00768
O15 0.00186 0.00321 -0.00010
O16 0.01584 0.00238 -0.01619
O17 -0.00579 -0.00284 0.00393
O18 -0.00499 0.00184 0.00395
O19 0.00747 0.00304 -0.00038
O20 -0.00710 -0.00494 0.00392
O21 -0.02877 0.01207 -0.03221
O22 0.00701 0.00230 -0.00145
O23 0.00185 -0.00247 0.00325
O24 -0.00743 -0.00574 0.01333
O25 -0.00996 0.00376 -0.00008
O26 0.00208 0.01192 0.00831
O27 -0.00767 0.00346 -0.00532
Ti1 -0.01238 -0.02800 -0.00444
Ti2 -0.01387 -0.00639 -0.00039
Ti3 -0.00378 0.00337 -0.00561
Ti4 0.08383 -0.00084 -0.01108
Ti5 -0.00925 0.01738 -0.01477
Ti6 0.00608 0.00898 -0.01064
Ti7 -0.01814 0.00697 -0.00152
Ti8 0.07910 -0.04988 0.04531
Ti9 -0.26167 -0.01895 0.02057
Sr1 0.04719 0.01583 0.00637
Sr2 -0.00962 0.00344 0.00825
Sr3 0.04978 -0.00652 -0.00402
Sr4 -0.00759 -0.00390 0.00136
Sr5 -0.00032 -0.00107 0.00323
Hg1 -0.00303 0.00226 -0.00209
Hg2 -0.00101 0.00084 -0.00018
Hg3 -0.01356 0.00897 -0.00264
Pb1 0.00100 -0.00013 0.00857

Ti9 moved by -0.01500 -0.00001 0.00001
O1 0.00933 -0.00317 -0.00406
O2 -0.00133 -0.00663 0.00325
O3 0.00177 0.00443 0.00222
O4 0.00538 0.00459 -0.00247
O5 0.01220 -0.00736 0.00414
O6 -0.00654 0.00282 0.00787
O7 0.01433 0.00593 0.00069
O8 -0.02375 0.00626 0.00946
O9 -0.02136 0.00211 0.01571
O10 -0.00420 0.00348 -0.00741
O11 0.00988 -0.01291 0.00005
O12 -0.01394 0.00351 -0.00366
O13 -0.00854 -0.00440 0.00872
O14 -0.01933 -0.01526 0.00350
O15 0.00413 0.00043 0.00203
O16 0.01826 -0.00153 -0.00431
O17 0.01520 0.00163 0.00558
O18 -0.00377 -0.00041 0.00401
O19 0.00691 0.00432 0.00050
O20 0.01354 -0.00671 0.00140
O21 0.01542 -0.01139 0.03525
O22 0.00671 0.00014 -0.00096
O23 0.00192 -0.00234 0.00389
O24 0.00039 -0.00144 0.00156
O25 0.00409 -0.00567 0.01004
O26 0.00306 0.00943 0.00455
O27 -0.00668 0.00465 -0.00396
Ti1 -0.00853 -0.00147 0.00722
Ti2 -0.01102 -0.00032 -0.00649
Ti3 -0.00511 0.00172 -0.00930
Ti4 -0.12849 0.00558 -0.02060
Ti5 -0.00051 0.01609 -0.01525
Ti6 0.00547 0.00128 -0.00610
Ti7 -0.01805 0.01086 -0.00593
Ti8 -0.07641 0.00955 -0.05730
Ti9 0.24647 -0.00532 -0.02700
Sr1 -0.04743 -0.00911 0.00858
Sr2 0.01444 0.00153 0.00354
Sr3 -0.04622 0.00185 0.00586
Sr4 0.01580 -0.00241 0.00205
Sr5 -0.00095 -0.00209 0.00124
Hg1 0.01227 0.00349 0.00937
Hg2 -0.00064 0.00269 0.00008
Hg3 0.01542 -0.01000 0.00427
Pb1 0.00036 0.00161 0.00819

Ti9 moved by 0.00475 0.01423 0.00000
O1 0.00764 -0.00456 -0.00324
O2 -0.00132 -0.00422 0.00371
O3 0.00018 0.00481 -0.00198
O4 0.00896 -0.00966 -0.00391
O5 -0.00044 -0.00302 0.00099
O6 -0.00062 0.00877 0.00568
O7 -0.00567 -0.02396 0.01082
O8 -0.00019 0.07014 0.01461
O9 0.00577 0.03857 0.00339
O10 0.01954 0.02437 -0.00054
O11 -0.00370 -0.02353 -0.00162
O12 -0.02445 -0.00823 -0.01505
O13 0.01290 0.03379 -0.00620
O14 0.00657 -0.01450 0.00414
O15 0.02662 -0.02885 0.01818
O16 0.01324 -0.00094 -0.00459
O17 0.00120 0.01274 0.00994
O18 -0.01558 -0.00719 -0.00885
O19 0.01658 -0.00381 -0.01558
O20 -0.00165 -0.03083 0.00026
O21 -0.01281 0.02975 -0.00280
O22 0.00803 0.00246 -0.00236
O23 0.00201 -0.00943 0.00079
O24 -0.00181 -0.00527 0.01726
O25 -0.00428 -0.00243 0.00923
O26 0.00211 0.00469 0.00491
O27 -0.00734 0.00290 -0.00649
Ti1 -0.00743 0.08324 0.01223
Ti2 -0.01615 0.10509 0.01910
Ti3 -0.00566 -0.00397 0.00542
Ti4 0.02116 0.00884 -0.04724
Ti5 -0.00668 0.01979 -0.01853
Ti6 0.01370 0.00706 -0.00107
Ti7 -0.01795 0.01022 -0.00544
Ti8 0.03250 -0.02638 -0.01919
Ti9 -0.09065 -0.31892 -0.00736
Sr1 0.01781 0.01826 0.01562
Sr2 -0.00216 0.03111 -0.01981
Sr3 0.01573 0.00235 0.01040
Sr4 -0.00025 -0.01655 0.01471
Sr5 -0.00050 -0.00401 0.00110
Hg1 0.00117 -0.01154 0.02089
Hg2 -0.00106 0.00575 0.00143
Hg3 -0.00660 0.03075 -0.02423
Pb1 0.00150 0.00639 0.01131

Ti9 moved by -0.00475 -0.01423 0.00000
O1 0.00978 -0.00309 -0.00115
O2 -0.00106 -0.01054 0.00117
O3 0.00151 0.00424 0.00143
O4 -0.00131 0.01720 0.00160
O5 0.00146 -0.02266 -0.00154
O6 0.00144 0.00414 -0.00421
O7 0.03629 0.03611 -0.01559
O8 0.00284 -0.06735 -0.00134
O9 -0.00104 -0.02180 0.00431
O10 -0.00886 -0.02238 0.00350
O11 0.00333 0.01980 0.00339
O12 -0.00014 0.01610 0.01401
O13 0.00205 -0.02911 -0.00018
O14 -0.00453 0.00170 0.00406
O15 -0.02076 0.03267 -0.01629
O16 0.02093 0.00189 -0.01614
O17 0.00815 -0.01424 -0.00068
O18 0.00707 0.00876 0.01709
O19 -0.00237 0.01137 0.01607
O20 0.00806 0.01973 0.00500
O21 0.00285 -0.02984 0.00845
O22 0.00566 -0.00006 -0.00002
O23 0.00176 0.00467 0.00643
O24 -0.00518 -0.00188 -0.00235
O25 -0.00157 0.00047 0.00071
O26 0.00303 0.01664 0.00790
O27 -0.00700 0.00526 -0.00278
Ti1 -0.01361 -0.11221 -0.00889
Ti2 -0.00887 -0.11425 -0.02690
Ti3 -0.00320 0.00936 -0.02055
Ti4 -0.06534 -0.00459 0.01685
Ti5 -0.00316 0.01360 -0.01145
Ti6 -0.00213 0.00303 -0.01559
Ti7 -0.01816 0.00769 -0.00207
Ti8 -0.03114 -0.01324 0.00598
Ti9 0.08292 0.28782 -0.00079
Sr1 -0.01757 -0.01263 -0.00090
Sr2 0.00692 -0.02601 0.03096
Sr3 -0.01275 -0.00570 -0.00825
Sr4 0.00843 0.01064 -0.01146
Sr5 -0.00077 0.00085 0.00338
Hg1 0.00809 0.01710 -0.01350
Hg2 -0.00061 -0.00221 -0.00152
Hg3 0.00866 -0.03201 0.02643
Pb1 -0.00015 -0.00500 0.00543

Ti9 moved by 0.00001 0.00018 0.01500
O1 0.01876 -0.00102 -0.02327
O2 -0.00102 -0.01766 -0.01523
O3 -0.00686 0.00575 -0.01910
O4 0.00765 0.00415 -0.00278
O5 0.00186 -0.03125 -0.01568
O6 0.01187 0.01169 -0.02670
O7 -0.00039 -0.00227 0.02367
O8 -0.00240 0.01900 0.04357
O9 0.02258 0.00881 0.03663
O10 -0.01843 0.00349 0.03396
O11 0.00249 0.02267 0.00666
O12 -0.01688 -0.00078 -0.00638
O13 -0.01630 -0.00644 0.05027
O14 0.00007 -0.01390 0.03782
O15 0.02199 -0.01108 0.02726
O16 0.03048 0.00997 -0.03934
O17 0.00651 -0.02513 -0.01824
O18 -0.00793 -0.00114 0.00041
O19 0.01043 0.00041 -0.00596
O20 0.00501 0.02385 0.00370
O21 -0.00142 0.00375 0.02643
O22 0.01585 0.00178 -0.02215
O23 0.00244 -0.00515 -0.00710
O24 -0.01731 0.00588 -0.02494
O25 -0.01087 0.00839 -0.01832
O26 0.00088 0.00836 -0.00611
O27 -0.01248 0.00559 -0.02062
Ti1 -0.00923 0.00562 -0.02187
Ti2 -0.01421 0.02562 -0.02363
Ti3 -0.00715 0.01695 0.02047
Ti4 -0.03897 -0.02987 0.07925
Ti5 -0.00529 0.01412 0.03153
Ti6 0.00419 0.01333 0.01874
Ti7 -0.02004 0.00758 0.03755
Ti8 0.00149 -0.04429 0.06527
Ti9 0.01746 -0.02762 -0.30521
Sr1 -0.00110 0.01030 -0.02887
Sr2 0.00549 -0.02847 0.00623
Sr3 -0.00025 0.01471 -0.03538
Sr4 0.00660 0.01535 0.04305
Sr5 0.00000 0.00131 0.01967
Hg1 0.00629 0.01884 0.03949
Hg2 -0.00256 -0.00306 0.01000
Hg3 0.00829 -0.03335 -0.00022
Pb1 0.00234 -0.00478 0.02553

Ti9 moved by -0.00001 -0.00018 -0.01500
O1 -0.00142 -0.00670 0.01901
O2 -0.00137 0.00295 0.02015
O3 0.00858 0.00333 0.01858
O4 0.00003 0.00327 0.00066
O5 -0.00086 0.00552 0.01517
O6 -0.01109 0.00123 0.02825
O7 0.03084 0.01426 -0.02841
O8 0.00676 -0.02701 -0.03481
O9 -0.01428 0.00742 -0.02734
O10 0.02759 -0.00318 -0.02927
O11 -0.00301 -0.02637 -0.00485
O12 -0.00767 0.00864 0.00557
O13 0.03429 0.01215 -0.05950
O14 0.00188 0.00608 -0.02686
O15 -0.01607 0.01481 -0.02540
O16 0.00361 -0.00912 0.01880
O17 0.00282 0.02391 0.02770
O18 -0.00075 0.00262 0.00753
O19 0.00388 0.00703 0.00615
O20 0.00137 -0.03547 0.00153
O21 -0.01127 -0.00304 -0.02331
O22 -0.00215 0.00068 0.01978
O23 0.00134 0.00033 0.01427
O24 0.01039 -0.01316 0.04016
O25 0.00502 -0.01026 0.02823
O26 0.00426 0.01300 0.01901
O27 -0.00182 0.00248 0.01141
Ti1 -0.01176 -0.03479 0.02474
Ti2 -0.01075 -0.03311 0.01671
Ti3 -0.00172 -0.01183 -0.03543
Ti4 -0.00490 0.03461 -0.11075
Ti5 -0.00457 0.01943 -0.06177
Ti6 0.00742 -0.00313 -0.03571
Ti7 -0.01607 0.01026 -0.04517
Ti8 0.00032 0.00429 -0.07821
Ti9 -0.02949 0.00257 0.30148
Sr1 0.00075 -0.00487 0.04347
Sr2 -0.00073 0.03375 0.00545
Sr3 0.00377 -0.01819 0.03788
Sr4 0.00152 -0.02191 -0.04058
Sr5 -0.00127 -0.00449 -0.01525
Hg1 0.00298 -0.01299 -0.03190
Hg2 0.00091 0.00659 -0.01014
Hg3 -0.00637 0.03215 0.00181
Pb1 -0.00098 0.00627 -0.00880

Sr1 moved by 0.01500 0.00001 -0.00001
O1 0.00950 -0.00395 -0.00204
O2 -0.00109 -0.00743 0.00274
O3 0.00102 0.00454 0.00023
O4 0.01200 0.00696 0.00171
O5 0.00479 -0.01097 0.00030
O6 -0.00021 0.00573 0.00140
O7 0.02388 0.00020 -0.00037
O8 0.00464 -0.00311 0.00659
O9 0.00958 0.01715 0.00425
O10 0.00321 0.00639 -0.00122
O11 -0.00148 -0.00257 0.00083
O12 -0.01304 0.00537 0.00393
O13 0.00759 -0.00006 -0.00561
O14 0.00065 -0.00407 0.00566
O15 0.00514 -0.00252 0.00279
O16 0.01726 0.00004 -0.00977
O17 0.00594 -0.00020 0.00506
O18 -0.00394 0.00081 0.00324
O19 0.00742 0.00372 0.00090
O20 0.00841 -0.00605 0.00187
O21 -0.00060 0.00025 0.00638
O22 0.00681 0.00109 -0.00123
O23 0.00186 -0.00228 0.00381
O24 -0.00299 -0.00331 0.00733
O25 -0.00222 -0.00118 0.00546
O26 0.00344 0.01056 0.00522
O27 -0.00754 0.00406 -0.00437
Ti1 0.03852 -0.01176 0.00486
Ti2 -0.02648 -0.00310 -0.00360
Ti3 -0.00395 0.00232 -0.00792
Ti4 -0.03489 0.00326 -0.01670
Ti5 -0.00453 0.01669 -0.01564
Ti6 -0.00400 0.00336 -0.00677
Ti7 -0.01818 0.00953 -0.00414
Ti8 -0.00739 -0.01915 -0.01231
Ti9 0.04290 -0.00978 -0.00437
Sr1 -0.11297 -0.01212 -0.00195
Sr2 0.01425 0.00217 0.00590
Sr3 0.00053 -0.00178 0.00178
Sr4 0.00508 -0.00297 0.00164
Sr5 -0.00062 -0.00159 0.00217
Hg1 0.01174 0.00423 0.00430
Hg2 -0.00005 0.00127 -0.00064
Hg3 -0.00075 -0.00031 0.00009
Pb1 0.00068 0.00060 0.00823

Sr1 moved by -0.01500 -0.00001 0.00001
O1 0.00789 -0.00373 -0.00234
O2 -0.00129 -0.00732 0.00215
O3 0.00065 0.00454 -0.00085
O4 -0.00418 0.00071 -0.00374
O5 -0.00373 -0.01481 -0.00078
O6 0.00109 0.00729 -0.00006
O7 0.00599 0.01226 -0.00428
O8 0.00167 -0.00600 0.00230
O9 -0.00458 -0.00092 0.00368
O10 0.00885 -0.00418 0.00272
O11 0.00093 -0.00129 0.00096
O12 -0.01195 0.00248 -0.00489
O13 0.00540 0.00360 0.00116
O14 0.00120 -0.00361 0.00516
O15 0.00109 0.00623 -0.00082
O16 0.01683 0.00084 -0.01082
O17 0.00338 -0.00105 0.00431
O18 -0.00474 0.00061 0.00474
O19 0.00690 0.00366 -0.00067
O20 -0.00206 -0.00543 0.00332
O21 -0.00986 -0.00018 -0.00170
O22 0.00690 0.00134 -0.00120
O23 0.00190 -0.00255 0.00335
O24 -0.00397 -0.00388 0.00768
O25 -0.00368 -0.00072 0.00444
O26 0.00169 0.01075 0.00761
O27 -0.00680 0.00406 -0.00490
Ti1 -0.05935 -0.01580 -0.00151
Ti2 0.00147 -0.00436 -0.00350
Ti3 -0.00490 0.00288 -0.00699
Ti4 -0.00898 0.00131 -0.01407
Ti5 -0.00529 0.01677 -0.01440
Ti6 0.01572 0.00678 -0.01014
Ti7 -0.01795 0.00833 -0.00330
Ti8 0.00935 -0.02060 -0.00078
Ti9 -0.05173 -0.01547 -0.00246
Sr1 0.11098 0.01734 0.01660
Sr2 -0.00946 0.00282 0.00549
Sr3 0.00300 -0.00167 0.00050
Sr4 0.00308 -0.00322 0.00174
Sr5 -0.00065 -0.00158 0.00229
Hg1 -0.00251 0.00135 0.00334
Hg2 -0.00162 0.00227 0.00054
Hg3 0.00259 -0.00069 0.00158
Pb1 0.00068 0.00086 0.00858

Sr1 moved by 0.00475 0.01423 0.00000
O1 0.01043 -0.00161 -0.00543
O2 -0.00100 -0.00690 0.00308
O3 0.00121 0.00332 0.00107
O4 0.01470 0.01718 0.00415
O5 0.00328 -0.00214 0.00631
O6 -0.00201 0.00398 0.00532
O7 0.01103 0.01937 -0.00743
O8 -0.00018 0.01828 0.00964
O9 0.01360 0.03028 0.00336
O10 0.01026 -0.00966 0.00533
O11 -0.00043 -0.01645 -0.00312
O12 -0.01053 0.01044 -0.00656
O13 0.00552 0.00309 -0.01110
O14 0.00034 -0.01679 0.00258
O15 0.00189 -0.00359 0.00591
O16 0.01808 0.00281 -0.01276
O17 0.00495 -0.00397 0.00243
O18 -0.00144 -0.00204 0.00783
O19 0.00501 0.00116 0.00543
O20 0.00466 0.00748 0.00799
O21 -0.00578 0.00496 -0.00335
O22 0.00611 -0.00007 -0.00018
O23 0.00182 -0.00173 0.00418
O24 -0.00458 -0.00126 0.00437
O25 -0.00118 -0.00446 0.00865
O26 0.00333 0.00750 0.00362
O27 -0.00765 0.00632 -0.00674
Ti1 0.00553 -0.00719 0.01906
Ti2 -0.01958 0.02783 -0.03568
Ti3 -0.00383 0.00672 -0.01086
Ti4 -0.02487 -0.01000 0.00508
Ti5 -0.00533 0.01390 -0.01234
Ti6 0.00161 -0.00663 0.01009
Ti7 -0.01762 0.01283 -0.00618
Ti8 -0.00603 0.00778 -0.03489
Ti9 0.02197 0.00041 0.00341
Sr1 -0.04902 -0.13888 0.00315
Sr2 0.00634 -0.00459 0.00088
Sr3 0.00105 0.01583 0.00515
Sr4 0.00437 -0.00029 0.00379
Sr5 -0.00060 -0.00176 0.00149
Hg1 0.00480 -0.00239 -0.00031
Hg2 -0.00031 0.00376 0.00152
Hg3 -0.00065 0.01705 0.00491
Pb1 0.00067 0.00018 0.00721

Sr1 moved by -0.00475 -0.01423 0.00000
O1 0.00698 -0.00606 0.00105
O2 -0.00139 -0.00786 0.00179
O3 0.00045 0.00575 -0.00170
O4 -0.00642 -0.00880 -0.00538
O5 -0.00229 -0.02378 -0.00683
O6 0.00292 0.00903 -0.00404
O7 0.01867 -0.00651 0.00256
O8 0.00473 -0.02755 -0.00077
O9 -0.00953 -0.01617 0.00518
O10 0.00165 0.01177 -0.00378
O11 -0.00016 0.01271 0.00491
O12 -0.01421 -0.00254 0.00557
O13 0.00756 0.00029 0.00664
O14 0.00154 0.00905 0.00825
O15 0.00443 0.00780 -0.00407
O16 0.01602 -0.00193 -0.00785
O17 0.00436 0.00266 0.00693
O18 -0.00723 0.00349 0.00017
O19 0.00930 0.00623 -0.00517
O20 0.00171 -0.01884 -0.00291
O21 -0.00492 -0.00494 0.00795
O22 0.00760 0.00250 -0.00225
O23 0.00195 -0.00308 0.00297
O24 -0.00238 -0.00594 0.01063
O25 -0.00474 0.00258 0.00120
O26 0.00180 0.01383 0.00921
O27 -0.00670 0.00180 -0.00254
Ti1 -0.02580 -0.02158 -0.01590
Ti2 -0.00554 -0.03476 0.02797
Ti3 -0.00500 -0.00151 -0.00405
Ti4 -0.01889 0.01460 -0.03589
Ti5 -0.00449 0.01956 -0.01769
Ti6 0.00995 0.01671 -0.02687
Ti7 -0.01851 0.00502 -0.00122
Ti8 0.00814 -0.04802 0.02244
Ti9 -0.03167 -0.02438 -0.01008
Sr1 0.04979 0.14505 0.01068
Sr2 -0.00151 0.00942 0.01081
Sr3 0.00253 -0.01954 -0.00303
Sr4 0.00377 -0.00589 -0.00040
Sr5 -0.00067 -0.00140 0.00299
Hg1 0.00439 0.00811 0.00773
Hg2 -0.00135 -0.00024 -0.00162
Hg3 0.00245 -0.01788 -0.00316
Pb1 0.00069 0.00127 0.00961

Sr1 moved by 0.00001 0.00018 0.01500
O1 0.01343 -0.00267 -0.01209
O2 -0.00134 -0.00941 -0.00303
O3 -0.00132 0.00505 -0.00555
O4 0.00857 0.00817 0.01570
O5 -0.00186 -0.00638 -0.00362
O6 0.00171 0.00867 -0.00159
O7 0.01058 0.00278 0.01367
O8 0.00287 0.00166 0.02060
O9 0.00817 0.00086 0.01987
O10 0.00111 0.00217 0.00882
O11 -0.00217 -0.00038 0.00594
O12 -0.00355 -0.00069 0.00141
O13 -0.00106 -0.00457 0.00419
O14 0.00122 -0.00290 0.01067
O15 0.00861 0.00326 0.01334
O16 0.02168 0.00136 -0.01997
O17 0.00423 -0.00675 -0.00087
O18 -0.00626 0.00310 0.00183
O19 0.00893 0.00554 -0.00308
O20 0.00323 -0.00068 -0.00237
O21 -0.00141 -0.00378 0.00722
O22 0.00963 0.00199 -0.00687
O23 0.00216 -0.00398 -0.00106
O24 -0.00839 -0.00279 -0.00211
O25 -0.00380 0.00051 0.00259
O26 0.00207 0.00537 0.00014
O27 -0.00964 0.00399 -0.01241
Ti1 -0.00675 -0.00381 -0.02980
Ti2 -0.01196 -0.03336 -0.00224
Ti3 -0.00520 0.00503 0.00220
Ti4 -0.02040 0.02001 0.02758
Ti5 -0.00595 0.01561 0.00188
Ti6 0.00446 0.02018 0.03291
Ti7 -0.01842 0.01070 0.00607
Ti8 -0.00195 -0.04307 -0.00770
Ti9 -0.00539 -0.00269 -0.03921
Sr1 -0.00995 -0.00018 -0.09776
Sr2 0.00238 -0.00356 0.01495
Sr3 0.00214 0.00328 -0.00332
Sr4 0.00393 -0.00077 0.00614
Sr5 -0.00056 -0.00224 0.00833
Hg1 0.00700 -0.00207 0.00895
Hg2 -0.00133 0.00332 0.00392
Hg3 -0.00079 0.00525 -0.00274
Pb1 0.00134 -0.00111 0.01854

Sr1 moved by -0.00001 -0.00018 -0.01500
O1 0.00397 -0.00501 0.00771
O2 -0.00105 -0.00532 0.00792
O3 0.00300 0.00402 0.00494
O4 -0.00049 0.00003 -0.01703
O5 0.00293 -0.01948 0.00382
O6 -0.00084 0.00436 0.00298
O7 0.01976 0.00917 -0.01828
O8 0.00137 -0.01084 -0.01176
O9 -0.00280 0.01576 -0.01190
O10 0.01090 -0.00011 -0.00719
O11 0.00159 -0.00341 -0.00409
O12 -0.02120 0.00856 -0.00204
O13 0.01427 0.00809 -0.00905
O14 0.00063 -0.00485 0.00007
O15 -0.00266 0.00044 -0.01149
O16 0.01240 -0.00047 -0.00059
O17 0.00509 0.00553 0.01024
O18 -0.00242 -0.00169 0.00612
O19 0.00539 0.00181 0.00328
O20 0.00311 -0.01064 0.00664
O21 -0.00922 0.00377 -0.00304
O22 0.00408 0.00044 0.00445
O23 0.00161 -0.00086 0.00820
O24 0.00145 -0.00439 0.01713
O25 -0.00208 -0.00240 0.00735
O26 0.00306 0.01592 0.01270
O27 -0.00471 0.00410 0.00313
Ti1 -0.01414 -0.02506 0.03247
Ti2 -0.01298 0.02652 -0.00471
Ti3 -0.00364 0.00018 -0.01710
Ti4 -0.02346 -0.01605 -0.05930
Ti5 -0.00387 0.01786 -0.03194
Ti6 0.00719 -0.00958 -0.04888
Ti7 -0.01771 0.00715 -0.01354
Ti8 0.00386 0.00287 -0.00551
Ti9 -0.00347 -0.02114 0.03318
Sr1 0.00920 0.00507 0.11241
Sr2 0.00240 0.00854 -0.00334
Sr3 0.00139 -0.00679 0.00565
Sr4 0.00422 -0.00544 -0.00274
Sr5 -0.00071 -0.00094 -0.00386
Hg1 0.00227 0.00766 -0.00152
Hg2 -0.00033 0.00024 -0.00404
Hg3 0.00259 -0.00616 0.00436
Pb1 0.00003 0.00260 -0.00177

Sr2 moved by 0.01500 0.00001 -0.00001
O1 0.00848 -0.00447 -0.00148
O2 0.00000 -0.00709 0.00247
O3 0.00117 0.00431 -0.00082
O4 0.00342 0.00363 -0.00005
O5 0.00060 -0.01284 -0.00029
O6 0.00065 0.00648 0.00042
O7 0.01708 0.00326 -0.00789
O8 0.00684 -0.00670 0.00504
O9 0.00282 0.00854 0.00292
O10 0.00638 0.00085 0.00093
O11 0.00095 -0.00164 0.00137
O12 -0.01156 0.00395 -0.00010
O13 0.01349 -0.00066 -0.00327
O14 0.00022 -0.00233 0.00574
O15 0.00938 -0.00257 -0.00269
O16 0.01796 -0.00040 -0.01492
O17 0.00396 -0.00155 0.00452
O18 0.00128 0.00276 0.00562
O19 0.00629 0.00892 -0.00327
O20 -0.00555 -0.00625 0.00183
O21 -0.00588 -0.00359 0.00388
O22 0.00682 0.00131 -0.00058
O23 0.00596 -0.00255 0.00406
O24 0.00016 -0.00348 0.01246
O25 -0.00282 -0.00083 0.00519
O26 0.00260 0.01068 0.00645
O27 -0.00665 0.00421 -0.00413
Ti1 -0.02238 -0.01362 -0.00182
Ti2 0.03386 -0.00485 -0.00339
Ti3 -0.01726 0.00354 -0.00917
Ti4 0.02911 0.00130 -0.01535
Ti5 -0.01717 0.01746 -0.01731
Ti6 0.00587 0.00536 -0.00892
Ti7 -0.01784 0.00873 -0.00375
Ti8 0.00100 -0.02026 -0.00634
Ti9 -0.01648 -0.01269 -0.00011
Sr1 0.01169 0.00290 0.00741
Sr2 -0.09672 0.01226 0.01568
Sr3 0.00026 -0.00207 0.00142
Sr4 0.00225 -0.00344 0.00193
Sr5 0.00036 -0.00155 0.00235
Hg1 0.00467 0.00283 0.00341
Hg2 -0.00078 0.00184 -0.00029
Hg3 0.00184 -0.00027 0.00096
Pb1 0.01358 0.00058 0.00997

Sr2 moved by -0.01500 -0.00001 0.00001
O1 0.00894 -0.00320 -0.00290
O2 -0.00239 -0.00766 0.00243
O3 0.00048 0.00476 0.00020
O4 0.00424 0.00383 -0.00215
O5 0.00042 -0.01290 -0.00028
O6 0.00025 0.00653 0.00093
O7 0.01348 0.00869 0.00334
O8 -0.00252 -0.00247 0.00388
O9 0.00252 0.00815 0.00498
O10 0.00562 0.00125 0.00063
O11 -0.00152 -0.00217 0.00043
O12 -0.01314 0.00384 -0.00093
O13 0.00017 0.00399 -0.00110
O14 0.00163 -0.00542 0.00503
O15 -0.00375 0.00650 0.00492
O16 0.01583 0.00117 -0.00575
O17 0.00537 0.00035 0.00487
O18 -0.00964 -0.00104 0.00234
O19 0.00780 -0.00150 0.00354
O20 0.01263 -0.00522 0.00347
O21 -0.00517 0.00372 0.00087
O22 0.00691 0.00112 -0.00187
O23 -0.00219 -0.00225 0.00304
O24 -0.00687 -0.00380 0.00250
O25 -0.00308 -0.00106 0.00471
O26 0.00253 0.01061 0.00640
O27 -0.00771 0.00390 -0.00516
Ti1 0.00145 -0.01515 0.00470
Ti2 -0.05885 -0.00135 -0.00338
Ti3 0.00844 0.00139 -0.00565
Ti4 -0.07299 0.00191 -0.01593
Ti5 0.00734 0.01613 -0.01255
Ti6 0.00578 0.00485 -0.00779
Ti7 -0.01830 0.00914 -0.00369
Ti8 0.00098 -0.01967 -0.00667
Ti9 0.00758 -0.01122 -0.00634
Sr1 -0.01202 0.00253 0.00747
Sr2 0.10073 -0.00729 -0.00439
Sr3 0.00326 -0.00150 0.00081
Sr4 0.00590 -0.00269 0.00149
Sr5 -0.00163 -0.00163 0.00212
Hg1 0.00456 0.00281 0.00403
Hg2 -0.00088 0.00170 0.00021
Hg3 -0.00002 -0.00067 0.00071
Pb1 -0.01223 0.00100 0.00650

Sr2 moved by 0.00475 0.01423 0.00000
O1 0.01078 -0.00119 -0.00460
O2 -0.00078 -0.01020 0.00016
O3 0.00279 0.00189 0.00330
O4 0.00481 0.00605 -0.00377
O5 0.00025 -0.01222 0.00030
O6 0.00005 0.00523 0.00191
O7 0.01529 0.00778 -0.01322
O8 0.00296 0.00388 0.01293
O9 0.00666 0.00498 0.00900
O10 0.00466 -0.00325 0.00429
O11 0.00034 -0.00565 -0.00128
O12 -0.01260 0.00709 -0.00238
O13 0.00540 0.00703 -0.00165
O14 0.00027 -0.01753 0.00177
O15 -0.00091 0.01128 0.00285
O16 0.01672 0.00515 -0.01996
O17 0.00492 -0.01521 0.00058
O18 0.00082 0.00868 0.00713
O19 0.01351 -0.00092 0.00398
O20 0.00100 0.01850 0.00652
O21 -0.01120 -0.00622 0.00545
O22 0.00271 -0.00236 0.00371
O23 0.00298 0.01124 0.00849
O24 -0.00447 0.00092 0.00004
O25 -0.00228 -0.00243 0.00646
O26 0.00268 0.01114 0.00701
O27 -0.00724 0.00686 -0.00547
Ti1 -0.01469 -0.02369 0.01814
Ti2 0.00028 0.00285 0.00885
Ti3 -0.00905 0.03537 -0.04033
Ti4 -0.00603 0.00849 0.00000
Ti5 -0.00802 0.00333 0.00278
Ti6 0.00513 0.00282 -0.00635
Ti7 -0.01773 0.01228 -0.00740
Ti8 0.00019 -0.01598 -0.00991
Ti9 -0.00733 0.01586 -0.03184
Sr1 0.00325 -0.00405 0.00163
Sr2 -0.01995 -0.10842 0.00781
Sr3 0.00123 0.01574 0.00610
Sr4 0.00386 0.01662 0.00683
Sr5 -0.00043 0.00090 0.00427
Hg1 0.00434 0.00232 0.00233
Hg2 -0.00088 0.00167 -0.00118
Hg3 0.00125 0.00228 0.00280
Pb1 0.00444 -0.00889 0.00199

Sr2 moved by -0.00475 -0.01423 0.00000
O1 0.00663 -0.00648 0.00022
O2 -0.00161 -0.00459 0.00473
O3 -0.00111 0.00718 -0.00388
O4 0.00286 0.00143 0.00159
O5 0.00077 -0.01353 -0.00087
O6 0.00085 0.00777 -0.00057
O7 0.01516 0.00431 0.00869
O8 0.00137 -0.01316 -0.00400
O9 -0.00134 0.01169 -0.00113
O10 0.00735 0.00536 -0.00275
O11 -0.00091 0.00187 0.00309
O12 -0.01210 0.00069 0.00135
O13 0.00823 -0.00409 -0.00250
O14 0.00155 0.00985 0.00899
O15 0.00670 -0.00750 -0.00071
O16 0.01717 -0.00453 -0.00079
O17 0.00442 0.01391 0.00882
O18 -0.00865 -0.00564 0.00053
O19 0.00082 0.00854 -0.00381
O20 0.00541 -0.03002 -0.00130
O21 0.00019 0.00586 -0.00053
O22 0.01099 0.00478 -0.00608
O23 0.00081 -0.01585 -0.00147
O24 -0.00243 -0.00824 0.01489
O25 -0.00362 0.00053 0.00345
O26 0.00245 0.01017 0.00583
O27 -0.00712 0.00126 -0.00382
Ti1 -0.00631 -0.00509 -0.01523
Ti2 -0.02462 -0.01024 -0.01579
Ti3 0.00003 -0.02982 0.02480
Ti4 -0.03849 -0.00387 -0.03114
Ti5 -0.00174 0.03024 -0.03271
Ti6 0.00652 0.00740 -0.01036
Ti7 -0.01839 0.00560 -0.00008
Ti8 0.00179 -0.02396 -0.00309
Ti9 -0.00145 -0.04020 0.02588
Sr1 -0.00363 0.00963 0.01295
Sr2 0.02400 0.11264 0.00399
Sr3 0.00225 -0.01906 -0.00370
Sr4 0.00434 -0.02304 -0.00356
Sr5 -0.00084 -0.00406 0.00019
Hg1 0.00489 0.00332 0.00511
Hg2 -0.00078 0.00187 0.00110
Hg3 0.00057 -0.00322 -0.00112
Pb1 -0.00301 0.01026 0.01484

Sr2 moved by 0.00001 0.00018 0.01500
O1 0.01421 -0.00244 -0.01245
O2 -0.00170 -0.01344 -0.00373
O3 -0.00121 0.00649 -0.00294
O4 0.00724 0.00452 -0.00915
O5 0.00063 -0.01476 -0.00463
O6 0.00305 0.00704 -0.00492
O7 0.00931 -0.00142 -0.00370
O8 0.00201 0.00583 -0.00383
O9 -0.00018 0.01101 0.00081
O10 0.00754 0.00259 -0.00150
O11 0.00073 -0.00848 -0.00470
O12 -0.01719 0.00498 -0.00993
O13 0.00116 -0.00087 0.01313
O14 0.00168 -0.00291 0.01103
O15 0.00316 0.00617 0.01987
O16 0.00883 -0.00477 -0.00546
O17 0.00449 0.00123 0.01062
O18 0.00297 -0.00005 0.01899
O19 -0.00076 0.00449 0.01428
O20 0.00445 0.00003 0.01967
O21 0.00115 0.00012 0.01612
O22 0.00883 0.00399 -0.00357
O23 0.00168 0.00367 0.00585
O24 0.00100 -0.00740 0.01001
O25 -0.00490 -0.00021 -0.00040
O26 0.00213 0.00862 0.00140
O27 -0.01057 0.00465 -0.01315
Ti1 -0.01231 -0.00111 0.03934
Ti2 -0.02023 0.00868 -0.03924
Ti3 -0.00474 -0.02803 -0.00890
Ti4 -0.02034 0.01256 -0.05275
Ti5 -0.00434 0.03097 0.02781
Ti6 0.00618 0.00417 0.00849
Ti7 -0.01822 0.01138 0.00639
Ti8 0.00129 -0.01798 0.00463
Ti9 -0.00204 -0.03943 -0.00297
Sr1 0.00005 -0.00268 0.01646
Sr2 0.01268 -0.00064 -0.09816
Sr3 0.00250 0.00316 -0.00287
Sr4 0.00377 0.00247 -0.00295
Sr5 -0.00059 0.00071 0.00663
Hg1 0.00449 0.00197 0.01134
Hg2 -0.00117 0.00056 0.00637
Hg3 0.00174 0.00125 0.00545
Pb1 0.00147 -0.00665 0.01723

Sr2 moved by -0.00001 -0.00018 -0.01500
O1 0.00317 -0.00523 0.00809
O2 -0.00068 -0.00128 0.00863
O3 0.00288 0.00256 0.00231
O4 0.00043 0.00293 0.00695
O5 0.00039 -0.01097 0.00407
O6 -0.00216 0.00597 0.00627
O7 0.02103 0.01337 -0.00051
O8 0.00229 -0.01492 0.01318
O9 0.00551 0.00569 0.00712
O10 0.00445 -0.00048 0.00309
O11 -0.00130 0.00464 0.00650
O12 -0.00753 0.00280 0.00888
O13 0.01211 0.00438 -0.01739
O14 0.00016 -0.00480 -0.00020
O15 0.00230 -0.00188 -0.01696
O16 0.02518 0.00552 -0.01564
O17 0.00482 -0.00251 -0.00132
O18 -0.01169 0.00150 -0.01114
O19 0.01508 0.00295 -0.01416
O20 0.00193 -0.01152 -0.01446
O21 -0.01195 0.00001 -0.01126
O22 0.00490 -0.00158 0.00111
O23 0.00214 -0.00819 0.00002
O24 -0.00786 0.00002 0.00448
O25 -0.00100 -0.00168 0.01030
O26 0.00300 0.01267 0.01143
O27 -0.00378 0.00347 0.00389
Ti1 -0.00865 -0.02722 -0.03570
Ti2 -0.00476 -0.01611 0.03174
Ti3 -0.00408 0.03360 -0.00579
Ti4 -0.02356 -0.00786 0.02223
Ti5 -0.00549 0.00210 -0.05864
Ti6 0.00548 0.00606 -0.02521
Ti7 -0.01791 0.00648 -0.01383
Ti8 0.00070 -0.02195 -0.01766
Ti9 -0.00679 0.01497 -0.00366
Sr1 -0.00037 0.00811 -0.00182
Sr2 -0.00740 0.00492 0.11035
Sr3 0.00103 -0.00665 0.00506
Sr4 0.00438 -0.00866 0.00643
Sr5 -0.00068 -0.00389 -0.00216
Hg1 0.00475 0.00365 -0.00388
Hg2 -0.00048 0.00300 -0.00647
Hg3 0.00008 -0.00216 -0.00379
Pb1 -0.00012 0.00821 -0.00043

Sr3 moved by 0.01500 0.00001 -0.00001
O1 0.00847 -0.00403 -0.00233
O2 -0.00120 -0.00731 0.00269
O3 0.00150 0.00468 0.00013
O4 0.00371 0.00379 -0.00040
O5 0.00193 -0.01244 0.00024
O6 -0.00049 0.00605 0.00137
O7 0.01778 0.00985 -0.00582
O8 0.00123 -0.00502 0.00487
O9 0.00799 0.00498 0.00393
O10 0.00448 -0.00010 -0.00392
O11 0.00381 -0.00370 0.00146
O12 -0.01182 0.00373 -0.00065
O13 0.00614 0.00721 -0.00441
O14 -0.00909 -0.00450 0.00400
O15 0.00518 0.00153 0.00174
O16 0.01718 0.00021 -0.00942
O17 0.01001 -0.00151 0.00608
O18 0.00174 -0.00318 0.00225
O19 0.00594 0.00054 -0.00642
O20 0.00266 -0.00700 0.00203
O21 0.00025 0.00177 0.00412
O22 0.00659 0.00071 -0.00002
O23 0.00284 -0.00156 0.00423
O24 -0.00302 -0.00396 0.00717
O25 -0.00200 -0.00105 0.00597
O26 0.00268 0.01089 0.00647
O27 -0.00693 0.00409 -0.00418
Ti1 -0.02317 -0.01150 0.00043
Ti2 0.03804 -0.00429 -0.00257
Ti3 -0.01614 0.00335 -0.01065
Ti4 -0.03491 0.00350 -0.01664
Ti5 -0.00445 0.01651 -0.01570
Ti6 0.00579 0.00481 -0.00873
Ti7 -0.01782 0.00896 -0.00471
Ti8 -0.00883 -0.01804 -0.01201
Ti9 0.04354 -0.01255 -0.00500
Sr1 -0.00140 0.00236 0.00768
Sr2 0.00089 0.00245 0.00658
Sr3 -0.08991 -0.00019 0.02237
Sr4 0.01546 -0.00294 0.00123
Sr5 -0.00068 -0.00150 0.00185
Hg1 0.00532 0.00329 0.00394
Hg2 -0.00076 0.00183 -0.00052
Hg3 0.00934 -0.00191 0.00243
Pb1 0.00211 0.00126 0.00887

Sr3 moved by -0.01500 -0.00001 0.00001
O1 0.00893 -0.00365 -0.00206
O2 -0.00119 -0.00744 0.00220
O3 0.00016 0.00439 -0.00074
O4 0.00394 0.00371 -0.00181
O5 -0.00090 -0.01331 -0.00082
O6 0.00138 0.00695 -0.00002
O7 0.01282 0.00190 0.00121
O8 0.00311 -0.00415 0.00397
O9 -0.00291 0.01188 0.00411
O10 0.00781 0.00227 0.00556
O11 -0.00438 -0.00014 0.00035
O12 -0.01289 0.00405 -0.00038
O13 0.00688 -0.00351 0.00006
O14 0.01057 -0.00318 0.00672
O15 0.00046 0.00194 0.00017
O16 0.01692 0.00067 -0.01118
O17 -0.00067 0.00028 0.00324
O18 -0.01015 0.00440 0.00553
O19 0.00818 0.00683 0.00672
O20 0.00370 -0.00444 0.00322
O21 -0.01076 -0.00126 0.00060
O22 0.00714 0.00173 -0.00241
O23 0.00092 -0.00326 0.00292
O24 -0.00394 -0.00323 0.00783
O25 -0.00389 -0.00084 0.00394
O26 0.00245 0.01041 0.00635
O27 -0.00742 0.00403 -0.00511
Ti1 0.00228 -0.01689 0.00252
Ti2 -0.06301 -0.00413 -0.00501
Ti3 0.00731 0.00198 -0.00410
Ti4 -0.00893 0.00068 -0.01423
Ti5 -0.00537 0.01695 -0.01434
Ti6 0.00585 0.00541 -0.00796
Ti7 -0.01831 0.00891 -0.00274
Ti8 0.01080 -0.02200 -0.00117
Ti9 -0.05247 -0.01048 -0.00103
Sr1 0.00107 0.00308 0.00692
Sr2 0.00389 0.00252 0.00509
Sr3 0.09372 -0.00340 -0.01993
Sr4 -0.00731 -0.00317 0.00191
Sr5 -0.00059 -0.00168 0.00263
Hg1 0.00393 0.00235 0.00351
Hg2 -0.00090 0.00171 0.00041
Hg3 -0.00752 0.00093 -0.00056
Pb1 -0.00076 0.00021 0.00792

Sr3 moved by 0.00475 0.01423 0.00000
O1 0.00743 -0.00537 -0.00076
O2 -0.00123 -0.00684 0.00299
O3 0.00041 0.00667 -0.00200
O4 0.00142 0.00088 0.00340
O5 0.00086 -0.01517 -0.00183
O6 0.00097 0.00818 -0.00206
O7 0.01938 0.00157 0.00237
O8 0.00228 -0.01733 0.00054
O9 -0.00125 0.01750 0.00283
O10 0.00377 0.00834 -0.00809
O11 0.00060 0.01141 0.00511
O12 -0.01043 -0.00013 0.00333
O13 0.01306 -0.00316 -0.00058
O14 -0.00224 0.02024 0.00957
O15 0.00073 0.00429 0.00090
O16 0.01476 -0.00306 -0.00491
O17 0.00645 0.01174 0.01162
O18 -0.00894 0.00922 0.00211
O19 0.00492 0.00371 -0.01129
O20 0.00319 -0.01990 -0.00101
O21 0.00021 0.00691 0.00592
O22 0.00851 0.00372 -0.00343
O23 0.00200 -0.00518 0.00165
O24 -0.00069 -0.00640 0.01203
O25 -0.00311 0.00176 0.00332
O26 0.00252 0.01164 0.00679
O27 -0.00678 0.00277 -0.00357
Ti1 -0.01172 0.01650 -0.03122
Ti2 0.00608 0.00106 0.01082
Ti3 -0.00607 -0.01080 0.00971
Ti4 -0.02932 0.03244 -0.04773
Ti5 -0.00420 0.02077 -0.01908
Ti6 0.00581 0.00785 -0.01182
Ti7 -0.01869 0.00673 -0.00164
Ti8 0.00080 -0.03232 0.00930
Ti9 0.00710 -0.00711 0.01182
Sr1 -0.00063 0.02044 0.01205
Sr2 0.00166 0.01984 0.01044
Sr3 -0.02586 -0.11621 0.00310
Sr4 0.00787 -0.00936 -0.00404
Sr5 -0.00058 -0.00176 0.00104
Hg1 0.00519 0.00551 0.00549
Hg2 -0.00095 0.00134 -0.00112
Hg3 0.00344 -0.00768 -0.00332
Pb1 0.00126 0.00480 0.01128

Sr3 moved by -0.00475 -0.01423 0.00000
O1 0.00996 -0.00231 -0.00362
O2 -0.00116 -0.00790 0.00191
O3 0.00126 0.00240 0.00139
O4 0.00625 0.00659 -0.00565
O5 0.00016 -0.01055 0.00127
O6 -0.00009 0.00483 0.00341
O7 0.01101 0.00997 -0.00689
O8 0.00202 0.00824 0.00828
O9 0.00639 -0.00061 0.00530
O10 0.00836 -0.00602 0.00974
O11 -0.00116 -0.01542 -0.00317
O12 -0.01430 0.00792 -0.00439
O13 0.00021 0.00707 -0.00386
O14 0.00407 -0.02802 0.00121
O15 0.00458 -0.00196 0.00129
O16 0.01933 0.00394 -0.01563
O17 0.00291 -0.01282 -0.00231
O18 0.00042 -0.00795 0.00567
O19 0.00934 0.00353 0.01155
O20 0.00319 0.00837 0.00627
O21 -0.01019 -0.00522 -0.00153
O22 0.00521 -0.00130 0.00099
O23 0.00176 0.00032 0.00549
O24 -0.00624 -0.00078 0.00301
O25 -0.00277 -0.00366 0.00660
O26 0.00261 0.00965 0.00603
O27 -0.00757 0.00535 -0.00571
Ti1 -0.00907 -0.04553 0.03486
Ti2 -0.03172 -0.00809 -0.01819
Ti3 -0.00269 0.01612 -0.02450
Ti4 -0.01472 -0.02774 0.01624
Ti5 -0.00561 0.01271 -0.01099
Ti6 0.00584 0.00236 -0.00487
Ti7 -0.01744 0.01114 -0.00581
Ti8 0.00115 -0.00770 -0.02244
Ti9 -0.01539 -0.01715 -0.01801
Sr1 0.00026 -0.01474 0.00269
Sr2 0.00316 -0.01512 0.00108
Sr3 0.02921 0.11263 -0.00101
Sr4 0.00035 0.00308 0.00746
Sr5 -0.00069 -0.00142 0.00343
Hg1 0.00405 0.00011 0.00196
Hg2 -0.00071 0.00222 0.00102
Hg3 -0.00166 0.00680 0.00496
Pb1 0.00010 -0.00331 0.00550

Sr3 moved by 0.00001 0.00018 0.01500
O1 0.01145 -0.00320 -0.00901
O2 -0.00112 -0.00928 -0.00269
O3 -0.00342 0.00516 -0.00942
O4 0.00632 0.00715 -0.00380
O5 -0.00031 -0.01822 -0.00507
O6 0.00500 0.00718 -0.00839
O7 0.00783 0.00661 0.01120
O8 0.00303 -0.00315 0.01032
O9 0.00453 0.01113 0.01708
O10 -0.00249 -0.00295 0.00265
O11 -0.00158 0.00412 0.00752
O12 -0.01445 0.00602 -0.00386
O13 -0.00105 0.00311 0.01232
O14 0.00423 0.00252 0.02293
O15 0.01226 0.00024 0.01653
O16 0.01934 0.00271 -0.01321
O17 0.00434 0.00684 0.00113
O18 -0.00437 0.00296 0.01617
O19 -0.00254 -0.00499 -0.00090
O20 0.00340 -0.00412 0.00765
O21 -0.00022 -0.00109 0.01707
O22 0.01307 0.00225 -0.01192
O23 0.00174 -0.00891 -0.00243
O24 -0.00604 -0.00073 0.00424
O25 -0.00665 0.00029 -0.00421
O26 0.00197 0.00832 0.00095
O27 -0.00886 0.00441 -0.01010
Ti1 -0.01130 -0.04794 0.00065
Ti2 -0.01835 0.00897 -0.03845
Ti3 -0.00401 0.01798 0.03530
Ti4 -0.02112 -0.02877 -0.01577
Ti5 -0.00503 0.01923 -0.00357
Ti6 0.00463 0.00644 0.00316
Ti7 -0.01826 0.00802 0.01327
Ti8 0.00156 -0.00648 0.03553
Ti9 -0.00946 -0.00060 -0.03998
Sr1 0.00047 0.00707 0.00280
Sr2 0.00268 0.00773 0.00189
Sr3 0.02275 -0.00806 -0.11451
Sr4 0.00306 -0.00919 0.01060
Sr5 -0.00050 -0.00237 0.00895
Hg1 0.00469 0.00504 0.00848
Hg2 -0.00124 0.00054 0.00636
Hg3 0.00270 -0.00612 0.00679
Pb1 0.00126 0.00416 0.01576

Sr3 moved by -0.00001 -0.00018 -0.01500
O1 0.00595 -0.00448 0.00464
O2 -0.00126 -0.00549 0.00758
O3 0.00510 0.00392 0.00883
O4 0.00135 0.00036 0.00163
O5 0.00132 -0.00754 0.00450
O6 -0.00410 0.00580 0.00972
O7 0.02248 0.00517 -0.01564
O8 0.00131 -0.00594 -0.00140
O9 0.00046 0.00608 -0.00836
O10 0.01454 0.00513 -0.00067
O11 0.00091 -0.00825 -0.00430
O12 -0.01025 0.00177 0.00286
O13 0.01430 0.00064 -0.01681
O14 -0.00242 -0.01028 -0.01214
O15 -0.00625 0.00339 -0.01448
O16 0.01476 -0.00184 -0.00741
O17 0.00499 -0.00795 0.00731
O18 -0.00390 -0.00209 -0.00913
O19 0.01696 0.01241 0.00089
O20 0.00295 -0.00738 -0.00248
O21 -0.01060 0.00138 -0.01240
O22 0.00061 0.00019 0.00952
O23 0.00202 0.00412 0.00957
O24 -0.00091 -0.00649 0.01074
O25 0.00076 -0.00219 0.01411
O26 0.00316 0.01301 0.01189
O27 -0.00548 0.00371 0.00082
Ti1 -0.00960 0.01882 0.00215
Ti2 -0.00654 -0.01593 0.03173
Ti3 -0.00483 -0.01316 -0.05098
Ti4 -0.02272 0.03356 -0.01494
Ti5 -0.00479 0.01423 -0.02647
Ti6 0.00701 0.00377 -0.01988
Ti7 -0.01787 0.00984 -0.02075
Ti8 0.00039 -0.03310 -0.04780
Ti9 0.00054 -0.02372 0.03316
Sr1 -0.00079 -0.00157 0.01176
Sr2 0.00210 -0.00284 0.00983
Sr3 -0.01936 0.00467 0.11614
Sr4 0.00511 0.00307 -0.00723
Sr5 -0.00077 -0.00079 -0.00450
Hg1 0.00455 0.00061 -0.00104
Hg2 -0.00043 0.00299 -0.00645
Hg3 -0.00086 0.00514 -0.00513
Pb1 0.00010 -0.00271 0.00104

Sr4 moved by 0.01500 0.00001 -0.00001
O1 0.00883 -0.00397 -0.00101
O2 0.00300 -0.00530 0.00164
O3 0.00388 0.00703 0.00571
O4 0.00397 0.00360 -0.00133
O5 0.00055 -0.01288 -0.00028
O6 0.00116 0.00642 0.00021
O7 0.01564 0.00607 -0.00170
O8 0.00346 -0.00491 0.00435
O9 0.00250 0.00885 0.00295
O10 0.00667 0.00099 0.00040
O11 -0.00029 -0.00194 0.00087
O12 -0.01218 0.00389 -0.00024
O13 0.01010 0.00149 -0.00545
O14 0.00659 -0.00354 0.00498
O15 0.00315 0.00187 0.00036
O16 0.01835 0.00408 -0.01286
O17 -0.00460 -0.00035 0.00559
O18 -0.00587 -0.00495 0.00556
O19 0.01270 0.00133 0.00029
O20 0.00232 -0.00484 0.00280
O21 -0.00535 0.00225 0.00574
O22 0.01420 0.00516 0.00156
O23 0.00139 -0.00396 0.00314
O24 0.00479 -0.00133 0.00937
O25 -0.00335 -0.00081 0.00386
O26 0.00365 0.01033 0.00590
O27 -0.00685 0.00422 -0.00477
Ti1 -0.01016 -0.01407 0.00153
Ti2 -0.02453 -0.00439 -0.00251
Ti3 0.04330 0.00385 -0.00709
Ti4 0.02953 0.00310 -0.01514
Ti5 -0.01822 0.01770 -0.01796
Ti6 0.00595 0.00551 -0.00859
Ti7 -0.03072 0.00835 -0.00014
Ti8 0.00120 -0.02030 -0.00583
Ti9 -0.01615 -0.01280 -0.00075
Sr1 0.00084 0.00274 0.00716
Sr2 0.00056 0.00278 0.00551
Sr3 0.01315 -0.00164 0.00022
Sr4 -0.09867 -0.01228 -0.00905
Sr5 0.01111 -0.00179 0.00230
Hg1 0.00466 0.00279 0.00405
Hg2 0.00009 0.00162 -0.00010
Hg3 0.00091 -0.00051 0.00108
Pb1 -0.00130 0.00053 0.00771

Sr4 moved by -0.01500 -0.00001 0.00001
O1 0.00858 -0.00372 -0.00338
O2 -0.00541 -0.00942 0.00320
O3 -0.00199 0.00198 -0.00636
O4 0.00369 0.00388 -0.00086
O5 0.00047 -0.01287 -0.00027
O6 -0.00025 0.00658 0.00113
O7 0.01468 0.00580 -0.00289
O8 0.00087 -0.00423 0.00451
O9 0.00283 0.00783 0.00494
O10 0.00533 0.00112 0.00117
O11 -0.00028 -0.00186 0.00093
O12 -0.01253 0.00389 -0.00079
O13 0.00345 0.00228 0.00110
O14 -0.00474 -0.00422 0.00583
O15 0.00285 0.00175 0.00161
O16 0.01548 -0.00309 -0.00771
O17 0.01473 -0.00093 0.00376
O18 -0.00304 0.00635 0.00236
O19 0.00197 0.00575 -0.00006
O20 0.00404 -0.00672 0.00239
O21 -0.00576 -0.00193 -0.00089
O22 -0.00083 -0.00302 -0.00425
O23 0.00238 -0.00083 0.00402
O24 -0.01138 -0.00551 0.00557
O25 -0.00255 -0.00107 0.00605
O26 0.00149 0.01097 0.00694
O27 -0.00750 0.00390 -0.00451
Ti1 -0.01077 -0.01461 0.00148
Ti2 -0.00038 -0.00254 -0.00470
Ti3 -0.05220 0.00024 -0.00818
Ti4 -0.07341 0.00254 -0.01536
Ti5 0.00841 0.01558 -0.01203
Ti6 0.00570 0.00471 -0.00812
Ti7 -0.00541 0.00960 -0.00719
Ti8 0.00079 -0.01963 -0.00717
Ti9 0.00724 -0.01143 -0.00581
Sr1 -0.00117 0.00277 0.00746
Sr2 0.00421 0.00205 0.00612
Sr3 -0.00963 -0.00196 0.00230
Sr4 0.10597 0.00599 0.01271
Sr5 -0.01238 -0.00131 0.00191
Hg1 0.00458 0.00285 0.00341
Hg2 -0.00176 0.00192 0.00001
Hg3 0.00091 -0.00042 0.00057
Pb1 0.00266 0.00098 0.00910

Sr4 moved by 0.00475 0.01423 0.00000
O1 0.00451 -0.00758 0.00263
O2 0.00072 0.00262 0.01095
O3 0.00169 0.00723 -0.00738
O4 0.00330 0.00229 0.00015
O5 0.00084 -0.01239 0.00014
O6 0.00106 0.00932 -0.00142
O7 0.01324 0.00307 0.00199
O8 0.00263 -0.00740 0.00209
O9 0.00076 0.01111 0.00037
O10 0.00639 0.00400 -0.00069
O11 -0.00038 -0.00113 0.00158
O12 -0.01183 0.00260 0.00076
O13 0.01007 0.00691 -0.00979
O14 0.00292 0.00914 0.00927
O15 0.00685 -0.00213 0.00525
O16 0.02284 -0.00420 -0.00722
O17 0.00109 0.02401 0.00930
O18 -0.01105 -0.00819 0.00667
O19 0.00483 0.00952 -0.00123
O20 0.00254 -0.01868 -0.00051
O21 -0.00465 0.00515 -0.00301
O22 0.01638 0.01089 0.00141
O23 0.00224 -0.01718 -0.00060
O24 0.00418 0.00281 0.01012
O25 -0.00417 0.00130 0.00157
O26 0.00271 0.00696 0.00426
O27 -0.00562 0.00038 -0.00174
Ti1 -0.01046 -0.01101 -0.00234
Ti2 -0.01648 0.02699 -0.03370
Ti3 0.01256 0.00883 0.00724
Ti4 -0.00563 0.00897 -0.00400
Ti5 -0.01067 0.04582 -0.04651
Ti6 0.00644 0.00901 -0.01124
Ti7 -0.02153 -0.00078 0.01480
Ti8 0.00186 -0.02259 -0.00373
Ti9 -0.00889 -0.02570 0.01538
Sr1 0.00028 0.00550 0.00944
Sr2 0.00143 0.02263 0.01084
Sr3 0.00546 -0.00792 -0.00495
Sr4 -0.03740 -0.12155 -0.00135
Sr5 0.00339 -0.00802 -0.00314
Hg1 0.00490 0.00263 0.00273
Hg2 -0.00061 0.00406 0.00171
Hg3 0.00098 -0.00083 -0.00021
Pb1 0.00027 0.02358 0.01416

Sr4 moved by -0.00475 -0.01423 0.00000
O1 0.01287 -0.00010 -0.00695
O2 -0.00307 -0.01721 -0.00608
O3 -0.00002 0.00174 0.00671
O4 0.00437 0.00518 -0.00234
O5 0.00018 -0.01334 -0.00069
O6 -0.00015 0.00368 0.00276
O7 0.01709 0.00880 -0.00661
O8 0.00171 -0.00170 0.00678
O9 0.00457 0.00557 0.00752
O10 0.00561 -0.00188 0.00226
O11 -0.00019 -0.00269 0.00023
O12 -0.01288 0.00518 -0.00178
O13 0.00349 -0.00287 0.00566
O14 -0.00107 -0.01707 0.00171
O15 -0.00086 0.00574 -0.00332
O16 0.01123 0.00545 -0.01351
O17 0.00826 -0.02526 0.00005
O18 0.00223 0.00925 0.00136
O19 0.00995 -0.00302 0.00167
O20 0.00378 0.00722 0.00570
O21 -0.00622 -0.00479 0.00784
O22 -0.00325 -0.00900 -0.00452
O23 0.00155 0.01230 0.00777
O24 -0.01025 -0.00854 0.00445
O25 -0.00173 -0.00318 0.00834
O26 0.00241 0.01431 0.00857
O27 -0.00872 0.00773 -0.00750
Ti1 -0.01047 -0.01768 0.00537
Ti2 -0.00830 -0.03448 0.02709
Ti3 -0.02203 -0.00351 -0.02237
Ti4 -0.03758 -0.00472 -0.02667
Ti5 0.00066 -0.01203 0.01593
Ti6 0.00522 0.00124 -0.00550
Ti7 -0.01452 0.01873 -0.02218
Ti8 0.00013 -0.01734 -0.00929
Ti9 -0.00010 0.00145 -0.02189
Sr1 -0.00060 0.00000 0.00517
Sr2 0.00330 -0.01750 0.00095
Sr3 -0.00197 0.00449 0.00718
Sr4 0.04469 0.11499 0.00525
Sr5 -0.00460 0.00477 0.00764
Hg1 0.00434 0.00300 0.00471
Hg2 -0.00106 -0.00049 -0.00181
Hg3 0.00084 -0.00009 0.00186
Pb1 0.00114 -0.02231 0.00252

Sr4 moved by 0.00001 0.00018 0.01500
O1 0.01130 -0.00098 -0.00496
O2 -0.00130 0.00239 -0.00842
O3 0.00581 -0.00314 -0.00316
O4 0.00580 0.00431 -0.00629
O5 0.00012 -0.01459 -0.00447
O6 0.00523 0.00725 -0.00847
O7 0.01770 0.00804 -0.00513
O8 0.00278 -0.01054 -0.00143
O9 -0.00298 0.00951 -0.00635
O10 0.00951 0.00203 -0.00786
O11 0.00016 -0.00397 -0.00372
O12 -0.01494 0.00454 -0.00606
O13 0.00266 -0.00131 0.00360
O14 0.00165 0.00231 0.01179
O15 0.00041 0.00452 -0.00143
O16 0.01089 0.00022 0.00340
O17 0.00315 0.00572 0.02242
O18 0.00361 0.00153 0.01892
O19 0.00017 0.00308 0.01577
O20 0.00320 -0.00538 0.00906
O21 0.00236 -0.00597 0.00915
O22 0.00682 0.00331 0.01632
O23 0.00108 -0.00028 0.00890
O24 0.00097 -0.00592 0.02179
O25 -0.00599 0.00012 -0.00284
O26 0.00158 0.00377 0.00101
O27 -0.00863 0.00546 -0.00654
Ti1 -0.01049 -0.01214 0.01172
Ti2 -0.01198 -0.03617 -0.00524
Ti3 0.00306 0.01433 -0.04207
Ti4 -0.02257 0.01309 -0.05428
Ti5 -0.00650 -0.00982 -0.01368
Ti6 0.00563 0.00713 0.00203
Ti7 -0.01591 0.02243 0.03433
Ti8 0.00052 -0.02101 0.01032
Ti9 -0.00479 0.00188 0.03904
Sr1 -0.00021 0.00502 0.01175
Sr2 0.00260 0.00810 0.00110
Sr3 0.00143 -0.00782 0.01006
Sr4 -0.00682 -0.00410 -0.10603
Sr5 -0.00073 -0.00701 0.01122
Hg1 0.00470 0.00185 0.01111
Hg2 -0.00171 0.00362 0.00418
Hg3 0.00130 -0.00164 0.00727
Pb1 -0.00072 0.00626 0.00222

Sr4 moved by -0.00001 -0.00018 -0.01500
O1 0.00610 -0.00672 0.00054
O2 -0.00111 -0.01723 0.01302
O3 -0.00413 0.01215 0.00219
O4 0.00187 0.00318 0.00409
O5 0.00090 -0.01117 0.00391
O6 -0.00434 0.00576 0.00984
O7 0.01262 0.00386 0.00057
O8 0.00156 0.00138 0.01029
O9 0.00829 0.00715 0.01423
O10 0.00250 0.00008 0.00940
O11 -0.00073 0.00018 0.00553
O12 -0.00978 0.00324 0.00502
O13 0.01076 0.00522 -0.00739
O14 0.00027 -0.01041 0.00045
O15 0.00558 -0.00087 0.00342
O16 0.02318 0.00076 -0.02407
O17 0.00619 -0.00696 -0.01305
O18 -0.01226 -0.00015 -0.01085
O19 0.01408 0.00429 -0.01543
O20 0.00315 -0.00609 -0.00379
O21 -0.01326 0.00631 -0.00384
O22 0.00637 -0.00149 -0.01970
O23 0.00269 -0.00456 -0.00180
O24 -0.00791 -0.00109 -0.00691
O25 0.00009 -0.00199 0.01274
O26 0.00356 0.01757 0.01182
O27 -0.00573 0.00265 -0.00277
Ti1 -0.01044 -0.01654 -0.00872
Ti2 -0.01294 0.02854 -0.00213
Ti3 -0.01196 -0.00891 0.02750
Ti4 -0.02132 -0.00892 0.02292
Ti5 -0.00325 0.04364 -0.01613
Ti6 0.00602 0.00309 -0.01872
Ti7 -0.02026 -0.00493 -0.04246
Ti8 0.00147 -0.01892 -0.02332
Ti9 -0.00411 -0.02560 -0.04472
Sr1 -0.00012 0.00050 0.00286
Sr2 0.00218 -0.00321 0.01048
Sr3 0.00209 0.00424 -0.00777
Sr4 0.01541 -0.00148 0.10844
Sr5 -0.00054 0.00391 -0.00677
Hg1 0.00454 0.00381 -0.00367
Hg2 0.00005 -0.00009 -0.00426
Hg3 0.00053 0.00069 -0.00559
Pb1 0.00209 -0.00482 0.01466

Sr5 moved by 0.01500 0.00001 -0.00001
O1 0.01676 -0.01238 -0.00237
O2 0.00254 -0.00798 -0.00010
O3 0.00848 0.01179 -0.00337
O4 0.00462 0.00400 -0.00171
O5 0.00450 -0.01461 -0.00046
O6 -0.00037 0.00502 -0.00461
O7 0.01538 0.00596 -0.00288
O8 0.00225 -0.00455 0.00413
O9 0.00334 0.00853 0.00385
O10 0.00569 0.00114 0.00050
O11 0.00051 -0.00167 0.00198
O12 -0.01309 0.00458 -0.00137
O13 0.00722 0.00156 -0.00206
O14 0.00093 -0.00397 0.00516
O15 0.00295 0.00195 0.00095
O16 0.02179 0.00019 -0.01258
O17 0.01007 -0.00048 0.00521
O18 -0.00402 0.00070 0.00319
O19 0.00780 0.00378 0.00083
O20 0.00447 -0.00622 0.00224
O21 -0.00509 0.00050 0.00186
O22 0.00872 0.00479 -0.00224
O23 0.00163 -0.00199 0.00337
O24 -0.00287 -0.00176 0.00873
O25 0.00461 -0.00319 0.00344
O26 0.00144 0.01174 0.00674
O27 -0.00942 -0.00117 -0.00262
Ti1 -0.01057 -0.01500 0.00210
Ti2 -0.01201 -0.00336 -0.00302
Ti3 -0.01707 0.00208 -0.00675
Ti4 -0.03358 0.00125 -0.01432
Ti5 0.04364 0.01445 -0.01326
Ti6 -0.00288 0.00368 -0.00259
Ti7 0.03220 0.00498 -0.00686
Ti8 -0.00897 -0.01838 -0.00805
Ti9 -0.00413 -0.01201 -0.00258
Sr1 -0.00015 0.00278 0.00739
Sr2 0.00339 0.00233 0.00587
Sr3 0.00172 -0.00167 0.00126
Sr4 0.01583 -0.00285 0.00172
Sr5 -0.11820 0.01169 0.01093
Hg1 0.01166 0.00164 0.00287
Hg2 -0.00240 0.00170 0.00101
Hg3 0.00170 0.00003 0.00145
Pb1 -0.00106 0.00045 0.00705

Sr5 moved by -0.01500 -0.00001 0.00001
O1 0.00035 0.00517 -0.00208
O2 -0.00280 -0.00677 0.00493
O3 -0.00732 -0.00335 0.00279
O4 0.00304 0.00349 -0.00049
O5 -0.00343 -0.01112 -0.00020
O6 0.00103 0.00795 0.00594
O7 0.01496 0.00593 -0.00171
O8 0.00208 -0.00457 0.00474
O9 0.00197 0.00816 0.00404
O10 0.00633 0.00097 0.00105
O11 -0.00109 -0.00216 -0.00017
O12 -0.01164 0.00319 0.00034
O13 0.00604 0.00210 -0.00234
O14 0.00092 -0.00375 0.00561
O15 0.00303 0.00168 0.00100
O16 0.01266 0.00087 -0.00789
O17 -0.00075 -0.00079 0.00418
O18 -0.00464 0.00073 0.00477
O19 0.00651 0.00361 -0.00061
O20 0.00189 -0.00527 0.00297
O21 -0.00569 -0.00029 0.00291
O22 0.00526 -0.00247 -0.00021
O23 0.00215 -0.00288 0.00374
O24 -0.00439 -0.00525 0.00638
O25 -0.01038 0.00113 0.00631
O26 0.00372 0.00962 0.00611
O27 -0.00487 0.00919 -0.00661
Ti1 -0.01036 -0.01367 0.00091
Ti2 -0.01293 -0.00386 -0.00413
Ti3 0.00816 0.00336 -0.00819
Ti4 -0.01029 0.00305 -0.01676
Ti5 -0.05341 0.02013 -0.01632
Ti6 0.01448 0.00636 -0.01402
Ti7 -0.06821 0.01173 -0.00092
Ti8 0.01105 -0.02146 -0.00475
Ti9 -0.00476 -0.01208 -0.00382
Sr1 -0.00018 0.00272 0.00724
Sr2 0.00139 0.00257 0.00578
Sr3 0.00181 -0.00183 0.00099
Sr4 -0.00766 -0.00343 0.00194
Sr5 0.11507 -0.01463 -0.00661
Hg1 -0.00243 0.00406 0.00438
Hg2 0.00077 0.00191 -0.00110
Hg3 0.00011 -0.00096 0.00023
Pb1 0.00242 0.00097 0.00970

Sr5 moved by 0.00475 0.01423 0.00000
O1 -0.00152 0.01302 -0.00458
O2 0.00216 0.01506 0.00644
O3 0.00935 0.02219 -0.00748
O4 0.00262 0.00089 0.00210
O5 0.00083 -0.00264 0.00609
O6 -0.00205 0.01093 -0.00875
O7 0.01489 0.00485 -0.00135
O8 0.00207 -0.00392 0.00480
O9 0.00156 0.01031 0.00067
O10 0.00625 0.00314 -0.00153
O11 -0.00047 -0.00494 -0.00101
O12 -0.01048 0.00204 0.00353
O13 0.00799 0.00399 -0.00495
O14 0.00102 -0.00360 0.00574
O15 0.00359 0.00077 0.00184
O16 0.02177 0.00454 -0.01517
O17 0.00651 0.01141 0.01040
O18 -0.00195 -0.00204 0.00843
O19 0.00402 0.00031 0.00283
O20 0.00371 -0.00832 0.00062
O21 -0.00610 0.00256 -0.00004
O22 0.00942 -0.00197 0.00219
O23 0.00224 -0.01391 0.00080
O24 -0.00241 -0.00087 0.00229
O25 -0.00780 0.00874 0.00618
O26 0.00206 -0.00358 0.00255
O27 -0.01321 -0.00946 0.00061
Ti1 -0.01095 -0.01091 -0.00061
Ti2 -0.01313 -0.00010 -0.00595
Ti3 -0.00542 0.03194 -0.03692
Ti4 -0.02682 -0.01058 0.00309
Ti5 0.00124 0.02683 -0.00905
Ti6 0.00800 0.03206 -0.03281
Ti7 -0.00130 0.01410 0.01209
Ti8 -0.00127 -0.03101 0.01128
Ti9 -0.00386 -0.01462 -0.00023
Sr1 -0.00016 0.00258 0.00672
Sr2 0.00275 0.00487 0.00799
Sr3 0.00184 -0.00192 0.00042
Sr4 0.00754 -0.00928 -0.00345
Sr5 -0.02434 -0.13380 0.00464
Hg1 0.00855 -0.00297 -0.00063
Hg2 -0.00046 0.01860 0.00437
Hg3 0.00089 0.00183 0.00274
Pb1 0.00078 0.02290 0.01309

Sr5 moved by -0.00475 -0.01423 0.00000
O1 0.01818 -0.01944 -0.00025
O2 -0.00421 -0.02989 -0.00154
O3 -0.00902 -0.01528 0.00743
O4 0.00505 0.00659 -0.00428
O5 0.00021 -0.02298 -0.00680
O6 0.00287 0.00189 0.01010
O7 0.01545 0.00703 -0.00324
O8 0.00226 -0.00519 0.00408
O9 0.00377 0.00637 0.00724
O10 0.00576 -0.00105 0.00309
O11 -0.00011 0.00111 0.00282
O12 -0.01423 0.00575 -0.00453
O13 0.00526 -0.00033 0.00058
O14 0.00083 -0.00414 0.00504
O15 0.00238 0.00286 0.00011
O16 0.01268 -0.00325 -0.00495
O17 0.00280 -0.01283 -0.00094
O18 -0.00675 0.00347 -0.00050
O19 0.01029 0.00706 -0.00267
O20 0.00265 -0.00313 0.00461
O21 -0.00467 -0.00236 0.00483
O22 0.00439 0.00404 -0.00453
O23 0.00152 0.00914 0.00630
O24 -0.00460 -0.00617 0.01274
O25 0.00218 -0.01103 0.00333
O26 0.00311 0.02488 0.01031
O27 -0.00130 0.01745 -0.00982
Ti1 -0.00998 -0.01777 0.00360
Ti2 -0.01182 -0.00714 -0.00117
Ti3 -0.00327 -0.02704 0.02259
Ti4 -0.01710 0.01489 -0.03414
Ti5 -0.01053 0.00639 -0.02080
Ti6 0.00352 -0.02163 0.01572
Ti7 -0.03552 0.00391 -0.01974
Ti8 0.00329 -0.00878 -0.02421
Ti9 -0.00504 -0.00947 -0.00619
Sr1 -0.00017 0.00292 0.00790
Sr2 0.00204 0.00001 0.00366
Sr3 0.00169 -0.00157 0.00183
Sr4 0.00056 0.00317 0.00682
Sr5 0.02450 0.13213 -0.00063
Hg1 0.00070 0.00855 0.00811
Hg2 -0.00114 -0.01516 -0.00458
Hg3 0.00092 -0.00274 -0.00108
Pb1 0.00056 -0.02124 0.00383

Sr5 moved by 0.00001 0.00018 0.01500
O1 0.00438 -0.01132 0.01334
O2 -0.00244 -0.00069 0.01887
O3 0.00466 0.00056 0.01514
O4 0.00434 0.00499 -0.00298
O5 0.00320 -0.00704 -0.00648
O6 -0.00905 0.00149 0.00078
O7 0.01764 0.00632 -0.00771
O8 0.00231 -0.00645 -0.00085
O9 -0.00246 0.00981 -0.00570
O10 0.00882 0.00147 -0.00687
O11 0.00018 -0.00738 -0.00464
O12 -0.01333 0.00598 -0.00256
O13 0.01199 0.00242 -0.01220
O14 0.00076 -0.00538 0.00042
O15 0.00014 0.00244 -0.00460
O16 0.01458 -0.00316 -0.00201
O17 0.00442 0.00396 0.00239
O18 -0.00692 0.00332 0.00074
O19 0.00972 0.00670 -0.00206
O20 0.00362 -0.01159 -0.00224
O21 -0.01012 0.00074 -0.00730
O22 0.00117 0.00158 0.01197
O23 0.00164 -0.00190 0.00878
O24 0.00293 -0.00914 0.01708
O25 -0.00601 0.00100 0.01916
O26 0.00437 0.01262 0.01194
O27 -0.00254 0.00588 0.00320
Ti1 -0.01017 -0.01222 0.01099
Ti2 -0.01160 -0.00194 0.00669
Ti3 -0.00448 -0.02780 -0.00646
Ti4 -0.02353 0.02041 0.02673
Ti5 -0.00442 0.02526 -0.05189
Ti6 0.00810 -0.01669 -0.00910
Ti7 -0.02126 0.01946 -0.03404
Ti8 0.00275 -0.00486 0.03475
Ti9 -0.00344 -0.01362 0.01432
Sr1 -0.00022 0.00199 0.01340
Sr2 0.00251 0.00460 0.01021
Sr3 0.00138 -0.00289 0.00787
Sr4 0.00428 -0.00897 0.01071
Sr5 0.00799 -0.00326 -0.10038
Hg1 0.00216 -0.00229 0.00821
Hg2 0.00068 0.00749 -0.00418
Hg3 0.00144 0.00137 0.00461
Pb1 -0.00018 0.00676 0.00197

Sr5 moved by -0.00001 -0.00018 -0.01500
O1 0.01307 0.00373 -0.01777
O2 -0.00005 -0.01399 -0.01395
O3 -0.00299 0.00845 -0.01576
O4 0.00335 0.00248 0.00074
O5 -0.00215 -0.01863 0.00528
O6 0.00998 0.01147 0.00025
O7 0.01270 0.00557 0.00311
O8 0.00202 -0.00269 0.00971
O9 0.00779 0.00688 0.01360
O10 0.00319 0.00066 0.00844
O11 -0.00075 0.00359 0.00644
O12 -0.01140 0.00178 0.00149
O13 0.00128 0.00123 0.00779
O14 0.00108 -0.00233 0.01036
O15 0.00584 0.00119 0.00655
O16 0.01974 0.00432 -0.01791
O17 0.00487 -0.00539 0.00794
O18 -0.00175 -0.00187 0.00726
O19 0.00459 0.00071 0.00232
O20 0.00273 0.00007 0.00746
O21 -0.00068 -0.00055 0.01205
O22 0.01251 0.00077 -0.01429
O23 0.00213 -0.00289 -0.00159
O24 -0.01002 0.00215 -0.00153
O25 0.00046 -0.00353 -0.01009
O26 0.00074 0.00866 0.00085
O27 -0.01180 0.00227 -0.01253
Ti1 -0.01076 -0.01645 -0.00795
Ti2 -0.01335 -0.00529 -0.01385
Ti3 -0.00435 0.03262 -0.00863
Ti4 -0.02033 -0.01555 -0.05692
Ti5 -0.00537 0.00794 0.02148
Ti6 0.00348 0.02715 -0.00741
Ti7 -0.01482 -0.00140 0.02693
Ti8 -0.00077 -0.03547 -0.04855
Ti9 -0.00546 -0.01049 -0.02071
Sr1 -0.00011 0.00353 0.00121
Sr2 0.00227 0.00032 0.00142
Sr3 0.00215 -0.00063 -0.00560
Sr4 0.00387 0.00270 -0.00728
Sr5 -0.00963 0.00051 0.10446
Hg1 0.00711 0.00798 -0.00073
Hg2 -0.00236 -0.00396 0.00414
Hg3 0.00038 -0.00231 -0.00292
Pb1 0.00154 -0.00527 0.01473

Hg1 moved by 0.01500 0.00001 -0.00001
O1 0.00686 -0.00321 -0.00023
O2 0.00202 -0.00922 0.00049
O3 -0.00030 0.00496 -0.00207
O4 0.00196 0.00775 -0.00182
O5 0.01896 -0.01517 -0.00062
O6 -0.00200 -0.00585 0.00694
O7 0.01382 0.00536 -0.00012
O8 0.00524 -0.00238 0.00608
O9 0.00103 0.00740 0.00210
O10 0.00960 -0.00098 0.00132
O11 -0.00091 -0.00665 0.00056
O12 -0.01208 0.01579 -0.00573
O13 0.00723 0.00150 -0.00242
O14 0.00162 -0.00495 0.00412
O15 0.00427 0.00151 0.00243
O16 0.01722 0.00036 -0.01026
O17 0.00472 -0.00095 0.00472
O18 -0.00417 0.00073 0.00443
O19 0.00720 0.00358 -0.00019
O20 0.00325 -0.00537 0.00259
O21 -0.00525 0.00030 0.00225
O22 0.00814 0.00153 -0.00249
O23 0.00244 -0.00154 0.00492
O24 -0.00279 -0.00323 0.00772
O25 -0.00511 -0.00514 0.00570
O26 0.00176 0.01466 0.00621
O27 -0.00370 0.00546 -0.00660
Ti1 -0.02172 -0.01016 -0.00885
Ti2 -0.01243 -0.00256 -0.00439
Ti3 -0.00443 0.00174 -0.00707
Ti4 -0.02189 0.00216 -0.01542
Ti5 -0.01266 0.01745 -0.01649
Ti6 0.04898 -0.01631 -0.00877
Ti7 -0.02798 0.00606 0.00554
Ti8 0.04426 0.00517 -0.00590
Ti9 -0.01216 -0.01306 -0.00151
Sr1 0.00697 0.00063 0.00958
Sr2 0.00244 0.00214 0.00570
Sr3 0.00247 -0.00138 0.00118
Sr4 0.00412 -0.00281 0.00176
Sr5 0.00641 0.00016 -0.00015
Hg1 -0.08173 0.00277 0.00565
Hg2 -0.00271 0.00122 0.00239
Hg3 -0.00075 0.00010 -0.00172
Pb1 0.00174 0.00048 0.00848

Hg1 moved by -0.01500 -0.00001 0.00001
O1 0.01072 -0.00439 -0.00415
O2 -0.00433 -0.00557 0.00454
O3 0.00199 0.00411 0.00142
O4 0.00568 -0.00034 -0.00034
O5 -0.02188 -0.01058 0.00001
O6 0.00290 0.01841 -0.00552
O7 0.01652 0.00652 -0.00443
O8 -0.00085 -0.00673 0.00263
O9 0.00446 0.00922 0.00581
O10 0.00221 0.00290 0.00004
O11 0.00030 0.00291 0.00132
O12 -0.01262 -0.00752 0.00461
O13 0.00606 0.00215 -0.00199
O14 0.00024 -0.00281 0.00667
O15 0.00171 0.00214 -0.00045
O16 0.01684 0.00053 -0.01032
O17 0.00460 -0.00032 0.00462
O18 -0.00450 0.00071 0.00355
O19 0.00711 0.00380 0.00042
O20 0.00311 -0.00611 0.00265
O21 -0.00556 -0.00010 0.00251
O22 0.00556 0.00088 0.00004
O23 0.00133 -0.00325 0.00223
O24 -0.00413 -0.00395 0.00729
O25 -0.00082 0.00333 0.00416
O26 0.00333 0.00657 0.00655
O27 -0.01087 0.00291 -0.00242
Ti1 0.00078 -0.01873 0.01176
Ti2 -0.01251 -0.00465 -0.00279
Ti3 -0.00441 0.00344 -0.00782
Ti4 -0.02198 0.00227 -0.01550
Ti5 0.00269 0.01583 -0.01365
Ti6 -0.03734 0.02737 -0.00756
Ti7 -0.00816 0.01204 -0.01288
Ti8 -0.04236 -0.04595 -0.00747
Ti9 0.00312 -0.01084 -0.00482
Sr1 -0.00729 0.00495 0.00481
Sr2 0.00234 0.00275 0.00596
Sr3 0.00108 -0.00212 0.00106
Sr4 0.00404 -0.00338 0.00161
Sr5 -0.00767 -0.00341 0.00486
Hg1 0.09533 0.00277 0.00179
Hg2 0.00102 0.00227 -0.00245
Hg3 0.00254 -0.00098 0.00337
Pb1 -0.00036 0.00099 0.00833

Hg1 moved by 0.00475 0.01423 0.00000
O1 0.00889 0.00001 -0.00751
O2 -0.00081 0.00257 0.00174
O3 0.00331 0.00123 0.00428
O4 0.00219 -0.00149 0.00214
O5 0.00760 -0.00179 0.00360
O6 -0.01162 0.02344 -0.00259
O7 0.01195 0.00253 0.00357
O8 0.00384 0.00677 0.00570
O9 0.00101 0.01133 -0.00303
O10 0.00915 0.00364 -0.00329
O11 0.00093 -0.01996 -0.00335
O12 0.00405 0.03079 -0.00736
O13 0.00811 0.00376 -0.00516
O14 0.00167 -0.00730 0.00260
O15 0.00636 -0.00020 0.00617
O16 0.01757 0.00242 -0.01119
O17 0.00470 -0.00026 0.00529
O18 -0.00335 -0.00075 0.00562
O19 0.00601 0.00196 0.00107
O20 0.00317 -0.00463 0.00306
O21 -0.00588 0.00220 0.00101
O22 0.00412 -0.00111 0.00340
O23 0.00159 -0.00431 0.00188
O24 -0.00447 -0.00136 0.00496
O25 -0.00190 -0.00958 0.00913
O26 0.00115 -0.00444 0.00215
O27 -0.00819 0.00942 -0.00681
Ti1 -0.02531 0.01425 -0.02973
Ti2 -0.01263 0.00113 -0.00730
Ti3 -0.00411 0.00661 -0.01116
Ti4 -0.02192 -0.00031 -0.01359
Ti5 -0.00700 0.00254 -0.00143
Ti6 0.03328 0.00478 0.00326
Ti7 -0.01107 0.03455 -0.02797
Ti8 -0.00265 -0.00583 0.00669
Ti9 -0.00741 -0.02642 0.01258
Sr1 0.00349 -0.00366 0.00350
Sr2 0.00242 0.00184 0.00500
Sr3 0.00242 0.00092 0.00321
Sr4 0.00406 -0.00318 0.00079
Sr5 0.00044 -0.00638 -0.00335
Hg1 -0.02510 -0.10520 0.02182
Hg2 -0.00189 0.01878 0.00489
Hg3 0.00111 0.01661 0.00421
Pb1 0.00072 0.00409 0.01155

Hg1 moved by -0.00475 -0.01423 0.00000
O1 0.00862 -0.00754 0.00321
O2 -0.00153 -0.01732 0.00337
O3 -0.00164 0.00784 -0.00493
O4 0.00548 0.00901 -0.00434
O5 -0.00646 -0.02367 -0.00421
O6 0.01378 -0.01185 0.00433
O7 0.01839 0.00935 -0.00812
O8 0.00054 -0.01585 0.00296
O9 0.00437 0.00526 0.01094
O10 0.00263 -0.00194 0.00443
O11 -0.00150 0.01616 0.00519
O12 -0.02652 -0.01935 0.00520
O13 0.00517 -0.00011 0.00076
O14 0.00017 -0.00046 0.00820
O15 -0.00037 0.00386 -0.00418
O16 0.01650 -0.00153 -0.00938
O17 0.00462 -0.00101 0.00407
O18 -0.00532 0.00218 0.00236
O19 0.00831 0.00543 -0.00084
O20 0.00319 -0.00685 0.00218
O21 -0.00493 -0.00200 0.00376
O22 0.00959 0.00353 -0.00586
O23 0.00218 -0.00049 0.00528
O24 -0.00246 -0.00583 0.01004
O25 -0.00401 0.00763 0.00077
O26 0.00394 0.02576 0.01066
O27 -0.00638 -0.00099 -0.00218
Ti1 0.00428 -0.04280 0.03235
Ti2 -0.01230 -0.00834 0.00011
Ti3 -0.00474 -0.00143 -0.00372
Ti4 -0.02196 0.00474 -0.01734
Ti5 -0.00290 0.03078 -0.02867
Ti6 -0.02116 0.00545 -0.01977
Ti7 -0.02499 -0.01679 0.02081
Ti8 0.00429 -0.03411 -0.01985
Ti9 -0.00144 0.00254 -0.01900
Sr1 -0.00376 0.00912 0.01107
Sr2 0.00236 0.00305 0.00666
Sr3 0.00110 -0.00442 -0.00098
Sr4 0.00410 -0.00300 0.00259
Sr5 -0.00173 0.00324 0.00785
Hg1 0.03090 0.10821 -0.01353
Hg2 0.00016 -0.01510 -0.00485
Hg3 0.00072 -0.01769 -0.00263
Pb1 0.00066 -0.00264 0.00525

Hg1 moved by 0.00001 0.00018 0.01500
O1 0.00228 -0.00892 0.00548
O2 -0.00351 -0.00894 0.00627
O3 -0.00094 0.00671 -0.00209
O4 0.00006 0.00377 0.00760
O5 -0.00060 -0.00773 0.01083
O6 -0.00092 0.00015 0.01581
O7 0.01705 0.00809 -0.00506
O8 0.00410 -0.00667 0.00385
O9 0.00822 0.00406 0.01039
O10 0.00469 -0.00339 0.00409
O11 -0.00287 0.00044 0.00619
O12 -0.01118 -0.00044 0.01406
O13 0.01313 0.00270 -0.01314
O14 0.00114 -0.01024 -0.00138
O15 -0.00041 0.00502 -0.00293
O16 0.02257 0.00069 -0.02029
O17 0.00463 -0.00273 -0.00055
O18 -0.00736 0.00115 -0.00263
O19 0.00976 0.00370 -0.00691
O20 0.00328 -0.00707 -0.00312
O21 -0.01087 0.00059 -0.00778
O22 0.01028 0.00449 -0.00462
O23 0.00182 -0.00878 -0.00273
O24 -0.00977 -0.00275 -0.00301
O25 0.00090 -0.00143 0.01377
O26 0.00538 0.01313 0.01234
O27 -0.00543 0.00064 0.00088
Ti1 -0.00781 -0.03953 0.00046
Ti2 -0.01155 -0.00106 0.00861
Ti3 -0.00548 0.00531 0.00348
Ti4 -0.02218 0.00010 0.00426
Ti5 0.00047 0.03655 0.02155
Ti6 -0.00248 0.01122 -0.04404
Ti7 -0.01899 -0.01791 -0.00780
Ti8 0.00765 -0.01261 -0.03935
Ti9 -0.01012 0.00758 0.03219
Sr1 0.00033 -0.00168 0.01257
Sr2 0.00209 0.00110 0.01343
Sr3 0.00199 0.00005 0.00590
Sr4 0.00440 -0.00427 0.00910
Sr5 -0.00141 -0.00605 0.00666
Hg1 0.00650 0.01942 -0.06777
Hg2 0.00213 0.00749 -0.00519
Hg3 -0.00179 0.00470 -0.00427
Pb1 0.00077 0.00339 0.01490

Hg1 moved by -0.00001 -0.00018 -0.01500
O1 0.01508 0.00126 -0.00951
O2 0.00104 -0.00618 -0.00018
O3 0.00263 0.00238 0.00157
O4 0.00767 0.00371 -0.00985
O5 0.00144 -0.01805 -0.01142
O6 0.00194 0.01254 -0.01449
O7 0.01332 0.00377 0.00036
O8 0.00017 -0.00217 0.00409
O9 -0.00297 0.01263 -0.00282
O10 0.00723 0.00536 -0.00285
O11 0.00232 -0.00432 -0.00449
O12 -0.01340 0.00860 -0.01512
O13 0.00010 0.00097 0.00877
O14 0.00071 0.00259 0.01218
O15 0.00637 -0.00142 0.00482
O16 0.01154 0.00017 -0.00032
O17 0.00470 0.00150 0.00993
O18 -0.00132 0.00028 0.01060
O19 0.00455 0.00369 0.00714
O20 0.00308 -0.00445 0.00833
O21 0.00010 -0.00036 0.01258
O22 0.00340 -0.00203 0.00225
O23 0.00195 0.00389 0.00987
O24 0.00279 -0.00445 0.01799
O25 -0.00673 -0.00047 -0.00380
O26 -0.00023 0.00824 0.00060
O27 -0.00907 0.00773 -0.00978
Ti1 -0.01298 0.01119 0.00300
Ti2 -0.01340 -0.00619 -0.01572
Ti3 -0.00338 -0.00010 -0.01843
Ti4 -0.02170 0.00433 -0.03520
Ti5 -0.01019 -0.00265 -0.05105
Ti6 0.01397 -0.00128 0.02678
Ti7 -0.01702 0.03542 -0.00007
Ti8 -0.00584 -0.02700 0.02693
Ti9 0.00133 -0.03215 -0.03912
Sr1 -0.00068 0.00727 0.00212
Sr2 0.00270 0.00384 -0.00180
Sr3 0.00154 -0.00359 -0.00363
Sr4 0.00376 -0.00196 -0.00569
Sr5 0.00011 0.00280 -0.00226
Hg1 0.00282 -0.01384 0.07483
Hg2 -0.00376 -0.00389 0.00499
Hg3 0.00365 -0.00569 0.00605
Pb1 0.00059 -0.00188 0.00186

Hg2 moved by 0.01500 0.00001 -0.00001
O1 0.00877 -0.00250 -0.00244
O2 -0.00138 -0.01101 0.00241
O3 -0.00272 0.00430 -0.00403
O4 0.00251 0.00404 -0.00223
O5 -0.00161 -0.01690 -0.00128
O6 0.00201 0.00792 -0.00102
O7 0.01501 0.00547 -0.00195
O8 0.00292 -0.00417 0.00538
O9 0.00416 0.00739 0.00544
O10 0.00581 0.00065 0.00183
O11 0.00193 -0.00082 0.00061
O12 -0.01338 0.00523 -0.00076
O13 0.00620 0.00162 -0.00144
O14 0.00099 -0.00347 0.00588
O15 0.00359 0.00190 0.00126
O16 0.01681 0.00036 -0.00901
O17 0.00565 -0.00066 0.00511
O18 -0.00397 0.00094 0.00435
O19 0.00741 0.00317 0.00078
O20 0.00325 -0.00565 0.00324
O21 -0.00483 -0.00002 0.00349
O22 0.00654 0.00100 -0.00359
O23 0.00423 -0.00080 0.00314
O24 -0.00170 -0.00435 0.00866
O25 0.02246 0.03401 -0.00070
O26 0.00075 0.01025 0.00503
O27 0.01506 0.03462 -0.01136
Ti1 -0.01789 -0.01240 -0.00093
Ti2 -0.01226 -0.00400 -0.00443
Ti3 -0.01292 0.00329 -0.00857
Ti4 -0.02198 0.00258 -0.01708
Ti5 -0.01785 0.01918 -0.02193
Ti6 0.04681 0.00552 -0.00373
Ti7 0.02091 0.01469 0.00681
Ti8 -0.01028 -0.01493 -0.01441
Ti9 -0.00462 -0.01223 -0.00493
Sr1 0.00061 0.00303 0.00681
Sr2 0.00244 0.00238 0.00547
Sr3 0.00183 -0.00190 0.00073
Sr4 0.00500 -0.00315 0.00082
Sr5 -0.00218 -0.00070 0.00370
Hg1 0.00272 0.00239 0.00671
Hg2 -0.10382 -0.07536 0.02172
Hg3 0.00673 -0.00164 -0.00003
Pb1 0.01025 0.00076 0.00655

Hg2 moved by -0.01500 -0.00001 0.00001
O1 0.00869 -0.00509 -0.00199
O2 -0.00092 -0.00393 0.00250
O3 0.00432 0.00482 0.00344
O4 0.00499 0.00347 0.00004
O5 0.00254 -0.00867 0.00068
O6 -0.00124 0.00502 0.00244
O7 0.01534 0.00641 -0.00264
O8 0.00141 -0.00493 0.00350
O9 0.00111 0.00933 0.00238
O10 0.00623 0.00144 -0.00031
O11 -0.00255 -0.00308 0.00118
O12 -0.01126 0.00252 -0.00029
O13 0.00707 0.00204 -0.00296
O14 0.00085 -0.00427 0.00491
O15 0.00237 0.00172 0.00069
O16 0.01725 0.00052 -0.01153
O17 0.00368 -0.00062 0.00424
O18 -0.00470 0.00049 0.00362
O19 0.00689 0.00421 -0.00058
O20 0.00311 -0.00583 0.00195
O21 -0.00596 0.00023 0.00127
O22 0.00732 0.00144 0.00115
O23 -0.00044 -0.00396 0.00403
O24 -0.00520 -0.00285 0.00638
O25 -0.02778 -0.03361 0.01006
O26 0.00473 0.01106 0.00783
O27 -0.03036 -0.02888 0.00253
Ti1 -0.00300 -0.01616 0.00402
Ti2 -0.01269 -0.00321 -0.00271
Ti3 0.00407 0.00178 -0.00636
Ti4 -0.02190 0.00186 -0.01386
Ti5 0.00773 0.01455 -0.00840
Ti6 -0.03477 0.00339 -0.01320
Ti7 -0.05734 0.00452 -0.01402
Ti8 0.01259 -0.02531 0.00184
Ti9 -0.00425 -0.01188 -0.00144
Sr1 -0.00095 0.00245 0.00781
Sr2 0.00234 0.00251 0.00617
Sr3 0.00170 -0.00160 0.00155
Sr4 0.00315 -0.00302 0.00259
Sr5 0.00099 -0.00249 0.00067
Hg1 0.00645 0.00329 0.00080
Hg2 0.10210 0.07898 -0.02196
Hg3 -0.00493 0.00082 0.00149
Pb1 -0.00883 0.00054 0.01052

Hg2 moved by 0.00475 0.01423 0.00000
O1 0.00967 -0.00524 -0.00044
O2 -0.00196 -0.02247 -0.00085
O3 -0.00208 0.00913 -0.00153
O4 0.00445 0.00956 -0.00670
O5 -0.00144 -0.02916 -0.00453
O6 0.00467 0.00186 0.00236
O7 0.01563 0.00757 -0.00402
O8 0.00216 -0.00723 0.00282
O9 0.00721 0.00480 0.01110
O10 0.00406 -0.00155 0.00642
O11 0.00160 0.00954 0.00370
O12 -0.01579 0.00784 -0.00471
O13 0.00539 0.00038 0.00040
O14 0.00094 -0.00264 0.00639
O15 0.00259 0.00303 -0.00039
O16 0.01448 -0.00211 -0.00567
O17 0.00474 -0.00293 0.00310
O18 -0.00520 0.00298 0.00227
O19 0.00859 0.00606 -0.00071
O20 0.00327 -0.00539 0.00385
O21 -0.00435 -0.00137 0.00440
O22 0.00853 0.00477 -0.00936
O23 0.00325 0.00752 0.00566
O24 0.00092 -0.00701 0.01339
O25 0.03645 0.07689 -0.00249
O26 0.00556 0.03127 0.00963
O27 0.02790 0.07648 -0.01717
Ti1 -0.00972 -0.02631 0.01301
Ti2 -0.01231 -0.00631 -0.00289
Ti3 -0.00718 -0.00940 0.00563
Ti4 -0.02186 0.00620 -0.02018
Ti5 -0.01624 0.04442 -0.04605
Ti6 0.02823 0.00529 0.00957
Ti7 0.00453 0.01157 0.00953
Ti8 -0.01443 0.00973 -0.04402
Ti9 -0.00539 -0.00783 -0.00839
Sr1 -0.00040 0.00501 0.00858
Sr2 0.00247 0.00231 0.00456
Sr3 0.00184 -0.00226 -0.00016
Sr4 0.00424 -0.00080 0.00315
Sr5 -0.00125 0.01569 0.00799
Hg1 0.00354 0.01970 0.00980
Hg2 -0.10652 -0.22463 0.03555
Hg3 0.00413 -0.00692 -0.00338
Pb1 0.00505 -0.00801 0.00084

Hg2 moved by -0.00475 -0.01423 0.00000
O1 0.00775 -0.00260 -0.00390
O2 -0.00042 0.00773 0.00574
O3 0.00352 0.00009 0.00112
O4 0.00315 -0.00217 0.00443
O5 0.00248 0.00343 0.00397
O6 -0.00374 0.01125 -0.00103
O7 0.01472 0.00432 -0.00058
O8 0.00217 -0.00192 0.00604
O9 -0.00187 0.01189 -0.00318
O10 0.00795 0.00365 -0.00484
O11 -0.00215 -0.01331 -0.00201
O12 -0.00877 -0.00024 0.00353
O13 0.00787 0.00328 -0.00480
O14 0.00091 -0.00508 0.00440
O15 0.00338 0.00060 0.00234
O16 0.01960 0.00298 -0.01493
O17 0.00459 0.00169 0.00627
O18 -0.00347 -0.00154 0.00569
O19 0.00571 0.00132 0.00093
O20 0.00309 -0.00611 0.00136
O21 -0.00645 0.00158 0.00037
O22 0.00523 -0.00222 0.00695
O23 0.00050 -0.01239 0.00161
O24 -0.00789 -0.00019 0.00158
O25 -0.03860 -0.07154 0.01066
O26 -0.00038 -0.01000 0.00321
O27 -0.04631 -0.07544 0.00965
Ti1 -0.01117 -0.00229 -0.00997
Ti2 -0.01263 -0.00091 -0.00426
Ti3 -0.00176 0.01452 -0.02056
Ti4 -0.02201 -0.00178 -0.01072
Ti5 0.00651 -0.01117 0.01633
Ti6 -0.01695 0.00494 -0.02642
Ti7 -0.04016 0.00628 -0.01679
Ti8 0.01634 -0.04945 0.03066
Ti9 -0.00350 -0.01626 0.00197
Sr1 0.00006 0.00051 0.00604
Sr2 0.00231 0.00260 0.00709
Sr3 0.00169 -0.00125 0.00242
Sr4 0.00393 -0.00540 0.00024
Sr5 -0.00004 -0.01870 -0.00343
Hg1 0.00572 -0.01423 -0.00246
Hg2 0.10505 0.22808 -0.03573
Hg3 -0.00227 0.00596 0.00504
Pb1 -0.00373 0.00954 0.01599

Hg2 moved by 0.00001 0.00018 0.01500
O1 0.00321 -0.00482 0.00895
O2 0.00019 -0.00533 0.00816
O3 0.00747 0.00317 0.00862
O4 -0.00055 0.00136 0.00245
O5 0.00247 -0.00887 0.00425
O6 -0.00450 0.00562 0.00936
O7 0.01999 0.00656 -0.01075
O8 0.00163 -0.00916 -0.00036
O9 0.00048 0.01055 0.00156
O10 0.00753 0.00349 -0.00092
O11 -0.00074 -0.00100 -0.00045
O12 -0.00900 0.00057 0.00410
O13 0.00923 0.00245 -0.00767
O14 0.00062 -0.00569 0.00068
O15 -0.00226 0.00269 -0.00809
O16 0.01859 0.00303 -0.01212
O17 0.00459 -0.00592 -0.00028
O18 -0.00947 0.00128 -0.00564
O19 0.01216 0.00438 -0.00851
O20 0.00312 -0.00693 -0.00208
O21 -0.00762 0.00062 -0.00291
O22 0.00429 -0.00185 0.00139
O23 0.00184 0.00017 0.00231
O24 -0.00541 -0.00121 0.00608
O25 -0.00485 -0.01133 0.02260
O26 0.00280 0.01687 0.01775
O27 -0.01101 -0.00946 0.01542
Ti1 -0.00890 -0.00078 0.03189
Ti2 -0.01111 -0.00540 0.01312
Ti3 -0.00360 0.01722 0.02419
Ti4 -0.02218 0.00412 -0.00599
Ti5 -0.00311 -0.00855 -0.01944
Ti6 -0.00018 0.01089 -0.03908
Ti7 -0.02970 0.01492 -0.03686
Ti8 0.00386 -0.04485 -0.00751
Ti9 -0.00458 -0.01041 0.00683
Sr1 -0.00075 0.00461 0.01129
Sr2 0.00214 0.00131 0.01226
Sr3 0.00131 -0.00271 0.00752
Sr4 0.00403 -0.00118 0.00591
Sr5 0.00045 0.00302 -0.00199
Hg1 0.00698 0.00734 -0.00127
Hg2 0.02003 0.02942 -0.07360
Hg3 0.00133 -0.00458 0.00436
Pb1 -0.00085 -0.00557 0.01452

Hg2 moved by -0.00001 -0.00018 -0.01500
O1 0.01414 -0.00285 -0.01326
O2 -0.00248 -0.00945 -0.00312
O3 -0.00580 0.00605 -0.00884
O4 0.00828 0.00617 -0.00488
O5 -0.00153 -0.01685 -0.00496
O6 0.00537 0.00739 -0.00806
O7 0.01030 0.00534 0.00619
O8 0.00270 0.00011 0.00923
O9 0.00477 0.00613 0.00619
O10 0.00450 -0.00142 0.00237
O11 0.00016 -0.00279 0.00178
O12 -0.01571 0.00712 -0.00543
O13 0.00404 0.00121 0.00327
O14 0.00123 -0.00208 0.01008
O15 0.00827 0.00095 0.01009
O16 0.01548 -0.00212 -0.00835
O17 0.00474 0.00458 0.00964
O18 0.00076 0.00014 0.01358
O19 0.00220 0.00299 0.00872
O20 0.00324 -0.00452 0.00733
O21 -0.00318 -0.00042 0.00768
O22 0.00935 0.00424 -0.00357
O23 0.00194 -0.00503 0.00534
O24 -0.00150 -0.00596 0.00905
O25 -0.00070 0.01035 -0.01283
O26 0.00235 0.00447 -0.00490
O27 -0.00382 0.01669 -0.02469
Ti1 -0.01205 -0.02828 -0.02935
Ti2 -0.01384 -0.00181 -0.02028
Ti3 -0.00521 -0.01162 -0.03863
Ti4 -0.02170 0.00033 -0.02500
Ti5 -0.00694 0.04169 -0.01128
Ti6 0.01227 -0.00067 0.02309
Ti7 -0.00688 0.00291 0.02868
Ti8 -0.00154 0.00518 -0.00470
Ti9 -0.00430 -0.01371 -0.01316
Sr1 0.00043 0.00085 0.00334
Sr2 0.00264 0.00355 -0.00058
Sr3 0.00223 -0.00075 -0.00529
Sr4 0.00413 -0.00498 -0.00253
Sr5 -0.00164 -0.00615 0.00629
Hg1 0.00217 -0.00175 0.00888
Hg2 -0.02157 -0.02587 0.07337
Hg3 0.00045 0.00376 -0.00263
Pb1 0.00221 0.00688 0.00217

Hg3 moved by 0.01500 0.00001 -0.00001
O1 0.01022 -0.00283 -0.00372
O2 -0.00035 -0.00782 0.00131
O3 0.00067 0.00507 -0.00066
O4 0.02626 -0.02809 0.00391
O5 -0.00143 -0.00943 0.00057
O6 -0.00138 0.00520 0.00143
O7 0.01278 0.00607 0.00107
O8 0.00180 -0.00062 0.00474
O9 0.00376 0.00669 0.00478
O10 0.02929 -0.02728 0.00749
O11 -0.00353 -0.00123 0.00226
O12 -0.01151 0.00245 0.00058
O13 0.00839 0.00247 -0.00341
O14 0.00423 -0.00534 0.00531
O15 0.00342 0.00202 0.00363
O16 0.01764 0.00052 -0.01145
O17 0.00467 -0.00086 0.00420
O18 -0.00412 0.00117 0.00311
O19 0.00754 0.00351 -0.00020
O20 0.00412 -0.00573 0.00218
O21 -0.00566 0.00047 0.00085
O22 0.00753 0.00116 -0.00152
O23 0.00191 -0.00281 0.00309
O24 -0.00394 -0.00342 0.00674
O25 -0.00492 -0.00089 0.00585
O26 0.00493 0.00920 0.00739
O27 -0.00736 0.00440 -0.00582
Ti1 0.02972 -0.01931 -0.00929
Ti2 -0.02201 -0.00432 -0.00201
Ti3 -0.00411 0.00290 -0.00660
Ti4 -0.02176 0.00195 -0.01369
Ti5 -0.00509 0.01705 -0.01321
Ti6 -0.00546 0.00066 0.00023
Ti7 -0.02530 0.00676 -0.00108
Ti8 0.04093 -0.02097 -0.01121
Ti9 -0.01911 -0.01537 0.00432
Sr1 -0.00179 0.00168 0.00568
Sr2 0.00332 0.00249 0.00665
Sr3 0.01021 -0.00181 0.00278
Sr4 0.00408 -0.00302 0.00208
Sr5 0.00016 -0.00186 0.00277
Hg1 0.00294 0.00356 0.00097
Hg2 0.00499 0.00315 0.00047
Hg3 -0.09747 0.07148 -0.02145
Pb1 0.00075 0.00094 0.00889

Hg3 moved by -0.01500 -0.00001 0.00001
O1 0.00713 -0.00488 -0.00060
O2 -0.00205 -0.00696 0.00356
O3 0.00101 0.00400 0.00004
O4 -0.01788 0.03338 -0.00570
O5 0.00236 -0.01650 -0.00110
O6 0.00235 0.00786 -0.00007
O7 0.01744 0.00577 -0.00567
O8 0.00262 -0.00831 0.00411
O9 0.00165 0.00990 0.00317
O10 -0.01813 0.03168 -0.00650
O11 0.00325 -0.00241 -0.00051
O12 -0.01332 0.00541 -0.00169
O13 0.00492 0.00121 -0.00102
O14 -0.00236 -0.00248 0.00546
O15 0.00272 0.00160 -0.00164
O16 0.01645 0.00036 -0.00915
O17 0.00465 -0.00042 0.00516
O18 -0.00455 0.00025 0.00489
O19 0.00677 0.00386 0.00043
O20 0.00224 -0.00572 0.00306
O21 -0.00516 -0.00025 0.00386
O22 0.00617 0.00127 -0.00092
O23 0.00185 -0.00200 0.00405
O24 -0.00302 -0.00377 0.00826
O25 -0.00113 -0.00104 0.00405
O26 0.00015 0.01217 0.00545
O27 -0.00695 0.00373 -0.00343
Ti1 -0.05096 -0.01083 0.01205
Ti2 -0.00294 -0.00276 -0.00515
Ti3 -0.00474 0.00230 -0.00831
Ti4 -0.02211 0.00246 -0.01720
Ti5 -0.00471 0.01643 -0.01684
Ti6 0.01739 0.00986 -0.01732
Ti7 -0.01079 0.01099 -0.00643
Ti8 -0.03862 -0.01771 -0.00157
Ti9 0.00986 -0.00902 -0.01041
Sr1 0.00155 0.00383 0.00903
Sr2 0.00146 0.00239 0.00499
Sr3 -0.00665 -0.00156 -0.00076
Sr4 0.00408 -0.00317 0.00132
Sr5 -0.00144 -0.00129 0.00171
Hg1 0.00623 0.00204 0.00642
Hg2 -0.00668 0.00029 -0.00037
Hg3 0.09924 -0.07246 0.02344
Pb1 0.00061 0.00052 0.00787

Hg3 moved by 0.00475 0.01423 0.00000
O1 0.00502 -0.00721 0.00386
O2 -0.00062 -0.01016 -0.00017
O3 0.00019 0.00662 -0.00251
O4 -0.01367 0.04986 -0.00370
O5 0.00048 -0.02619 -0.00373
O6 0.00275 0.01022 -0.00173
O7 0.01703 0.01003 -0.00248
O8 0.00297 -0.01809 0.00107
O9 0.00243 0.00583 0.00566
O10 -0.01866 0.05381 -0.00831
O11 -0.00481 0.01908 0.00464
O12 -0.01515 -0.00222 0.00224
O13 0.00334 -0.00107 0.00345
O14 0.00106 0.00632 0.00864
O15 0.00087 0.00470 -0.00533
O16 0.01640 -0.00106 -0.00905
O17 0.00461 0.00021 0.00540
O18 -0.00529 0.00303 0.00178
O19 0.00828 0.00584 -0.00179
O20 0.00375 -0.00869 0.00082
O21 -0.00302 -0.00280 0.00703
O22 0.00794 0.00254 -0.00314
O23 0.00189 -0.00188 0.00402
O24 -0.00256 -0.00493 0.00954
O25 -0.00472 0.00547 0.00000
O26 0.00213 0.02116 0.00885
O27 -0.00541 0.00156 0.00015
Ti1 -0.01033 -0.01554 0.00930
Ti2 -0.01605 -0.01703 0.01063
Ti3 -0.00432 -0.00008 -0.00545
Ti4 -0.02207 0.00619 -0.01976
Ti5 -0.00409 0.02120 -0.01858
Ti6 0.01322 0.03076 -0.03966
Ti7 -0.02350 -0.00388 0.00974
Ti8 0.00747 -0.01988 0.00741
Ti9 -0.00022 0.01539 -0.03238
Sr1 -0.00047 0.01974 0.01196
Sr2 0.00287 0.00515 0.00767
Sr3 0.00311 -0.00858 -0.00358
Sr4 0.00403 -0.00343 0.00072
Sr5 0.00009 0.00045 0.00413
Hg1 0.00456 0.02011 0.00761
Hg2 -0.00016 -0.00382 -0.00378
Hg3 0.03812 -0.16900 0.02190
Pb1 0.00047 0.00030 0.00694

Hg3 moved by -0.00475 -0.01423 0.00000
O1 0.01235 -0.00049 -0.00823
O2 -0.00177 -0.00460 0.00504
O3 0.00149 0.00246 0.00188
O4 0.02375 -0.04591 0.00233
O5 0.00049 0.00034 0.00319
O6 -0.00162 0.00312 0.00347
O7 0.01305 0.00162 -0.00251
O8 0.00143 0.00902 0.00779
O9 0.00300 0.01105 0.00220
O10 0.02820 -0.04850 0.00884
O11 0.00420 -0.02282 -0.00283
O12 -0.00961 0.00986 -0.00328
O13 0.00994 0.00475 -0.00784
O14 0.00077 -0.01406 0.00205
O15 0.00515 -0.00111 0.00730
O16 0.01769 0.00194 -0.01154
O17 0.00471 -0.00147 0.00397
O18 -0.00339 -0.00161 0.00621
O19 0.00604 0.00154 0.00201
O20 0.00260 -0.00280 0.00442
O21 -0.00778 0.00303 -0.00227
O22 0.00577 -0.00011 0.00071
O23 0.00188 -0.00295 0.00312
O24 -0.00439 -0.00226 0.00546
O25 -0.00123 -0.00735 0.00990
O26 0.00301 0.00015 0.00414
O27 -0.00892 0.00655 -0.00942
Ti1 -0.01115 -0.01333 -0.00632
Ti2 -0.00884 0.00992 -0.01780
Ti3 -0.00453 0.00528 -0.00946
Ti4 -0.02179 -0.00177 -0.01117
Ti5 -0.00572 0.01228 -0.01146
Ti6 -0.00129 -0.02059 0.02307
Ti7 -0.01269 0.02160 -0.01716
Ti8 -0.00489 -0.01991 -0.02034
Ti9 -0.00897 -0.03935 0.02578
Sr1 0.00023 -0.01439 0.00262
Sr2 0.00190 -0.00025 0.00397
Sr3 0.00046 0.00507 0.00581
Sr4 0.00412 -0.00277 0.00268
Sr5 -0.00135 -0.00362 0.00035
Hg1 0.00459 -0.01432 -0.00011
Hg2 -0.00153 0.00738 0.00371
Hg3 -0.03629 0.16824 -0.02007
Pb1 0.00089 0.00117 0.00984

Hg3 moved by 0.00001 0.00018 0.01500
O1 0.01052 -0.00192 -0.00472
O2 -0.00051 -0.01235 -0.00230
O3 -0.00364 0.00525 -0.00832
O4 0.00632 -0.00954 0.01679
O5 -0.00160 -0.00991 0.00481
O6 -0.00361 0.00334 0.00654
O7 0.01032 0.00426 0.00535
O8 0.00123 -0.00199 0.00933
O9 0.00792 0.00778 0.01485
O10 0.00910 -0.00903 0.01934
O11 -0.00050 0.00382 0.01266
O12 -0.00720 0.00240 0.00893
O13 0.00913 0.00413 -0.00451
O14 0.00134 -0.00267 0.00257
O15 0.00494 -0.00144 0.00277
O16 0.01902 0.00124 -0.01554
O17 0.00472 -0.00196 0.00034
O18 -0.00929 0.00140 -0.00535
O19 0.01191 0.00379 -0.01030
O20 0.00338 -0.01068 -0.00352
O21 -0.00729 0.00232 0.00006
O22 0.01209 0.00225 -0.01047
O23 0.00232 -0.00441 -0.00079
O24 -0.00570 -0.00283 0.00232
O25 0.00140 -0.00375 0.00921
O26 0.00305 0.01385 0.00621
O27 -0.00852 0.00642 -0.00597
Ti1 -0.00058 -0.00773 -0.02991
Ti2 -0.01413 0.01135 0.02974
Ti3 -0.00582 0.00079 0.00875
Ti4 -0.02211 0.00392 -0.00574
Ti5 -0.00488 0.01878 -0.00575
Ti6 0.00444 -0.02139 -0.01256
Ti7 -0.01992 0.02296 0.02750
Ti8 0.00937 -0.01382 -0.04029
Ti9 -0.00793 -0.03710 -0.00395
Sr1 -0.00087 0.00745 0.00385
Sr2 0.00252 0.00448 0.01045
Sr3 0.00326 -0.00664 0.00712
Sr4 0.00434 -0.00426 0.00811
Sr5 -0.00001 0.00027 0.00599
Hg1 0.00203 0.00751 -0.00151
Hg2 -0.00162 -0.00254 0.00342
Hg3 -0.02070 0.02675 -0.07327
Pb1 0.00173 -0.00057 0.01777

Hg3 moved by -0.00001 -0.00018 -0.01500
O1 0.00682 -0.00576 0.00046
O2 -0.00187 -0.00248 0.00719
O3 0.00528 0.00381 0.00768
O4 0.00173 0.01614 -0.01899
O5 0.00254 -0.01586 -0.00523
O6 0.00454 0.00981 -0.00486
O7 0.02001 0.00748 -0.01035
O8 0.00320 -0.00711 -0.00060
O9 -0.00263 0.00890 -0.00699
O10 0.00250 0.01205 -0.01793
O11 -0.00005 -0.00767 -0.01087
O12 -0.01750 0.00538 -0.00990
O13 0.00420 -0.00048 -0.00002
O14 0.00051 -0.00502 0.00775
O15 0.00097 0.00513 -0.00107
O16 0.01507 -0.00035 -0.00506
O17 0.00460 0.00065 0.00899
O18 0.00065 0.00005 0.01335
O19 0.00237 0.00360 0.01056
O20 0.00298 -0.00072 0.00874
O21 -0.00353 -0.00212 0.00457
O22 0.00165 0.00017 0.00801
O23 0.00145 -0.00037 0.00796
O24 -0.00125 -0.00436 0.01268
O25 -0.00725 0.00180 0.00094
O26 0.00207 0.00743 0.00723
O27 -0.00582 0.00174 -0.00321
Ti1 -0.02085 -0.02092 0.03366
Ti2 -0.01077 -0.01899 -0.03738
Ti3 -0.00303 0.00442 -0.02367
Ti4 -0.02176 0.00048 -0.02509
Ti5 -0.00492 0.01470 -0.02435
Ti6 0.00751 0.03128 -0.00492
Ti7 -0.01623 -0.00471 -0.03448
Ti8 -0.00702 -0.02612 0.02657
Ti9 -0.00126 0.01329 -0.00174
Sr1 0.00063 -0.00200 0.01094
Sr2 0.00226 0.00037 0.00121
Sr3 0.00028 0.00326 -0.00479
Sr4 0.00382 -0.00189 -0.00475
Sr5 -0.00125 -0.00340 -0.00154
Hg1 0.00713 -0.00183 0.00879
Hg2 -0.00009 0.00599 -0.00357
Hg3 0.02265 -0.02768 0.07505
Pb1 -0.00037 0.00197 -0.00096

Pb1 moved by 0.01500 0.00001 -0.00001
O1 0.01037 -0.00449 -0.00873
O2 -0.00242 -0.00660 0.00249
O3 0.00425 -0.00066 0.00520
O4 0.00544 0.00386 -0.00306
O5 0.00238 -0.01378 -0.00125
O6 0.00112 0.00675 0.00079
O7 0.01654 0.00594 -0.00346
O8 0.00222 -0.00488 0.00379
O9 0.00226 0.00846 0.00352
O10 0.00644 0.00104 -0.00026
O11 -0.00013 -0.00216 0.00051
O12 -0.01382 0.00463 -0.00212
O13 0.00757 0.00223 -0.00207
O14 0.00281 -0.00551 0.00377
O15 0.00249 0.00292 -0.00116
O16 0.01792 0.00347 -0.01121
O17 0.00377 0.00071 0.00591
O18 -0.00677 0.00376 0.00842
O19 0.00912 0.00386 -0.00147
O20 0.00981 -0.00501 0.00163
O21 -0.00501 0.00006 0.00119
O22 0.00562 0.00504 -0.00232
O23 -0.02359 -0.00127 0.00531
O24 -0.00707 -0.00862 0.00813
O25 -0.00332 -0.00091 0.00391
O26 0.00669 0.01381 0.00393
O27 -0.00877 0.00560 0.00083
Ti1 -0.01023 -0.01462 0.00386
Ti2 -0.02873 -0.00573 0.00282
Ti3 0.05349 0.00484 -0.01263
Ti4 -0.03787 0.00125 -0.01311
Ti5 0.05068 0.01639 -0.01629
Ti6 -0.00860 0.00240 0.00059
Ti7 -0.03553 0.00497 -0.00266
Ti8 0.00115 -0.01954 -0.00534
Ti9 -0.00413 -0.01128 -0.00157
Sr1 -0.00016 0.00275 0.00794
Sr2 0.01529 0.00201 0.00679
Sr3 0.00319 -0.00162 0.00171
Sr4 0.00210 -0.00292 0.00029
Sr5 -0.00237 -0.00084 0.00138
Hg1 0.00567 0.00250 0.00381
Hg2 0.00870 0.00326 -0.00176
Hg3 0.00098 -0.00072 0.00189
Pb1 -0.05959 -0.00131 0.00006

Pb1 moved by -0.01500 -0.00001 0.00001
O1 0.00669 -0.00331 0.00428
O2 0.00004 -0.00801 0.00247
O3 -0.00231 0.00981 -0.00579
O4 0.00225 0.00360 0.00086
O5 -0.00135 -0.01197 0.00071
O6 -0.00021 0.00627 0.00056
O7 0.01378 0.00596 -0.00113
O8 0.00212 -0.00425 0.00506
O9 0.00307 0.00821 0.00439
O10 0.00556 0.00107 0.00182
O11 -0.00044 -0.00164 0.00132
O12 -0.01091 0.00316 0.00108
O13 0.00567 0.00142 -0.00233
O14 -0.00098 -0.00221 0.00700
O15 0.00352 0.00071 0.00312
O16 0.01663 -0.00287 -0.00935
O17 0.00555 -0.00210 0.00337
O18 -0.00217 -0.00233 -0.00061
O19 0.00568 0.00377 0.00192
O20 -0.00344 -0.00659 0.00379
O21 -0.00576 0.00013 0.00359
O22 0.00767 -0.00250 -0.00004
O23 0.02723 -0.00366 0.00189
O24 -0.00015 0.00145 0.00677
O25 -0.00261 -0.00099 0.00602
O26 -0.00158 0.00757 0.00875
O27 -0.00526 0.00251 -0.01009
Ti1 -0.01071 -0.01407 -0.00086
Ti2 0.00388 -0.00172 -0.01013
Ti3 -0.06240 0.00211 -0.00157
Ti4 -0.00593 0.00357 -0.01778
Ti5 -0.06056 0.01544 -0.01432
Ti6 0.02019 0.00800 -0.01716
Ti7 -0.00056 0.01256 -0.00483
Ti8 0.00083 -0.02039 -0.00770
Ti9 -0.00478 -0.01281 -0.00484
Sr1 -0.00017 0.00277 0.00665
Sr2 -0.01052 0.00277 0.00523
Sr3 0.00032 -0.00188 0.00056
Sr4 0.00605 -0.00335 0.00309
Sr5 0.00110 -0.00225 0.00310
Hg1 0.00358 0.00314 0.00363
Hg2 -0.01037 0.00037 0.00136
Hg3 0.00083 -0.00022 -0.00020
Pb1 0.06087 0.00280 0.01637

Pb1 moved by 0.00475 0.01423 0.00000
O1 0.01303 0.00188 -0.01577
O2 -0.00218 -0.02610 -0.00382
O3 0.00051 -0.00539 0.01078
O4 0.00496 0.00739 -0.00456
O5 0.00120 -0.01672 -0.00272
O6 -0.00150 0.00159 0.00592
O7 0.01691 0.00926 -0.00584
O8 0.00221 -0.00390 0.00490
O9 0.00399 0.00656 0.00626
O10 0.00578 -0.00092 0.00189
O11 -0.00017 -0.00101 0.00109
O12 -0.01422 0.00693 -0.00538
O13 0.00277 -0.00194 0.00400
O14 0.00214 -0.00897 0.00158
O15 0.00042 0.00654 -0.00400
O16 0.01906 -0.00144 -0.00546
O17 0.00385 -0.01984 0.00011
O18 -0.00444 0.00403 -0.00380
O19 0.01105 0.01189 -0.00678
O20 0.00524 0.00785 0.01055
O21 -0.00187 -0.00453 0.00879
O22 0.01224 -0.00212 0.00157
O23 -0.00716 0.02659 0.00996
O24 -0.01172 -0.01218 0.00830
O25 0.00018 -0.00437 0.01083
O26 0.00476 0.02760 0.01375
O27 -0.00643 0.01227 -0.01174
Ti1 -0.00922 -0.01771 0.00635
Ti2 -0.02205 -0.02347 0.02337
Ti3 0.01305 0.00711 0.00398
Ti4 -0.02048 0.03735 -0.05122
Ti5 0.01495 0.01838 0.00747
Ti6 -0.00409 -0.01529 0.01648
Ti7 -0.02679 0.04052 -0.04265
Ti8 0.00097 -0.01550 -0.01087
Ti9 -0.00518 -0.00584 -0.00798
Sr1 -0.00029 0.00226 0.00576
Sr2 0.00625 -0.00712 -0.00087
Sr3 0.00272 0.00217 0.00453
Sr4 0.00320 0.02006 0.00631
Sr5 -0.00140 0.02070 0.00733
Hg1 0.00470 0.00618 0.00621
Hg2 0.00231 -0.00664 -0.00633
Hg3 0.00113 -0.00105 -0.00002
Pb1 -0.02044 -0.08300 0.00182

Pb1 moved by -0.00475 -0.01423 0.00000
O1 0.00409 -0.01003 0.01114
O2 -0.00017 0.01130 0.00876
O3 0.00133 0.01471 -0.01129
O4 0.00273 0.00007 0.00235
O5 -0.00019 -0.00907 0.00217
O6 0.00238 0.01141 -0.00449
O7 0.01342 0.00263 0.00128
O8 0.00213 -0.00524 0.00396
O9 0.00134 0.01012 0.00165
O10 0.00622 0.00304 -0.00032
O11 -0.00040 -0.00277 0.00074
O12 -0.01048 0.00085 0.00436
O13 0.01049 0.00558 -0.00846
O14 -0.00029 0.00132 0.00922
O15 0.00558 -0.00290 0.00596
O16 0.01529 0.00160 -0.01499
O17 0.00542 0.01864 0.00919
O18 -0.00433 -0.00244 0.01178
O19 0.00370 -0.00387 0.00758
O20 0.00110 -0.01958 -0.00508
O21 -0.00893 0.00473 -0.00407
O22 0.00140 0.00507 -0.00411
O23 0.01089 -0.03143 -0.00283
O24 0.00481 0.00475 0.00675
O25 -0.00607 0.00250 -0.00085
O26 0.00039 -0.00605 -0.00113
O27 -0.00781 -0.00430 0.00236
Ti1 -0.01170 -0.01098 -0.00336
Ti2 -0.00300 0.01601 -0.03062
Ti3 -0.02126 -0.00227 -0.01853
Ti4 -0.02316 -0.03307 0.02095
Ti5 -0.02558 0.01550 -0.03788
Ti6 0.01588 0.02575 -0.03319
Ti7 -0.00971 -0.02247 0.03446
Ti8 0.00103 -0.02442 -0.00221
Ti9 -0.00373 -0.01828 0.00160
Sr1 -0.00004 0.00327 0.00884
Sr2 -0.00153 0.01213 0.01250
Sr3 0.00082 -0.00570 -0.00227
Sr4 0.00489 -0.02611 -0.00275
Sr5 0.00020 -0.02405 -0.00300
Hg1 0.00452 -0.00051 0.00123
Hg2 -0.00394 0.01007 0.00625
Hg3 0.00069 0.00010 0.00171
Pb1 0.02156 0.08441 0.01466

Pb1 moved by 0.00001 0.00018 0.01500
O1 0.00243 -0.00784 0.00107
O2 -0.00262 -0.00477 0.01045
O3 0.00817 0.00593 0.01423
O4 0.00979 0.00530 -0.01440
O5 0.00138 -0.02013 -0.00694
O6 0.00274 0.00890 -0.00319
O7 0.02223 0.00679 -0.01620
O8 0.00211 -0.00728 -0.00282
O9 -0.00164 0.00965 -0.00490
O10 0.00874 0.00186 -0.00677
O11 0.00062 -0.00532 -0.00589
O12 -0.01908 0.00571 -0.01370
O13 0.01092 0.00607 -0.00702
O14 0.00158 -0.01324 -0.00325
O15 -0.00569 0.00343 -0.01394
O16 0.00931 0.00044 0.00808
O17 0.00393 0.00012 0.01238
O18 0.00538 -0.00739 0.00798
O19 0.00250 0.00189 0.00994
O20 0.00357 0.00575 -0.00307
O21 -0.00906 0.00362 -0.00203
O22 -0.00573 0.00004 0.01759
O23 -0.00491 0.00645 0.02442
O24 0.00524 -0.00463 0.02593
O25 -0.00581 0.00355 0.00170
O26 0.00282 0.02091 0.00129
O27 0.00216 -0.00091 -0.00481
Ti1 -0.01077 -0.01614 0.02632
Ti2 -0.01608 0.01665 0.05076
Ti3 0.00799 0.01599 -0.05883
Ti4 -0.02343 -0.03704 -0.02053
Ti5 0.00334 0.02994 -0.06221
Ti6 0.00267 0.02023 0.04337
Ti7 -0.01620 -0.02694 -0.00877
Ti8 0.00253 -0.01778 0.00882
Ti9 -0.00426 -0.00894 0.01383
Sr1 -0.00033 0.00153 0.01747
Sr2 0.00415 -0.00507 0.01462
Sr3 0.00225 0.00120 0.00848
Sr4 0.00337 0.00357 -0.00459
Sr5 -0.00196 0.00401 -0.00408
Hg1 0.00470 0.00614 0.01025
Hg2 -0.00279 -0.00562 0.00617
Hg3 0.00143 -0.00216 0.01020
Pb1 -0.00770 -0.00444 -0.07738

Pb1 moved by -0.00001 -0.00018 -0.01500
O1 0.01486 -0.00008 -0.00609
O2 0.00024 -0.01005 -0.00569
O3 -0.00653 0.00330 -0.01504
O4 -0.00214 0.00217 0.01223
O5 -0.00038 -0.00556 0.00638
O6 -0.00181 0.00409 0.00447
O7 0.00813 0.00508 0.01160
O8 0.00222 -0.00181 0.01171
O9 0.00697 0.00703 0.01280
O10 0.00327 0.00024 0.00834
O11 -0.00120 0.00148 0.00769
O12 -0.00560 0.00211 0.01269
O13 0.00233 -0.00236 0.00270
O14 0.00026 0.00547 0.01406
O15 0.01165 0.00017 0.01588
O16 0.02483 0.00022 -0.02847
O17 0.00538 -0.00133 -0.00291
O18 -0.01390 0.00877 0.00034
O19 0.01217 0.00599 -0.00874
O20 0.00279 -0.01728 0.00912
O21 -0.00171 -0.00338 0.00689
O22 0.01940 0.00254 -0.02018
O23 0.00863 -0.01122 -0.01731
O24 -0.01225 -0.00273 -0.01084
O25 -0.00009 -0.00550 0.00815
O26 0.00225 0.00035 0.01091
O27 -0.01660 0.00904 -0.00480
Ti1 -0.01015 -0.01254 -0.02331
Ti2 -0.00885 -0.02334 -0.05723
Ti3 -0.01679 -0.01112 0.04328
Ti4 -0.02037 0.04094 -0.01088
Ti5 -0.01323 0.00380 0.03289
Ti6 0.00896 -0.01048 -0.06089
Ti7 -0.01992 0.04538 0.00179
Ti8 -0.00057 -0.02214 -0.02180
Ti9 -0.00464 -0.01516 -0.02029
Sr1 0.00001 0.00395 -0.00282
Sr2 0.00066 0.00988 -0.00304
Sr3 0.00128 -0.00468 -0.00626
Sr4 0.00478 -0.00974 0.00787
Sr5 0.00071 -0.00720 0.00867
Hg1 0.00454 -0.00054 -0.00278
Hg2 0.00115 0.00926 -0.00621
Hg3 0.00039 0.00126 -0.00855
Pb1 0.00883 0.00575 0.09368
```

### The stretched cell

Its vectors, as rows in Å, are:

```
 5.5195  -0.0019   0.0053
 2.7500   8.2172   0.0028
 0.0243   0.1402  11.7844
```

It returned this stress in GPa, positive in tension:

```
 1.6373   0.0045  -0.0236
 0.0045   1.6548   0.0099
-0.0236   0.0099   1.5784
```

So its pressure is -1.6229 GPa from the relaxed cell's -0.0005, at a volume +1.20% from it. The largest force left on an atom is 35.7 meV/Å. Its displaced cells returned these forces in eV/Å, with the shifts in Å:

```
at rest
O1 0.00538 -0.00326 0.00202
O2 -0.00178 -0.00365 0.00465
O3 0.00345 0.00384 0.00307
O4 0.00210 0.00365 0.00121
O5 0.00028 -0.00105 0.00327
O6 -0.00365 0.00604 0.00452
O7 0.01209 0.00533 0.00089
O8 0.00206 -0.00075 0.00630
O9 0.00720 0.00626 0.00872
O10 0.00270 -0.00087 0.00444
O11 -0.00054 0.00352 0.00298
O12 -0.00786 0.00325 0.00246
O13 0.00062 -0.00024 0.00535
O14 0.00079 -0.00232 0.00679
O15 0.00514 0.00046 0.00369
O16 0.00920 -0.00194 -0.00174
O17 0.00382 -0.00045 0.00642
O18 -0.00136 -0.00009 0.00720
O19 0.00551 0.00294 0.00292
O20 0.00224 -0.00584 0.00615
O21 0.00091 -0.00220 0.00894
O22 0.00462 0.00101 0.00187
O23 0.00137 -0.00167 0.00545
O24 -0.00017 -0.00501 0.01184
O25 -0.00183 -0.00104 0.00637
O26 0.00229 0.01723 0.01009
O27 -0.00380 0.00372 -0.00072
Ti1 -0.00974 -0.01682 -0.00530
Ti2 -0.01257 -0.00240 -0.01036
Ti3 -0.00520 0.00340 -0.01303
Ti4 -0.01632 0.00554 -0.03128
Ti5 -0.00157 0.01726 -0.02577
Ti6 0.00478 -0.00842 -0.01964
Ti7 -0.01601 0.00431 -0.01128
Ti8 0.00269 -0.02504 -0.01587
Ti9 -0.00787 -0.00903 -0.01695
Sr1 0.00033 0.00205 0.00596
Sr2 0.00192 0.00194 0.00479
Sr3 0.00214 -0.00129 0.00118
Sr4 0.00382 -0.00262 0.00112
Sr5 -0.00115 -0.00153 0.00164
Hg1 0.00440 0.00196 0.00398
Hg2 -0.00101 0.00201 0.00067
Hg3 0.00084 0.00042 0.00138
Pb1 -0.00026 0.00137 0.00360

O1 moved by 0.01500 -0.00001 0.00001
O1 -0.16296 -0.04253 0.09795
O2 0.01364 0.02939 0.00854
O3 0.00366 0.00484 0.00547
O4 0.02286 0.01373 -0.02526
O5 0.00655 -0.01679 -0.01055
O6 -0.00721 0.00936 0.00836
O7 0.01413 0.00564 -0.00389
O8 0.00279 -0.00316 0.00340
O9 0.00493 0.00671 0.00573
O10 0.00444 0.00004 0.00190
O11 0.00094 0.00509 0.00223
O12 -0.01314 -0.00234 0.00985
O13 0.00437 0.00121 -0.00133
O14 0.00070 -0.00228 0.00419
O15 0.00358 0.00106 -0.00172
O16 0.03387 0.00444 -0.01912
O17 0.00395 0.00204 0.00614
O18 -0.00323 0.00006 0.00447
O19 0.01009 0.00430 0.00135
O20 0.00240 -0.01029 0.00372
O21 -0.00116 -0.00090 0.00402
O22 0.00324 0.00316 0.00503
O23 0.00867 -0.01973 -0.00558
O24 -0.00841 0.00076 -0.00390
O25 -0.00165 -0.00065 0.00855
O26 0.00358 0.04970 0.01842
O27 0.06663 0.00384 0.01591
Ti1 -0.01956 -0.01619 0.00272
Ti2 -0.01160 -0.00211 -0.00330
Ti3 -0.00607 0.01146 -0.00967
Ti4 -0.01788 0.00290 -0.01637
Ti5 -0.01538 0.01273 -0.01708
Ti6 0.05012 0.00464 -0.07250
Ti7 -0.01475 -0.02304 -0.02403
Ti8 0.00688 -0.01811 -0.01485
Ti9 -0.00860 -0.01007 -0.00872
Sr1 0.00130 0.00358 0.01005
Sr2 0.00177 0.00386 0.00980
Sr3 0.00195 -0.00238 0.00381
Sr4 0.00392 -0.00645 0.00332
Sr5 0.00731 -0.01467 -0.00136
Hg1 0.00170 0.00212 -0.00303
Hg2 -0.00235 0.00285 -0.00469
Hg3 0.00249 -0.00404 0.00380
Pb1 0.00152 0.00618 -0.00177

O1 moved by -0.01500 0.00001 -0.00001
O1 0.17404 0.03431 -0.09141
O2 -0.01735 -0.03740 0.00066
O3 0.00325 0.00283 0.00066
O4 -0.01837 -0.00641 0.02755
O5 -0.00616 0.01467 0.01706
O6 -0.00008 0.00269 0.00065
O7 0.01003 0.00500 0.00572
O8 0.00134 0.00169 0.00928
O9 0.00949 0.00579 0.01175
O10 0.00094 -0.00178 0.00704
O11 -0.00203 0.00195 0.00373
O12 -0.00244 0.00873 -0.00463
O13 -0.00317 -0.00172 0.01215
O14 0.00087 -0.00236 0.00942
O15 0.00673 -0.00014 0.00917
O16 -0.01599 -0.00842 0.01592
O17 0.00370 -0.00298 0.00669
O18 0.00055 -0.00024 0.00996
O19 0.00084 0.00151 0.00447
O20 0.00209 -0.00130 0.00859
O21 0.00302 -0.00353 0.01395
O22 0.00600 -0.00119 -0.00132
O23 -0.00598 0.01680 0.01672
O24 0.00847 -0.01088 0.02781
O25 -0.00203 -0.00141 0.00418
O26 0.00078 -0.01544 0.00179
O27 -0.07487 0.00403 -0.01773
Ti1 0.00000 -0.01741 -0.01345
Ti2 -0.01357 -0.00270 -0.01750
Ti3 -0.00430 -0.00476 -0.01648
Ti4 -0.01478 0.00821 -0.04646
Ti5 0.01010 0.02146 -0.03258
Ti6 -0.03777 -0.01866 0.02799
Ti7 -0.01732 0.03198 0.00163
Ti8 -0.00150 -0.03204 -0.01693
Ti9 -0.00713 -0.00799 -0.02531
Sr1 -0.00064 0.00050 0.00181
Sr2 0.00207 -0.00003 -0.00030
Sr3 0.00232 -0.00018 -0.00147
Sr4 0.00373 0.00128 -0.00110
Sr5 -0.00943 0.01101 0.00493
Hg1 0.00697 0.00172 0.01097
Hg2 0.00025 0.00114 0.00608
Hg3 -0.00080 0.00489 -0.00103
Pb1 -0.00183 -0.00328 0.00937

O1 moved by 0.00476 0.01422 0.00000
O1 -0.08612 -0.13578 0.09911
O2 0.01933 0.03006 0.00473
O3 0.00588 0.01023 0.00453
O4 0.01617 0.01498 -0.02071
O5 -0.00440 -0.00501 0.00967
O6 -0.00523 0.01355 0.00802
O7 0.01366 0.00577 -0.00312
O8 0.00220 -0.00384 0.00414
O9 0.00657 0.00677 0.00803
O10 0.00284 0.00137 0.00408
O11 0.00094 0.00783 0.00336
O12 -0.01526 -0.00342 -0.00405
O13 0.00306 0.00080 -0.00020
O14 0.00054 -0.00070 0.00573
O15 0.00416 0.00066 -0.00050
O16 0.02074 -0.00009 -0.01316
O17 0.00390 0.00378 0.00393
O18 -0.00277 0.00106 0.00556
O19 0.00965 0.00719 0.00466
O20 0.00200 -0.01106 0.00554
O21 -0.00068 -0.00141 0.00505
O22 0.00240 0.00943 0.00243
O23 0.00035 -0.00774 0.00791
O24 -0.00044 -0.00380 -0.01154
O25 -0.00327 0.00498 0.00855
O26 0.01600 0.07077 0.01078
O27 0.02595 -0.00554 0.01027
Ti1 -0.01635 -0.01779 0.00289
Ti2 -0.01116 -0.00277 -0.00676
Ti3 -0.00772 -0.00118 -0.00972
Ti4 -0.01482 0.00561 -0.01740
Ti5 -0.02329 0.03706 -0.01724
Ti6 0.04577 0.02621 -0.07060
Ti7 -0.01496 -0.03688 -0.02702
Ti8 0.00468 -0.02980 -0.01881
Ti9 -0.00892 -0.00963 -0.01216
Sr1 0.00067 0.00496 0.00826
Sr2 0.00138 0.00502 0.00795
Sr3 0.00194 -0.00300 0.00281
Sr4 0.00373 -0.00708 0.00445
Sr5 -0.00455 0.00910 -0.00543
Hg1 0.00338 0.00590 -0.00371
Hg2 -0.00014 0.00007 -0.00219
Hg3 0.00246 -0.00511 0.00439
Pb1 -0.00025 0.00845 -0.00252

O1 moved by -0.00476 -0.01422 0.00000
O1 0.09387 0.12907 -0.09247
O2 -0.02350 -0.03800 0.00475
O3 0.00111 -0.00262 0.00169
O4 -0.01194 -0.00757 0.02313
O5 0.00493 0.00308 -0.00298
O6 -0.00198 -0.00150 0.00092
O7 0.01052 0.00486 0.00491
O8 0.00193 0.00236 0.00849
O9 0.00783 0.00575 0.00939
O10 0.00256 -0.00308 0.00479
O11 -0.00202 -0.00083 0.00258
O12 -0.00037 0.00989 0.00920
O13 -0.00181 -0.00128 0.01090
O14 0.00104 -0.00395 0.00785
O15 0.00614 0.00025 0.00791
O16 -0.00229 -0.00382 0.00962
O17 0.00374 -0.00465 0.00895
O18 0.00007 -0.00125 0.00886
O19 0.00135 -0.00133 0.00120
O20 0.00249 -0.00062 0.00677
O21 0.00250 -0.00298 0.01282
O22 0.00675 -0.00760 0.00145
O23 0.00240 0.00432 0.00296
O24 0.00026 -0.00607 0.03527
O25 -0.00043 -0.00706 0.00415
O26 -0.01106 -0.03530 0.00907
O27 -0.03344 0.01282 -0.01164
Ti1 -0.00315 -0.01579 -0.01355
Ti2 -0.01400 -0.00201 -0.01400
Ti3 -0.00263 0.00811 -0.01645
Ti4 -0.01785 0.00541 -0.04515
Ti5 0.01959 -0.00251 -0.03392
Ti6 -0.03355 -0.04257 0.02728
Ti7 -0.01707 0.04561 0.00433
Ti8 0.00061 -0.02037 -0.01284
Ti9 -0.00683 -0.00845 -0.02172
Sr1 0.00000 -0.00088 0.00364
Sr2 0.00246 -0.00114 0.00162
Sr3 0.00233 0.00042 -0.00044
Sr4 0.00391 0.00183 -0.00225
Sr5 0.00291 -0.01326 0.00910
Hg1 0.00542 -0.00210 0.01171
Hg2 -0.00195 0.00417 0.00352
Hg3 -0.00076 0.00599 -0.00156
Pb1 -0.00007 -0.00538 0.01010

O1 moved by 0.00003 0.00018 0.01500
O1 0.09748 0.06286 -0.19985
O2 -0.00791 -0.02357 -0.01082
O3 0.00009 0.00362 -0.00506
O4 -0.01336 -0.00816 0.03050
O5 -0.01191 0.02010 0.01739
O6 -0.00146 0.00567 -0.00133
O7 0.00609 0.00306 0.01420
O8 0.00165 0.00529 0.01438
O9 0.01063 0.00556 0.01488
O10 -0.00013 -0.00144 0.01017
O11 -0.00180 -0.00062 0.00460
O12 0.00944 -0.00748 0.03788
O13 -0.00583 -0.00330 0.01939
O14 0.00033 -0.00044 0.01321
O15 0.01060 -0.00156 0.01680
O16 -0.00741 -0.00786 0.01514
O17 0.00436 -0.00292 0.00822
O18 0.00102 0.00019 0.01419
O19 0.00677 0.00822 0.01616
O20 0.00206 -0.00182 0.01555
O21 0.00519 -0.00435 0.01847
O22 0.00939 0.00261 -0.00717
O23 -0.00629 0.01729 0.01419
O24 -0.00528 -0.02172 0.05652
O25 -0.00281 -0.00275 0.00012
O26 -0.00052 -0.02084 -0.00781
O27 -0.02365 0.00711 -0.02668
Ti1 -0.00952 -0.01015 -0.03074
Ti2 -0.01092 -0.00228 -0.03210
Ti3 -0.00797 -0.00708 -0.01271
Ti4 -0.01974 0.01126 -0.05702
Ti5 0.02966 0.02288 -0.00848
Ti6 -0.03943 -0.02395 0.06241
Ti7 -0.01735 0.02669 0.01353
Ti8 -0.00064 -0.03398 -0.01790
Ti9 -0.00583 -0.01011 -0.03514
Sr1 0.00047 -0.00118 -0.00303
Sr2 0.00249 -0.00066 -0.00485
Sr3 0.00202 0.00015 -0.00546
Sr4 0.00495 0.00193 -0.00123
Sr5 -0.00222 -0.00111 0.01601
Hg1 0.00617 -0.00332 0.01191
Hg2 -0.00017 0.00353 0.01114
Hg3 -0.00071 0.00680 -0.00177
Pb1 -0.00796 -0.01219 0.00217

O1 moved by -0.00003 -0.00018 -0.01500
O1 -0.09073 -0.07267 0.20792
O2 0.00446 0.01634 0.01993
O3 0.00682 0.00412 0.01115
O4 0.01767 0.01558 -0.02846
O5 0.01260 -0.02238 -0.01085
O6 -0.00586 0.00639 0.01043
O7 0.01809 0.00760 -0.01242
O8 0.00247 -0.00681 -0.00174
O9 0.00381 0.00694 0.00264
O10 0.00551 -0.00031 -0.00122
O11 0.00072 0.00774 0.00140
O12 -0.02545 0.01420 -0.03362
O13 0.00704 0.00277 -0.00855
O14 0.00124 -0.00418 0.00039
O15 -0.00031 0.00249 -0.00943
O16 0.02575 0.00392 -0.01845
O17 0.00331 0.00198 0.00456
O18 -0.00374 -0.00035 0.00020
O19 0.00426 -0.00231 -0.01028
O20 0.00243 -0.00981 -0.00325
O21 -0.00334 -0.00007 -0.00054
O22 -0.00010 -0.00052 0.01079
O23 0.00886 -0.02030 -0.00318
O24 0.00492 0.01108 -0.03154
O25 -0.00084 0.00068 0.01267
O26 0.00492 0.05525 0.02836
O27 0.01606 0.00015 0.02548
Ti1 -0.00997 -0.02353 0.02014
Ti2 -0.01422 -0.00255 0.01134
Ti3 -0.00246 0.01377 -0.01327
Ti4 -0.01307 -0.00012 -0.00573
Ti5 -0.03467 0.01141 -0.04196
Ti6 0.05540 0.01103 -0.10788
Ti7 -0.01469 -0.01811 -0.03605
Ti8 0.00604 -0.01615 -0.01400
Ti9 -0.00992 -0.00792 0.00111
Sr1 0.00019 0.00530 0.01492
Sr2 0.00136 0.00450 0.01439
Sr3 0.00225 -0.00272 0.00782
Sr4 0.00272 -0.00711 0.00352
Sr5 0.00002 -0.00220 -0.01261
Hg1 0.00242 0.00710 -0.00426
Hg2 -0.00194 0.00065 -0.00982
Hg3 0.00240 -0.00601 0.00447
Pb1 0.00758 0.01511 0.00546

O2 moved by 0.01500 -0.00001 0.00001
O1 0.02092 0.01435 -0.00446
O2 -0.09575 -0.01229 0.01762
O3 0.01202 -0.01088 0.00579
O4 0.00336 0.00368 0.00019
O5 0.00366 -0.00136 0.00564
O6 0.00437 -0.00304 -0.01501
O7 0.01229 0.00524 0.00041
O8 0.00216 -0.00082 0.00618
O9 0.00772 0.00671 0.00888
O10 0.00252 -0.00044 0.00417
O11 0.00038 0.00371 0.00399
O12 -0.00825 0.00374 0.00219
O13 0.00120 -0.00045 0.00524
O14 0.00082 -0.00230 0.00684
O15 0.00522 0.00056 0.00374
O16 0.01329 -0.01331 -0.01803
O17 0.00516 0.00025 0.00552
O18 -0.00110 0.00012 0.00693
O19 0.00601 0.00343 0.00327
O20 0.00390 -0.00636 0.00593
O21 0.00114 -0.00202 0.00861
O22 0.00803 0.01828 -0.00486
O23 0.00348 0.00649 0.00771
O24 0.00706 0.00327 0.02486
O25 0.00513 0.00765 0.01359
O26 0.00468 0.01554 0.00839
O27 -0.00467 -0.00699 0.00184
Ti1 -0.01033 -0.01704 -0.00478
Ti2 -0.01250 -0.00220 -0.01010
Ti3 -0.01161 -0.00087 -0.01213
Ti4 -0.02335 0.00590 -0.02986
Ti5 0.02477 0.02160 -0.02036
Ti6 -0.00255 -0.00932 -0.01417
Ti7 0.00828 -0.00124 -0.00971
Ti8 -0.00572 -0.02622 -0.01831
Ti9 -0.00785 -0.00922 -0.01665
Sr1 0.00044 0.00228 0.00584
Sr2 0.00294 0.00199 0.00447
Sr3 0.00212 -0.00133 0.00132
Sr4 0.00739 -0.00212 0.00066
Sr5 -0.00384 0.00010 0.00022
Hg1 0.00782 0.00138 0.00174
Hg2 -0.00104 0.00143 0.00218
Hg3 0.00175 0.00076 0.00218
Pb1 -0.00146 0.00131 0.00231

O2 moved by -0.01500 0.00001 -0.00001
O1 -0.01008 -0.02042 0.00841
O2 0.09405 0.00504 -0.00854
O3 -0.00523 0.01822 0.00039
O4 0.00084 0.00364 0.00223
O5 -0.00314 -0.00069 0.00083
O6 -0.01178 0.01493 0.02386
O7 0.01191 0.00542 0.00134
O8 0.00196 -0.00068 0.00643
O9 0.00666 0.00581 0.00854
O10 0.00288 -0.00129 0.00470
O11 -0.00147 0.00331 0.00194
O12 -0.00745 0.00277 0.00273
O13 0.00006 -0.00004 0.00545
O14 0.00075 -0.00235 0.00673
O15 0.00506 0.00036 0.00362
O16 0.00532 0.00953 0.01460
O17 0.00250 -0.00120 0.00735
O18 -0.00162 -0.00029 0.00745
O19 0.00503 0.00244 0.00254
O20 0.00060 -0.00531 0.00636
O21 0.00069 -0.00238 0.00926
O22 0.00137 -0.01636 0.00858
O23 -0.00069 -0.01010 0.00311
O24 -0.00748 -0.01309 -0.00100
O25 -0.00878 -0.00988 -0.00093
O26 -0.00006 0.01924 0.01195
O27 -0.00284 0.01444 -0.00324
Ti1 -0.00915 -0.01658 -0.00580
Ti2 -0.01265 -0.00260 -0.01059
Ti3 0.00118 0.00784 -0.01391
Ti4 -0.00933 0.00514 -0.03272
Ti5 -0.02810 0.01261 -0.03128
Ti6 0.01205 -0.00772 -0.02509
Ti7 -0.04035 0.01026 -0.01282
Ti8 0.01112 -0.02383 -0.01336
Ti9 -0.00790 -0.00885 -0.01721
Sr1 0.00022 0.00181 0.00609
Sr2 0.00090 0.00187 0.00512
Sr3 0.00215 -0.00124 0.00106
Sr4 0.00027 -0.00314 0.00164
Sr5 -0.00027 -0.00322 0.00319
Hg1 0.00092 0.00246 0.00639
Hg2 -0.00098 0.00260 -0.00088
Hg3 -0.00006 0.00009 0.00059
Pb1 0.00094 0.00142 0.00487

O2 moved by 0.00476 0.01422 0.00000
O1 0.04230 0.02582 -0.01945
O2 -0.04099 -0.24563 -0.04930
O3 -0.02605 0.02529 -0.01541
O4 0.00216 0.00756 -0.00041
O5 -0.00245 -0.00681 0.00160
O6 -0.01822 0.00151 0.02791
O7 0.01140 0.00646 0.00223
O8 0.00202 -0.00062 0.00803
O9 0.01024 0.00417 0.01479
O10 0.00094 -0.00281 0.00888
O11 -0.00067 0.00875 0.00717
O12 -0.00838 0.00563 -0.00021
O13 -0.00275 -0.00320 0.01172
O14 0.00072 -0.00130 0.00793
O15 0.00553 0.00154 0.00514
O16 -0.01244 -0.00099 0.02088
O17 0.00487 -0.01004 0.00132
O18 -0.00215 0.00324 0.00381
O19 0.00803 0.00748 0.00128
O20 0.00244 -0.00023 0.01100
O21 0.00378 -0.00510 0.01405
O22 0.03790 0.04467 -0.03365
O23 0.00017 0.05755 0.01841
O24 0.02291 -0.00575 0.04022
O25 0.01320 0.00853 0.02010
O26 0.00429 0.07573 0.03222
O27 -0.01564 0.03109 -0.01698
Ti1 -0.00868 -0.02109 -0.00677
Ti2 -0.01215 -0.00774 -0.01220
Ti3 -0.01616 -0.02258 0.01089
Ti4 -0.01796 0.01724 -0.05070
Ti5 0.01073 0.04247 -0.01524
Ti6 0.00167 -0.03518 -0.00149
Ti7 -0.00939 0.00636 -0.02037
Ti8 0.00554 -0.01736 -0.03073
Ti9 -0.00838 -0.00587 -0.02534
Sr1 0.00023 0.00245 0.00408
Sr2 0.00240 -0.00118 -0.00112
Sr3 0.00217 -0.00073 -0.00021
Sr4 0.00671 0.00703 0.00962
Sr5 -0.00152 0.02254 0.00719
Hg1 0.00440 0.01187 0.00356
Hg2 -0.00407 -0.01135 0.00210
Hg3 0.00079 -0.00179 -0.00289
Pb1 0.00051 -0.01768 0.00633

O2 moved by -0.00476 -0.01422 0.00000
O1 -0.03093 -0.03208 0.02317
O2 0.03570 0.23826 0.05615
O3 0.03356 -0.01743 0.02193
O4 0.00210 -0.00025 0.00277
O5 0.00319 0.00462 0.00504
O6 0.01073 0.01120 -0.01868
O7 0.01274 0.00417 -0.00037
O8 0.00211 -0.00089 0.00464
O9 0.00420 0.00833 0.00276
O10 0.00444 0.00108 0.00009
O11 -0.00044 -0.00160 -0.00116
O12 -0.00737 0.00080 0.00513
O13 0.00394 0.00268 -0.00090
O14 0.00086 -0.00326 0.00570
O15 0.00480 -0.00063 0.00231
O16 0.03074 -0.00344 -0.02450
O17 0.00278 0.00932 0.01158
O18 -0.00047 -0.00342 0.01075
O19 0.00286 -0.00162 0.00468
O20 0.00207 -0.01145 0.00134
O21 -0.00190 0.00068 0.00390
O22 -0.02944 -0.04350 0.03827
O23 0.00256 -0.06017 -0.00733
O24 -0.02281 -0.00475 -0.01613
O25 -0.01714 -0.01050 -0.00765
O26 0.00017 -0.04222 -0.01241
O27 0.00790 -0.02368 0.01529
Ti1 -0.01084 -0.01255 -0.00394
Ti2 -0.01301 0.00293 -0.00873
Ti3 0.00598 0.02931 -0.03739
Ti4 -0.01482 -0.00618 -0.01202
Ti5 -0.01304 0.00059 -0.03214
Ti6 0.00778 0.01869 -0.03755
Ti7 -0.02192 -0.00545 -0.00433
Ti8 0.00007 -0.03291 -0.00117
Ti9 -0.00737 -0.01218 -0.00875
Sr1 0.00044 0.00168 0.00777
Sr2 0.00145 0.00508 0.01061
Sr3 0.00211 -0.00187 0.00252
Sr4 0.00096 -0.01249 -0.00702
Sr5 -0.00095 -0.02564 -0.00371
Hg1 0.00442 -0.00777 0.00365
Hg2 0.00205 0.01537 -0.00064
Hg3 0.00087 0.00256 0.00565
Pb1 -0.00109 0.02056 0.00084

O2 moved by 0.00003 0.00018 0.01500
O1 0.00968 -0.00435 -0.01353
O2 0.01080 -0.06742 -0.10720
O3 -0.00036 -0.00136 -0.01062
O4 0.00147 0.00434 0.00233
O5 0.00662 -0.00439 0.00508
O6 -0.02980 0.02925 0.03062
O7 0.00890 0.00522 0.00730
O8 0.00201 0.00058 0.01071
O9 0.01147 0.00462 0.01803
O10 0.00012 -0.00197 0.01172
O11 -0.00171 0.00980 0.00865
O12 -0.00722 0.00131 0.00473
O13 -0.00403 -0.00210 0.01504
O14 0.00084 -0.00091 0.01268
O15 0.00797 0.00025 0.00931
O16 -0.01470 0.01696 0.02438
O17 0.00354 -0.00399 0.00708
O18 0.00004 -0.00011 0.01023
O19 0.00385 0.00245 0.00557
O20 0.00146 0.00056 0.01300
O21 0.00422 -0.00412 0.01709
O22 0.00356 -0.01183 -0.00737
O23 -0.00072 0.02192 0.01139
O24 0.01826 0.00746 0.03166
O25 0.00334 0.00916 0.00619
O26 0.00305 0.02429 0.01226
O27 -0.00416 -0.00339 -0.01263
Ti1 -0.01018 -0.01932 -0.01574
Ti2 -0.01263 -0.00513 -0.02089
Ti3 -0.00289 -0.00183 -0.01183
Ti4 -0.01386 0.01128 -0.05373
Ti5 0.00326 0.01231 0.00750
Ti6 0.00205 -0.00731 -0.01279
Ti7 -0.01496 0.00758 0.02406
Ti8 0.01378 -0.02638 -0.03192
Ti9 -0.00838 -0.00703 -0.03373
Sr1 0.00057 0.00271 0.00030
Sr2 0.00189 -0.00043 -0.00184
Sr3 0.00237 -0.00087 -0.00397
Sr4 0.00286 0.00695 -0.01148
Sr5 -0.00343 0.00400 0.01868
Hg1 0.00213 0.00080 0.00928
Hg2 -0.00090 -0.00125 0.00675
Hg3 -0.00041 -0.00206 -0.00319
Pb1 0.00023 -0.00627 0.01086

O2 moved by -0.00003 -0.00018 -0.01500
O1 0.00091 -0.00235 0.01772
O2 -0.01494 0.05836 0.11661
O3 0.00715 0.00924 0.01669
O4 0.00272 0.00296 0.00015
O5 -0.00632 0.00237 0.00147
O6 0.02304 -0.01789 -0.02189
O7 0.01528 0.00544 -0.00554
O8 0.00212 -0.00207 0.00196
O9 0.00292 0.00789 -0.00060
O10 0.00529 0.00022 -0.00284
O11 0.00063 -0.00279 -0.00270
O12 -0.00849 0.00523 0.00018
O13 0.00527 0.00161 -0.00432
O14 0.00074 -0.00375 0.00091
O15 0.00232 0.00067 -0.00193
O16 0.03262 -0.02044 -0.02750
O17 0.00412 0.00298 0.00567
O18 -0.00278 -0.00005 0.00410
O19 0.00721 0.00342 0.00021
O20 0.00302 -0.01216 -0.00065
O21 -0.00239 -0.00028 0.00080
O22 0.00578 0.01396 0.01087
O23 0.00344 -0.02520 -0.00040
O24 -0.01821 -0.01722 -0.00768
O25 -0.00694 -0.01134 0.00670
O26 0.00157 0.01044 0.00805
O27 -0.00345 0.01073 0.01138
Ti1 -0.00927 -0.01430 0.00515
Ti2 -0.01253 0.00029 0.00020
Ti3 -0.00756 0.00864 -0.01401
Ti4 -0.01877 -0.00012 -0.00895
Ti5 -0.00606 0.02388 -0.05885
Ti6 0.00755 -0.00964 -0.02673
Ti7 -0.01709 0.00036 -0.04666
Ti8 -0.00854 -0.02363 0.00017
Ti9 -0.00737 -0.01107 -0.00017
Sr1 0.00008 0.00138 0.01162
Sr2 0.00194 0.00428 0.01142
Sr3 0.00190 -0.00170 0.00636
Sr4 0.00481 -0.01216 0.01398
Sr5 0.00121 -0.00701 -0.01545
Hg1 0.00682 0.00368 -0.00238
Hg2 -0.00111 0.00528 -0.00547
Hg3 0.00210 0.00293 0.00594
Pb1 -0.00073 0.00890 -0.00358

O3 moved by 0.01500 -0.00001 0.00001
O1 0.00558 -0.00081 -0.00137
O2 0.00693 -0.03786 0.00134
O3 -0.20029 0.01793 -0.08725
O4 -0.00002 0.00441 0.00360
O5 -0.00018 -0.00116 0.00282
O6 -0.01099 0.00160 0.01370
O7 0.01052 0.00455 0.00449
O8 0.00212 -0.00022 0.00841
O9 0.00913 0.00577 0.01263
O10 0.00190 -0.00149 0.00719
O11 -0.00090 0.00556 0.00511
O12 -0.00571 0.00275 0.00449
O13 -0.00096 -0.00032 0.00774
O14 0.00121 0.00001 0.00919
O15 0.00784 -0.00086 0.00774
O16 0.01126 -0.00125 -0.00357
O17 0.01139 0.01264 0.02194
O18 0.01622 -0.00429 0.02113
O19 0.00088 0.00099 0.00662
O20 0.00248 -0.00552 0.00562
O21 0.00301 -0.00156 0.01178
O22 0.09857 0.01032 -0.02843
O23 0.00851 -0.02211 0.00653
O24 -0.00239 -0.00514 0.00915
O25 0.02889 0.00627 0.01081
O26 0.00816 0.04606 0.02695
O27 -0.00932 -0.00173 -0.00405
Ti1 -0.00949 -0.01671 -0.01085
Ti2 -0.01550 -0.00020 -0.01859
Ti3 -0.04100 0.01066 -0.03280
Ti4 -0.01643 -0.00304 -0.03477
Ti5 -0.00088 0.03808 -0.01259
Ti6 0.00762 -0.02226 -0.02126
Ti7 0.05405 -0.02033 0.05828
Ti8 0.00628 -0.02422 -0.02145
Ti9 -0.00841 -0.00911 -0.02290
Sr1 0.00045 0.00227 0.00411
Sr2 0.00213 0.00346 0.00312
Sr3 0.00261 -0.00172 -0.00234
Sr4 0.00752 -0.00240 0.00609
Sr5 0.00455 0.00382 0.00461
Hg1 0.00357 0.00467 0.00175
Hg2 -0.00565 0.00167 0.00848
Hg3 0.00067 -0.00002 -0.00244
Pb1 0.00408 0.00080 0.00923

O3 moved by -0.01500 0.00001 -0.00001
O1 0.00516 -0.00571 0.00543
O2 -0.01031 0.03082 0.00809
O3 0.21483 -0.01250 0.09986
O4 0.00423 0.00289 -0.00118
O5 0.00073 -0.00092 0.00373
O6 0.00390 0.01043 -0.00449
O7 0.01365 0.00609 -0.00270
O8 0.00200 -0.00129 0.00421
O9 0.00527 0.00674 0.00483
O10 0.00351 -0.00024 0.00169
O11 -0.00019 0.00148 0.00085
O12 -0.01000 0.00376 0.00047
O13 0.00220 -0.00017 0.00296
O14 0.00038 -0.00462 0.00440
O15 0.00247 0.00176 -0.00034
O16 0.00710 -0.00262 0.00008
O17 -0.00389 -0.01333 -0.00900
O18 -0.01853 0.00403 -0.00644
O19 0.01002 0.00496 -0.00092
O20 0.00201 -0.00615 0.00663
O21 -0.00117 -0.00284 0.00609
O22 -0.08953 -0.00836 0.03253
O23 -0.00579 0.01845 0.00439
O24 0.00211 -0.00490 0.01455
O25 -0.03282 -0.00832 0.00177
O26 -0.00338 -0.01191 -0.00683
O27 0.00173 0.00914 0.00261
Ti1 -0.01001 -0.01691 0.00021
Ti2 -0.00974 -0.00456 -0.00221
Ti3 0.03149 -0.00415 0.00740
Ti4 -0.01622 0.01407 -0.02781
Ti5 -0.00228 -0.00346 -0.03895
Ti6 0.00193 0.00544 -0.01805
Ti7 -0.09507 0.03133 -0.08891
Ti8 -0.00081 -0.02589 -0.01029
Ti9 -0.00735 -0.00897 -0.01100
Sr1 0.00021 0.00184 0.00780
Sr2 0.00171 0.00044 0.00644
Sr3 0.00167 -0.00088 0.00470
Sr4 -0.00011 -0.00269 -0.00352
Sr5 -0.00634 -0.00621 -0.00144
Hg1 0.00523 -0.00076 0.00621
Hg2 0.00378 0.00223 -0.00727
Hg3 0.00101 0.00086 0.00522
Pb1 -0.00481 0.00159 -0.00187

O3 moved by 0.00476 0.01422 0.00000
O1 0.00638 0.00366 0.00058
O2 -0.01287 0.01136 -0.00180
O3 -0.04902 -0.08623 0.00123
O4 0.00133 0.00403 0.00225
O5 0.00045 0.00130 0.00246
O6 -0.00508 0.00547 -0.00524
O7 0.01245 0.00541 0.00026
O8 0.00214 0.00060 0.00701
O9 0.00702 0.00646 0.00770
O10 0.00278 -0.00117 0.00406
O11 -0.00043 0.00182 0.00274
O12 -0.00632 0.00482 0.00431
O13 0.00014 0.00073 0.00629
O14 0.00110 -0.00430 0.00681
O15 0.00478 0.00074 0.00280
O16 0.00936 0.00421 -0.00021
O17 0.01351 0.00529 0.02388
O18 -0.00071 -0.00022 0.00545
O19 0.00629 0.00277 -0.00692
O20 0.00192 -0.00150 0.00361
O21 0.00167 -0.00060 0.01107
O22 0.02857 -0.00727 -0.00187
O23 -0.00436 0.01140 0.00193
O24 -0.00111 0.00157 0.01220
O25 -0.00084 -0.00503 0.00402
O26 0.01469 0.02964 0.02608
O27 -0.00296 0.01066 -0.00107
Ti1 -0.00972 -0.01642 -0.00600
Ti2 -0.01406 -0.00147 -0.00734
Ti3 -0.00787 0.02621 -0.01539
Ti4 -0.01622 -0.00585 -0.03521
Ti5 -0.00219 -0.00166 -0.03021
Ti6 0.00331 -0.02077 -0.02326
Ti7 0.00482 0.03084 0.00621
Ti8 -0.00091 -0.02396 -0.01292
Ti9 -0.00776 -0.00898 -0.01778
Sr1 0.00039 0.00096 0.00587
Sr2 0.00182 0.00015 0.00582
Sr3 0.00243 0.00044 0.00051
Sr4 0.00713 -0.00077 -0.00459
Sr5 0.00761 0.01570 -0.00118
Hg1 0.00438 -0.00057 0.00558
Hg2 -0.00197 0.00607 0.00082
Hg3 0.00133 0.00214 0.00070
Pb1 -0.00338 -0.00772 0.00872

O3 moved by -0.00476 -0.01422 0.00000
O1 0.00434 -0.01011 0.00336
O2 0.00922 -0.01880 0.01096
O3 0.05401 0.09219 0.00479
O4 0.00289 0.00329 0.00015
O5 0.00009 -0.00344 0.00403
O6 -0.00227 0.00645 0.01441
O7 0.01173 0.00525 0.00150
O8 0.00198 -0.00211 0.00561
O9 0.00741 0.00603 0.00979
O10 0.00261 -0.00059 0.00486
O11 -0.00066 0.00525 0.00323
O12 -0.00942 0.00169 0.00058
O13 0.00108 -0.00124 0.00447
O14 0.00047 -0.00035 0.00676
O15 0.00549 0.00020 0.00457
O16 0.00910 -0.00812 -0.00320
O17 -0.00573 -0.00625 -0.01079
O18 -0.00216 0.00014 0.00876
O19 0.00480 0.00320 0.01275
O20 0.00257 -0.01014 0.00880
O21 0.00019 -0.00381 0.00686
O22 -0.01911 0.00936 0.00541
O23 0.00725 -0.01484 0.00909
O24 0.00073 -0.01164 0.01152
O25 -0.00250 0.00293 0.00888
O26 -0.01034 0.00492 -0.00614
O27 -0.00466 -0.00324 -0.00041
Ti1 -0.00976 -0.01725 -0.00459
Ti2 -0.01104 -0.00341 -0.01335
Ti3 -0.00262 -0.01942 -0.01053
Ti4 -0.01643 0.01694 -0.02751
Ti5 -0.00095 0.03622 -0.02124
Ti6 0.00625 0.00384 -0.01590
Ti7 -0.03638 -0.02215 -0.02835
Ti8 0.00631 -0.02603 -0.01894
Ti9 -0.00800 -0.00905 -0.01619
Sr1 0.00027 0.00314 0.00603
Sr2 0.00201 0.00368 0.00372
Sr3 0.00183 -0.00299 0.00185
Sr4 0.00052 -0.00433 0.00690
Sr5 -0.00869 -0.01678 0.00407
Hg1 0.00440 0.00454 0.00240
Hg2 -0.00002 -0.00211 0.00049
Hg3 0.00036 -0.00133 0.00205
Pb1 0.00282 0.01024 -0.00154

O3 moved by 0.00003 0.00018 0.01500
O1 0.00781 -0.00251 -0.00609
O2 0.00085 -0.02408 -0.00875
O3 -0.08812 0.03192 -0.16031
O4 -0.00025 0.00393 0.00612
O5 -0.00033 -0.00353 0.00447
O6 -0.00519 -0.00624 0.02900
O7 0.00737 0.00315 0.01021
O8 0.00228 0.00027 0.01120
O9 0.01227 0.00419 0.02025
O10 0.00009 -0.00232 0.01244
O11 -0.00098 0.00903 0.00925
O12 -0.00485 0.00291 0.00827
O13 -0.00250 -0.00034 0.01216
O14 0.00107 0.00261 0.01415
O15 0.01087 -0.00276 0.01441
O16 0.01247 -0.00229 -0.00756
O17 0.01939 0.02090 0.02693
O18 0.01428 -0.00590 0.02599
O19 -0.00202 -0.01403 0.03558
O20 0.00201 -0.00716 0.00795
O21 0.00354 -0.00037 0.01613
O22 0.02046 0.00709 -0.02992
O23 0.00596 -0.01988 -0.00249
O24 -0.00406 -0.00405 0.00520
O25 0.01217 -0.00659 0.02293
O26 0.01441 0.04523 0.02405
O27 -0.00504 0.00766 -0.00617
Ti1 -0.00996 -0.01782 -0.02035
Ti2 -0.01008 0.00266 -0.03233
Ti3 -0.04276 0.01561 -0.01836
Ti4 -0.01573 -0.00724 -0.03621
Ti5 0.00006 0.03133 -0.00364
Ti6 0.00350 -0.02255 -0.02369
Ti7 0.03002 -0.01500 0.08032
Ti8 0.00567 -0.02001 -0.03839
Ti9 -0.00963 -0.00931 -0.03308
Sr1 0.00074 0.00313 0.00095
Sr2 0.00139 0.00536 0.00248
Sr3 0.00247 -0.00284 -0.00703
Sr4 0.01045 -0.01182 -0.00284
Sr5 -0.00471 -0.00809 0.01625
Hg1 0.00326 0.00657 0.00229
Hg2 -0.00466 0.00237 0.00916
Hg3 0.00047 -0.00144 -0.00579
Pb1 0.00557 0.01221 0.01483

O3 moved by -0.00003 -0.00018 -0.01500
O1 0.00296 -0.00406 0.01018
O2 -0.00424 0.01657 0.01823
O3 0.09904 -0.02458 0.16727
O4 0.00443 0.00337 -0.00363
O5 0.00089 0.00146 0.00212
O6 -0.00215 0.01856 -0.02035
O7 0.01677 0.00747 -0.00836
O8 0.00185 -0.00176 0.00144
O9 0.00215 0.00832 -0.00278
O10 0.00529 0.00057 -0.00352
O11 -0.00011 -0.00196 -0.00325
O12 -0.01085 0.00359 -0.00328
O13 0.00375 -0.00014 -0.00145
O14 0.00051 -0.00720 -0.00052
O15 -0.00052 0.00363 -0.00691
O16 0.00594 -0.00157 0.00398
O17 -0.01143 -0.02132 -0.01379
O18 -0.01684 0.00569 -0.01134
O19 0.01283 0.01942 -0.02881
O20 0.00247 -0.00453 0.00429
O21 -0.00170 -0.00399 0.00179
O22 -0.01074 -0.00500 0.03338
O23 -0.00321 0.01644 0.01322
O24 0.00371 -0.00594 0.01840
O25 -0.01586 0.00454 -0.01027
O26 -0.00999 -0.01099 -0.00389
O27 -0.00253 -0.00025 0.00475
Ti1 -0.00953 -0.01581 0.00960
Ti2 -0.01495 -0.00736 0.01138
Ti3 0.03317 -0.00928 -0.00660
Ti4 -0.01692 0.01814 -0.02631
Ti5 -0.00317 0.00331 -0.04778
Ti6 0.00605 0.00574 -0.01569
Ti7 -0.06793 0.02488 -0.10563
Ti8 -0.00036 -0.03007 0.00653
Ti9 -0.00613 -0.00879 -0.00090
Sr1 -0.00008 0.00097 0.01094
Sr2 0.00242 -0.00144 0.00712
Sr3 0.00180 0.00024 0.00935
Sr4 -0.00290 0.00666 0.00549
Sr5 0.00251 0.00516 -0.01289
Hg1 0.00557 -0.00268 0.00559
Hg2 0.00297 0.00125 -0.00820
Hg3 0.00122 0.00229 0.00851
Pb1 -0.00611 -0.00958 -0.00741

O4 moved by 0.01500 -0.00001 0.00001
O1 0.02597 0.00471 -0.01365
O2 -0.00052 -0.00404 0.00402
O3 0.00132 0.00373 0.00074
O4 -0.15590 -0.01912 0.06097
O5 -0.00086 0.00720 0.00522
O6 -0.00755 0.00380 0.00650
O7 0.04306 0.01306 -0.01768
O8 0.00831 -0.01575 -0.00185
O9 0.00846 0.00771 0.01003
O10 0.00052 0.00636 0.00355
O11 0.01822 0.04840 0.00322
O12 0.05573 0.00169 0.01645
O13 0.00312 0.00012 0.00291
O14 0.00097 -0.00106 0.00729
O15 -0.00144 0.00465 -0.01289
O16 0.01134 -0.00106 -0.00501
O17 0.00402 -0.00085 0.00431
O18 -0.00317 0.00066 0.00291
O19 0.00772 0.00358 -0.00369
O20 0.00235 -0.00830 0.00251
O21 -0.00048 -0.00154 0.00752
O22 0.00772 0.00111 -0.00195
O23 0.00182 -0.00373 0.00359
O24 -0.00111 -0.00439 0.00877
O25 0.00114 -0.00114 0.00974
O26 0.00568 0.00300 -0.01293
O27 -0.00684 0.00122 0.00293
Ti1 -0.00474 -0.01883 -0.00564
Ti2 -0.01084 -0.00628 0.00116
Ti3 -0.00674 0.00291 -0.00638
Ti4 -0.01699 0.00603 -0.02633
Ti5 -0.00717 0.01687 -0.01889
Ti6 0.00179 -0.01078 -0.02796
Ti7 -0.01732 0.01541 -0.00653
Ti8 0.00352 -0.04036 -0.02743
Ti9 -0.00959 -0.00280 -0.01416
Sr1 0.00829 0.00995 0.01077
Sr2 0.00160 0.00309 0.00805
Sr3 0.00208 -0.00389 0.00403
Sr4 0.00397 -0.00322 0.00309
Sr5 -0.00030 -0.00298 0.00202
Hg1 0.00310 0.00195 0.00021
Hg2 -0.00184 0.00292 -0.00384
Hg3 0.02040 -0.02197 0.00495
Pb1 0.00118 0.00191 0.00936

O4 moved by -0.01500 0.00001 -0.00001
O1 -0.01524 -0.01111 0.01758
O2 -0.00304 -0.00326 0.00527
O3 0.00556 0.00396 0.00539
O4 0.15649 0.02518 -0.05679
O5 0.00146 -0.00897 0.00128
O6 0.00013 0.00820 0.00255
O7 -0.01801 -0.00218 0.01889
O8 -0.00413 0.01386 0.01419
O9 0.00597 0.00482 0.00744
O10 0.00496 -0.00791 0.00531
O11 -0.01921 -0.03991 0.00286
O12 -0.07140 0.00430 -0.01099
O13 -0.00182 -0.00060 0.00776
O14 0.00062 -0.00356 0.00631
O15 0.01145 -0.00376 0.02038
O16 0.00708 -0.00281 0.00148
O17 0.00363 -0.00005 0.00848
O18 0.00043 -0.00082 0.01142
O19 0.00334 0.00230 0.00946
O20 0.00215 -0.00340 0.00975
O21 0.00229 -0.00285 0.01032
O22 0.00156 0.00089 0.00563
O23 0.00091 0.00037 0.00729
O24 0.00077 -0.00562 0.01486
O25 -0.00476 -0.00093 0.00306
O26 -0.00089 0.03153 0.03296
O27 -0.00084 0.00630 -0.00448
Ti1 -0.01064 -0.01502 -0.00747
Ti2 -0.01445 0.00143 -0.02172
Ti3 -0.00367 0.00390 -0.01958
Ti4 -0.01566 0.00504 -0.03616
Ti5 0.00403 0.01764 -0.03257
Ti6 0.00704 -0.00724 -0.00945
Ti7 -0.01472 -0.00666 -0.01596
Ti8 0.00189 -0.01011 -0.00459
Ti9 -0.00622 -0.01509 -0.01968
Sr1 -0.00772 -0.00618 0.00077
Sr2 0.00225 0.00079 0.00158
Sr3 0.00221 0.00127 -0.00161
Sr4 0.00368 -0.00203 -0.00082
Sr5 -0.00199 -0.00008 0.00126
Hg1 0.00581 0.00205 0.00766
Hg2 -0.00008 0.00114 0.00518
Hg3 -0.01946 0.02431 -0.00243
Pb1 -0.00169 0.00083 -0.00210

O4 moved by 0.00476 0.01422 0.00000
O1 0.02144 0.00725 -0.01430
O2 -0.00137 0.00012 0.00507
O3 0.00350 0.00393 0.00261
O4 -0.06769 -0.12977 0.04235
O5 0.00587 0.03267 -0.00202
O6 -0.00158 0.01244 0.00873
O7 0.01920 0.00279 -0.01078
O8 -0.00502 0.00408 0.01350
O9 0.00812 0.01205 0.00821
O10 0.00871 -0.00199 0.00609
O11 0.03161 0.03570 -0.00275
O12 0.02156 -0.00381 0.00994
O13 0.00204 0.00193 0.00622
O14 0.00073 0.00115 0.00464
O15 0.00319 -0.00252 -0.00986
O16 0.01089 -0.00133 -0.00421
O17 0.00375 0.00087 0.00576
O18 -0.00288 0.00029 0.00366
O19 0.00697 0.00319 -0.00166
O20 0.00223 -0.00940 0.00461
O21 0.00006 -0.00041 0.00937
O22 0.00506 0.00180 0.00179
O23 0.00129 -0.00470 0.00311
O24 -0.00124 -0.00443 0.00869
O25 -0.00116 0.00188 0.00826
O26 -0.00236 0.00418 0.01880
O27 -0.00902 0.00118 -0.00934
Ti1 0.00188 0.01443 -0.01484
Ti2 -0.01172 -0.00275 -0.00053
Ti3 -0.00540 0.00372 -0.00941
Ti4 -0.01584 0.00592 -0.02982
Ti5 -0.00570 0.01532 -0.01745
Ti6 -0.00213 0.00433 -0.01146
Ti7 -0.01561 0.00214 -0.01448
Ti8 0.00015 -0.05557 -0.02580
Ti9 -0.00960 -0.02018 -0.01520
Sr1 0.00573 0.01625 0.01178
Sr2 0.00174 0.00449 0.00620
Sr3 0.00222 -0.00486 0.00513
Sr4 0.00375 -0.00404 0.00221
Sr5 -0.00066 -0.00439 0.00268
Hg1 0.00763 -0.00404 0.00328
Hg2 -0.00077 0.00731 -0.00270
Hg3 -0.01975 0.04849 -0.01282
Pb1 0.00023 0.00429 0.00669

O4 moved by -0.00476 -0.01422 0.00000
O1 -0.01076 -0.01393 0.01836
O2 -0.00221 -0.00742 0.00425
O3 0.00340 0.00374 0.00356
O4 0.07352 0.13546 -0.03908
O5 -0.00543 -0.03548 0.00882
O6 -0.00576 -0.00032 0.00043
O7 0.00482 0.00790 0.01273
O8 0.00917 -0.00551 -0.00093
O9 0.00621 0.00046 0.00916
O10 -0.00332 0.00020 0.00275
O11 -0.03183 -0.02790 0.00834
O12 -0.03765 0.01052 -0.00511
O13 -0.00080 -0.00243 0.00443
O14 0.00084 -0.00585 0.00890
O15 0.00707 0.00330 0.01750
O16 0.00751 -0.00254 0.00072
O17 0.00390 -0.00178 0.00707
O18 0.00019 -0.00048 0.01078
O19 0.00402 0.00266 0.00757
O20 0.00226 -0.00221 0.00770
O21 0.00176 -0.00399 0.00846
O22 0.00418 0.00020 0.00197
O23 0.00144 0.00138 0.00782
O24 0.00091 -0.00558 0.01499
O25 -0.00246 -0.00401 0.00455
O26 0.00697 0.03019 0.00123
O27 0.00144 0.00634 0.00785
Ti1 -0.02049 -0.04845 0.00381
Ti2 -0.01348 -0.00195 -0.02037
Ti3 -0.00498 0.00312 -0.01670
Ti4 -0.01681 0.00512 -0.03272
Ti5 0.00260 0.01916 -0.03413
Ti6 0.01124 -0.02117 -0.02670
Ti7 -0.01641 0.00662 -0.00814
Ti8 0.00527 0.00556 -0.00598
Ti9 -0.00612 0.00210 -0.01862
Sr1 -0.00566 -0.01313 -0.00091
Sr2 0.00210 -0.00065 0.00335
Sr3 0.00205 0.00235 -0.00274
Sr4 0.00389 -0.00118 0.00004
Sr5 -0.00163 0.00134 0.00055
Hg1 0.00113 0.00787 0.00468
Hg2 -0.00121 -0.00323 0.00408
Hg3 0.01985 -0.04484 0.01511
Pb1 -0.00075 -0.00158 0.00049

O4 moved by 0.00003 0.00018 0.01500
O1 -0.02117 -0.01757 0.03193
O2 -0.00281 -0.00495 0.00574
O3 0.00585 0.00416 0.00794
O4 0.06153 0.02648 -0.17671
O5 -0.00157 -0.01831 -0.00393
O6 -0.00096 0.00628 -0.00097
O7 0.00709 0.00154 0.01621
O8 -0.00456 0.01068 0.00908
O9 0.00531 0.00862 0.00253
O10 0.00292 -0.00264 -0.00177
O11 -0.00825 -0.01669 -0.01026
O12 -0.02743 0.00757 -0.02086
O13 -0.00155 0.00025 0.01144
O14 0.00100 -0.00619 0.00903
O15 0.00512 -0.01180 0.04830
O16 0.00454 -0.00417 0.00712
O17 0.00357 0.00090 0.01112
O18 0.00317 -0.00197 0.01729
O19 0.00139 0.00142 0.01645
O20 0.00245 -0.00138 0.01495
O21 0.00242 -0.00258 0.01418
O22 -0.00022 0.00104 0.00983
O23 0.00096 0.00329 0.01209
O24 0.00386 -0.00712 0.02154
O25 -0.00469 0.00190 0.00015
O26 -0.01199 0.04678 0.03888
O27 0.00724 -0.00418 0.02051
Ti1 -0.00330 -0.01550 0.02177
Ti2 -0.02210 0.00590 -0.03510
Ti3 -0.00210 0.00274 -0.02893
Ti4 -0.01582 0.00393 -0.04599
Ti5 0.00282 0.02151 -0.04536
Ti6 0.00967 -0.00982 0.01137
Ti7 -0.01595 -0.01087 -0.01718
Ti8 0.00450 -0.01223 0.00415
Ti9 -0.00643 -0.01243 -0.01879
Sr1 0.00366 0.00726 0.02285
Sr2 0.00291 -0.00098 -0.00281
Sr3 0.00282 0.00282 -0.00175
Sr4 0.00357 -0.00132 -0.00399
Sr5 -0.00188 0.00191 0.00004
Hg1 0.00354 0.00518 0.01259
Hg2 -0.00249 -0.00353 0.00368
Hg3 0.00528 -0.00477 0.02068
Pb1 -0.00194 -0.00119 -0.00906

O4 moved by -0.00003 -0.00018 -0.01500
O1 0.03139 0.01077 -0.02712
O2 -0.00077 -0.00238 0.00351
O3 0.00107 0.00353 -0.00178
O4 -0.05539 -0.01678 0.17602
O5 0.00211 0.01607 0.01031
O6 -0.00635 0.00573 0.00985
O7 0.01690 0.00915 -0.01426
O8 0.00867 -0.01215 0.00361
O9 0.00907 0.00384 0.01493
O10 0.00236 0.00099 0.01064
O11 0.00688 0.02355 0.01641
O12 0.01185 -0.00089 0.02551
O13 0.00273 -0.00075 -0.00063
O14 0.00058 0.00159 0.00467
O15 0.00533 0.01304 -0.04196
O16 0.01380 0.00025 -0.01049
O17 0.00408 -0.00177 0.00176
O18 -0.00585 0.00180 -0.00282
O19 0.00961 0.00448 -0.01057
O20 0.00202 -0.01027 -0.00258
O21 -0.00056 -0.00184 0.00377
O22 0.00942 0.00098 -0.00604
O23 0.00178 -0.00656 -0.00113
O24 -0.00413 -0.00294 0.00228
O25 0.00098 -0.00392 0.01248
O26 0.01614 -0.01146 -0.01814
O27 -0.01448 0.01141 -0.02142
Ti1 -0.01432 -0.01824 -0.03304
Ti2 -0.00288 -0.01076 0.01416
Ti3 -0.00829 0.00403 0.00277
Ti4 -0.01682 0.00716 -0.01676
Ti5 -0.00587 0.01311 -0.00640
Ti6 -0.00265 -0.00909 -0.04715
Ti7 -0.01610 0.01927 -0.00535
Ti8 0.00092 -0.03767 -0.03571
Ti9 -0.00928 -0.00564 -0.01527
Sr1 -0.00352 -0.00413 -0.01171
Sr2 0.00091 0.00486 0.01231
Sr3 0.00145 -0.00539 0.00402
Sr4 0.00407 -0.00391 0.00619
Sr5 -0.00042 -0.00489 0.00326
Hg1 0.00526 -0.00129 -0.00448
Hg2 0.00055 0.00752 -0.00211
Hg3 -0.00361 0.00568 -0.01770
Pb1 0.00140 0.00389 0.01614

O5 moved by 0.01500 -0.00001 0.00001
O1 0.01176 -0.01027 -0.01010
O2 0.00163 -0.00779 0.01128
O3 0.00301 0.00418 0.00246
O4 0.00093 0.00991 -0.00068
O5 -0.10246 -0.01705 -0.00162
O6 0.02025 0.01851 -0.00137
O7 0.01137 0.00526 0.00154
O8 0.00514 -0.00056 0.00116
O9 0.01926 0.01238 0.02671
O10 0.00600 -0.01237 -0.00660
O11 0.00073 0.01561 0.00921
O12 0.00833 -0.00557 0.00496
O13 0.00125 -0.00094 0.00591
O14 0.00226 -0.00271 0.00608
O15 0.00614 0.00049 0.00493
O16 0.00874 -0.00196 -0.00122
O17 0.00392 -0.00044 0.00635
O18 -0.00104 0.00019 0.00794
O19 0.00544 0.00273 0.00292
O20 0.00238 -0.00560 0.00682
O21 0.00094 -0.00238 0.00934
O22 0.00498 0.00084 0.00079
O23 0.00248 -0.00065 0.00716
O24 0.00122 -0.00473 0.01270
O25 -0.00593 -0.00543 0.00421
O26 0.00358 0.01201 0.00723
O27 -0.00366 0.01761 0.01014
Ti1 -0.01205 -0.02271 -0.00883
Ti2 -0.01302 -0.00175 -0.01136
Ti3 -0.00546 0.00216 -0.01348
Ti4 -0.01619 0.00568 -0.03224
Ti5 -0.00898 0.01496 -0.02884
Ti6 0.01915 -0.00208 -0.01752
Ti7 -0.01839 0.00901 -0.00393
Ti8 0.02233 -0.02663 -0.01559
Ti9 -0.02069 -0.00553 -0.01692
Sr1 0.00492 0.00406 0.00387
Sr2 0.00200 0.00167 0.00465
Sr3 0.00352 -0.00151 0.00006
Sr4 0.00384 -0.00226 0.00046
Sr5 0.00241 -0.00191 0.00478
Hg1 0.02087 0.00416 0.00116
Hg2 -0.00322 -0.00021 0.00259
Hg3 -0.00080 0.00033 -0.00090
Pb1 0.00113 0.00127 0.00379

O5 moved by -0.01500 0.00001 -0.00001
O1 -0.00096 0.00381 0.01427
O2 -0.00515 0.00043 -0.00175
O3 0.00392 0.00349 0.00369
O4 0.00325 -0.00275 0.00315
O5 0.09970 0.01474 0.00797
O6 -0.02758 -0.00697 0.01052
O7 0.01282 0.00540 0.00024
O8 -0.00098 -0.00092 0.01130
O9 -0.00480 0.00005 -0.00937
O10 -0.00077 0.01055 0.01544
O11 -0.00190 -0.00829 -0.00314
O12 -0.02404 0.01250 -0.00017
O13 0.00001 0.00045 0.00480
O14 -0.00069 -0.00193 0.00752
O15 0.00414 0.00044 0.00245
O16 0.00964 -0.00192 -0.00225
O17 0.00373 -0.00046 0.00647
O18 -0.00167 -0.00036 0.00646
O19 0.00558 0.00314 0.00293
O20 0.00211 -0.00607 0.00550
O21 0.00088 -0.00203 0.00854
O22 0.00423 0.00115 0.00295
O23 0.00026 -0.00267 0.00375
O24 -0.00152 -0.00529 0.01100
O25 0.00223 0.00357 0.00843
O26 0.00095 0.02230 0.01293
O27 -0.00412 -0.01007 -0.01149
Ti1 -0.00733 -0.01112 -0.00172
Ti2 -0.01212 -0.00305 -0.00938
Ti3 -0.00494 0.00465 -0.01259
Ti4 -0.01646 0.00539 -0.03034
Ti5 0.00584 0.01946 -0.02274
Ti6 -0.00957 -0.01453 -0.02168
Ti7 -0.01354 -0.00024 -0.01870
Ti8 -0.01670 -0.02361 -0.01623
Ti9 0.00495 -0.01244 -0.01700
Sr1 -0.00426 0.00010 0.00793
Sr2 0.00184 0.00220 0.00492
Sr3 0.00075 -0.00107 0.00229
Sr4 0.00381 -0.00297 0.00177
Sr5 -0.00471 -0.00118 -0.00138
Hg1 -0.00880 -0.00011 0.00682
Hg2 0.00118 0.00419 -0.00124
Hg3 0.00249 0.00053 0.00370
Pb1 -0.00164 0.00147 0.00341

O5 moved by 0.00476 0.01422 0.00000
O1 -0.00759 -0.00475 0.01835
O2 -0.00108 -0.01049 0.00352
O3 0.00322 0.00638 0.00052
O4 0.00947 0.03741 -0.01625
O5 -0.04553 -0.19964 -0.03487
O6 0.03730 0.02142 -0.01514
O7 0.01102 0.00802 0.00043
O8 0.00592 -0.00629 0.00096
O9 0.02730 0.00403 0.03694
O10 -0.01068 0.00288 0.01708
O11 -0.00155 0.05146 0.02173
O12 -0.02242 0.01600 -0.00971
O13 -0.00186 -0.00290 0.01090
O14 0.00123 0.00258 0.01126
O15 0.00537 0.00197 0.00242
O16 0.00689 -0.00403 0.00162
O17 0.00386 0.00009 0.00725
O18 -0.00083 0.00128 0.00894
O19 0.00548 0.00451 0.00485
O20 0.00225 -0.00587 0.00754
O21 0.00291 -0.00433 0.01244
O22 0.00516 0.00252 -0.00147
O23 0.00206 0.00319 0.01075
O24 0.00248 -0.00709 0.01676
O25 -0.01484 0.03418 -0.02080
O26 0.00192 0.06175 0.02016
O27 0.01181 0.02204 0.01956
Ti1 -0.01161 -0.03895 0.00388
Ti2 -0.01210 -0.00739 -0.01296
Ti3 -0.00590 -0.00218 -0.01395
Ti4 -0.01581 0.00848 -0.03773
Ti5 -0.00059 0.02491 -0.04021
Ti6 0.00933 -0.04560 -0.03439
Ti7 -0.01514 -0.01012 0.00478
Ti8 0.02099 0.02736 -0.00376
Ti9 -0.01757 0.00391 -0.03187
Sr1 0.00371 0.01120 0.01249
Sr2 0.00197 0.00230 0.00327
Sr3 0.00298 -0.00339 -0.00360
Sr4 0.00384 -0.00194 -0.00029
Sr5 -0.00128 0.00913 0.00681
Hg1 0.00122 0.01434 0.00614
Hg2 -0.00599 -0.01410 0.00580
Hg3 0.00315 -0.01254 0.00204
Pb1 -0.00047 -0.00179 -0.00222

O5 moved by -0.00476 -0.01422 0.00000
O1 0.01825 -0.00219 -0.01424
O2 -0.00260 0.00334 0.00567
O3 0.00372 0.00135 0.00571
O4 -0.00519 -0.02963 0.01835
O5 0.04886 0.20615 0.04377
O6 -0.04576 -0.00934 0.02466
O7 0.01322 0.00257 0.00130
O8 -0.00188 0.00476 0.01174
O9 -0.01313 0.00884 -0.01987
O10 0.01609 -0.00422 -0.00813
O11 0.00053 -0.04532 -0.01616
O12 0.00666 -0.00973 0.01456
O13 0.00311 0.00243 -0.00020
O14 0.00033 -0.00718 0.00235
O15 0.00489 -0.00108 0.00492
O16 0.01149 0.00012 -0.00510
O17 0.00379 -0.00095 0.00557
O18 -0.00188 -0.00146 0.00547
O19 0.00554 0.00136 0.00100
O20 0.00223 -0.00583 0.00479
O21 -0.00109 -0.00005 0.00545
O22 0.00404 -0.00049 0.00530
O23 0.00069 -0.00654 0.00019
O24 -0.00280 -0.00296 0.00692
O25 0.01153 -0.03656 0.03409
O26 0.00279 -0.02684 0.00016
O27 -0.01903 -0.01460 -0.02071
Ti1 -0.00800 0.00567 -0.01441
Ti2 -0.01304 0.00258 -0.00776
Ti3 -0.00449 0.00897 -0.01218
Ti4 -0.01685 0.00259 -0.02486
Ti5 -0.00253 0.00975 -0.01134
Ti6 -0.00041 0.03170 -0.00401
Ti7 -0.01690 0.01852 -0.02763
Ti8 -0.01806 -0.08895 -0.03178
Ti9 0.00201 -0.02210 -0.00204
Sr1 -0.00311 -0.00686 -0.00098
Sr2 0.00186 0.00160 0.00628
Sr3 0.00127 0.00079 0.00601
Sr4 0.00380 -0.00333 0.00254
Sr5 -0.00107 -0.01238 -0.00315
Hg1 0.00856 -0.01065 0.00200
Hg2 0.00399 0.01819 -0.00449
Hg3 -0.00136 0.01334 0.00084
Pb1 -0.00005 0.00457 0.00937

O5 moved by 0.00003 0.00018 0.01500
O1 -0.00876 0.00814 0.01637
O2 0.00066 -0.00638 0.00644
O3 0.00297 0.00319 0.00421
O4 0.00417 -0.00234 -0.00602
O5 -0.00451 -0.04344 -0.08665
O6 0.00245 0.00158 -0.00858
O7 0.01229 0.00394 0.00271
O8 0.00077 -0.00376 0.00694
O9 0.02380 0.01588 0.02550
O10 -0.00870 0.01270 0.01069
O11 -0.00163 0.01252 0.00615
O12 -0.00921 0.00092 -0.00721
O13 -0.00249 -0.00107 0.01264
O14 0.00103 0.00219 0.01245
O15 0.00568 -0.00035 0.00524
O16 0.00688 -0.00261 0.00406
O17 0.00386 0.00092 0.01145
O18 0.00082 -0.00016 0.01194
O19 0.00364 0.00324 0.00787
O20 0.00210 -0.00551 0.01152
O21 0.00319 -0.00294 0.01499
O22 0.00391 0.00013 0.00348
O23 0.00129 0.00229 0.01088
O24 0.00210 -0.00563 0.01813
O25 -0.00569 -0.00850 -0.00315
O26 0.00339 0.03154 0.01305
O27 0.00777 0.01927 0.00673
Ti1 -0.00892 -0.01852 -0.00098
Ti2 -0.01227 -0.00445 -0.01851
Ti3 -0.00497 0.00126 -0.02039
Ti4 -0.01574 0.00526 -0.04373
Ti5 0.00107 0.01856 -0.03840
Ti6 0.00340 -0.02999 0.00428
Ti7 -0.01665 0.00312 -0.00639
Ti8 0.00544 -0.01658 0.02799
Ti9 -0.01290 -0.00588 -0.03071
Sr1 0.00088 0.00870 0.00437
Sr2 0.00191 0.00253 0.00057
Sr3 0.00268 -0.00307 -0.00325
Sr4 0.00381 -0.00220 -0.00286
Sr5 -0.00067 0.00529 -0.00707
Hg1 0.00288 0.00606 0.01473
Hg2 -0.00212 -0.00230 0.00474
Hg3 0.00140 -0.00313 0.00649
Pb1 -0.00100 -0.00048 -0.00272

O5 moved by -0.00003 -0.00018 -0.01500
O1 0.01922 -0.01443 -0.01212
O2 -0.00416 -0.00098 0.00283
O3 0.00389 0.00448 0.00190
O4 0.00003 0.00960 0.00851
O5 0.00573 0.04112 0.09316
O6 -0.00965 0.01057 0.01754
O7 0.01184 0.00675 -0.00090
O8 0.00340 0.00229 0.00569
O9 -0.00962 -0.00360 -0.00818
O10 0.01419 -0.01466 -0.00175
O11 0.00053 -0.00523 -0.00012
O12 -0.00647 0.00553 0.01214
O13 0.00371 0.00056 -0.00192
O14 0.00054 -0.00683 0.00114
O15 0.00464 0.00128 0.00218
O16 0.01152 -0.00126 -0.00753
O17 0.00379 -0.00184 0.00142
O18 -0.00353 -0.00001 0.00246
O19 0.00738 0.00264 -0.00202
O20 0.00238 -0.00614 0.00075
O21 -0.00135 -0.00148 0.00289
O22 0.00536 0.00188 0.00021
O23 0.00144 -0.00560 0.00005
O24 -0.00244 -0.00438 0.00557
O25 0.00200 0.00656 0.01571
O26 0.00119 0.00289 0.00715
O27 -0.01519 -0.01159 -0.00818
Ti1 -0.01057 -0.01522 -0.00974
Ti2 -0.01289 -0.00038 -0.00225
Ti3 -0.00544 0.00556 -0.00566
Ti4 -0.01691 0.00581 -0.01885
Ti5 -0.00415 0.01594 -0.01316
Ti6 0.00608 0.01347 -0.04344
Ti7 -0.01537 0.00555 -0.01601
Ti8 -0.00011 -0.03415 -0.05958
Ti9 -0.00280 -0.01214 -0.00326
Sr1 -0.00034 -0.00433 0.00670
Sr2 0.00193 0.00134 0.00900
Sr3 0.00159 0.00050 0.00559
Sr4 0.00384 -0.00303 0.00511
Sr5 -0.00168 -0.00839 0.01082
Hg1 0.00562 -0.00210 -0.00673
Hg2 0.00007 0.00625 -0.00335
Hg3 0.00027 0.00397 -0.00377
Pb1 0.00048 0.00319 0.00993

O6 moved by 0.01500 -0.00001 0.00001
O1 0.00179 -0.00380 0.00424
O2 0.00640 -0.02151 -0.02154
O3 -0.00390 0.00490 0.00151
O4 -0.00175 0.00716 0.00388
O5 0.02423 0.03505 0.00894
O6 -0.17992 0.00297 0.08071
O7 0.01458 0.00501 -0.00227
O8 0.00137 0.00044 0.00648
O9 -0.00307 0.01312 -0.01236
O10 0.03385 -0.00519 0.00005
O11 0.00300 -0.01750 -0.00821
O12 -0.00437 0.00078 0.00543
O13 0.00354 0.00107 -0.00132
O14 0.00040 -0.00507 0.00337
O15 0.00356 0.00059 0.00149
O16 0.01276 -0.00279 -0.00599
O17 0.00435 -0.00290 0.00352
O18 -0.00290 0.00053 0.00336
O19 0.00806 0.00365 -0.00137
O20 0.00261 -0.00644 0.00327
O21 -0.00065 -0.00156 0.00555
O22 0.02172 0.00315 -0.01091
O23 0.00189 -0.00275 0.00500
O24 -0.00256 -0.00502 0.00877
O25 0.06249 -0.01855 0.03257
O26 0.00722 0.03447 0.01241
O27 -0.00293 0.00388 0.00295
Ti1 -0.00953 -0.00505 -0.00409
Ti2 -0.01313 -0.00181 -0.00380
Ti3 -0.00833 0.00149 -0.00473
Ti4 -0.01821 0.00556 -0.02315
Ti5 -0.00068 0.03092 -0.02066
Ti6 0.00753 -0.02407 -0.02952
Ti7 -0.02544 0.00088 -0.00618
Ti8 0.05258 -0.01985 -0.04650
Ti9 0.00079 -0.01223 -0.00724
Sr1 -0.00014 -0.00050 0.00767
Sr2 0.00211 0.00153 0.00716
Sr3 0.00115 -0.00045 0.00523
Sr4 0.00442 -0.00243 0.00562
Sr5 -0.00146 -0.00393 -0.00801
Hg1 -0.00255 -0.00207 0.00178
Hg2 0.00140 0.00690 -0.00399
Hg3 -0.00237 0.00159 -0.00431
Pb1 0.00015 -0.00024 0.00519

O6 moved by -0.01500 0.00001 -0.00001
O1 0.00892 -0.00276 -0.00018
O2 -0.00976 0.01437 0.03087
O3 0.01096 0.00291 0.00450
O4 0.00591 0.00018 -0.00144
O5 -0.02359 -0.03648 -0.00220
O6 0.16551 0.00825 -0.06783
O7 0.00962 0.00565 0.00407
O8 0.00274 -0.00191 0.00615
O9 0.01708 -0.00054 0.02969
O10 -0.02810 0.00342 0.00858
O11 -0.00420 0.02423 0.01406
O12 -0.01141 0.00556 -0.00046
O13 -0.00227 -0.00155 0.01199
O14 0.00118 0.00041 0.01019
O15 0.00673 0.00032 0.00589
O16 0.00565 -0.00112 0.00247
O17 0.00330 0.00201 0.00930
O18 0.00019 -0.00071 0.01104
O19 0.00297 0.00222 0.00718
O20 0.00188 -0.00523 0.00902
O21 0.00246 -0.00283 0.01229
O22 -0.01256 -0.00109 0.01470
O23 0.00084 -0.00059 0.00592
O24 0.00223 -0.00501 0.01490
O25 -0.06506 0.01584 -0.01909
O26 -0.00249 -0.00013 0.00776
O27 -0.00464 0.00355 -0.00438
Ti1 -0.00999 -0.02849 -0.00658
Ti2 -0.01201 -0.00298 -0.01693
Ti3 -0.00204 0.00532 -0.02135
Ti4 -0.01444 0.00550 -0.03937
Ti5 -0.00246 0.00368 -0.03084
Ti6 0.00212 0.00713 -0.00979
Ti7 -0.00806 0.00684 -0.01498
Ti8 -0.03985 -0.02940 0.00926
Ti9 -0.01650 -0.00586 -0.02659
Sr1 0.00080 0.00455 0.00425
Sr2 0.00172 0.00234 0.00242
Sr3 0.00311 -0.00211 -0.00283
Sr4 0.00323 -0.00281 -0.00334
Sr5 -0.00058 0.00096 0.01145
Hg1 0.01098 0.00707 0.00593
Hg2 -0.00330 -0.00286 0.00534
Hg3 0.00389 -0.00089 0.00690
Pb1 -0.00067 0.00300 0.00201

O6 moved by 0.00476 0.01422 0.00000
O1 0.00738 0.00300 0.00234
O2 -0.00775 -0.01140 0.01871
O3 -0.00303 0.00512 -0.00914
O4 -0.00115 0.01177 0.00220
O5 0.02018 0.02173 0.00052
O6 -0.06053 -0.08188 0.05372
O7 0.01254 0.00693 0.00073
O8 0.00125 0.00114 0.00465
O9 0.00530 0.00567 -0.00869
O10 0.01698 -0.01003 -0.00001
O11 -0.00684 0.00350 0.00712
O12 -0.00620 0.01330 0.00108
O13 0.00225 0.00044 0.00146
O14 0.00054 -0.00543 0.00468
O15 0.00404 0.00137 0.00272
O16 0.00866 -0.00025 -0.00101
O17 0.00395 -0.00393 0.00423
O18 -0.00269 0.00067 0.00385
O19 0.00804 0.00411 -0.00085
O20 0.00224 -0.00466 0.00509
O21 -0.00009 -0.00223 0.00710
O22 0.01947 0.00392 -0.01287
O23 0.00145 0.00178 0.00582
O24 -0.00004 -0.00428 0.01189
O25 0.01398 -0.01278 0.01579
O26 0.01171 0.04676 0.00784
O27 -0.00378 0.00793 0.00038
Ti1 -0.00430 -0.02414 -0.00414
Ti2 -0.01250 -0.00214 -0.00711
Ti3 -0.00708 0.00046 -0.00364
Ti4 -0.01705 0.00635 -0.02846
Ti5 -0.00181 0.01105 -0.02854
Ti6 0.00257 -0.03620 -0.02805
Ti7 -0.02485 0.02461 0.00107
Ti8 0.02291 0.00719 -0.03099
Ti9 -0.00107 -0.00889 -0.01071
Sr1 -0.00059 -0.00102 0.00836
Sr2 0.00194 0.00074 0.00586
Sr3 0.00136 0.00056 0.00273
Sr4 0.00388 -0.00022 0.00285
Sr5 -0.00257 0.00157 -0.00607
Hg1 -0.00785 0.01791 -0.00307
Hg2 0.00117 -0.00116 -0.00090
Hg3 -0.00205 0.00396 -0.00455
Pb1 0.00005 -0.00291 0.00597

O6 moved by -0.00476 -0.01422 0.00000
O1 0.00332 -0.00960 0.00179
O2 0.00420 0.00398 -0.00945
O3 0.01004 0.00267 0.01533
O4 0.00546 -0.00460 0.00015
O5 -0.01919 -0.02365 0.00584
O6 0.05412 0.09376 -0.04476
O7 0.01165 0.00375 0.00106
O8 0.00289 -0.00268 0.00793
O9 0.00907 0.00671 0.02627
O10 -0.01178 0.00848 0.00894
O11 0.00576 0.00374 -0.00113
O12 -0.00949 -0.00664 0.00373
O13 -0.00103 -0.00095 0.00931
O14 0.00103 0.00083 0.00894
O15 0.00626 -0.00044 0.00466
O16 0.00973 -0.00365 -0.00245
O17 0.00370 0.00305 0.00862
O18 -0.00001 -0.00084 0.01058
O19 0.00297 0.00176 0.00673
O20 0.00224 -0.00702 0.00723
O21 0.00192 -0.00218 0.01080
O22 -0.01035 -0.00201 0.01671
O23 0.00128 -0.00511 0.00510
O24 -0.00028 -0.00576 0.01183
O25 -0.01814 0.01095 -0.00318
O26 -0.00746 -0.01303 0.01256
O27 -0.00379 -0.00052 -0.00181
Ti1 -0.01522 -0.00963 -0.00637
Ti2 -0.01264 -0.00269 -0.01366
Ti3 -0.00332 0.00633 -0.02248
Ti4 -0.01558 0.00473 -0.03417
Ti5 -0.00127 0.02354 -0.02306
Ti6 0.00700 0.01964 -0.01118
Ti7 -0.00780 -0.01621 -0.02269
Ti8 -0.01611 -0.05784 -0.00153
Ti9 -0.01474 -0.00909 -0.02330
Sr1 0.00127 0.00515 0.00357
Sr2 0.00189 0.00314 0.00370
Sr3 0.00291 -0.00315 -0.00040
Sr4 0.00376 -0.00503 -0.00062
Sr5 0.00037 -0.00450 0.00949
Hg1 0.01557 -0.01273 0.01080
Hg2 -0.00321 0.00506 0.00227
Hg3 0.00361 -0.00343 0.00714
Pb1 -0.00059 0.00566 0.00115

O6 moved by 0.00003 0.00018 0.01500
O1 0.00929 -0.00073 -0.00396
O2 -0.02157 0.02776 0.03099
O3 0.01261 -0.00974 0.02811
O4 0.00406 0.00745 -0.00425
O5 -0.00555 -0.01989 -0.00954
O6 0.06995 0.03245 -0.15160
O7 0.00908 0.00557 0.00728
O8 0.00230 -0.00459 0.00780
O9 0.00751 -0.00542 0.04525
O10 -0.00393 -0.00665 0.02158
O11 -0.00691 0.02149 0.00899
O12 -0.01124 0.00253 -0.00398
O13 -0.00510 -0.00307 0.01892
O14 0.00087 0.00364 0.01421
O15 0.00781 -0.00035 0.00851
O16 0.00536 -0.00036 0.00687
O17 0.00324 0.00479 0.01384
O18 0.00257 -0.00175 0.01636
O19 0.00017 0.00078 0.01311
O20 0.00166 -0.00510 0.01166
O21 0.00473 -0.00398 0.01787
O22 -0.01553 -0.00312 0.02399
O23 0.00094 -0.00169 0.00715
O24 0.00271 -0.00501 0.01784
O25 -0.00962 0.00371 -0.01756
O26 -0.00267 -0.00391 0.00021
O27 -0.00598 0.00375 -0.00526
Ti1 -0.00849 -0.02560 -0.00852
Ti2 -0.01194 -0.00435 -0.02542
Ti3 -0.00331 0.00848 -0.03335
Ti4 -0.01334 0.00487 -0.04885
Ti5 -0.00384 0.00153 -0.03237
Ti6 0.00207 0.00396 0.00088
Ti7 0.00532 0.00832 -0.00398
Ti8 -0.01954 -0.02986 0.04421
Ti9 -0.01543 -0.00130 -0.04107
Sr1 0.00081 0.00628 0.00359
Sr2 0.00168 0.00317 -0.00053
Sr3 0.00280 -0.00419 -0.00697
Sr4 0.00338 -0.00428 -0.00741
Sr5 -0.00698 -0.00938 0.00016
Hg1 0.01172 -0.00459 0.01934
Hg2 -0.00328 0.00419 0.00837
Hg3 0.00168 -0.00152 0.00734
Pb1 -0.00005 0.00570 0.00013

O6 moved by -0.00003 -0.00018 -0.01500
O1 0.00151 -0.00579 0.00788
O2 0.01750 -0.03425 -0.02131
O3 -0.00539 0.01704 -0.02122
O4 0.00016 -0.00016 0.00666
O5 0.00592 0.01765 0.01620
O6 -0.07805 -0.01956 0.15945
O7 0.01506 0.00509 -0.00541
O8 0.00181 0.00314 0.00491
O9 0.00700 0.01829 -0.02871
O10 0.00915 0.00496 -0.01271
O11 0.00587 -0.01445 -0.00299
O12 -0.00448 0.00386 0.00892
O13 0.00632 0.00259 -0.00819
O14 0.00070 -0.00826 -0.00056
O15 0.00253 0.00125 -0.00104
O16 0.01301 -0.00350 -0.01030
O17 0.00441 -0.00564 -0.00095
O18 -0.00523 0.00155 -0.00187
O19 0.01079 0.00505 -0.00715
O20 0.00282 -0.00654 0.00069
O21 -0.00288 -0.00042 0.00005
O22 0.02451 0.00513 -0.01985
O23 0.00179 -0.00169 0.00375
O24 -0.00303 -0.00501 0.00585
O25 0.00576 -0.00560 0.03011
O26 0.00720 0.03812 0.01974
O27 -0.00164 0.00367 0.00373
Ti1 -0.01103 -0.00805 -0.00224
Ti2 -0.01321 -0.00044 0.00450
Ti3 -0.00713 -0.00156 0.00704
Ti4 -0.01930 0.00616 -0.01382
Ti5 0.00068 0.03284 -0.01913
Ti6 0.00748 -0.02061 -0.03997
Ti7 -0.03887 -0.00097 -0.01670
Ti8 0.02841 -0.02017 -0.07715
Ti9 -0.00012 -0.01679 0.00704
Sr1 -0.00016 -0.00221 0.00824
Sr2 0.00215 0.00070 0.01006
Sr3 0.00146 0.00164 0.00928
Sr4 0.00427 -0.00098 0.00960
Sr5 0.00476 0.00633 0.00345
Hg1 -0.00306 0.00875 -0.01118
Hg2 0.00125 -0.00023 -0.00691
Hg3 -0.00023 0.00194 -0.00489
Pb1 -0.00045 -0.00288 0.00707

O7 moved by 0.01500 -0.00001 0.00001
O1 0.00743 -0.00229 -0.00397
O2 -0.00159 -0.00441 0.00148
O3 0.00190 0.00474 -0.00161
O4 0.03243 0.00105 -0.00367
O5 -0.00044 -0.00195 0.00351
O6 -0.00119 0.00567 0.00153
O7 -0.15614 -0.00495 0.07358
O8 0.01133 0.02659 0.00826
O9 0.00808 0.00381 0.01223
O10 -0.00131 0.00172 0.00742
O11 0.01002 -0.02582 -0.01663
O12 -0.01536 0.01137 -0.01035
O13 -0.00197 0.00041 0.00891
O14 0.00735 0.02513 0.00768
O15 0.10422 -0.00654 0.02658
O16 0.01198 -0.00226 -0.00501
O17 0.00424 0.00052 0.00559
O18 -0.00684 -0.00010 0.00685
O19 0.02528 0.00758 -0.02071
O20 0.00776 -0.02232 -0.01141
O21 0.00262 -0.00240 0.01136
O22 0.00814 0.00267 -0.00400
O23 0.00203 -0.00509 0.00205
O24 -0.00180 -0.00477 0.00905
O25 -0.00388 -0.00213 0.00319
O26 0.00196 0.01403 0.00626
O27 -0.00464 0.00422 -0.00490
Ti1 -0.01606 -0.01102 -0.01781
Ti2 -0.01509 -0.00090 -0.01137
Ti3 -0.01245 0.00097 -0.00212
Ti4 -0.01618 0.01467 -0.02870
Ti5 -0.00265 0.01828 -0.01770
Ti6 0.00677 -0.00962 -0.00946
Ti7 -0.01611 0.00461 -0.00321
Ti8 0.00366 -0.01217 -0.01267
Ti9 -0.00654 -0.03041 -0.03154
Sr1 0.01042 -0.00464 0.00121
Sr2 0.00302 0.00142 -0.00108
Sr3 0.00334 0.00336 -0.00690
Sr4 0.00449 -0.00503 0.00403
Sr5 -0.00094 -0.00195 0.00425
Hg1 0.00287 -0.00109 0.00599
Hg2 -0.00123 0.00260 0.00556
Hg3 -0.00027 0.00349 -0.00280
Pb1 0.00137 0.00293 0.01106

O7 moved by -0.01500 0.00001 -0.00001
O1 0.00333 -0.00424 0.00803
O2 -0.00197 -0.00287 0.00783
O3 0.00501 0.00294 0.00777
O4 -0.02860 0.00633 0.00617
O5 0.00101 -0.00012 0.00302
O6 -0.00615 0.00639 0.00750
O7 0.18145 0.01544 -0.07255
O8 -0.00713 -0.02827 0.00431
O9 0.00631 0.00873 0.00519
O10 0.00674 -0.00349 0.00148
O11 -0.01095 0.03344 0.02276
O12 0.00001 -0.00494 0.01527
O13 0.00325 -0.00086 0.00179
O14 -0.00591 -0.02939 0.00597
O15 -0.09394 0.00741 -0.01922
O16 0.00641 -0.00162 0.00156
O17 0.00342 -0.00140 0.00725
O18 0.00411 -0.00022 0.00792
O19 -0.01385 -0.00163 0.02621
O20 -0.00348 0.01057 0.02375
O21 -0.00081 -0.00198 0.00652
O22 0.00111 -0.00066 0.00775
O23 0.00072 0.00175 0.00887
O24 0.00148 -0.00525 0.01465
O25 0.00025 0.00008 0.00958
O26 0.00263 0.02044 0.01394
O27 -0.00294 0.00321 0.00348
Ti1 -0.00761 -0.02368 0.01076
Ti2 -0.00717 -0.00265 -0.01246
Ti3 0.00189 0.00584 -0.02396
Ti4 -0.01646 -0.00366 -0.03391
Ti5 -0.00048 0.01624 -0.03388
Ti6 0.00276 -0.00721 -0.02985
Ti7 -0.01592 0.00401 -0.01938
Ti8 0.00171 -0.03805 -0.01907
Ti9 -0.00920 0.01222 -0.00240
Sr1 -0.00931 0.00806 0.01092
Sr2 0.00050 0.00225 0.01032
Sr3 0.00063 -0.00560 0.00923
Sr4 0.00317 -0.00022 -0.00177
Sr5 -0.00135 -0.00111 -0.00099
Hg1 0.00594 0.00504 0.00196
Hg2 -0.00080 0.00141 -0.00426
Hg3 0.00212 -0.00252 0.00579
Pb1 -0.00187 -0.00017 -0.00388

O7 moved by 0.00476 0.01422 0.00000
O1 0.00634 -0.00260 -0.00205
O2 -0.00180 -0.00272 0.00352
O3 0.00222 0.00445 -0.00047
O4 0.01905 -0.00220 -0.00394
O5 -0.00002 0.00142 0.00200
O6 -0.00318 0.00760 0.00378
O7 -0.05162 -0.09735 0.05233
O8 0.01665 0.03428 0.00318
O9 0.00739 0.01119 0.00979
O10 0.00085 0.00890 0.00451
O11 -0.00905 -0.00446 0.01043
O12 -0.00862 0.00723 -0.01418
O13 0.00040 0.00619 0.00746
O14 0.01665 0.03029 0.00162
O15 0.04400 -0.01462 0.01656
O16 0.00966 -0.00110 -0.00088
O17 0.00413 0.00402 0.00629
O18 -0.00649 -0.00025 -0.00895
O19 0.01739 0.00610 -0.01401
O20 -0.00394 -0.00912 0.01391
O21 0.00128 0.00219 0.01142
O22 0.00759 0.00256 -0.00310
O23 0.00147 -0.00595 0.00309
O24 -0.00061 -0.00430 0.01134
O25 -0.00261 -0.00099 0.00522
O26 0.00196 0.01393 0.00794
O27 -0.00430 0.00370 -0.00337
Ti1 -0.02371 0.01581 -0.00864
Ti2 -0.01541 0.02813 -0.01231
Ti3 -0.00694 0.00084 -0.00142
Ti4 -0.01639 -0.00004 -0.03366
Ti5 -0.00169 0.01841 -0.02241
Ti6 0.00825 -0.00769 -0.01185
Ti7 -0.01641 0.00425 -0.00656
Ti8 0.00419 -0.02780 -0.01655
Ti9 -0.00768 -0.04505 -0.02833
Sr1 -0.00020 0.01193 0.00196
Sr2 -0.00054 0.00501 -0.00363
Sr3 0.00620 -0.00492 -0.00134
Sr4 0.00416 -0.00643 0.00426
Sr5 -0.00106 -0.00266 0.00300
Hg1 0.00337 -0.00186 0.00665
Hg2 -0.00145 0.00372 0.00285
Hg3 0.00020 0.00454 -0.00211
Pb1 0.00032 0.00541 0.00662

O7 moved by -0.00476 -0.01422 0.00000
O1 0.00443 -0.00391 0.00607
O2 -0.00176 -0.00458 0.00577
O3 0.00468 0.00322 0.00662
O4 -0.01476 0.00941 0.00631
O5 0.00056 -0.00349 0.00458
O6 -0.00415 0.00444 0.00526
O7 0.07491 0.10800 -0.05003
O8 -0.01289 -0.03628 0.00963
O9 0.00709 0.00128 0.00774
O10 0.00445 -0.01060 0.00447
O11 0.00804 0.01130 -0.00461
O12 -0.00703 -0.00060 0.01912
O13 0.00095 -0.00659 0.00316
O14 -0.01463 -0.03422 0.01165
O15 -0.03340 0.01549 -0.00899
O16 0.00874 -0.00277 -0.00263
O17 0.00353 -0.00496 0.00651
O18 0.00376 -0.00008 0.02350
O19 -0.00629 -0.00016 0.01979
O20 0.00838 -0.00237 -0.00149
O21 0.00050 -0.00656 0.00640
O22 0.00165 -0.00056 0.00685
O23 0.00127 0.00263 0.00781
O24 0.00028 -0.00570 0.01231
O25 -0.00105 -0.00110 0.00754
O26 0.00263 0.02051 0.01223
O27 -0.00329 0.00374 0.00190
Ti1 0.00318 -0.04944 -0.00107
Ti2 -0.00856 -0.03257 -0.00991
Ti3 -0.00352 0.00602 -0.02467
Ti4 -0.01630 0.01101 -0.02880
Ti5 -0.00145 0.01608 -0.02909
Ti6 0.00129 -0.00920 -0.02737
Ti7 -0.01562 0.00439 -0.01600
Ti8 0.00124 -0.02215 -0.01528
Ti9 -0.00813 0.02690 -0.00566
Sr1 0.00138 -0.00864 0.01019
Sr2 0.00418 -0.00140 0.01294
Sr3 -0.00212 0.00281 0.00357
Sr4 0.00350 0.00120 -0.00195
Sr5 -0.00123 -0.00039 0.00028
Hg1 0.00541 0.00575 0.00127
Hg2 -0.00057 0.00030 -0.00150
Hg3 0.00159 -0.00353 0.00502
Pb1 -0.00083 -0.00268 0.00057

O7 moved by 0.00003 0.00018 0.01500
O1 0.00056 -0.00589 0.01537
O2 -0.00225 -0.00211 0.01104
O3 0.00702 0.00199 0.01234
O4 -0.01617 -0.00272 0.01661
O5 0.00092 -0.00169 0.00504
O6 -0.00684 0.00694 0.01085
O7 0.08528 0.03335 -0.16554
O8 -0.00088 -0.01629 -0.00535
O9 0.00393 0.00716 0.00170
O10 0.00554 0.00535 -0.00368
O11 -0.01823 0.03501 0.01949
O12 -0.00835 -0.01415 0.03260
O13 0.00490 0.00142 -0.00269
O14 -0.00513 -0.02702 -0.00328
O15 -0.01650 0.00686 -0.02623
O16 0.00551 -0.00033 0.00601
O17 0.00417 -0.00370 0.00833
O18 0.00851 -0.01713 0.04896
O19 -0.00617 -0.00107 0.02512
O20 -0.01203 0.01830 0.02916
O21 -0.00172 -0.00144 0.00222
O22 -0.00255 -0.00289 0.01519
O23 0.00104 0.00480 0.01382
O24 0.00232 -0.00509 0.01818
O25 0.00079 -0.00035 0.01247
O26 0.00261 0.02384 0.01858
O27 -0.00159 0.00285 0.00876
Ti1 -0.00384 -0.02692 0.04434
Ti2 0.00464 0.00167 0.00905
Ti3 -0.00864 0.00997 -0.03985
Ti4 -0.01666 -0.00853 -0.03356
Ti5 0.00097 0.01485 -0.04381
Ti6 0.00410 -0.00475 -0.04503
Ti7 -0.01455 0.00284 -0.02895
Ti8 0.00335 -0.03838 -0.02160
Ti9 -0.01169 0.00452 0.00815
Sr1 0.00102 -0.00216 0.02225
Sr2 -0.00273 -0.00680 0.00525
Sr3 -0.00054 0.00361 0.01567
Sr4 0.00430 0.00144 -0.00213
Sr5 -0.00172 -0.00043 -0.00398
Hg1 0.00698 0.00781 0.00051
Hg2 -0.00066 0.00017 -0.00792
Hg3 0.00236 -0.00321 0.00683
Pb1 -0.00139 -0.00172 -0.01027

O7 moved by -0.00003 -0.00018 -0.01500
O1 0.01019 -0.00065 -0.01125
O2 -0.00131 -0.00518 -0.00174
O3 -0.00012 0.00570 -0.00620
O4 0.02011 0.00997 -0.01398
O5 -0.00037 -0.00041 0.00146
O6 -0.00049 0.00512 -0.00183
O7 -0.06020 -0.02320 0.16727
O8 0.00512 0.01501 0.01780
O9 0.01047 0.00541 0.01567
O10 -0.00013 -0.00705 0.01251
O11 0.01686 -0.02740 -0.01343
O12 -0.00737 0.02024 -0.02707
O13 -0.00370 -0.00193 0.01349
O14 0.00661 0.02244 0.01713
O15 0.02723 -0.00604 0.03399
O16 0.01288 -0.00357 -0.00947
O17 0.00347 0.00285 0.00455
O18 -0.01138 0.01737 -0.03533
O19 0.01721 0.00694 -0.01942
O20 0.01673 -0.03031 -0.01704
O21 0.00357 -0.00298 0.01574
O22 0.01181 0.00491 -0.01150
O23 0.00171 -0.00815 -0.00292
O24 -0.00263 -0.00494 0.00556
O25 -0.00445 -0.00171 0.00025
O26 0.00197 0.01064 0.00161
O27 -0.00601 0.00458 -0.01017
Ti1 -0.01931 -0.00768 -0.05235
Ti2 -0.02708 -0.00529 -0.03236
Ti3 -0.00169 -0.00322 0.01385
Ti4 -0.01597 0.01967 -0.02915
Ti5 -0.00411 0.01970 -0.00779
Ti6 0.00539 -0.01208 0.00569
Ti7 -0.01750 0.00578 0.00641
Ti8 0.00203 -0.01185 -0.01009
Ti9 -0.00403 -0.02270 -0.04211
Sr1 -0.00022 0.00599 -0.01027
Sr2 0.00629 0.01041 0.00375
Sr3 0.00469 -0.00592 -0.01340
Sr4 0.00334 -0.00670 0.00433
Sr5 -0.00057 -0.00262 0.00726
Hg1 0.00187 -0.00381 0.00750
Hg2 -0.00137 0.00382 0.00925
Hg3 -0.00040 0.00434 -0.00368
Pb1 0.00088 0.00448 0.01745

O8 moved by 0.01500 -0.00001 0.00001
O1 0.00610 -0.00337 0.00163
O2 -0.00168 -0.00373 0.00460
O3 0.00351 0.00391 0.00330
O4 0.00833 -0.00582 -0.00526
O5 0.00332 0.00200 0.00195
O6 -0.00434 0.00540 0.00478
O7 0.02132 0.01797 -0.00233
O8 -0.09233 0.02248 -0.00151
O9 0.02329 -0.01167 0.01525
O10 -0.00110 0.01026 0.00322
O11 0.00247 0.00400 0.00402
O12 -0.00215 0.01165 0.01801
O13 0.01267 -0.00808 -0.01331
O14 0.00320 -0.01216 0.00245
O15 0.01090 -0.01672 0.01126
O16 0.00940 -0.00206 -0.00170
O17 0.00573 -0.00040 0.00613
O18 -0.00109 -0.00049 0.00701
O19 0.00587 0.00269 0.00285
O20 0.00372 -0.00606 0.00649
O21 0.00874 0.00831 0.02781
O22 0.00487 0.00083 0.00148
O23 0.00142 -0.00172 0.00528
O24 -0.00003 -0.00461 0.01143
O25 -0.00109 -0.00124 0.00706
O26 0.00329 0.01720 0.00876
O27 -0.00387 0.00365 -0.00069
Ti1 0.00774 -0.01016 -0.00323
Ti2 -0.02129 0.00280 -0.01101
Ti3 -0.00528 0.00347 -0.01284
Ti4 -0.02965 0.00499 -0.03135
Ti5 -0.00132 0.01732 -0.02551
Ti6 -0.00051 -0.00900 -0.01739
Ti7 -0.01642 0.00472 -0.01104
Ti8 -0.00278 -0.02615 -0.02385
Ti9 0.02199 -0.02231 -0.02060
Sr1 -0.00227 -0.00170 0.00628
Sr2 0.00702 0.00120 0.00436
Sr3 0.00125 -0.00064 0.00206
Sr4 0.00511 -0.00255 0.00183
Sr5 -0.00108 -0.00164 0.00188
Hg1 0.00732 0.00250 0.00570
Hg2 -0.00038 0.00184 0.00036
Hg3 0.00030 0.00164 0.00069
Pb1 -0.00018 0.00140 0.00368

O8 moved by -0.01500 0.00001 -0.00001
O1 0.00465 -0.00317 0.00244
O2 -0.00188 -0.00357 0.00470
O3 0.00339 0.00378 0.00286
O4 -0.00410 0.01330 0.00777
O5 -0.00280 -0.00417 0.00467
O6 -0.00297 0.00667 0.00426
O7 0.00286 -0.00697 0.00402
O8 0.09838 -0.02458 0.01388
O9 -0.00891 0.02372 0.00220
O10 0.00662 -0.01196 0.00558
O11 -0.00351 0.00281 0.00184
O12 -0.01364 -0.00495 -0.01285
O13 -0.01149 0.00741 0.02386
O14 -0.00157 0.00791 0.01128
O15 -0.00049 0.01773 -0.00390
O16 0.00900 -0.00183 -0.00177
O17 0.00192 -0.00052 0.00671
O18 -0.00161 0.00034 0.00740
O19 0.00515 0.00320 0.00300
O20 0.00077 -0.00558 0.00578
O21 -0.00673 -0.01280 -0.00999
O22 0.00437 0.00119 0.00227
O23 0.00132 -0.00161 0.00565
O24 -0.00030 -0.00542 0.01227
O25 -0.00257 -0.00083 0.00568
O26 0.00130 0.01728 0.01145
O27 -0.00372 0.00378 -0.00073
Ti1 -0.02727 -0.02366 -0.00735
Ti2 -0.00391 -0.00784 -0.00970
Ti3 -0.00512 0.00335 -0.01325
Ti4 -0.00304 0.00614 -0.03121
Ti5 -0.00181 0.01719 -0.02605
Ti6 0.01007 -0.00786 -0.02196
Ti7 -0.01561 0.00388 -0.01154
Ti8 0.00814 -0.02381 -0.00786
Ti9 -0.03808 0.00474 -0.01307
Sr1 0.00120 0.00590 0.00562
Sr2 -0.00319 0.00270 0.00518
Sr3 0.00302 -0.00194 0.00030
Sr4 0.00254 -0.00268 0.00039
Sr5 -0.00121 -0.00140 0.00138
Hg1 0.00145 0.00147 0.00218
Hg2 -0.00164 0.00216 0.00097
Hg3 0.00140 -0.00086 0.00210
Pb1 -0.00034 0.00133 0.00350

O8 moved by 0.00476 0.01422 0.00000
O1 0.00329 -0.00565 0.00768
O2 -0.00182 -0.00350 0.00590
O3 0.00398 0.00506 0.00410
O4 -0.01007 0.01001 0.00994
O5 0.00150 -0.00557 0.00001
O6 -0.00279 0.00741 0.00093
O7 0.04144 0.03611 -0.01556
O8 -0.00744 -0.25496 -0.05616
O9 -0.02589 0.01938 -0.01261
O10 0.01856 0.03869 -0.02078
O11 -0.00020 0.06076 0.01642
O12 0.01189 0.00722 0.03623
O13 -0.01384 -0.00705 0.02297
O14 0.00427 0.04970 0.02550
O15 -0.02004 0.03005 -0.01793
O16 0.00660 -0.00467 0.00298
O17 0.00420 0.00575 0.01170
O18 -0.00223 0.00366 0.00522
O19 0.00621 0.00606 0.00071
O20 0.00233 -0.01492 0.00383
O21 0.01949 0.00189 0.03711
O22 0.00413 0.00192 0.00320
O23 0.00136 -0.00074 0.00606
O24 0.00268 -0.00743 0.01704
O25 -0.00218 0.00365 0.00376
O26 0.00278 0.02335 0.01444
O27 -0.00229 0.00197 0.00342
Ti1 -0.00324 -0.05893 -0.01986
Ti2 -0.00971 -0.02869 0.00908
Ti3 -0.00510 -0.00278 -0.01479
Ti4 -0.01826 0.01614 -0.05048
Ti5 -0.00076 0.02024 -0.03315
Ti6 -0.00175 -0.00426 -0.03307
Ti7 -0.01662 0.00001 -0.01244
Ti8 0.00218 -0.04505 0.00367
Ti9 -0.01200 0.08240 0.00695
Sr1 0.00205 0.02213 0.01019
Sr2 0.00166 0.00955 0.01495
Sr3 0.00169 -0.01270 0.00169
Sr4 0.00388 -0.00464 -0.00359
Sr5 -0.00116 -0.00076 0.00033
Hg1 0.00766 0.01275 0.00166
Hg2 -0.00046 -0.00098 -0.00334
Hg3 0.00451 -0.01456 0.00474
Pb1 -0.00050 0.00193 0.00131

O8 moved by -0.00476 -0.01422 0.00000
O1 0.00744 -0.00092 -0.00360
O2 -0.00175 -0.00376 0.00342
O3 0.00293 0.00264 0.00206
O4 0.01408 -0.00290 -0.00741
O5 -0.00079 0.00363 0.00647
O6 -0.00459 0.00475 0.00815
O7 -0.01650 -0.02496 0.01689
O8 0.00839 0.26086 0.07137
O9 0.04055 -0.00648 0.03028
O10 -0.01336 -0.04076 0.03008
O11 -0.00085 -0.05245 -0.01019
O12 -0.02728 -0.00117 -0.03068
O13 0.01501 0.00704 -0.01206
O14 -0.00278 -0.05473 -0.01216
O15 0.02990 -0.02889 0.02493
O16 0.01178 0.00077 -0.00641
O17 0.00345 -0.00653 0.00121
O18 -0.00056 -0.00383 0.00908
O19 0.00487 -0.00016 0.00503
O20 0.00216 0.00302 0.00843
O21 -0.01762 -0.00599 -0.01922
O22 0.00511 0.00011 0.00056
O23 0.00138 -0.00264 0.00486
O24 -0.00299 -0.00260 0.00669
O25 -0.00146 -0.00568 0.00905
O26 0.00182 0.01111 0.00578
O27 -0.00527 0.00543 -0.00484
Ti1 -0.01632 0.02849 0.01044
Ti2 -0.01553 0.02397 -0.02942
Ti3 -0.00530 0.00952 -0.01124
Ti4 -0.01442 -0.00495 -0.01234
Ti5 -0.00237 0.01429 -0.01845
Ti6 0.01128 -0.01246 -0.00628
Ti7 -0.01544 0.00856 -0.01016
Ti8 0.00326 -0.00548 -0.03557
Ti9 -0.00091 -0.11328 -0.04554
Sr1 -0.00150 -0.01769 0.00178
Sr2 0.00222 -0.00536 -0.00576
Sr3 0.00259 0.01000 0.00076
Sr4 0.00377 -0.00066 0.00583
Sr5 -0.00113 -0.00230 0.00294
Hg1 0.00122 -0.00885 0.00678
Hg2 -0.00155 0.00501 0.00462
Hg3 -0.00287 0.01538 -0.00207
Pb1 -0.00002 0.00084 0.00587

O8 moved by 0.00003 0.00018 0.01500
O1 0.00240 -0.00461 0.01020
O2 -0.00191 -0.00181 0.00899
O3 0.00555 0.00390 0.00797
O4 -0.00610 0.01411 0.00393
O5 -0.00490 -0.00516 0.00391
O6 -0.00345 0.00424 0.00594
O7 0.01440 0.00158 -0.01082
O8 -0.00577 -0.06853 -0.09838
O9 0.00005 0.00383 -0.00699
O10 0.00624 -0.00639 -0.00844
O11 -0.00207 0.01789 0.00627
O12 0.01347 0.02412 0.02468
O13 -0.01756 0.01164 0.02470
O14 0.00232 0.00935 0.01212
O15 0.00753 -0.01110 -0.00318
O16 0.00604 -0.00357 0.00593
O17 0.00391 0.00687 0.01392
O18 -0.00059 -0.00075 0.00910
O19 0.00513 0.00320 0.00529
O20 0.00211 -0.01218 0.00720
O21 0.02107 0.01318 0.03095
O22 0.00148 0.00064 0.00770
O23 0.00118 -0.00055 0.01088
O24 0.00315 -0.00646 0.01980
O25 -0.00089 -0.00019 0.00815
O26 0.00318 0.02288 0.01631
O27 -0.00171 0.00335 0.00551
Ti1 -0.00675 -0.02950 0.02041
Ti2 -0.01568 -0.00424 -0.00759
Ti3 -0.00434 -0.00050 -0.02186
Ti4 -0.01645 0.01180 -0.05301
Ti5 -0.00074 0.01779 -0.04048
Ti6 -0.00172 -0.00910 -0.03453
Ti7 -0.01522 0.00163 -0.02119
Ti8 0.00413 -0.02516 -0.00892
Ti9 -0.01294 0.00923 0.02754
Sr1 0.00220 0.00650 0.02146
Sr2 0.00239 0.01001 -0.00182
Sr3 0.00260 -0.00511 0.00670
Sr4 0.00370 -0.00490 -0.00407
Sr5 -0.00143 -0.00109 -0.00332
Hg1 0.00573 0.00435 0.00048
Hg2 -0.00019 0.00023 -0.00391
Hg3 0.00129 -0.00359 0.00573
Pb1 -0.00082 0.00214 -0.00326

O8 moved by -0.00003 -0.00018 -0.01500
O1 0.00835 -0.00193 -0.00611
O2 -0.00165 -0.00547 0.00025
O3 0.00135 0.00379 -0.00180
O4 0.01026 -0.00667 -0.00157
O5 0.00523 0.00294 0.00262
O6 -0.00381 0.00777 0.00309
O7 0.00974 0.00897 0.01264
O8 0.00930 0.06715 0.11089
O9 0.01416 0.00886 0.02425
O10 -0.00081 0.00481 0.01708
O11 0.00099 -0.01092 -0.00034
O12 -0.02857 -0.01694 -0.01936
O13 0.01904 -0.01238 -0.01412
O14 -0.00074 -0.01366 0.00154
O15 0.00277 0.01196 0.01068
O16 0.01234 -0.00034 -0.00940
O17 0.00374 -0.00779 -0.00109
O18 -0.00208 0.00060 0.00535
O19 0.00586 0.00269 0.00062
O20 0.00238 0.00058 0.00518
O21 -0.01951 -0.01789 -0.01323
O22 0.00776 0.00138 -0.00394
O23 0.00156 -0.00275 0.00001
O24 -0.00346 -0.00358 0.00391
O25 -0.00277 -0.00186 0.00456
O26 0.00142 0.01164 0.00392
O27 -0.00587 0.00409 -0.00692
Ti1 -0.01266 -0.00357 -0.03089
Ti2 -0.00949 -0.00070 -0.01330
Ti3 -0.00605 0.00730 -0.00426
Ti4 -0.01620 -0.00073 -0.00961
Ti5 -0.00239 0.01676 -0.01110
Ti6 0.01114 -0.00778 -0.00484
Ti7 -0.01680 0.00695 -0.00142
Ti8 0.00128 -0.02483 -0.02250
Ti9 -0.00264 -0.02860 -0.06110
Sr1 -0.00143 -0.00235 -0.00949
Sr2 0.00148 -0.00594 0.01071
Sr3 0.00167 0.00252 -0.00437
Sr4 0.00395 -0.00032 0.00629
Sr5 -0.00087 -0.00195 0.00657
Hg1 0.00311 -0.00058 0.00780
Hg2 -0.00182 0.00375 0.00524
Hg3 0.00043 0.00435 -0.00287
Pb1 0.00030 0.00058 0.01041

O9 moved by 0.01500 -0.00001 0.00001
O1 0.00309 -0.00316 0.00543
O2 -0.00125 -0.00065 0.00887
O3 0.00537 0.00299 0.00812
O4 0.00333 0.00425 -0.00069
O5 0.01225 0.01637 0.01985
O6 -0.01372 0.00749 0.00461
O7 0.01298 0.00519 -0.00238
O8 0.01813 -0.04075 -0.00020
O9 -0.18716 0.03336 -0.07680
O10 0.07433 0.00576 -0.01610
O11 0.00577 -0.02382 0.00124
O12 -0.01068 0.00180 -0.00143
O13 -0.01139 -0.00608 0.02382
O14 0.00680 0.01843 0.01929
O15 0.00327 -0.00068 0.00041
O16 0.00682 -0.00327 0.00392
O17 0.00381 0.00469 0.01064
O18 0.00206 -0.00088 0.00878
O19 0.00369 0.00305 0.00616
O20 0.00218 -0.00900 0.00711
O21 0.02366 -0.00638 0.02682
O22 0.00256 0.00025 0.00793
O23 0.00123 -0.00130 0.00846
O24 0.00345 -0.00659 0.01924
O25 0.01659 -0.01571 0.02727
O26 0.00391 0.01516 0.01034
O27 -0.00209 0.00406 0.00223
Ti1 -0.00971 0.00820 0.00800
Ti2 -0.01309 -0.01261 -0.01265
Ti3 -0.00381 0.00190 -0.02078
Ti4 -0.01551 0.00869 -0.04689
Ti5 -0.00204 0.01717 -0.03522
Ti6 0.00737 -0.01505 -0.02144
Ti7 -0.02068 0.00536 -0.02099
Ti8 0.00187 -0.01037 -0.02122
Ti9 0.04315 -0.01755 0.01559
Sr1 0.00589 0.00848 0.01189
Sr2 0.00214 0.00604 0.00146
Sr3 0.00675 -0.00606 0.00301
Sr4 0.00363 -0.00441 -0.00425
Sr5 -0.00060 -0.00278 -0.00343
Hg1 0.00268 0.00059 0.00926
Hg2 0.00035 0.00594 -0.00122
Hg3 0.00327 -0.00094 0.00650
Pb1 -0.00064 0.00278 -0.00055

O9 moved by -0.01500 0.00001 -0.00001
O1 0.00766 -0.00336 -0.00141
O2 -0.00230 -0.00668 0.00037
O3 0.00152 0.00471 -0.00203
O4 0.00084 0.00307 0.00311
O5 -0.01182 -0.01826 -0.01314
O6 0.00646 0.00475 0.00401
O7 0.01119 0.00547 0.00417
O8 -0.01407 0.04013 0.01305
O9 0.20812 -0.02196 0.09760
O10 -0.06963 -0.00805 0.02555
O11 -0.00709 0.03101 0.00472
O12 -0.00500 0.00469 0.00639
O13 0.01300 0.00555 -0.01301
O14 -0.00511 -0.02335 -0.00582
O15 0.00702 0.00162 0.00700
O16 0.01161 -0.00060 -0.00747
O17 0.00384 -0.00564 0.00215
O18 -0.00479 0.00073 0.00563
O19 0.00736 0.00283 -0.00035
O20 0.00230 -0.00264 0.00518
O21 -0.02230 0.00208 -0.00932
O22 0.00672 0.00178 -0.00426
O23 0.00151 -0.00204 0.00243
O24 -0.00381 -0.00343 0.00439
O25 -0.01998 0.01361 -0.01440
O26 0.00068 0.01932 0.00985
O27 -0.00549 0.00337 -0.00369
Ti1 -0.00980 -0.04217 -0.01878
Ti2 -0.01206 0.00786 -0.00806
Ti3 -0.00661 0.00493 -0.00522
Ti4 -0.01703 0.00235 -0.01551
Ti5 -0.00111 0.01736 -0.01624
Ti6 0.00220 -0.00182 -0.01783
Ti7 -0.01148 0.00322 -0.00146
Ti8 0.00504 -0.04075 -0.00795
Ti9 -0.06637 0.00104 -0.05524
Sr1 -0.00497 -0.00380 -0.00014
Sr2 0.00168 -0.00222 0.00815
Sr3 -0.00222 0.00312 -0.00110
Sr4 0.00401 -0.00081 0.00655
Sr5 -0.00168 -0.00026 0.00672
Hg1 0.00599 0.00345 -0.00124
Hg2 -0.00236 -0.00194 0.00257
Hg3 -0.00175 0.00171 -0.00375
Pb1 0.00013 -0.00006 0.00778

O9 moved by 0.00476 0.01422 0.00000
O1 0.00508 -0.00288 0.00247
O2 -0.00119 -0.00492 0.00447
O3 0.00360 0.00395 0.00271
O4 0.00389 0.00920 0.00286
O5 0.01000 0.00007 0.01791
O6 -0.00032 0.00382 -0.00660
O7 0.01003 0.01105 0.00059
O8 -0.00964 0.00488 0.00158
O9 -0.03025 -0.10336 0.01707
O10 0.02059 -0.00868 0.00251
O11 -0.01235 0.03091 -0.00359
O12 -0.00997 0.00845 0.00217
O13 -0.00244 -0.00284 -0.00877
O14 0.00986 0.00793 0.01959
O15 0.00577 0.00687 0.00206
O16 0.00955 -0.00179 -0.00256
O17 0.00405 -0.00254 0.00627
O18 -0.00065 0.00200 0.01035
O19 0.00525 0.00378 0.00394
O20 0.00233 -0.00302 0.00484
O21 0.00494 -0.00429 0.00835
O22 0.00463 0.00075 0.00177
O23 0.00151 -0.00040 0.00610
O24 -0.00047 -0.00464 0.01042
O25 0.00049 0.00179 0.00586
O26 0.00191 0.01934 0.01017
O27 -0.00329 0.00504 0.00008
Ti1 -0.00881 -0.03611 -0.00901
Ti2 -0.01141 -0.01516 -0.01125
Ti3 -0.00588 0.00394 -0.01481
Ti4 -0.02007 0.00620 -0.02640
Ti5 -0.00135 0.01683 -0.02562
Ti6 0.00501 -0.01429 -0.02188
Ti7 -0.01750 0.00410 -0.00940
Ti8 -0.00041 -0.00228 -0.01925
Ti9 0.00956 0.02287 -0.00822
Sr1 0.01047 0.02441 0.00093
Sr2 0.00215 -0.00009 0.00626
Sr3 0.00060 0.00726 0.00444
Sr4 0.00420 -0.00073 0.00028
Sr5 -0.00077 -0.00036 0.00131
Hg1 0.00300 0.00421 0.00191
Hg2 -0.00137 0.00058 0.00181
Hg3 -0.00004 -0.00206 0.00276
Pb1 -0.00026 0.00017 0.00349

O9 moved by -0.00476 -0.01422 0.00000
O1 0.00566 -0.00367 0.00161
O2 -0.00238 -0.00239 0.00482
O3 0.00329 0.00376 0.00340
O4 0.00034 -0.00185 -0.00034
O5 -0.00931 -0.00221 -0.01112
O6 -0.00689 0.00833 0.01566
O7 0.01412 -0.00032 0.00114
O8 0.01368 -0.00655 0.01094
O9 0.04291 0.11343 0.00110
O10 -0.01553 0.00713 0.00636
O11 0.01162 -0.02416 0.00976
O12 -0.00574 -0.00194 0.00283
O13 0.00363 0.00215 0.01970
O14 -0.00847 -0.01260 -0.00626
O15 0.00456 -0.00585 0.00528
O16 0.00884 -0.00211 -0.00090
O17 0.00360 0.00167 0.00657
O18 -0.00210 -0.00217 0.00398
O19 0.00580 0.00211 0.00185
O20 0.00215 -0.00872 0.00739
O21 -0.00291 -0.00019 0.00966
O22 0.00463 0.00128 0.00192
O23 0.00123 -0.00295 0.00480
O24 0.00016 -0.00540 0.01331
O25 -0.00430 -0.00368 0.00663
O26 0.00266 0.01519 0.01005
O27 -0.00429 0.00240 -0.00150
Ti1 -0.01069 0.00250 -0.00161
Ti2 -0.01373 0.01036 -0.00935
Ti3 -0.00452 0.00283 -0.01118
Ti4 -0.01254 0.00496 -0.03627
Ti5 -0.00179 0.01772 -0.02595
Ti6 0.00454 -0.00259 -0.01755
Ti7 -0.01447 0.00450 -0.01311
Ti8 0.00552 -0.04766 -0.01282
Ti9 -0.02472 -0.04070 -0.02538
Sr1 -0.00865 -0.01788 0.01043
Sr2 0.00168 0.00401 0.00334
Sr3 0.00391 -0.01001 -0.00235
Sr4 0.00344 -0.00454 0.00197
Sr5 -0.00153 -0.00267 0.00196
Hg1 0.00582 -0.00022 0.00600
Hg2 -0.00067 0.00337 -0.00050
Hg3 0.00174 0.00272 -0.00002
Pb1 -0.00026 0.00257 0.00371

O9 moved by 0.00003 0.00018 0.01500
O1 0.00237 -0.00296 0.00813
O2 -0.00161 0.00266 0.01392
O3 0.00735 0.00142 0.01468
O4 0.00344 0.00279 -0.00502
O5 0.01859 0.02316 0.02006
O6 -0.02501 -0.00558 0.04209
O7 0.01560 0.00527 -0.00608
O8 0.00856 -0.02550 -0.00899
O9 -0.08030 0.04338 -0.19648
O10 0.02018 0.00593 -0.02372
O11 0.00582 -0.02142 -0.00889
O12 -0.01042 0.00459 -0.00479
O13 -0.00186 -0.02020 0.05764
O14 0.01106 0.01882 0.01790
O15 0.00177 0.00174 -0.00242
O16 0.00459 -0.00405 0.00861
O17 0.00333 0.00666 0.01555
O18 0.00108 0.00152 0.01690
O19 0.00309 0.00329 0.00964
O20 0.00161 -0.01111 0.00942
O21 0.00881 -0.00677 0.02351
O22 -0.00140 -0.00124 0.01553
O23 0.00132 -0.00007 0.01131
O24 0.00528 -0.00801 0.02575
O25 0.01650 -0.02156 0.03666
O26 0.00403 0.01305 0.01079
O27 -0.00164 0.00512 0.00457
Ti1 -0.00918 0.00080 0.01626
Ti2 -0.01237 -0.01408 -0.01321
Ti3 -0.00441 0.00151 -0.03199
Ti4 -0.00407 0.01209 -0.06049
Ti5 -0.00282 0.01517 -0.04399
Ti6 0.00710 -0.01667 -0.02139
Ti7 -0.01478 0.00961 -0.03487
Ti8 0.01078 -0.01663 0.01789
Ti9 -0.00151 -0.00773 0.02958
Sr1 0.00011 -0.00019 0.02206
Sr2 0.00103 0.00709 0.00142
Sr3 0.00084 -0.00084 0.01470
Sr4 0.00289 -0.00564 -0.00864
Sr5 -0.00124 -0.00457 -0.00779
Hg1 0.00287 -0.00541 0.00886
Hg2 0.00041 0.00883 -0.00161
Hg3 0.00286 0.00213 0.01186
Pb1 -0.00064 0.00357 -0.00495

O9 moved by -0.00003 -0.00018 -0.01500
O1 0.00839 -0.00354 -0.00410
O2 -0.00195 -0.00987 -0.00455
O3 -0.00040 0.00622 -0.00837
O4 0.00080 0.00453 0.00731
O5 -0.01767 -0.02462 -0.01328
O6 0.01702 0.01727 -0.03196
O7 0.00861 0.00532 0.00789
O8 -0.00415 0.02378 0.02178
O9 0.09379 -0.02899 0.21081
O10 -0.01458 -0.00752 0.03235
O11 -0.00699 0.02856 0.01454
O12 -0.00533 0.00196 0.00955
O13 0.00308 0.02019 -0.04792
O14 -0.00954 -0.02351 -0.00424
O15 0.00854 -0.00090 0.00987
O16 0.01378 0.00017 -0.01203
O17 0.00433 -0.00753 -0.00266
O18 -0.00373 -0.00170 -0.00239
O19 0.00788 0.00257 -0.00369
O20 0.00288 -0.00053 0.00298
O21 -0.00675 0.00235 -0.00548
O22 0.01057 0.00322 -0.01164
O23 0.00142 -0.00325 -0.00035
O24 -0.00557 -0.00201 -0.00203
O25 -0.01987 0.01912 -0.02325
O26 0.00056 0.02132 0.00934
O27 -0.00594 0.00234 -0.00601
Ti1 -0.01029 -0.03436 -0.02672
Ti2 -0.01281 0.00925 -0.00773
Ti3 -0.00597 0.00533 0.00572
Ti4 -0.02877 -0.00103 -0.00226
Ti5 -0.00033 0.01928 -0.00763
Ti6 0.00249 -0.00032 -0.01776
Ti7 -0.01720 -0.00087 0.01201
Ti8 -0.00150 -0.03542 -0.04511
Ti9 -0.01825 -0.00982 -0.06514
Sr1 0.00065 0.00452 -0.01005
Sr2 0.00282 -0.00321 0.00805
Sr3 0.00403 -0.00259 -0.01317
Sr4 0.00477 0.00041 0.01081
Sr5 -0.00106 0.00148 0.01098
Hg1 0.00580 0.00931 -0.00064
Hg2 -0.00243 -0.00471 0.00299
Hg3 -0.00121 -0.00143 -0.00890
Pb1 0.00013 -0.00081 0.01208

O10 moved by 0.01500 -0.00001 0.00001
O1 0.00711 -0.00370 -0.00078
O2 -0.00196 -0.00541 0.00211
O3 0.00266 0.00420 0.00050
O4 -0.00016 0.01070 0.00141
O5 0.00373 -0.01607 -0.00787
O6 0.02699 0.01081 -0.00201
O7 0.00811 0.00481 0.00373
O8 -0.00186 0.01733 0.00968
O9 0.07911 0.00135 0.02584
O10 -0.14888 -0.01820 0.07329
O11 0.01837 0.04140 0.00170
O12 -0.00719 0.00408 0.00393
O13 0.01953 0.00291 -0.01144
O14 0.00319 -0.01666 -0.01145
O15 0.00749 0.00106 0.00631
O16 0.01109 -0.00118 -0.00531
O17 0.00440 -0.00281 0.00438
O18 -0.00303 0.00011 0.00572
O19 0.00772 0.00244 -0.00007
O20 0.00270 -0.00509 0.00495
O21 -0.00114 -0.00405 0.01213
O22 0.00656 0.00158 -0.00194
O23 0.00160 -0.00228 0.00351
O24 -0.00139 -0.00434 0.00866
O25 -0.00160 0.00231 -0.00239
O26 0.00207 0.01628 0.01020
O27 -0.00449 0.00362 -0.00241
Ti1 -0.00880 -0.03620 -0.01599
Ti2 -0.01284 0.00734 -0.00861
Ti3 -0.00649 0.00376 -0.00805
Ti4 -0.02236 0.00441 -0.02336
Ti5 -0.00195 0.01763 -0.02052
Ti6 0.00328 -0.00302 -0.01734
Ti7 -0.01539 0.00302 -0.00508
Ti8 -0.03055 -0.02426 -0.00751
Ti9 0.01817 0.01032 -0.05232
Sr1 -0.00302 0.00678 0.00134
Sr2 0.00232 0.00023 0.00648
Sr3 -0.00063 -0.00308 -0.00704
Sr4 0.00454 -0.00231 0.00433
Sr5 -0.00139 -0.00112 0.00436
Hg1 0.00809 0.00409 0.00320
Hg2 -0.00120 0.00012 0.00205
Hg3 0.02743 -0.03385 0.00547
Pb1 0.00010 0.00091 0.00617

O10 moved by -0.01500 0.00001 -0.00001
O1 0.00362 -0.00282 0.00484
O2 -0.00160 -0.00185 0.00722
O3 0.00425 0.00348 0.00569
O4 0.00428 -0.00348 0.00101
O5 -0.00304 0.01441 0.01468
O6 -0.03496 0.00120 0.01128
O7 0.01616 0.00591 -0.00195
O8 0.00585 -0.01883 0.00306
O9 -0.06479 0.01142 -0.00870
O10 0.15461 0.01621 -0.06364
O11 -0.01963 -0.03520 0.00426
O12 -0.00851 0.00243 0.00097
O13 -0.01822 -0.00344 0.02220
O14 -0.00185 0.01208 0.02521
O15 0.00277 -0.00011 0.00104
O16 0.00729 -0.00271 0.00186
O17 0.00325 0.00192 0.00847
O18 0.00034 -0.00028 0.00872
O19 0.00326 0.00345 0.00598
O20 0.00178 -0.00656 0.00737
O21 0.00295 -0.00040 0.00577
O22 0.00266 0.00042 0.00574
O23 0.00114 -0.00105 0.00743
O24 0.00107 -0.00569 0.01506
O25 -0.00188 -0.00449 0.01534
O26 0.00252 0.01818 0.00994
O27 -0.00308 0.00383 0.00098
Ti1 -0.01072 0.00266 0.00549
Ti2 -0.01228 -0.01233 -0.01221
Ti3 -0.00388 0.00307 -0.01810
Ti4 -0.01027 0.00665 -0.03925
Ti5 -0.00118 0.01687 -0.03108
Ti6 0.00630 -0.01395 -0.02194
Ti7 -0.01667 0.00564 -0.01757
Ti8 0.03451 -0.02575 -0.02319
Ti9 -0.03218 -0.02638 0.01524
Sr1 0.00365 -0.00275 0.01061
Sr2 0.00151 0.00364 0.00308
Sr3 0.00462 0.00042 0.00924
Sr4 0.00311 -0.00292 -0.00212
Sr5 -0.00089 -0.00194 -0.00113
Hg1 0.00076 -0.00005 0.00496
Hg2 -0.00082 0.00393 -0.00072
Hg3 -0.02517 0.03328 -0.00220
Pb1 -0.00062 0.00183 0.00100

O10 moved by 0.00476 0.01422 0.00000
O1 0.00679 -0.00147 0.00058
O2 -0.00143 -0.00631 0.00280
O3 0.00260 0.00387 0.00087
O4 0.00818 0.00254 -0.00036
O5 -0.00958 0.00124 0.01263
O6 0.00211 -0.00037 -0.00303
O7 0.01332 0.01410 0.00750
O8 0.01154 0.04169 0.00146
O9 0.03687 -0.00556 0.02080
O10 -0.06335 -0.13657 0.06358
O11 0.03101 0.04357 -0.00043
O12 -0.00786 0.00920 0.00229
O13 0.01924 0.00589 -0.01683
O14 -0.00483 -0.01193 0.01492
O15 0.00574 0.00433 0.00669
O16 0.01136 -0.00023 -0.00677
O17 0.00399 -0.00543 0.00354
O18 -0.00113 0.00026 0.00802
O19 0.00513 0.00342 0.00407
O20 0.00232 0.00036 0.00654
O21 -0.00364 -0.00130 -0.00304
O22 0.00592 0.00103 -0.00134
O23 0.00146 -0.00066 0.00452
O24 -0.00193 -0.00389 0.00746
O25 0.00163 -0.00231 -0.00136
O26 0.00197 0.02005 0.00678
O27 -0.00436 0.00551 -0.00219
Ti1 -0.00959 -0.05728 -0.01539
Ti2 -0.01058 -0.00588 -0.01608
Ti3 -0.00565 0.00538 -0.01075
Ti4 -0.01919 0.00151 -0.01730
Ti5 -0.00170 0.01628 -0.02088
Ti6 0.00229 -0.01756 -0.01699
Ti7 -0.01543 0.00603 -0.00437
Ti8 -0.00862 0.00055 -0.02217
Ti9 0.00123 0.02564 -0.03141
Sr1 0.00410 -0.00902 0.00489
Sr2 0.00191 -0.00307 0.00721
Sr3 -0.00010 0.00614 -0.00522
Sr4 0.00405 0.00039 0.00324
Sr5 -0.00105 0.00029 0.00317
Hg1 0.00321 0.00435 -0.00120
Hg2 -0.00141 -0.00064 0.00339
Hg3 -0.01643 0.04638 -0.00543
Pb1 -0.00012 -0.00055 0.00559

O10 moved by -0.00476 -0.01422 0.00000
O1 0.00396 -0.00506 0.00348
O2 -0.00212 -0.00101 0.00646
O3 0.00429 0.00382 0.00526
O4 -0.00394 0.00476 0.00289
O5 0.01002 -0.00346 -0.00604
O6 -0.00938 0.01236 0.01199
O7 0.01094 -0.00340 -0.00585
O8 -0.00713 -0.04218 0.01089
O9 -0.02185 0.01782 -0.00314
O10 0.06572 0.13655 -0.05318
O11 -0.03292 -0.03720 0.00664
O12 -0.00780 -0.00272 0.00272
O13 -0.01773 -0.00624 0.02729
O14 0.00627 0.00754 -0.00104
O15 0.00449 -0.00334 0.00063
O16 0.00705 -0.00365 0.00326
O17 0.00366 0.00451 0.00927
O18 -0.00158 -0.00041 0.00636
O19 0.00588 0.00248 0.00177
O20 0.00218 -0.01201 0.00574
O21 0.00544 -0.00320 0.02096
O22 0.00333 0.00098 0.00505
O23 0.00128 -0.00267 0.00638
O24 0.00159 -0.00613 0.01621
O25 -0.00527 0.00031 0.01410
O26 0.00262 0.01443 0.01345
O27 -0.00323 0.00191 0.00075
Ti1 -0.00991 0.02339 0.00470
Ti2 -0.01460 0.00081 -0.00458
Ti3 -0.00474 0.00143 -0.01530
Ti4 -0.01353 0.00959 -0.04520
Ti5 -0.00143 0.01825 -0.03064
Ti6 0.00728 0.00079 -0.02238
Ti7 -0.01663 0.00253 -0.01813
Ti8 0.01357 -0.05048 -0.00933
Ti9 -0.01523 -0.04286 -0.00517
Sr1 -0.00343 0.01322 0.00699
Sr2 0.00193 0.00692 0.00243
Sr3 0.00418 -0.00891 0.00736
Sr4 0.00360 -0.00561 -0.00099
Sr5 -0.00123 -0.00332 0.00013
Hg1 0.00571 -0.00018 0.00929
Hg2 -0.00062 0.00461 -0.00207
Hg3 0.01972 -0.04830 0.00897
Pb1 -0.00040 0.00328 0.00162

O10 moved by 0.00003 0.00018 0.01500
O1 0.00283 -0.00275 0.00768
O2 -0.00205 0.00105 0.01184
O3 0.00618 0.00250 0.01105
O4 0.00136 0.00565 -0.00508
O5 -0.01096 0.01611 0.00944
O6 -0.00791 0.00255 0.02173
O7 0.01508 0.00449 -0.00706
O8 0.00099 -0.02655 -0.00606
O9 -0.01337 0.01098 -0.01909
O10 0.06965 0.03512 -0.13158
O11 -0.00723 -0.01244 -0.00983
O12 -0.01094 0.00424 -0.00285
O13 -0.01722 -0.00593 0.02836
O14 -0.01528 0.02679 0.03397
O15 0.00190 0.00176 -0.00215
O16 0.00513 -0.00399 0.00775
O17 0.00336 0.00472 0.01343
O18 0.00098 0.00046 0.01281
O19 0.00196 0.00476 0.01096
O20 0.00223 -0.00870 0.00907
O21 0.00692 -0.01097 0.02808
O22 -0.00044 -0.00069 0.01221
O23 0.00089 0.00015 0.01031
O24 0.00350 -0.00681 0.02033
O25 -0.00666 -0.01008 0.02512
O26 0.00289 0.01475 0.01351
O27 -0.00238 0.00364 0.00280
Ti1 -0.00996 -0.00026 0.01291
Ti2 -0.01305 -0.02048 -0.01312
Ti3 -0.00244 0.00186 -0.02802
Ti4 -0.01618 0.01080 -0.05246
Ti5 -0.00080 0.01503 -0.03992
Ti6 0.00596 -0.01311 -0.02120
Ti7 -0.01476 0.00762 -0.03035
Ti8 0.02010 -0.02619 0.01145
Ti9 -0.00980 -0.01935 0.02822
Sr1 -0.00128 0.00739 0.01377
Sr2 0.00205 0.00538 0.00212
Sr3 -0.00189 -0.00867 0.00350
Sr4 0.00342 -0.00383 -0.00715
Sr5 -0.00142 -0.00367 -0.00578
Hg1 0.00348 -0.00496 0.00527
Hg2 -0.00013 0.00740 -0.00123
Hg3 0.00650 -0.00839 0.01892
Pb1 -0.00118 0.00260 -0.00372

O10 moved by -0.00003 -0.00018 -0.01500
O1 0.00795 -0.00377 -0.00368
O2 -0.00151 -0.00834 -0.00257
O3 0.00072 0.00518 -0.00488
O4 0.00295 0.00160 0.00741
O5 0.01134 -0.01796 -0.00292
O6 0.00063 0.00932 -0.01250
O7 0.00909 0.00621 0.00897
O8 0.00309 0.02530 0.01895
O9 0.02776 0.00137 0.03678
O10 -0.06653 -0.03882 0.14314
O11 0.00638 0.01981 0.01564
O12 -0.00479 0.00232 0.00773
O13 0.01860 0.00547 -0.01794
O14 0.01725 -0.03197 -0.02085
O15 0.00844 -0.00085 0.00961
O16 0.01328 0.00012 -0.01126
O17 0.00430 -0.00565 -0.00063
O18 -0.00368 -0.00064 0.00162
O19 0.00907 0.00110 -0.00513
O20 0.00225 -0.00293 0.00324
O21 -0.00517 0.00671 -0.01047
O22 0.00969 0.00270 -0.00846
O23 0.00185 -0.00350 0.00059
O24 -0.00385 -0.00320 0.00332
O25 0.00289 0.00774 -0.01194
O26 0.00170 0.01970 0.00661
O27 -0.00522 0.00379 -0.00428
Ti1 -0.00951 -0.03369 -0.02359
Ti2 -0.01208 0.01580 -0.00772
Ti3 -0.00797 0.00499 0.00195
Ti4 -0.01647 0.00022 -0.01002
Ti5 -0.00235 0.01948 -0.01157
Ti6 0.00358 -0.00380 -0.01799
Ti7 -0.01730 0.00103 0.00779
Ti8 -0.01602 -0.02392 -0.04243
Ti9 -0.00274 0.00376 -0.06533
Sr1 0.00193 -0.00326 -0.00191
Sr2 0.00178 -0.00154 0.00743
Sr3 0.00590 0.00595 -0.00162
Sr4 0.00423 -0.00140 0.00941
Sr5 -0.00086 0.00060 0.00906
Hg1 0.00543 0.00907 0.00282
Hg2 -0.00189 -0.00333 0.00263
Hg3 -0.00480 0.00906 -0.01600
Pb1 0.00067 0.00014 0.01094

O11 moved by 0.01500 -0.00001 0.00001
O1 0.00686 -0.00220 0.00075
O2 -0.00086 -0.00406 0.00350
O3 0.00310 0.00408 0.00265
O4 0.02087 0.03038 -0.00666
O5 0.00154 -0.00272 0.00218
O6 -0.00006 -0.00171 -0.00168
O7 0.02252 -0.00728 -0.01661
O8 0.00506 -0.00117 0.00484
O9 0.01368 -0.00851 0.01527
O10 0.02177 0.02695 -0.00288
O11 -0.08045 -0.01728 0.00712
O12 -0.00519 -0.00722 0.00701
O13 0.00196 0.00012 0.00463
O14 0.00190 -0.00256 0.00595
O15 0.01071 0.00720 0.01530
O16 0.00980 -0.00194 -0.00276
O17 0.00388 -0.00059 0.00589
O18 -0.00146 0.00032 0.00617
O19 0.00596 0.00282 0.00237
O20 0.00390 -0.00636 0.00504
O21 0.00077 -0.00213 0.00851
O22 0.00526 0.00092 0.00144
O23 0.00146 -0.00205 0.00488
O24 -0.00048 -0.00484 0.01133
O25 -0.00206 0.00482 0.01730
O26 0.00283 0.01502 0.00857
O27 -0.00429 0.00409 -0.00134
Ti1 0.00858 -0.01205 -0.00443
Ti2 -0.02397 -0.00325 -0.00754
Ti3 -0.00496 0.00363 -0.01192
Ti4 -0.01641 0.00578 -0.03012
Ti5 -0.00200 0.01759 -0.02421
Ti6 -0.00257 -0.01016 -0.01277
Ti7 -0.01954 0.00411 -0.00958
Ti8 0.01844 -0.02348 -0.01514
Ti9 -0.01901 -0.01011 -0.01384
Sr1 -0.00090 0.00204 0.00408
Sr2 0.00322 0.00212 0.00571
Sr3 0.00638 -0.00144 -0.00043
Sr4 0.00383 -0.00268 0.00158
Sr5 -0.00053 -0.00194 0.00208
Hg1 0.00431 0.00350 0.00162
Hg2 0.00101 0.00310 0.00024
Hg3 -0.00474 -0.00231 0.00137
Pb1 -0.00013 0.00140 0.00447

O11 moved by -0.01500 0.00001 -0.00001
O1 0.00389 -0.00434 0.00330
O2 -0.00272 -0.00321 0.00582
O3 0.00381 0.00360 0.00351
O4 -0.01658 -0.02395 0.00920
O5 -0.00110 0.00035 0.00431
O6 -0.00726 0.01398 0.01093
O7 0.00154 0.01773 0.01822
O8 -0.00092 0.00016 0.00790
O9 0.00083 0.02111 0.00214
O10 -0.01624 -0.02771 0.01148
O11 0.07913 0.02355 -0.00136
O12 -0.01070 0.01371 -0.00225
O13 -0.00069 -0.00059 0.00604
O14 -0.00032 -0.00211 0.00760
O15 -0.00026 -0.00635 -0.00785
O16 0.00859 -0.00194 -0.00071
O17 0.00377 -0.00031 0.00696
O18 -0.00124 -0.00049 0.00825
O19 0.00506 0.00305 0.00349
O20 0.00060 -0.00530 0.00728
O21 0.00106 -0.00226 0.00936
O22 0.00397 0.00109 0.00232
O23 0.00128 -0.00128 0.00603
O24 0.00015 -0.00518 0.01235
O25 -0.00170 -0.00681 -0.00448
O26 0.00174 0.01940 0.01162
O27 -0.00331 0.00334 -0.00011
Ti1 -0.02799 -0.02091 -0.00577
Ti2 -0.00126 -0.00151 -0.01326
Ti3 -0.00544 0.00319 -0.01417
Ti4 -0.01624 0.00528 -0.03245
Ti5 -0.00114 0.01689 -0.02734
Ti6 0.01225 -0.00654 -0.02656
Ti7 -0.01244 0.00454 -0.01307
Ti8 -0.01292 -0.02685 -0.01671
Ti9 0.00312 -0.00822 -0.01992
Sr1 0.00158 0.00203 0.00784
Sr2 0.00062 0.00174 0.00384
Sr3 -0.00211 -0.00109 0.00281
Sr4 0.00381 -0.00255 0.00066
Sr5 -0.00177 -0.00112 0.00118
Hg1 0.00452 0.00036 0.00635
Hg2 -0.00305 0.00094 0.00105
Hg3 0.00646 0.00320 0.00143
Pb1 -0.00040 0.00134 0.00271

O11 moved by 0.00476 0.01422 0.00000
O1 0.00733 0.00093 -0.00237
O2 -0.00131 0.00135 0.01022
O3 0.00528 0.00153 0.00820
O4 0.04949 0.03005 -0.02058
O5 0.01217 0.04347 0.01088
O6 -0.02256 0.00996 0.01967
O7 -0.01263 0.00313 0.02499
O8 0.00350 0.05515 0.01872
O9 -0.01697 0.03798 -0.01353
O10 0.04555 0.03623 -0.01364
O11 -0.04553 -0.29403 -0.06277
O12 -0.02927 0.02813 -0.02524
O13 0.00280 0.00344 0.00074
O14 0.00091 -0.01336 0.00352
O15 0.02453 0.00002 0.03051
O16 0.00870 -0.00043 -0.00008
O17 0.00386 -0.00001 0.00683
O18 0.00270 -0.00352 0.01301
O19 0.00203 0.00018 0.00965
O20 0.00237 0.00080 0.01243
O21 0.00069 0.00095 0.00726
O22 0.00208 -0.00154 0.00816
O23 0.00117 -0.00098 0.00727
O24 0.00015 -0.00361 0.01274
O25 0.01098 -0.00288 0.03808
O26 0.00434 0.00722 0.00498
O27 -0.00422 0.00644 -0.00280
Ti1 -0.00596 0.09994 0.03069
Ti2 -0.01582 0.01286 -0.03276
Ti3 -0.00372 0.00728 -0.02174
Ti4 -0.01682 -0.00130 -0.03241
Ti5 -0.00277 0.01158 -0.02726
Ti6 0.00845 -0.02274 0.00317
Ti7 -0.01878 0.01365 -0.02493
Ti8 -0.00516 -0.04654 -0.02778
Ti9 -0.00246 -0.03405 0.00506
Sr1 0.00016 -0.01116 0.00627
Sr2 0.00233 -0.00143 -0.00044
Sr3 0.00185 0.01106 0.00647
Sr4 0.00374 -0.00192 -0.00057
Sr5 -0.00055 -0.00469 -0.00312
Hg1 -0.00133 -0.01411 0.00605
Hg2 0.00034 0.01346 -0.00027
Hg3 -0.00127 0.01930 0.00547
Pb1 -0.00037 0.00217 0.00123

O11 moved by -0.00476 -0.01422 0.00000
O1 0.00341 -0.00742 0.00646
O2 -0.00227 -0.00861 -0.00086
O3 0.00165 0.00612 -0.00200
O4 -0.04619 -0.02277 0.02322
O5 -0.01136 -0.04474 -0.00418
O6 0.01477 0.00194 -0.01034
O7 0.03698 0.00803 -0.02322
O8 0.00045 -0.05726 -0.00630
O9 0.03089 -0.02509 0.03047
O10 -0.03921 -0.03757 0.02232
O11 0.04384 0.31208 0.07201
O12 0.01387 -0.02152 0.03049
O13 -0.00147 -0.00392 0.00987
O14 0.00066 0.00861 0.01004
O15 -0.01427 0.00125 -0.02316
O16 0.00968 -0.00344 -0.00339
O17 0.00380 -0.00091 0.00605
O18 -0.00541 0.00336 0.00145
O19 0.00899 0.00570 -0.00377
O20 0.00212 -0.01241 -0.00008
O21 0.00109 -0.00538 0.01058
O22 0.00712 0.00352 -0.00435
O23 0.00157 -0.00232 0.00364
O24 -0.00047 -0.00640 0.01096
O25 -0.01444 0.00036 -0.02481
O26 0.00026 0.02725 0.01520
O27 -0.00329 0.00111 0.00136
Ti1 -0.01244 -0.15003 -0.04683
Ti2 -0.00938 -0.01764 0.01191
Ti3 -0.00668 -0.00045 -0.00441
Ti4 -0.01585 0.01234 -0.03015
Ti5 -0.00034 0.02286 -0.02432
Ti6 0.00097 0.00561 -0.04246
Ti7 -0.01322 -0.00491 0.00220
Ti8 0.01020 0.00028 -0.00225
Ti9 -0.01312 0.01618 -0.03879
Sr1 0.00047 0.01518 0.00569
Sr2 0.00151 0.00527 0.01001
Sr3 0.00244 -0.01334 -0.00463
Sr4 0.00391 -0.00330 0.00279
Sr5 -0.00175 0.00163 0.00634
Hg1 0.01013 0.01798 0.00186
Hg2 -0.00231 -0.00943 0.00201
Hg3 0.00286 -0.01839 -0.00258
Pb1 -0.00015 0.00056 0.00594

O11 moved by 0.00003 0.00018 0.01500
O1 0.00467 -0.00253 0.00353
O2 -0.00074 0.00049 0.01037
O3 0.00561 0.00283 0.00942
O4 0.00301 -0.00185 -0.01243
O5 0.00661 0.01744 0.00630
O6 -0.01513 0.01426 0.01066
O7 -0.00787 0.01971 0.01756
O8 0.00317 0.01376 0.00962
O9 0.00514 0.00022 -0.00318
O10 0.00185 -0.00386 -0.00841
O11 0.00313 -0.07294 -0.11624
O12 -0.01291 0.00086 -0.01092
O13 0.00042 -0.00055 0.00590
O14 0.00099 -0.00727 0.00623
O15 0.02033 0.01124 0.02142
O16 0.00692 -0.00210 0.00331
O17 0.00389 0.00019 0.01216
O18 0.00167 -0.00081 0.01585
O19 0.00263 0.00213 0.01078
O20 0.00233 -0.00073 0.01319
O21 0.00115 -0.00389 0.01091
O22 0.00131 -0.00088 0.00994
O23 0.00117 0.00019 0.01089
O24 0.00207 -0.00520 0.01663
O25 0.01417 0.01526 0.03352
O26 0.00359 0.01430 0.00903
O27 -0.00510 0.00186 0.00149
Ti1 -0.00946 0.00840 0.04146
Ti2 -0.01423 0.00430 -0.02916
Ti3 -0.00400 0.00331 -0.02774
Ti4 -0.01675 0.00346 -0.03925
Ti5 -0.00240 0.01498 -0.03504
Ti6 0.00832 -0.01262 -0.01517
Ti7 -0.02142 0.00834 -0.02428
Ti8 0.00073 -0.03368 0.01398
Ti9 -0.00766 -0.01123 -0.01143
Sr1 0.00058 -0.00173 0.01104
Sr2 0.00222 -0.00044 -0.00033
Sr3 0.00262 0.00199 0.00946
Sr4 0.00379 -0.00189 -0.00340
Sr5 -0.00016 -0.00366 -0.00375
Hg1 0.00331 -0.00244 0.00843
Hg2 -0.00090 0.00597 -0.00205
Hg3 0.00197 0.00327 0.01257
Pb1 -0.00060 0.00153 -0.00284

O11 moved by -0.00003 -0.00018 -0.01500
O1 0.00613 -0.00396 0.00045
O2 -0.00279 -0.00772 -0.00102
O3 0.00132 0.00484 -0.00323
O4 0.00151 0.00939 0.01462
O5 -0.00604 -0.01947 0.00028
O6 0.00763 -0.00201 -0.00157
O7 0.03221 -0.00932 -0.01577
O8 0.00096 -0.01497 0.00301
O9 0.00923 0.01228 0.02066
O10 0.00339 0.00192 0.01739
O11 -0.00469 0.07930 0.12236
O12 -0.00286 0.00576 0.01563
O13 0.00078 0.00008 0.00487
O14 0.00058 0.00268 0.00743
O15 -0.01020 -0.01060 -0.01417
O16 0.01147 -0.00178 -0.00678
O17 0.00376 -0.00105 0.00064
O18 -0.00434 0.00060 -0.00144
O19 0.00836 0.00372 -0.00491
O20 0.00214 -0.01094 -0.00088
O21 0.00072 -0.00047 0.00700
O22 0.00793 0.00287 -0.00616
O23 0.00157 -0.00354 0.00003
O24 -0.00239 -0.00481 0.00707
O25 -0.01725 -0.01671 -0.01997
O26 0.00101 0.02003 0.01106
O27 -0.00256 0.00551 -0.00295
Ti1 -0.01007 -0.04323 -0.05148
Ti2 -0.01089 -0.00909 0.00833
Ti3 -0.00639 0.00353 0.00164
Ti4 -0.01588 0.00757 -0.02338
Ti5 -0.00077 0.01950 -0.01651
Ti6 0.00123 -0.00424 -0.02378
Ti7 -0.01077 0.00038 0.00161
Ti8 0.00466 -0.01559 -0.04565
Ti9 -0.00803 -0.00698 -0.02265
Sr1 0.00007 0.00580 0.00082
Sr2 0.00161 0.00433 0.00986
Sr3 0.00171 -0.00400 -0.00861
Sr4 0.00386 -0.00336 0.00564
Sr5 -0.00210 0.00057 0.00701
Hg1 0.00550 0.00627 -0.00038
Hg2 -0.00117 -0.00200 0.00359
Hg3 -0.00024 -0.00235 -0.00976
Pb1 0.00009 0.00123 0.01004

O12 moved by 0.01500 -0.00001 0.00001
O1 -0.00018 -0.00941 0.01974
O2 -0.00219 -0.00405 0.00528
O3 0.00561 0.00476 0.00607
O4 0.06614 0.01384 -0.01893
O5 0.01650 -0.02197 0.00209
O6 -0.00017 0.00667 0.00110
O7 0.00443 0.00697 0.00050
O8 0.00790 0.01801 0.02712
O9 0.00434 0.00500 0.00618
O10 0.00337 -0.00111 0.00136
O11 0.00229 -0.02007 -0.00174
O12 -0.15427 0.01086 -0.06445
O13 -0.00193 -0.00054 0.00858
O14 0.00119 -0.00296 0.00803
O15 0.02227 -0.00082 0.02047
O16 0.00731 -0.00276 0.00186
O17 0.00398 0.00047 0.00904
O18 0.00121 -0.00069 0.01193
O19 0.00404 0.00266 0.00791
O20 0.00268 -0.00362 0.00969
O21 0.00387 -0.00235 0.01207
O22 0.00262 0.00079 0.00446
O23 0.00098 0.00096 0.00855
O24 0.00191 -0.00631 0.01716
O25 -0.00465 -0.00231 0.00310
O26 0.00722 0.03898 0.02142
O27 0.02772 0.00199 0.00412
Ti1 0.01533 -0.03028 0.02263
Ti2 -0.01756 -0.00003 -0.02096
Ti3 -0.00513 0.00288 -0.01980
Ti4 -0.01671 0.00536 -0.03857
Ti5 0.00284 0.01974 -0.03597
Ti6 -0.01046 -0.01423 -0.02621
Ti7 -0.01560 -0.00600 -0.01374
Ti8 0.00543 -0.01035 -0.00456
Ti9 -0.00554 -0.02030 -0.01963
Sr1 -0.00063 0.00409 0.01420
Sr2 0.00268 0.00129 0.00047
Sr3 0.00273 0.00072 -0.00144
Sr4 0.00393 -0.00206 -0.00136
Sr5 -0.00190 0.00054 0.00087
Hg1 0.00805 0.01953 0.00396
Hg2 -0.00110 -0.00153 0.00339
Hg3 0.00098 -0.00247 0.00662
Pb1 -0.00151 0.00005 -0.00262

O12 moved by -0.01500 0.00001 -0.00001
O1 0.01054 0.00273 -0.01539
O2 -0.00139 -0.00325 0.00399
O3 0.00133 0.00293 0.00010
O4 -0.06106 -0.00607 0.02091
O5 -0.01586 0.01956 0.00441
O6 -0.00722 0.00556 0.00790
O7 0.01983 0.00354 0.00141
O8 -0.00358 -0.01949 -0.01447
O9 0.01002 0.00755 0.01125
O10 0.00205 -0.00060 0.00752
O11 -0.00323 0.02734 0.00779
O12 0.13700 -0.00535 0.07000
O13 0.00316 0.00004 0.00218
O14 0.00039 -0.00165 0.00557
O15 -0.01205 0.00169 -0.01305
O16 0.01106 -0.00114 -0.00530
O17 0.00367 -0.00136 0.00381
O18 -0.00390 0.00051 0.00252
O19 0.00698 0.00321 -0.00204
O20 0.00181 -0.00804 0.00265
O21 -0.00200 -0.00204 0.00587
O22 0.00660 0.00122 -0.00070
O23 0.00175 -0.00427 0.00238
O24 -0.00222 -0.00373 0.00660
O25 0.00094 0.00022 0.00963
O26 -0.00269 -0.00399 -0.00101
O27 -0.03485 0.00546 -0.00545
Ti1 -0.03714 -0.00139 -0.03656
Ti2 -0.00756 -0.00477 0.00015
Ti3 -0.00527 0.00392 -0.00632
Ti4 -0.01595 0.00573 -0.02410
Ti5 -0.00585 0.01482 -0.01567
Ti6 0.02254 -0.00292 -0.01108
Ti7 -0.01645 0.01442 -0.00883
Ti8 0.00004 -0.03975 -0.02718
Ti9 -0.01019 0.00207 -0.01433
Sr1 0.00162 -0.00012 -0.00253
Sr2 0.00115 0.00259 0.00905
Sr3 0.00154 -0.00330 0.00381
Sr4 0.00372 -0.00317 0.00359
Sr5 -0.00041 -0.00354 0.00242
Hg1 0.00047 -0.01676 0.00447
Hg2 -0.00102 0.00564 -0.00188
Hg3 0.00078 0.00327 -0.00383
Pb1 0.00096 0.00266 0.00973

O12 moved by 0.00476 0.01422 0.00000
O1 -0.00157 -0.01005 -0.00268
O2 -0.00146 -0.00150 0.00298
O3 0.00368 0.00585 0.00371
O4 0.02121 -0.00004 -0.00105
O5 -0.00322 0.00810 0.00057
O6 -0.00479 0.01680 0.00273
O7 0.01738 0.00714 -0.01560
O8 0.01168 0.00685 0.03219
O9 0.00492 0.01151 0.00905
O10 0.00369 0.00474 0.00429
O11 -0.00972 0.02423 -0.00126
O12 -0.04562 -0.09069 0.01857
O13 -0.00094 0.00019 0.00758
O14 0.00099 0.00307 0.00790
O15 -0.00118 0.00228 -0.00686
O16 0.00950 -0.00244 -0.00207
O17 0.00390 0.00125 0.00699
O18 -0.00281 0.00091 0.00392
O19 0.00613 0.00326 0.00010
O20 0.00239 -0.00891 0.00478
O21 0.00309 -0.00068 0.01196
O22 0.00529 0.00208 0.00163
O23 0.00130 -0.00335 0.00489
O24 -0.00012 -0.00508 0.01147
O25 -0.00267 0.00527 0.00408
O26 0.01088 0.02793 0.02241
O27 0.00618 -0.00413 -0.00446
Ti1 -0.00899 0.01038 0.00113
Ti2 -0.01402 -0.00640 -0.00165
Ti3 -0.00517 0.00263 -0.01165
Ti4 -0.01661 0.00705 -0.03325
Ti5 -0.00245 0.01917 -0.02323
Ti6 0.00572 0.01288 -0.02857
Ti7 -0.01865 -0.00794 -0.01037
Ti8 0.00693 -0.04542 -0.02049
Ti9 -0.00673 -0.02496 -0.02130
Sr1 0.00157 0.00957 0.00433
Sr2 0.00221 0.00502 0.00459
Sr3 0.00215 -0.00495 0.00272
Sr4 0.00386 -0.00371 0.00119
Sr5 -0.00080 -0.00274 0.00346
Hg1 0.01318 0.02399 0.00202
Hg2 0.00052 0.00391 -0.00191
Hg3 -0.00076 -0.00646 0.00126
Pb1 -0.00004 0.00335 0.00391

O12 moved by -0.00476 -0.01422 0.00000
O1 0.01231 0.00360 0.00659
O2 -0.00213 -0.00577 0.00635
O3 0.00327 0.00182 0.00249
O4 -0.01666 0.00714 0.00340
O5 0.00363 -0.01019 0.00603
O6 -0.00249 -0.00501 0.00640
O7 0.00676 0.00338 0.01737
O8 -0.00767 -0.00819 -0.01988
O9 0.00947 0.00101 0.00829
O10 0.00170 -0.00650 0.00456
O11 0.00835 -0.01702 0.00704
O12 0.03165 0.10052 -0.01456
O13 0.00220 -0.00066 0.00310
O14 0.00058 -0.00777 0.00566
O15 0.01163 -0.00136 0.01444
O16 0.00890 -0.00144 -0.00141
O17 0.00375 -0.00214 0.00585
O18 0.00012 -0.00110 0.01052
O19 0.00488 0.00259 0.00577
O20 0.00211 -0.00274 0.00755
O21 -0.00127 -0.00371 0.00591
O22 0.00392 -0.00010 0.00216
O23 0.00144 0.00001 0.00602
O24 -0.00021 -0.00493 0.01220
O25 -0.00094 -0.00731 0.00869
O26 -0.00613 0.00659 -0.00198
O27 -0.01395 0.01170 0.00304
Ti1 -0.01054 -0.04432 -0.01167
Ti2 -0.01117 0.00167 -0.01917
Ti3 -0.00522 0.00421 -0.01447
Ti4 -0.01604 0.00400 -0.02932
Ti5 -0.00072 0.01528 -0.02828
Ti6 0.00396 -0.02978 -0.01060
Ti7 -0.01334 0.01657 -0.01235
Ti8 -0.00162 -0.00468 -0.01124
Ti9 -0.00898 0.00684 -0.01251
Sr1 -0.00083 -0.00563 0.00752
Sr2 0.00163 -0.00116 0.00497
Sr3 0.00212 0.00240 -0.00032
Sr4 0.00378 -0.00154 0.00105
Sr5 -0.00150 -0.00033 -0.00022
Hg1 -0.00611 -0.02300 0.00694
Hg2 -0.00258 0.00015 0.00327
Hg3 0.00245 0.00744 0.00155
Pb1 -0.00047 -0.00058 0.00327

O12 moved by 0.00003 0.00018 0.01500
O1 0.01258 -0.01297 0.03829
O2 -0.00206 -0.00636 0.00690
O3 0.00546 0.00516 0.00882
O4 0.01591 0.00684 -0.02194
O5 0.00275 -0.01446 -0.00632
O6 -0.00073 0.00385 -0.00194
O7 -0.00055 -0.00778 0.03041
O8 0.01743 0.02919 0.02813
O9 0.00329 0.00729 0.00161
O10 0.00419 -0.00150 -0.00080
O11 0.00397 -0.02689 -0.00981
O12 -0.07437 0.04110 -0.16343
O13 -0.00278 -0.00041 0.01183
O14 0.00073 -0.00466 0.00944
O15 0.02035 -0.00224 0.02490
O16 0.00493 -0.00375 0.00713
O17 0.00414 0.00144 0.01170
O18 0.00378 -0.00219 0.01925
O19 0.00219 0.00242 0.01411
O20 0.00237 -0.00170 0.01510
O21 0.00458 -0.00157 0.01703
O22 0.00093 0.00006 0.00771
O23 0.00120 0.00410 0.01287
O24 0.00423 -0.00792 0.02345
O25 -0.00475 0.00369 -0.00114
O26 0.01024 0.03950 0.01726
O27 0.00499 -0.00116 0.01648
Ti1 -0.00227 -0.02188 0.03768
Ti2 -0.01035 0.00441 -0.03581
Ti3 -0.00516 0.00140 -0.02879
Ti4 -0.01752 0.00466 -0.04804
Ti5 0.00356 0.02287 -0.05003
Ti6 -0.01104 -0.01750 0.01485
Ti7 -0.01558 -0.00431 -0.01524
Ti8 0.00594 -0.01037 0.00830
Ti9 -0.00404 -0.02380 -0.02058
Sr1 0.00412 -0.00511 0.00949
Sr2 0.00216 -0.00018 -0.00425
Sr3 0.00211 0.00283 -0.00283
Sr4 0.00401 -0.00142 -0.00444
Sr5 -0.00207 0.00292 -0.00045
Hg1 0.00177 0.00032 0.01743
Hg2 -0.00026 -0.00423 0.00399
Hg3 0.00143 0.00278 0.01113
Pb1 -0.00176 -0.00252 -0.00945

O12 moved by -0.00003 -0.00018 -0.01500
O1 -0.00168 0.00600 -0.03324
O2 -0.00151 -0.00096 0.00233
O3 0.00145 0.00253 -0.00270
O4 -0.01180 0.00028 0.02454
O5 -0.00224 0.01253 0.01278
O6 -0.00659 0.00834 0.01094
O7 0.02498 0.01871 -0.02922
O8 -0.01363 -0.03114 -0.01570
O9 0.01115 0.00524 0.01592
O10 0.00120 -0.00020 0.00976
O11 -0.00505 0.03435 0.01611
O12 0.06014 -0.03637 0.17020
O13 0.00400 -0.00009 -0.00107
O14 0.00085 0.00010 0.00417
O15 -0.01015 0.00315 -0.01775
O16 0.01346 -0.00014 -0.01060
O17 0.00351 -0.00234 0.00113
O18 -0.00651 0.00204 -0.00491
O19 0.00885 0.00347 -0.00830
O20 0.00212 -0.01000 -0.00282
O21 -0.00274 -0.00283 0.00087
O22 0.00834 0.00196 -0.00401
O23 0.00154 -0.00742 -0.00197
O24 -0.00455 -0.00213 0.00031
O25 0.00110 -0.00571 0.01388
O26 -0.00555 -0.00477 0.00295
O27 -0.01252 0.00845 -0.01775
Ti1 -0.02067 -0.00946 -0.05169
Ti2 -0.01486 -0.00929 0.01520
Ti3 -0.00524 0.00539 0.00279
Ti4 -0.01513 0.00645 -0.01457
Ti5 -0.00655 0.01170 -0.00157
Ti6 0.02263 0.00060 -0.05294
Ti7 -0.01649 0.01284 -0.00725
Ti8 -0.00054 -0.03998 -0.04019
Ti9 -0.01173 0.00572 -0.01345
Sr1 -0.00317 0.00905 0.00191
Sr2 0.00168 0.00408 0.01383
Sr3 0.00217 -0.00546 0.00519
Sr4 0.00364 -0.00382 0.00670
Sr5 -0.00023 -0.00593 0.00378
Hg1 0.00678 0.00320 -0.00937
Hg2 -0.00190 0.00848 -0.00243
Hg3 0.00029 -0.00188 -0.00841
Pb1 0.00122 0.00521 0.01664

O13 moved by 0.01500 -0.00001 0.00001
O1 0.00916 -0.00197 -0.00442
O2 -0.00121 -0.00736 0.00005
O3 0.00187 0.00388 -0.00005
O4 0.00457 0.00432 -0.00094
O5 0.00089 -0.00387 0.00021
O6 -0.00075 0.00679 -0.00120
O7 0.00949 0.00591 0.00517
O8 0.01419 -0.01980 -0.01168
O9 -0.00493 0.00720 0.00607
O10 0.02140 0.01221 -0.01352
O11 0.00077 0.00534 0.00277
O12 -0.01038 0.00246 -0.00092
O13 -0.19614 -0.03077 0.10378
O14 0.00825 0.02783 0.00880
O15 0.00834 -0.00031 0.00703
O16 0.03171 0.00690 -0.02580
O17 0.01006 -0.02522 -0.01277
O18 0.00068 -0.00099 0.01128
O19 0.00331 0.00382 0.00696
O20 0.01092 0.03337 0.00541
O21 0.10322 -0.00970 0.03216
O22 0.00895 0.00139 -0.00174
O23 0.00171 -0.00066 0.00507
O24 -0.00755 -0.00404 0.00804
O25 -0.00328 0.00049 0.00147
O26 0.00192 0.01648 0.00657
O27 -0.00495 0.00462 -0.00501
Ti1 -0.00923 -0.00845 -0.00330
Ti2 -0.01341 -0.02636 -0.02743
Ti3 -0.00665 0.01630 -0.00958
Ti4 0.01789 0.01195 -0.06266
Ti5 -0.00835 0.01508 -0.01309
Ti6 0.00437 -0.00808 -0.01120
Ti7 -0.01676 0.00517 -0.00266
Ti8 -0.00046 -0.02658 -0.00383
Ti9 -0.01302 -0.01914 -0.01868
Sr1 0.00217 0.00081 -0.00163
Sr2 0.00643 0.00030 -0.00120
Sr3 0.00318 0.00522 -0.00691
Sr4 0.00529 -0.00161 -0.00381
Sr5 -0.00039 -0.00047 0.00713
Hg1 0.00489 0.00326 0.01019
Hg2 -0.00143 0.00089 0.00333
Hg3 0.00245 -0.00345 0.00394
Pb1 0.00086 -0.00318 0.00858

O13 moved by -0.01500 0.00001 -0.00001
O1 0.00162 -0.00457 0.00847
O2 -0.00235 0.00006 0.00924
O3 0.00502 0.00381 0.00618
O4 -0.00038 0.00298 0.00334
O5 -0.00036 0.00178 0.00633
O6 -0.00655 0.00528 0.01022
O7 0.01471 0.00474 -0.00341
O8 -0.00995 0.01865 0.02448
O9 0.01941 0.00549 0.01086
O10 -0.01636 -0.01410 0.02264
O11 -0.00187 0.00173 0.00318
O12 -0.00531 0.00406 0.00583
O13 0.19376 0.02945 -0.09049
O14 -0.00643 -0.03245 0.00474
O15 0.00196 0.00124 0.00034
O16 -0.01281 -0.01063 0.02191
O17 -0.00260 0.02398 0.02549
O18 -0.00338 0.00083 0.00315
O19 0.00771 0.00206 -0.00109
O20 -0.00666 -0.04463 0.00703
O21 -0.10087 0.00509 -0.01387
O22 0.00031 0.00064 0.00548
O23 0.00103 -0.00268 0.00584
O24 0.00717 -0.00611 0.01608
O25 -0.00039 -0.00255 0.01126
O26 0.00266 0.01797 0.01361
O27 -0.00264 0.00282 0.00355
Ti1 -0.01026 -0.02527 -0.00729
Ti2 -0.01175 0.02141 0.00661
Ti3 -0.00375 -0.00941 -0.01647
Ti4 -0.04515 0.00059 -0.00535
Ti5 0.00500 0.01944 -0.03842
Ti6 0.00519 -0.00875 -0.02806
Ti7 -0.01527 0.00346 -0.01989
Ti8 0.00597 -0.02356 -0.02783
Ti9 -0.00494 0.00005 -0.01254
Sr1 -0.00119 0.00352 0.01383
Sr2 -0.00301 0.00417 0.01062
Sr3 0.00140 -0.00807 0.00934
Sr4 0.00201 -0.00393 0.00567
Sr5 -0.00188 -0.00257 -0.00383
Hg1 0.00391 0.00066 -0.00225
Hg2 -0.00059 0.00312 -0.00199
Hg3 -0.00078 0.00431 -0.00117
Pb1 -0.00136 0.00589 -0.00137

O13 moved by 0.00476 0.01422 0.00000
O1 0.00795 -0.00229 -0.00288
O2 -0.00179 -0.00768 0.00147
O3 0.00288 0.00487 0.00197
O4 0.00322 0.00592 0.00100
O5 -0.00018 -0.00439 0.00156
O6 -0.00148 0.00656 0.00002
O7 0.01182 0.01168 0.00381
O8 -0.00143 -0.01146 0.01198
O9 -0.00213 0.00597 -0.01124
O10 0.01172 0.00835 -0.00680
O11 0.00021 0.00769 0.00259
O12 -0.00893 0.00350 0.00125
O13 -0.08980 -0.11545 0.07291
O14 0.02041 0.04381 0.00226
O15 0.00494 0.00484 0.00692
O16 0.01933 0.00222 -0.01534
O17 -0.00518 -0.00347 0.01562
O18 -0.00043 0.00475 0.00920
O19 0.00533 0.01066 0.00446
O20 0.02559 0.03981 -0.00388
O21 0.03880 -0.01733 0.02229
O22 0.00570 0.00374 0.00287
O23 0.00162 0.00240 0.00443
O24 -0.00466 -0.00671 -0.00326
O25 -0.00296 0.00043 0.00279
O26 0.00192 0.01844 0.00854
O27 -0.00463 0.00438 -0.00375
Ti1 -0.01005 -0.01906 -0.00634
Ti2 -0.01263 -0.04127 -0.02581
Ti3 -0.00645 -0.00274 -0.01303
Ti4 -0.00274 0.03935 -0.04621
Ti5 -0.00200 0.01577 -0.01401
Ti6 0.00422 -0.00875 -0.01506
Ti7 -0.01577 0.00487 -0.00773
Ti8 0.00358 -0.02685 -0.00427
Ti9 -0.01157 0.01267 -0.01862
Sr1 -0.00106 0.00292 -0.00316
Sr2 0.00093 0.00878 -0.00022
Sr3 0.00815 -0.00715 0.00061
Sr4 0.00328 0.00240 -0.00360
Sr5 -0.00113 0.00095 0.00377
Hg1 0.00435 0.00415 0.00675
Hg2 -0.00134 0.00039 0.00211
Hg3 0.00193 -0.00366 0.00412
Pb1 0.00049 -0.00406 0.00986

O13 moved by -0.00476 -0.01422 0.00000
O1 0.00278 -0.00427 0.00698
O2 -0.00177 0.00042 0.00784
O3 0.00402 0.00283 0.00416
O4 0.00097 0.00137 0.00146
O5 0.00074 0.00229 0.00499
O6 -0.00582 0.00552 0.00902
O7 0.01227 -0.00108 -0.00194
O8 0.00563 0.00992 0.00053
O9 0.01660 0.00672 0.02854
O10 -0.00629 -0.01012 0.01562
O11 -0.00131 -0.00059 0.00340
O12 -0.00677 0.00297 0.00370
O13 0.09112 0.11494 -0.06163
O14 -0.01936 -0.04938 0.01162
O15 0.00541 -0.00395 0.00052
O16 -0.00099 -0.00608 0.01198
O17 0.01281 0.00280 -0.00270
O18 -0.00233 -0.00490 0.00512
O19 0.00581 -0.00468 0.00125
O20 -0.02051 -0.05063 0.01579
O21 -0.03707 0.01295 -0.00439
O22 0.00353 -0.00172 0.00084
O23 0.00113 -0.00580 0.00644
O24 0.00434 -0.00349 0.02725
O25 -0.00070 -0.00248 0.00996
O26 0.00266 0.01601 0.01165
O27 -0.00296 0.00303 0.00233
Ti1 -0.00939 -0.01456 -0.00439
Ti2 -0.01252 0.03648 0.00508
Ti3 -0.00400 0.00942 -0.01293
Ti4 -0.02852 -0.02853 -0.01787
Ti5 -0.00119 0.01883 -0.03766
Ti6 0.00535 -0.00806 -0.02429
Ti7 -0.01627 0.00372 -0.01483
Ti8 0.00181 -0.02327 -0.02746
Ti9 -0.00509 -0.03092 -0.01399
Sr1 0.00189 0.00142 0.01530
Sr2 0.00241 -0.00409 0.00957
Sr3 -0.00379 0.00427 0.00185
Sr4 0.00401 -0.00808 0.00537
Sr5 -0.00116 -0.00402 -0.00052
Hg1 0.00446 -0.00022 0.00119
Hg2 -0.00068 0.00363 -0.00078
Hg3 -0.00024 0.00446 -0.00141
Pb1 -0.00099 0.00685 -0.00258

O13 moved by 0.00003 0.00018 0.01500
O1 -0.00136 -0.00685 0.01601
O2 -0.00190 0.00301 0.01424
O3 0.00584 0.00401 0.00991
O4 -0.00033 0.00545 0.00722
O5 0.00082 0.00462 0.01049
O6 -0.01035 0.00412 0.01815
O7 0.01570 0.00650 -0.00727
O8 -0.01676 0.02414 0.02569
O9 0.02577 -0.01525 0.06213
O10 -0.01417 -0.01854 0.02793
O11 -0.00123 -0.00104 0.00351
O12 -0.00467 0.00456 0.00887
O13 0.09692 0.03730 -0.20209
O14 -0.00541 -0.02481 -0.00664
O15 0.00146 0.00160 -0.00448
O16 -0.00238 -0.00943 0.01810
O17 -0.01071 0.02781 0.02609
O18 -0.00481 0.00063 0.00025
O19 0.00919 0.00413 -0.00384
O20 -0.00461 -0.03373 -0.00458
O21 -0.02106 0.00467 -0.02599
O22 0.00059 0.00288 0.01244
O23 0.00145 -0.00494 0.00772
O24 0.00806 -0.02045 0.05743
O25 0.00185 -0.00547 0.01772
O26 0.00289 0.01886 0.01631
O27 -0.00108 0.00183 0.00775
Ti1 -0.01059 -0.02749 -0.00589
Ti2 -0.01270 0.01544 0.01357
Ti3 -0.00418 -0.01146 -0.01750
Ti4 -0.02496 0.00441 0.01751
Ti5 -0.00772 0.02426 -0.05484
Ti6 0.00649 -0.00889 -0.03693
Ti7 -0.01367 0.00267 -0.03029
Ti8 -0.00120 -0.01728 -0.04601
Ti9 -0.00044 0.00158 0.01670
Sr1 -0.00495 -0.00775 0.00961
Sr2 0.00196 0.00133 0.02061
Sr3 -0.00140 0.00236 0.01526
Sr4 0.00155 -0.00837 0.00740
Sr5 -0.00109 -0.00402 -0.00831
Hg1 0.00413 -0.00088 -0.00655
Hg2 -0.00028 0.00428 -0.00479
Hg3 -0.00036 0.00671 -0.00124
Pb1 -0.00029 0.00745 -0.00138

O13 moved by -0.00003 -0.00018 -0.01500
O1 0.01210 0.00033 -0.01194
O2 -0.00167 -0.01028 -0.00489
O3 0.00109 0.00366 -0.00367
O4 0.00452 0.00188 -0.00481
O5 -0.00027 -0.00664 -0.00390
O6 0.00296 0.00793 -0.00895
O7 0.00857 0.00419 0.00889
O8 0.02057 -0.02504 -0.01283
O9 -0.01077 0.02712 -0.04337
O10 0.01938 0.01654 -0.01865
O11 0.00016 0.00802 0.00238
O12 -0.01104 0.00197 -0.00397
O13 -0.09622 -0.03686 0.21123
O14 0.00716 0.02044 0.01995
O15 0.00879 -0.00066 0.01174
O16 0.02069 0.00554 -0.02160
O17 0.01853 -0.02905 -0.01330
O18 0.00211 -0.00084 0.01422
O19 0.00179 0.00169 0.00977
O20 0.00889 0.02181 0.01722
O21 0.02281 -0.00909 0.04398
O22 0.00862 -0.00089 -0.00862
O23 0.00128 0.00163 0.00327
O24 -0.00844 0.01073 -0.03449
O25 -0.00548 0.00333 -0.00486
O26 0.00171 0.01559 0.00392
O27 -0.00650 0.00561 -0.00917
Ti1 -0.00894 -0.00632 -0.00458
Ti2 -0.01245 -0.02024 -0.03423
Ti3 -0.00620 0.01833 -0.00871
Ti4 -0.00316 0.00781 -0.08315
Ti5 0.00466 0.01019 0.00321
Ti6 0.00308 -0.00799 -0.00240
Ti7 -0.01836 0.00599 0.00756
Ti8 0.00650 -0.03267 0.01395
Ti9 -0.01903 -0.02113 -0.04710
Sr1 0.00585 0.01206 0.00289
Sr2 0.00171 0.00288 -0.01107
Sr3 0.00580 -0.00521 -0.01266
Sr4 0.00566 0.00259 -0.00587
Sr5 -0.00121 0.00097 0.01153
Hg1 0.00468 0.00477 0.01446
Hg2 -0.00173 -0.00024 0.00610
Hg3 0.00205 -0.00580 0.00406
Pb1 -0.00024 -0.00471 0.00843

O14 moved by 0.01500 -0.00001 0.00001
O1 0.00529 -0.00349 0.00158
O2 -0.00174 -0.00373 0.00471
O3 0.00387 0.00403 0.00336
O4 0.00228 0.00353 0.00142
O5 0.00176 -0.00105 0.00352
O6 -0.00405 0.00590 0.00462
O7 0.01877 0.01950 -0.00518
O8 0.00448 0.00204 0.00775
O9 0.01314 0.01403 0.01902
O10 0.00528 -0.00749 -0.01164
O11 0.00058 0.00324 0.00321
O12 -0.00746 0.00333 0.00240
O13 0.00793 0.01835 -0.00120
O14 -0.07981 -0.00223 0.01130
O15 0.01073 -0.01755 0.00657
O16 0.00948 -0.00197 -0.00160
O17 0.00574 -0.00135 0.00592
O18 0.01293 0.01132 0.02615
O19 0.01093 -0.00760 -0.01509
O20 0.00574 -0.00626 0.00578
O21 0.01198 -0.02039 0.01504
O22 0.00453 0.00072 0.00244
O23 0.00303 -0.00085 0.00610
O24 0.00005 -0.00543 0.01174
O25 -0.00129 -0.00102 0.00684
O26 0.00239 0.01741 0.01008
O27 -0.00354 0.00380 -0.00040
Ti1 -0.01745 -0.01706 -0.00558
Ti2 0.01452 -0.00232 -0.00751
Ti3 -0.01783 0.00468 -0.01638
Ti4 -0.02812 0.00607 -0.03126
Ti5 -0.00150 0.01706 -0.02599
Ti6 0.00459 -0.00847 -0.01971
Ti7 -0.01591 0.00418 -0.01164
Ti8 -0.00263 -0.02402 -0.01915
Ti9 0.01302 -0.01093 -0.01712
Sr1 0.00029 0.00145 0.00616
Sr2 0.00117 0.00149 0.00539
Sr3 -0.01129 -0.00109 0.00407
Sr4 0.00966 -0.00235 0.00193
Sr5 -0.00113 -0.00140 0.00152
Hg1 0.00493 0.00245 0.00419
Hg2 -0.00095 0.00197 0.00047
Hg3 0.00385 -0.00055 0.00189
Pb1 0.00179 0.00201 0.00428

O14 moved by -0.01500 0.00001 -0.00001
O1 0.00547 -0.00302 0.00247
O2 -0.00182 -0.00356 0.00459
O3 0.00303 0.00364 0.00279
O4 0.00192 0.00377 0.00099
O5 -0.00120 -0.00102 0.00304
O6 -0.00327 0.00616 0.00444
O7 0.00550 -0.00902 0.00693
O8 -0.00028 -0.00381 0.00477
O9 0.00123 -0.00132 -0.00139
O10 0.00023 0.00588 0.02071
O11 -0.00164 0.00372 0.00279
O12 -0.00826 0.00316 0.00251
O13 -0.00675 -0.01863 0.01186
O14 0.08139 -0.00303 0.00197
O15 -0.00058 0.01823 0.00079
O16 0.00892 -0.00190 -0.00187
O17 0.00191 0.00049 0.00687
O18 -0.01560 -0.01172 -0.01200
O19 -0.00011 0.01340 0.02095
O20 -0.00124 -0.00500 0.00669
O21 -0.01015 0.01634 0.00274
O22 0.00471 0.00128 0.00130
O23 -0.00030 -0.00251 0.00480
O24 -0.00037 -0.00458 0.01196
O25 -0.00236 -0.00106 0.00593
O26 0.00220 0.01703 0.01010
O27 -0.00406 0.00364 -0.00104
Ti1 -0.00202 -0.01643 -0.00497
Ti2 -0.03965 -0.00165 -0.01292
Ti3 0.00749 0.00219 -0.00965
Ti4 -0.00450 0.00474 -0.03128
Ti5 -0.00164 0.01746 -0.02556
Ti6 0.00498 -0.00838 -0.01957
Ti7 -0.01612 0.00445 -0.01094
Ti8 0.00800 -0.02609 -0.01269
Ti9 -0.02885 -0.00755 -0.01690
Sr1 0.00036 0.00261 0.00577
Sr2 0.00267 0.00238 0.00417
Sr3 0.01564 -0.00145 -0.00164
Sr4 -0.00202 -0.00289 0.00039
Sr5 -0.00116 -0.00165 0.00175
Hg1 0.00387 0.00145 0.00377
Hg2 -0.00107 0.00205 0.00086
Hg3 -0.00215 0.00143 0.00081
Pb1 -0.00232 0.00073 0.00288

O14 moved by 0.00476 0.01422 0.00000
O1 0.00539 -0.00173 0.00365
O2 -0.00175 -0.00271 0.00602
O3 0.00577 0.00120 0.00787
O4 0.00330 0.00677 -0.00243
O5 0.00039 0.00396 0.00758
O6 -0.00641 0.00372 0.01025
O7 0.03985 0.03332 -0.02462
O8 -0.00675 0.05607 0.01716
O9 0.02914 0.01224 0.03215
O10 -0.01019 -0.00845 0.02724
O11 -0.00041 -0.00737 -0.00154
O12 -0.00831 0.00891 0.00017
O13 0.03198 0.04310 -0.01901
O14 -0.02465 -0.27515 -0.05677
O15 -0.02947 0.02667 -0.01831
O16 0.00969 0.00251 -0.00419
O17 0.00495 -0.01153 0.00228
O18 0.02301 0.00403 0.03421
O19 -0.01201 0.00086 0.02883
O20 0.00635 0.05257 0.02557
O21 -0.02296 0.02120 -0.00661
O22 -0.00006 -0.00311 0.00731
O23 0.00126 0.00524 0.01163
O24 -0.00102 -0.00093 0.00888
O25 0.00029 -0.00454 0.01164
O26 0.00277 0.01714 0.01179
O27 -0.00333 0.00525 0.00090
Ti1 -0.01361 -0.03463 0.02219
Ti2 -0.00015 0.07359 0.00368
Ti3 -0.00426 0.01772 -0.03411
Ti4 -0.02349 -0.01990 -0.00624
Ti5 -0.00155 0.01005 -0.02766
Ti6 0.00443 -0.01233 -0.02098
Ti7 -0.01547 0.00713 -0.01903
Ti8 0.00028 -0.01463 -0.03448
Ti9 0.00929 -0.03478 -0.02678
Sr1 0.00029 -0.01130 0.00801
Sr2 0.00325 -0.01145 0.00496
Sr3 -0.00265 0.02273 0.00708
Sr4 0.00592 0.00934 0.00660
Sr5 -0.00124 -0.00144 0.00015
Hg1 0.00342 -0.00135 -0.00157
Hg2 -0.00065 0.00326 -0.00087
Hg3 0.00048 0.01114 0.00187
Pb1 -0.00111 -0.00246 -0.00447

O14 moved by -0.00476 -0.01422 0.00000
O1 0.00537 -0.00479 0.00043
O2 -0.00181 -0.00461 0.00331
O3 0.00113 0.00649 -0.00167
O4 0.00080 0.00064 0.00489
O5 0.00020 -0.00604 -0.00101
O6 -0.00095 0.00832 -0.00116
O7 -0.01613 -0.02293 0.02681
O8 0.01076 -0.05658 -0.00434
O9 -0.01424 0.00011 -0.01430
O10 0.01552 0.00615 -0.01840
O11 -0.00070 0.01462 0.00751
O12 -0.00733 -0.00240 0.00486
O13 -0.02993 -0.04270 0.02907
O14 0.02576 0.27909 0.07226
O15 0.04034 -0.02561 0.02608
O16 0.00877 -0.00640 0.00063
O17 0.00270 0.01039 0.01050
O18 -0.02587 -0.00391 -0.01994
O19 0.02303 0.00561 -0.02276
O20 -0.00191 -0.06498 -0.01365
O21 0.02467 -0.02579 0.02444
O22 0.00929 0.00513 -0.00350
O23 0.00147 -0.00850 -0.00066
O24 0.00064 -0.00914 0.01474
O25 -0.00390 0.00244 0.00115
O26 0.00182 0.01735 0.00839
O27 -0.00426 0.00220 -0.00232
Ti1 -0.00577 0.00068 -0.03313
Ti2 -0.02495 -0.09255 -0.02889
Ti3 -0.00608 -0.01085 0.00788
Ti4 -0.00949 0.03126 -0.05602
Ti5 -0.00160 0.02442 -0.02388
Ti6 0.00509 -0.00456 -0.01835
Ti7 -0.01655 0.00151 -0.00362
Ti8 0.00497 -0.03541 0.00258
Ti9 -0.02512 0.02093 -0.00479
Sr1 0.00033 0.01542 0.00384
Sr2 0.00061 0.01526 0.00472
Sr3 0.00687 -0.02524 -0.00455
Sr4 0.00172 -0.01426 -0.00491
Sr5 -0.00105 -0.00159 0.00310
Hg1 0.00541 0.00530 0.00945
Hg2 -0.00137 0.00074 0.00218
Hg3 0.00118 -0.01041 0.00131
Pb1 0.00057 0.00511 0.01169

O14 moved by 0.00003 0.00018 0.01500
O1 0.00276 -0.00348 0.00847
O2 -0.00173 -0.00246 0.01053
O3 0.00588 0.00302 0.01049
O4 0.00263 0.00126 0.00337
O5 -0.00046 0.00399 0.00895
O6 -0.00713 0.00490 0.01201
O7 0.01334 0.00014 -0.00967
O8 -0.00249 0.02134 0.01152
O9 0.02012 0.01584 0.01998
O10 -0.01613 0.01386 0.03238
O11 -0.00136 0.00016 0.00231
O12 -0.00664 0.00411 0.00502
O13 0.00302 -0.00541 -0.00813
O14 0.00558 -0.07592 -0.12270
O15 -0.00217 -0.00184 -0.01174
O16 0.00880 -0.00248 -0.00023
O17 0.00316 -0.00629 0.00583
O18 0.01750 0.01312 0.02261
O19 -0.01101 0.02103 0.02739
O20 0.00294 0.00496 0.01146
O21 0.00058 -0.00626 -0.00228
O22 0.00056 -0.00011 0.01145
O23 0.00062 0.00526 0.01276
O24 -0.00001 -0.00661 0.01375
O25 0.00033 -0.00354 0.01378
O26 0.00282 0.01917 0.01617
O27 -0.00200 0.00396 0.00425
Ti1 -0.00962 -0.02200 -0.00067
Ti2 -0.00940 0.00959 0.02897
Ti3 -0.00161 0.00859 -0.03324
Ti4 -0.01691 0.00539 -0.02563
Ti5 -0.00136 0.01362 -0.03575
Ti6 0.00600 -0.00979 -0.03023
Ti7 -0.01511 0.00422 -0.02664
Ti8 0.00606 -0.02014 -0.03373
Ti9 -0.00464 -0.01641 0.01440
Sr1 0.00069 -0.00117 0.01100
Sr2 0.00230 -0.00154 0.01036
Sr3 0.00070 0.00350 0.01848
Sr4 0.00369 0.00037 0.00941
Sr5 -0.00136 -0.00114 -0.00332
Hg1 0.00323 -0.00050 -0.00275
Hg2 -0.00055 0.00288 -0.00387
Hg3 0.00030 0.00493 -0.00241
Pb1 -0.00188 -0.00214 -0.00414

O14 moved by -0.00003 -0.00018 -0.01500
O1 0.00800 -0.00303 -0.00441
O2 -0.00183 -0.00480 -0.00125
O3 0.00105 0.00464 -0.00432
O4 0.00163 0.00599 -0.00097
O5 0.00098 -0.00601 -0.00235
O6 -0.00022 0.00716 -0.00294
O7 0.01095 0.01063 0.01123
O8 0.00657 -0.02272 0.00117
O9 -0.00550 -0.00313 -0.00243
O10 0.02090 -0.01508 -0.02281
O11 0.00029 0.00676 0.00355
O12 -0.00909 0.00243 -0.00017
O13 -0.00181 0.00480 0.01891
O14 -0.00363 0.06998 0.13663
O15 0.01228 0.00302 0.01897
O16 0.00955 -0.00138 -0.00320
O17 0.00451 0.00548 0.00708
O18 -0.02038 -0.01349 -0.00819
O19 0.02229 -0.01552 -0.02175
O20 0.00158 -0.01630 0.00094
O21 0.00135 0.00171 0.02025
O22 0.00864 0.00208 -0.00771
O23 0.00213 -0.00862 -0.00185
O24 -0.00027 -0.00337 0.00998
O25 -0.00398 0.00145 -0.00100
O26 0.00177 0.01528 0.00403
O27 -0.00559 0.00348 -0.00567
Ti1 -0.00989 -0.01166 -0.00961
Ti2 -0.01585 -0.01544 -0.04936
Ti3 -0.00882 -0.00176 0.00710
Ti4 -0.01576 0.00552 -0.03716
Ti5 -0.00178 0.02087 -0.01583
Ti6 0.00359 -0.00708 -0.00907
Ti7 -0.01692 0.00443 0.00405
Ti8 -0.00058 -0.02986 0.00186
Ti9 -0.01106 -0.00044 -0.04815
Sr1 -0.00002 0.00519 0.00100
Sr2 0.00154 0.00539 -0.00085
Sr3 0.00355 -0.00599 -0.01608
Sr4 0.00390 -0.00500 -0.00881
Sr5 -0.00093 -0.00192 0.00658
Hg1 0.00555 0.00438 0.01069
Hg2 -0.00147 0.00115 0.00522
Hg3 0.00142 -0.00415 0.00541
Pb1 0.00136 0.00489 0.01126

O15 moved by 0.01500 -0.00001 0.00001
O1 0.00381 -0.00377 0.00749
O2 -0.00171 -0.00329 0.00747
O3 0.00612 0.00256 0.00880
O4 -0.00433 0.00378 0.00098
O5 0.00128 -0.00112 0.00379
O6 -0.00525 0.00539 0.00718
O7 0.11157 0.01298 -0.02123
O8 0.00765 -0.02899 0.00898
O9 0.00532 0.00755 0.00531
O10 0.00506 -0.00100 0.00117
O11 0.00487 0.02236 0.01807
O12 0.00946 -0.00932 0.01793
O13 0.00382 -0.00154 0.00169
O14 0.00657 -0.04080 0.00010
O15 -0.20574 0.04584 -0.09324
O16 0.00706 -0.00187 0.00007
O17 0.00401 -0.00268 0.00659
O18 0.02721 -0.00465 0.02508
O19 -0.00513 -0.00024 0.01608
O20 0.01275 0.01772 0.02567
O21 -0.00031 -0.00196 0.00436
O22 0.00128 -0.00071 0.00781
O23 0.00118 0.00314 0.00874
O24 0.00271 -0.00549 0.01362
O25 0.00044 -0.00007 0.01080
O26 0.00272 0.02058 0.01380
O27 -0.00237 0.00328 0.00346
Ti1 -0.02581 -0.00295 -0.01363
Ti2 0.04720 -0.02311 0.04510
Ti3 -0.00478 0.00671 -0.02739
Ti4 -0.01623 -0.00521 -0.03203
Ti5 -0.00102 0.01578 -0.03263
Ti6 0.00077 -0.00888 -0.02931
Ti7 -0.01653 0.00417 -0.01997
Ti8 0.00271 -0.03380 -0.01934
Ti9 -0.00933 0.01461 -0.00050
Sr1 0.00359 0.00013 0.01087
Sr2 0.00742 -0.00297 0.00527
Sr3 0.00287 -0.00594 0.00990
Sr4 0.00398 0.00117 -0.00186
Sr5 -0.00122 -0.00090 -0.00099
Hg1 0.00572 0.00484 0.00087
Hg2 -0.00047 0.00147 -0.00399
Hg3 0.00166 -0.00195 0.00337
Pb1 -0.00056 -0.00088 -0.00431

O15 moved by -0.01500 0.00001 -0.00001
O1 0.00697 -0.00274 -0.00346
O2 -0.00185 -0.00400 0.00183
O3 0.00076 0.00512 -0.00264
O4 0.00858 0.00358 0.00108
O5 -0.00072 -0.00095 0.00275
O6 -0.00207 0.00668 0.00187
O7 -0.08667 -0.00236 0.02316
O8 -0.00374 0.02754 0.00358
O9 0.00907 0.00502 0.01211
O10 0.00033 -0.00074 0.00773
O11 -0.00610 -0.01493 -0.01201
O12 -0.02485 0.01570 -0.01285
O13 -0.00256 0.00109 0.00901
O14 -0.00474 0.03666 0.01369
O15 0.22212 -0.04756 0.10556
O16 0.01134 -0.00201 -0.00354
O17 0.00363 0.00181 0.00625
O18 -0.03046 0.00457 -0.01107
O19 0.01650 0.00597 -0.00989
O20 -0.00808 -0.02963 -0.01345
O21 0.00214 -0.00241 0.01354
O22 0.00799 0.00274 -0.00412
O23 0.00155 -0.00651 0.00216
O24 -0.00302 -0.00452 0.01008
O25 -0.00408 -0.00199 0.00196
O26 0.00187 0.01387 0.00637
O27 -0.00523 0.00416 -0.00491
Ti1 0.00751 -0.03120 0.00500
Ti2 -0.08099 0.02149 -0.07254
Ti3 -0.00543 0.00007 0.00144
Ti4 -0.01644 0.01624 -0.03057
Ti5 -0.00213 0.01874 -0.01891
Ti6 0.00868 -0.00799 -0.00993
Ti7 -0.01552 0.00446 -0.00259
Ti8 0.00268 -0.01638 -0.01241
Ti9 -0.00638 -0.03288 -0.03347
Sr1 -0.00329 0.00353 0.00122
Sr2 -0.00317 0.00639 0.00373
Sr3 0.00176 0.00379 -0.00758
Sr4 0.00365 -0.00644 0.00413
Sr5 -0.00107 -0.00216 0.00426
Hg1 0.00309 -0.00091 0.00709
Hg2 -0.00154 0.00255 0.00531
Hg3 -0.00010 0.00290 -0.00049
Pb1 0.00002 0.00363 0.01151

O15 moved by 0.00476 0.01422 0.00000
O1 0.00545 -0.00341 0.00182
O2 -0.00166 -0.00248 0.00534
O3 0.00307 0.00412 0.00187
O4 0.00408 -0.00051 -0.01057
O5 0.00062 0.00046 0.00267
O6 -0.00404 0.00669 0.00461
O7 0.03693 -0.00509 0.00007
O8 -0.01229 0.02507 -0.00404
O9 0.00550 0.01334 0.00885
O10 0.00400 0.00272 0.00461
O11 0.00770 0.00667 0.01829
O12 -0.00365 0.00157 0.00469
O13 0.00090 0.00398 0.00518
O14 -0.01450 0.01721 0.00190
O15 -0.01906 -0.09349 0.00070
O16 0.00877 -0.00137 -0.00013
O17 0.00400 0.00352 0.00626
O18 -0.00151 -0.00025 0.00355
O19 0.00359 0.00145 -0.01099
O20 0.01589 0.00494 0.02704
O21 0.00035 0.00583 0.00714
O22 0.00555 0.00120 0.00083
O23 0.00139 -0.00400 0.00539
O24 0.00091 -0.00334 0.01489
O25 -0.00148 -0.00008 0.00748
O26 0.00264 0.01612 0.00975
O27 -0.00361 0.00344 -0.00063
Ti1 -0.00585 0.00975 -0.00185
Ti2 -0.00909 0.02817 -0.00845
Ti3 -0.00798 0.00291 -0.00817
Ti4 -0.01451 -0.00845 -0.03353
Ti5 -0.00223 0.01809 -0.02804
Ti6 0.00284 -0.00857 -0.01821
Ti7 -0.01632 0.00402 -0.01077
Ti8 0.00362 -0.03108 -0.01685
Ti9 -0.00721 -0.03059 -0.02211
Sr1 -0.00318 -0.00334 0.00953
Sr2 0.00008 0.01072 0.00838
Sr3 0.00203 0.00008 0.00245
Sr4 0.00390 -0.00524 0.00295
Sr5 -0.00105 -0.00229 0.00143
Hg1 0.00454 0.00127 0.00557
Hg2 -0.00074 0.00285 -0.00002
Hg3 0.00093 0.00227 -0.00094
Pb1 0.00071 0.00507 0.00200

O15 moved by -0.00476 -0.01422 0.00000
O1 0.00532 -0.00311 0.00220
O2 -0.00190 -0.00481 0.00396
O3 0.00385 0.00355 0.00432
O4 0.00019 0.00791 0.01292
O5 -0.00006 -0.00252 0.00392
O6 -0.00329 0.00537 0.00446
O7 -0.01272 0.01573 0.00158
O8 0.01674 -0.02686 0.01689
O9 0.00888 -0.00091 0.00866
O10 0.00140 -0.00449 0.00432
O11 -0.00861 0.00036 -0.01201
O12 -0.01217 0.00508 0.00009
O13 0.00034 -0.00446 0.00547
O14 0.01582 -0.02184 0.01151
O15 0.02833 0.09419 0.00630
O16 0.00964 -0.00250 -0.00338
O17 0.00364 -0.00449 0.00652
O18 -0.00091 -0.00001 0.01103
O19 0.00736 0.00429 0.01702
O20 -0.01158 -0.01655 -0.01502
O21 0.00148 -0.01014 0.01064
O22 0.00367 0.00080 0.00295
O23 0.00135 0.00070 0.00554
O24 -0.00127 -0.00668 0.00876
O25 -0.00215 -0.00201 0.00532
O26 0.00195 0.01832 0.01043
O27 -0.00399 0.00401 -0.00083
Ti1 -0.01400 -0.04337 -0.00899
Ti2 -0.01537 -0.03317 -0.01166
Ti3 -0.00239 0.00399 -0.01802
Ti4 -0.01810 0.01951 -0.02891
Ti5 -0.00091 0.01638 -0.02348
Ti6 0.00675 -0.00829 -0.02105
Ti7 -0.01572 0.00463 -0.01186
Ti8 0.00174 -0.01902 -0.01502
Ti9 -0.00857 0.01262 -0.01179
Sr1 0.00350 0.00688 0.00260
Sr2 0.00390 -0.00695 0.00104
Sr3 0.00288 -0.00149 -0.00019
Sr4 0.00374 0.00005 -0.00068
Sr5 -0.00124 -0.00076 0.00183
Hg1 0.00425 0.00261 0.00236
Hg2 -0.00128 0.00118 0.00134
Hg3 0.00078 -0.00138 0.00370
Pb1 -0.00124 -0.00238 0.00517

O15 moved by 0.00003 0.00018 0.01500
O1 -0.00012 -0.00591 0.01524
O2 -0.00173 -0.00215 0.01028
O3 0.00748 0.00157 0.01374
O4 -0.01486 -0.00544 0.04703
O5 0.00152 -0.00277 0.00479
O6 -0.00587 0.00576 0.00930
O7 0.03537 0.01101 -0.02954
O8 0.00941 -0.02549 -0.00061
O9 0.00386 0.00578 0.00252
O10 0.00538 0.00151 -0.00152
O11 0.01126 0.02832 0.02079
O12 0.00903 -0.01373 0.02415
O13 0.00397 0.00206 -0.00277
O14 0.00361 -0.02651 -0.00824
O15 -0.09320 0.02950 -0.20931
O16 0.00678 -0.00126 0.00365
O17 0.00357 -0.00381 0.00781
O18 0.01477 -0.00553 0.02441
O19 0.00366 -0.01130 0.04362
O20 0.01763 0.01785 0.02307
O21 -0.00182 -0.00131 0.00192
O22 -0.00165 -0.00186 0.01217
O23 0.00071 0.00421 0.01381
O24 0.00260 -0.00382 0.01968
O25 0.00079 0.00044 0.01347
O26 0.00235 0.02400 0.01853
O27 -0.00039 0.00225 0.00893
Ti1 -0.02360 -0.00358 0.01791
Ti2 0.01715 -0.01525 0.05587
Ti3 0.00470 0.01048 -0.03699
Ti4 -0.01633 -0.00741 -0.03191
Ti5 -0.00112 0.01518 -0.04320
Ti6 0.00690 -0.00469 -0.04331
Ti7 -0.01700 0.00222 -0.02763
Ti8 0.00335 -0.03604 -0.02013
Ti9 -0.00965 0.00701 0.00601
Sr1 0.00308 0.00755 0.01737
Sr2 -0.00243 0.00571 0.02310
Sr3 0.00207 -0.00280 0.01629
Sr4 0.00321 0.00161 -0.00155
Sr5 -0.00125 -0.00066 -0.00366
Hg1 0.00599 0.00679 0.00006
Hg2 -0.00079 0.00056 -0.00760
Hg3 0.00380 -0.00730 0.00266
Pb1 -0.00219 -0.00281 -0.01025

O15 moved by -0.00003 -0.00018 -0.01500
O1 0.01080 -0.00068 -0.01104
O2 -0.00184 -0.00513 -0.00094
O3 -0.00055 0.00612 -0.00757
O4 0.01844 0.01239 -0.04322
O5 -0.00096 0.00066 0.00172
O6 -0.00145 0.00632 -0.00026
O7 -0.01074 -0.00032 0.03086
O8 -0.00536 0.02401 0.01296
O9 0.01048 0.00680 0.01477
O10 0.00007 -0.00320 0.01029
O11 -0.01206 -0.02053 -0.01448
O12 -0.02449 0.01995 -0.01884
O13 -0.00273 -0.00257 0.01350
O14 -0.00178 0.02158 0.02199
O15 0.10486 -0.02856 0.21515
O16 0.01158 -0.00265 -0.00705
O17 0.00409 0.00294 0.00509
O18 -0.01731 0.00533 -0.00999
O19 0.00736 0.01753 -0.03843
O20 -0.01327 -0.02969 -0.01069
O21 0.00367 -0.00316 0.01601
O22 0.01086 0.00387 -0.00836
O23 0.00203 -0.00753 -0.00286
O24 -0.00289 -0.00623 0.00409
O25 -0.00442 -0.00247 -0.00066
O26 0.00223 0.01053 0.00173
O27 -0.00716 0.00516 -0.01028
Ti1 0.00673 -0.03084 -0.02545
Ti2 -0.04757 0.01209 -0.07855
Ti3 -0.01523 -0.00369 0.01076
Ti4 -0.01635 0.01846 -0.03083
Ti5 -0.00200 0.01935 -0.00850
Ti6 0.00273 -0.01206 0.00379
Ti7 -0.01504 0.00637 0.00497
Ti8 0.00206 -0.01430 -0.01156
Ti9 -0.00608 -0.02499 -0.03974
Sr1 -0.00256 -0.00374 -0.00520
Sr2 0.00704 -0.00270 -0.01443
Sr3 0.00234 0.00043 -0.01386
Sr4 0.00444 -0.00684 0.00371
Sr5 -0.00104 -0.00238 0.00689
Hg1 0.00284 -0.00281 0.00793
Hg2 -0.00123 0.00344 0.00886
Hg3 -0.00216 0.00813 0.00033
Pb1 0.00168 0.00556 0.01734

O16 moved by 0.01500 -0.00001 0.00001
O1 0.03050 0.00055 -0.01471
O2 0.00207 -0.02784 -0.01875
O3 0.00553 0.00329 0.00634
O4 0.00424 0.00472 -0.00343
O5 -0.00017 -0.00332 0.00099
O6 -0.00010 0.00428 0.00073
O7 0.01487 0.00487 -0.00280
O8 0.00226 -0.00353 0.00320
O9 0.00483 0.00741 0.00414
O10 0.00460 0.00076 0.00036
O11 0.00006 0.00280 0.00072
O12 -0.00973 0.00420 -0.00181
O13 0.02273 0.00300 -0.00617
O14 0.00107 -0.00194 0.00640
O15 0.00301 0.00072 0.00129
O16 -0.16144 -0.02966 0.07412
O17 0.01245 0.02595 0.00644
O18 0.00091 0.00016 0.00946
O19 0.00252 0.00308 0.00514
O20 0.01133 -0.02415 -0.00868
O21 -0.00582 0.00012 0.00301
O22 0.00408 -0.00188 0.00688
O23 0.01207 0.03578 0.00807
O24 0.09838 -0.01400 0.03324
O25 -0.00297 -0.00019 0.00580
O26 0.00211 0.01905 0.01157
O27 -0.00687 0.00641 -0.00538
Ti1 -0.01037 -0.01642 0.00152
Ti2 -0.01216 0.00582 -0.00650
Ti3 -0.00375 -0.02104 -0.02685
Ti4 -0.03546 0.00291 -0.02672
Ti5 0.01332 0.02791 -0.04708
Ti6 0.00203 -0.01331 -0.00954
Ti7 -0.01659 0.01678 -0.01191
Ti8 0.00175 -0.02452 -0.00947
Ti9 -0.00895 -0.01227 -0.00500
Sr1 0.00049 0.00299 0.01039
Sr2 0.00346 0.00131 -0.00334
Sr3 0.00221 -0.00349 0.00333
Sr4 0.00643 0.00293 -0.00479
Sr5 0.00192 0.00097 -0.00127
Hg1 0.00471 0.00235 0.00946
Hg2 -0.00109 -0.00052 0.00236
Hg3 0.00144 -0.00043 0.00340
Pb1 -0.00188 0.00735 -0.00415

O16 moved by -0.01500 0.00001 -0.00001
O1 -0.01935 -0.00704 0.01861
O2 -0.00590 0.02030 0.02797
O3 0.00138 0.00440 -0.00018
O4 -0.00002 0.00259 0.00585
O5 0.00072 0.00122 0.00556
O6 -0.00721 0.00778 0.00833
O7 0.00930 0.00578 0.00455
O8 0.00185 0.00205 0.00942
O9 0.00959 0.00508 0.01334
O10 0.00080 -0.00251 0.00854
O11 -0.00115 0.00424 0.00524
O12 -0.00599 0.00231 0.00672
O13 -0.02176 -0.00352 0.01704
O14 0.00051 -0.00271 0.00717
O15 0.00728 0.00020 0.00607
O16 0.17694 0.02488 -0.07542
O17 -0.00464 -0.02707 0.00633
O18 -0.00360 -0.00035 0.00493
O19 0.00848 0.00281 0.00068
O20 -0.00668 0.01271 0.02111
O21 0.00790 -0.00449 0.01476
O22 0.00518 0.00388 -0.00313
O23 -0.00943 -0.03876 0.00296
O24 -0.09797 0.00374 -0.00909
O25 -0.00068 -0.00190 0.00696
O26 0.00248 0.01542 0.00866
O27 -0.00086 0.00098 0.00400
Ti1 -0.00910 -0.01724 -0.01211
Ti2 -0.01299 -0.01065 -0.01419
Ti3 -0.00667 0.02783 0.00079
Ti4 0.00069 0.00756 -0.03397
Ti5 -0.01210 0.00826 -0.00896
Ti6 0.00747 -0.00357 -0.02969
Ti7 -0.01543 -0.00814 -0.01071
Ti8 0.00363 -0.02556 -0.02230
Ti9 -0.00675 -0.00575 -0.02899
Sr1 0.00016 0.00109 0.00151
Sr2 0.00066 0.00273 0.01320
Sr3 0.00205 0.00094 -0.00095
Sr4 0.00152 -0.00850 0.00719
Sr5 -0.00460 -0.00435 0.00413
Hg1 0.00411 0.00158 -0.00150
Hg2 -0.00092 0.00453 -0.00102
Hg3 0.00024 0.00127 -0.00064
Pb1 0.00091 -0.00413 0.01122

O16 moved by 0.00476 0.01422 0.00000
O1 0.01939 -0.00221 -0.00883
O2 -0.01140 -0.00628 0.01504
O3 0.00474 0.00962 0.00367
O4 0.00361 0.00432 -0.00235
O5 0.00012 -0.00383 0.00193
O6 -0.00334 0.00745 0.00479
O7 0.01267 0.00611 0.00125
O8 0.00202 -0.00432 0.00382
O9 0.00518 0.00721 0.00526
O10 0.00403 0.00112 0.00118
O11 -0.00035 0.00480 0.00209
O12 -0.00921 0.00330 -0.00059
O13 0.01598 0.00212 -0.00546
O14 0.00085 0.00228 0.00611
O15 0.00453 0.00108 0.00359
O16 -0.07067 -0.11039 0.03499
O17 0.02237 0.03893 0.00097
O18 -0.00129 0.00455 0.01053
O19 0.00600 0.01078 0.00756
O20 -0.00305 -0.01223 0.01337
O21 -0.00153 -0.00113 -0.00521
O22 0.00290 0.01158 0.00273
O23 0.01885 0.04073 0.00167
O24 0.03653 -0.02070 0.02519
O25 -0.00290 0.00148 0.00574
O26 0.00205 0.02087 0.00824
O27 -0.00515 0.00498 -0.00873
Ti1 -0.00980 -0.01637 -0.00236
Ti2 -0.01304 -0.00598 -0.01272
Ti3 -0.00289 -0.03664 -0.02867
Ti4 -0.03770 0.02753 -0.02067
Ti5 0.00876 0.05366 -0.04266
Ti6 0.00455 -0.00922 -0.01076
Ti7 -0.01696 -0.00217 -0.01049
Ti8 0.00376 -0.02551 -0.01232
Ti9 -0.00733 -0.01193 -0.00570
Sr1 0.00005 0.00467 0.00809
Sr2 0.00151 0.00633 -0.00335
Sr3 0.00195 -0.00524 0.00362
Sr4 0.00921 -0.00890 0.00042
Sr5 -0.00086 0.00341 -0.00236
Hg1 0.00443 0.00422 0.00561
Hg2 -0.00103 -0.00133 0.00381
Hg3 0.00108 -0.00134 0.00263
Pb1 0.00142 0.00259 -0.00067

O16 moved by -0.00476 -0.01422 0.00000
O1 -0.00863 -0.00426 0.01293
O2 0.00776 -0.00070 -0.00553
O3 0.00212 -0.00192 0.00243
O4 0.00059 0.00298 0.00479
O5 0.00044 0.00176 0.00462
O6 -0.00400 0.00464 0.00425
O7 0.01151 0.00452 0.00053
O8 0.00210 0.00282 0.00880
O9 0.00922 0.00530 0.01219
O10 0.00137 -0.00285 0.00771
O11 -0.00074 0.00225 0.00387
O12 -0.00650 0.00320 0.00553
O13 -0.01478 -0.00268 0.01616
O14 0.00073 -0.00691 0.00750
O15 0.00577 -0.00018 0.00380
O16 0.08848 0.10633 -0.03751
O17 -0.01519 -0.04058 0.01213
O18 -0.00136 -0.00476 0.00395
O19 0.00488 -0.00503 -0.00167
O20 0.00759 0.00037 -0.00119
O21 0.00344 -0.00318 0.02308
O22 0.00648 -0.00950 0.00088
O23 -0.01553 -0.04323 0.00901
O24 -0.03700 0.01066 -0.00143
O25 -0.00075 -0.00354 0.00698
O26 0.00254 0.01355 0.01192
O27 -0.00247 0.00237 0.00729
Ti1 -0.00968 -0.01726 -0.00826
Ti2 -0.01210 0.00130 -0.00809
Ti3 -0.00751 0.04348 0.00258
Ti4 0.00439 -0.01659 -0.04101
Ti5 -0.01018 -0.01906 -0.01065
Ti6 0.00503 -0.00756 -0.02857
Ti7 -0.01511 0.01064 -0.01198
Ti8 0.00164 -0.02459 -0.01941
Ti9 -0.00843 -0.00616 -0.02820
Sr1 0.00061 -0.00058 0.00383
Sr2 0.00250 -0.00222 0.01315
Sr3 0.00232 0.00266 -0.00130
Sr4 -0.00143 0.00328 0.00195
Sr5 -0.00182 -0.00691 0.00515
Hg1 0.00438 -0.00030 0.00232
Hg2 -0.00098 0.00537 -0.00243
Hg3 0.00060 0.00218 0.00014
Pb1 -0.00226 0.00089 0.00776

O16 moved by 0.00003 0.00018 0.01500
O1 -0.01200 -0.00942 0.01878
O2 -0.01810 0.02549 0.03035
O3 0.00165 0.00607 -0.00268
O4 -0.00115 0.00215 0.01002
O5 0.00078 0.00231 0.00903
O6 -0.00791 0.00822 0.01313
O7 0.00879 0.00737 0.00863
O8 0.00210 0.00417 0.01391
O9 0.01289 0.00347 0.01907
O10 -0.00090 -0.00496 0.01401
O11 -0.00157 0.00563 0.00800
O12 -0.00429 0.00170 0.01132
O13 -0.02327 -0.00667 0.02538
O14 0.00092 -0.00487 0.00827
O15 0.00694 0.00158 0.00902
O16 0.08312 0.01015 -0.14992
O17 -0.00381 -0.02508 -0.00496
O18 -0.00379 0.00105 0.00004
O19 0.00792 0.00123 -0.00606
O20 -0.01595 0.02216 0.02266
O21 0.00251 -0.01526 0.04035
O22 0.00997 0.00191 -0.00653
O23 -0.00127 -0.02286 -0.00730
O24 -0.01990 0.00210 -0.02163
O25 -0.00057 -0.00096 0.01133
O26 0.00281 0.01551 0.01185
O27 -0.00354 -0.00726 0.01411
Ti1 -0.00864 -0.01842 -0.02009
Ti2 -0.01318 -0.01536 -0.01283
Ti3 -0.00813 0.02129 0.00876
Ti4 0.01908 0.01071 -0.01163
Ti5 0.00419 0.01296 0.02159
Ti6 0.00446 -0.00334 -0.03818
Ti7 -0.01555 -0.01112 -0.01339
Ti8 0.00345 -0.02553 -0.03220
Ti9 -0.01113 -0.00146 -0.04245
Sr1 0.00075 -0.00050 -0.00307
Sr2 -0.00446 -0.00803 0.00610
Sr3 0.00295 0.00382 -0.00155
Sr4 -0.00003 0.00310 0.01353
Sr5 -0.00185 -0.00452 0.01153
Hg1 0.00441 0.00130 -0.00553
Hg2 0.00021 0.00594 -0.00087
Hg3 -0.00027 0.00196 -0.00372
Pb1 0.00136 0.00224 0.02381

O16 moved by -0.00003 -0.00018 -0.01500
O1 0.02281 0.00287 -0.01482
O2 0.01482 -0.03330 -0.02125
O3 0.00526 0.00155 0.00891
O4 0.00534 0.00516 -0.00757
O5 -0.00023 -0.00438 -0.00245
O6 0.00057 0.00383 -0.00403
O7 0.01538 0.00331 -0.00684
O8 0.00203 -0.00562 -0.00124
O9 0.00157 0.00901 -0.00154
O10 0.00627 0.00317 -0.00504
O11 0.00048 0.00143 -0.00203
O12 -0.01140 0.00480 -0.00637
O13 0.02419 0.00612 -0.01434
O14 0.00066 0.00019 0.00526
O15 0.00335 -0.00064 -0.00165
O16 -0.06534 -0.01368 0.14604
O17 0.01155 0.02413 0.01750
O18 0.00105 -0.00120 0.01424
O19 0.00313 0.00468 0.01175
O20 0.02011 -0.03324 -0.01014
O21 -0.00055 0.01050 -0.02170
O22 -0.00073 -0.00003 0.01036
O23 0.00389 0.01924 0.01840
O24 0.01939 -0.01217 0.04545
O25 -0.00307 -0.00113 0.00149
O26 0.00178 0.01896 0.00843
O27 -0.00403 0.01488 -0.01577
Ti1 -0.01083 -0.01526 0.00944
Ti2 -0.01198 0.01039 -0.00779
Ti3 -0.00228 -0.01434 -0.03469
Ti4 -0.05380 -0.00053 -0.04857
Ti5 -0.00385 0.02287 -0.07579
Ti6 0.00516 -0.01353 -0.00120
Ti7 -0.01645 0.01986 -0.00934
Ti8 0.00193 -0.02455 0.00032
Ti9 -0.00476 -0.01649 0.00831
Sr1 -0.00008 0.00456 0.01493
Sr2 0.00846 0.01206 0.00399
Sr3 0.00134 -0.00633 0.00396
Sr4 0.00777 -0.00855 -0.01106
Sr5 -0.00091 0.00093 -0.00897
Hg1 0.00440 0.00262 0.01343
Hg2 -0.00225 -0.00195 0.00212
Hg3 0.00195 -0.00111 0.00646
Pb1 -0.00206 0.00088 -0.01661

O17 moved by 0.01500 -0.00001 0.00001
O1 0.00551 -0.00323 0.00255
O2 -0.00045 -0.00296 0.00435
O3 0.01114 0.01139 0.01835
O4 0.00229 0.00350 0.00096
O5 0.00038 -0.00104 0.00332
O6 -0.00313 0.00600 0.00393
O7 0.01250 0.00549 0.00123
O8 0.00397 -0.00098 0.00640
O9 0.00719 0.00650 0.00822
O10 0.00327 -0.00089 0.00398
O11 -0.00049 0.00353 0.00304
O12 -0.00770 0.00328 0.00278
O13 0.00702 -0.01176 -0.00908
O14 0.00270 -0.00181 0.00614
O15 0.00533 0.00058 0.00342
O16 0.01772 0.01510 -0.00967
O17 -0.08698 0.00889 0.00749
O18 0.00480 -0.01957 0.01317
O19 0.01498 0.02360 -0.00096
O20 0.00594 -0.00241 0.00662
O21 0.00681 0.00912 0.02432
O22 0.01981 -0.01090 -0.01915
O23 0.00489 -0.00513 0.00358
O24 0.01106 -0.02605 0.02127
O25 -0.00199 -0.00093 0.00590
O26 0.00359 0.01674 0.00935
O27 -0.00344 0.00370 -0.00064
Ti1 -0.00974 -0.01665 -0.00533
Ti2 -0.02126 -0.00428 -0.00884
Ti3 0.01753 -0.00054 -0.01337
Ti4 0.00671 0.00762 -0.02926
Ti5 -0.01307 0.01940 -0.02704
Ti6 0.00469 -0.00796 -0.01975
Ti7 -0.02787 0.00329 -0.00780
Ti8 0.00263 -0.02525 -0.01555
Ti9 -0.01582 -0.00924 -0.01458
Sr1 0.00147 0.00196 0.00563
Sr2 0.00127 0.00255 0.00456
Sr3 0.00715 -0.00115 0.00069
Sr4 -0.00883 -0.00296 -0.00032
Sr5 0.00437 -0.00142 0.00120
Hg1 0.00447 0.00195 0.00405
Hg2 -0.00001 0.00181 0.00069
Hg3 0.00085 0.00036 0.00154
Pb1 -0.00124 0.00072 0.00260

O17 moved by -0.01500 0.00001 -0.00001
O1 0.00525 -0.00330 0.00150
O2 -0.00310 -0.00428 0.00494
O3 -0.00414 -0.00380 -0.01228
O4 0.00191 0.00380 0.00145
O5 0.00018 -0.00105 0.00323
O6 -0.00417 0.00608 0.00510
O7 0.01168 0.00514 0.00053
O8 0.00016 -0.00051 0.00621
O9 0.00721 0.00602 0.00921
O10 0.00212 -0.00085 0.00491
O11 -0.00060 0.00351 0.00291
O12 -0.00801 0.00322 0.00214
O13 -0.00564 0.01142 0.01989
O14 -0.00113 -0.00290 0.00751
O15 0.00495 0.00033 0.00395
O16 0.00062 -0.01875 0.00614
O17 0.09561 -0.00966 0.00536
O18 -0.00763 0.01915 0.00125
O19 -0.00388 -0.01801 0.00684
O20 -0.00145 -0.00964 0.00559
O21 -0.00512 -0.01333 -0.00628
O22 -0.01060 0.01264 0.02258
O23 -0.00214 0.00216 0.00748
O24 -0.01131 0.01630 0.00236
O25 -0.00167 -0.00113 0.00684
O26 0.00100 0.01767 0.01082
O27 -0.00414 0.00375 -0.00079
Ti1 -0.00974 -0.01700 -0.00525
Ti2 -0.00387 -0.00031 -0.01188
Ti3 -0.02804 0.00786 -0.01252
Ti4 -0.03944 0.00291 -0.03350
Ti5 0.00992 0.01491 -0.02452
Ti6 0.00487 -0.00886 -0.01953
Ti7 -0.00421 0.00536 -0.01469
Ti8 0.00276 -0.02484 -0.01618
Ti9 0.00006 -0.00887 -0.01935
Sr1 -0.00080 0.00213 0.00630
Sr2 0.00256 0.00131 0.00503
Sr3 -0.00289 -0.00143 0.00171
Sr4 0.01567 -0.00226 0.00258
Sr5 -0.00667 -0.00164 0.00207
Hg1 0.00434 0.00196 0.00391
Hg2 -0.00201 0.00222 0.00064
Hg3 0.00084 0.00048 0.00123
Pb1 0.00073 0.00203 0.00455

O17 moved by 0.00476 0.01422 0.00000
O1 0.00783 0.00013 -0.00019
O2 -0.00068 -0.01342 0.00136
O3 0.01818 0.00803 0.02790
O4 0.00178 0.00506 0.00240
O5 0.00032 -0.00054 0.00462
O6 -0.00583 0.00331 0.00935
O7 0.01310 0.00957 -0.00211
O8 0.00273 0.00530 0.01323
O9 0.01212 0.00257 0.01535
O10 0.00062 -0.00511 0.00929
O11 -0.00066 0.00406 0.00357
O12 -0.00693 0.00466 0.00435
O13 -0.02081 0.00049 0.02770
O14 0.00054 -0.01271 0.00113
O15 0.00313 0.00522 0.00041
O16 0.03733 0.03495 -0.02824
O17 -0.01681 -0.27523 -0.06206
O18 -0.03151 0.03042 -0.01778
O19 0.04409 0.04443 -0.01570
O20 0.00064 0.06043 0.01379
O21 0.02438 0.00290 0.04151
O22 -0.01742 -0.00037 0.02346
O23 0.00440 0.05829 0.02450
O24 -0.02647 0.02060 -0.00917
O25 0.00079 -0.00398 0.01184
O26 0.00293 0.02401 0.01484
O27 -0.00329 0.00792 -0.00101
Ti1 -0.00985 -0.02223 -0.00617
Ti2 -0.01183 -0.02681 0.01558
Ti3 0.00083 0.01434 -0.01478
Ti4 -0.00278 0.02420 -0.01797
Ti5 -0.00731 -0.00715 -0.00471
Ti6 0.00376 -0.01353 -0.02254
Ti7 -0.01794 0.01317 -0.03030
Ti8 0.00194 -0.02183 -0.02461
Ti9 -0.01104 0.00497 -0.03919
Sr1 0.00103 -0.00201 -0.00029
Sr2 0.00097 -0.01274 0.00777
Sr3 0.00301 0.01146 0.00877
Sr4 0.00006 0.02167 0.00728
Sr5 0.00054 0.00969 0.00543
Hg1 0.00419 0.00221 0.00168
Hg2 -0.00078 0.00004 -0.00425
Hg3 0.00061 0.00152 0.00005
Pb1 0.00013 -0.01803 0.00387

O17 moved by -0.00476 -0.01422 0.00000
O1 0.00298 -0.00673 0.00421
O2 -0.00290 0.00597 0.00792
O3 -0.01127 -0.00009 -0.02177
O4 0.00241 0.00225 0.00006
O5 0.00023 -0.00158 0.00198
O6 -0.00149 0.00876 -0.00025
O7 0.01101 0.00109 0.00398
O8 0.00142 -0.00679 -0.00058
O9 0.00235 0.00990 0.00213
O10 0.00475 0.00334 -0.00036
O11 -0.00043 0.00306 0.00237
O12 -0.00876 0.00183 0.00060
O13 0.02188 -0.00149 -0.01701
O14 0.00106 0.00828 0.01247
O15 0.00726 -0.00429 0.00708
O16 -0.01845 -0.03847 0.02431
O17 0.02354 0.27419 0.07387
O18 0.02932 -0.03051 0.03266
O19 -0.03392 -0.03920 0.02197
O20 0.00385 -0.07124 -0.00137
O21 -0.02208 -0.00768 -0.02312
O22 0.02671 0.00291 -0.01960
O23 -0.00174 -0.06252 -0.01384
O24 0.02602 -0.03088 0.03279
O25 -0.00445 0.00193 0.00097
O26 0.00166 0.01052 0.00537
O27 -0.00432 -0.00050 -0.00048
Ti1 -0.00963 -0.01145 -0.00455
Ti2 -0.01329 0.02176 -0.03668
Ti3 -0.01037 -0.01598 -0.01477
Ti4 -0.02987 -0.00412 -0.04080
Ti5 0.00398 0.04198 -0.04674
Ti6 0.00581 -0.00332 -0.01678
Ti7 -0.01413 -0.00454 0.00757
Ti8 0.00345 -0.02826 -0.00722
Ti9 -0.00486 -0.02299 0.00517
Sr1 -0.00035 0.00612 0.01214
Sr2 0.00283 0.01667 0.00179
Sr3 0.00130 -0.01427 -0.00587
Sr4 0.00745 -0.02691 -0.00491
Sr5 -0.00280 -0.01251 -0.00277
Hg1 0.00462 0.00174 0.00624
Hg2 -0.00124 0.00393 0.00559
Hg3 0.00108 -0.00070 0.00269
Pb1 -0.00060 0.02073 0.00353

O17 moved by 0.00003 0.00018 0.01500
O1 0.00511 -0.00576 0.00388
O2 -0.00267 -0.00881 0.00542
O3 0.01896 0.01685 0.02343
O4 0.00000 0.00368 0.00590
O5 0.00022 -0.00012 0.00828
O6 -0.00659 0.00465 0.01200
O7 0.01129 0.00554 0.00271
O8 0.00177 0.00498 0.01385
O9 0.01150 0.00464 0.01793
O10 0.00062 -0.00326 0.01157
O11 -0.00109 0.00410 0.00876
O12 -0.00523 0.00300 0.00777
O13 -0.01894 0.01600 0.02529
O14 0.00030 -0.00667 0.00611
O15 0.00526 0.00032 0.00498
O16 0.00955 -0.00749 -0.01313
O17 0.00468 -0.07626 -0.11604
O18 -0.00409 -0.00667 -0.00784
O19 0.00912 -0.00015 -0.01086
O20 0.00099 0.01871 0.00933
O21 0.01910 0.01438 0.02889
O22 -0.01812 0.01712 0.02131
O23 0.00154 0.01204 0.01124
O24 0.00140 -0.01301 0.00205
O25 0.00072 -0.00189 0.01403
O26 0.00285 0.02457 0.01615
O27 -0.00276 0.00439 0.00110
Ti1 -0.00956 -0.01886 -0.01346
Ti2 -0.01219 -0.00698 -0.00553
Ti3 -0.00508 0.00080 0.02244
Ti4 -0.01226 0.00437 0.00805
Ti5 -0.00261 0.01592 -0.02348
Ti6 0.00483 -0.01108 -0.02876
Ti7 -0.01695 0.00730 -0.03127
Ti8 0.00187 -0.02456 -0.03103
Ti9 -0.00740 -0.00274 -0.03874
Sr1 0.00061 -0.00059 0.00003
Sr2 0.00179 -0.00308 0.01075
Sr3 0.00308 0.00718 -0.00557
Sr4 0.00433 0.00239 0.01918
Sr5 -0.00087 0.00419 -0.00052
Hg1 0.00453 0.00261 -0.00129
Hg2 -0.00061 0.00021 -0.00400
Hg3 0.00032 0.00135 -0.00291
Pb1 0.00073 -0.00332 0.01196

O17 moved by -0.00003 -0.00018 -0.01500
O1 0.00560 -0.00073 0.00022
O2 -0.00086 0.00163 0.00397
O3 -0.01229 -0.00943 -0.01748
O4 0.00419 0.00363 -0.00349
O5 0.00034 -0.00194 -0.00176
O6 -0.00073 0.00742 -0.00295
O7 0.01293 0.00511 -0.00099
O8 0.00235 -0.00643 -0.00120
O9 0.00290 0.00789 -0.00048
O10 0.00478 0.00151 -0.00268
O11 0.00000 0.00291 -0.00277
O12 -0.01047 0.00350 -0.00285
O13 0.01991 -0.01619 -0.01441
O14 0.00127 0.00194 0.00740
O15 0.00497 0.00059 0.00234
O16 0.00876 0.00346 0.00981
O17 0.00253 0.07447 0.12899
O18 0.00129 0.00667 0.02209
O19 0.00203 0.00621 0.01661
O20 0.00348 -0.03043 0.00302
O21 -0.01690 -0.01841 -0.01075
O22 0.02772 -0.01542 -0.01771
O23 0.00120 -0.01525 -0.00030
O24 -0.00162 0.00285 0.02181
O25 -0.00437 -0.00021 -0.00128
O26 0.00174 0.00984 0.00403
O27 -0.00481 0.00304 -0.00249
Ti1 -0.00993 -0.01478 0.00289
Ti2 -0.01293 0.00225 -0.01495
Ti3 -0.00533 0.00519 -0.04838
Ti4 -0.02030 0.00798 -0.07072
Ti5 -0.00051 0.01851 -0.02832
Ti6 0.00473 -0.00575 -0.01056
Ti7 -0.01508 0.00131 0.00870
Ti8 0.00352 -0.02552 -0.00072
Ti9 -0.00836 -0.01528 0.00477
Sr1 0.00005 0.00466 0.01190
Sr2 0.00204 0.00691 -0.00111
Sr3 0.00125 -0.00990 0.00865
Sr4 0.00336 -0.00762 -0.01693
Sr5 -0.00140 -0.00694 0.00269
Hg1 0.00428 0.00130 0.00922
Hg2 -0.00141 0.00383 0.00530
Hg3 0.00137 -0.00050 0.00569
Pb1 -0.00127 0.00610 -0.00487

O18 moved by 0.01500 -0.00001 0.00001
O1 0.00347 -0.00413 0.00445
O2 -0.00152 -0.00463 0.00608
O3 0.02074 -0.00121 0.01867
O4 0.00028 0.00262 0.00580
O5 0.00059 -0.00059 0.00546
O6 -0.00522 0.00513 0.00847
O7 0.00651 0.00174 0.01091
O8 0.00233 -0.00172 0.00707
O9 0.01065 0.00587 0.01114
O10 0.00100 -0.00006 0.00679
O11 -0.00065 0.00788 0.00596
O12 -0.00529 0.00083 0.00767
O13 0.00267 0.00008 0.00186
O14 0.01506 0.01899 0.02563
O15 0.03435 -0.00961 0.01997
O16 0.01147 -0.00265 -0.00417
O17 0.01018 -0.03465 0.00414
O18 -0.18976 0.03428 -0.10107
O19 0.10068 0.00883 -0.01781
O20 0.01278 -0.03496 0.00276
O21 -0.00155 -0.00309 0.00518
O22 -0.00723 0.00015 0.00212
O23 0.00621 0.02102 0.02251
O24 -0.00120 -0.00451 0.00904
O25 0.00057 -0.00192 0.01138
O26 0.00259 0.02116 0.01288
O27 -0.00110 0.00454 0.00275
Ti1 -0.01099 -0.01505 -0.01936
Ti2 -0.03542 0.00631 -0.00675
Ti3 0.04066 -0.00985 0.03662
Ti4 -0.01568 0.03021 -0.01664
Ti5 -0.00176 0.00747 -0.02992
Ti6 0.00403 -0.00890 -0.02707
Ti7 -0.01985 0.00462 -0.02231
Ti8 0.00249 -0.02561 -0.02332
Ti9 -0.00860 -0.01890 -0.01999
Sr1 0.00061 0.00478 0.00430
Sr2 0.00769 0.00494 0.01139
Sr3 0.00795 -0.00731 0.00160
Sr4 0.00121 -0.00973 0.00896
Sr5 -0.00075 0.00080 -0.00107
Hg1 0.00466 0.00291 0.00110
Hg2 -0.00067 0.00100 -0.00410
Hg3 0.00097 -0.00055 -0.00309
Pb1 -0.00514 0.00346 0.01400

O18 moved by -0.01500 0.00001 -0.00001
O1 0.00726 -0.00240 -0.00035
O2 -0.00204 -0.00267 0.00323
O3 -0.01401 0.00890 -0.01254
O4 0.00389 0.00467 -0.00329
O5 -0.00004 -0.00149 0.00111
O6 -0.00211 0.00693 0.00061
O7 0.01748 0.00892 -0.00918
O8 0.00180 0.00021 0.00555
O9 0.00380 0.00662 0.00632
O10 0.00437 -0.00166 0.00213
O11 -0.00043 -0.00076 0.00003
O12 -0.01040 0.00564 -0.00269
O13 -0.00140 -0.00056 0.00880
O14 -0.01347 -0.02305 -0.01172
O15 -0.02332 0.01034 -0.01228
O16 0.00695 -0.00122 0.00067
O17 -0.00225 0.03373 0.00876
O18 0.18757 -0.03545 0.11829
O19 -0.08917 -0.00296 0.02338
O20 -0.00835 0.02288 0.00946
O21 0.00337 -0.00131 0.01265
O22 0.01653 0.00172 0.00203
O23 -0.00321 -0.02439 -0.01149
O24 0.00087 -0.00552 0.01463
O25 -0.00421 -0.00016 0.00144
O26 0.00200 0.01333 0.00735
O27 -0.00647 0.00290 -0.00414
Ti1 -0.00857 -0.01856 0.00853
Ti2 0.01236 -0.01180 -0.01197
Ti3 -0.05522 0.01849 -0.06874
Ti4 -0.01699 -0.01895 -0.04581
Ti5 -0.00138 0.02696 -0.02169
Ti6 0.00554 -0.00794 -0.01232
Ti7 -0.01207 0.00402 -0.00041
Ti8 0.00290 -0.02450 -0.00851
Ti9 -0.00715 0.00068 -0.01395
Sr1 0.00006 -0.00063 0.00761
Sr2 -0.00411 -0.00156 -0.00162
Sr3 -0.00390 0.00503 0.00130
Sr4 0.00675 0.00475 -0.00669
Sr5 -0.00155 -0.00383 0.00432
Hg1 0.00415 0.00103 0.00682
Hg2 -0.00136 0.00301 0.00540
Hg3 0.00073 0.00137 0.00580
Pb1 0.00485 -0.00079 -0.00687

O18 moved by 0.00476 0.01422 0.00000
O1 0.00493 -0.00242 0.00302
O2 -0.00151 -0.00072 0.00501
O3 0.00511 0.00334 0.00262
O4 0.00223 0.00348 0.00086
O5 0.00063 0.00038 0.00388
O6 -0.00357 0.00630 0.00421
O7 0.01044 0.00414 -0.01232
O8 0.00175 0.00284 0.00589
O9 0.00754 0.00848 0.01101
O10 0.00234 -0.00035 0.00572
O11 -0.00020 0.00132 0.00329
O12 -0.00761 0.00369 0.00208
O13 0.00042 0.00495 0.00491
O14 0.01638 0.00467 0.02549
O15 0.00981 -0.00130 0.00358
O16 0.01015 0.00242 -0.00154
O17 -0.01268 0.02534 -0.00115
O18 -0.02825 -0.09643 0.00588
O19 0.02963 -0.00711 0.00193
O20 -0.01159 0.01404 0.00329
O21 0.00114 0.00467 0.00851
O22 0.00638 0.00166 -0.01534
O23 0.01150 0.00764 0.02698
O24 -0.00248 0.00225 0.01019
O25 -0.00223 -0.00121 0.00518
O26 0.00255 0.01501 0.00988
O27 -0.00251 0.00496 0.00215
Ti1 -0.01275 -0.01598 -0.00210
Ti2 -0.01141 0.02211 -0.00738
Ti3 0.00097 0.03549 -0.01267
Ti4 -0.01695 -0.01898 -0.03692
Ti5 -0.00021 0.00602 -0.02855
Ti6 0.00414 -0.00781 -0.02071
Ti7 -0.01976 0.00381 -0.00659
Ti8 0.00227 -0.02493 -0.01728
Ti9 -0.00707 -0.01917 -0.01948
Sr1 0.00058 0.00032 0.00740
Sr2 0.00396 0.00583 0.00702
Sr3 0.00146 0.00512 0.00190
Sr4 -0.00192 -0.01072 0.00403
Sr5 -0.00103 -0.00360 0.00335
Hg1 0.00443 0.00086 0.00351
Hg2 -0.00070 0.00385 -0.00046
Hg3 0.00125 0.00208 0.00059
Pb1 0.00241 0.00366 -0.00090

O18 moved by -0.00476 -0.01422 0.00000
O1 0.00585 -0.00409 0.00100
O2 -0.00206 -0.00664 0.00425
O3 0.00196 0.00427 0.00372
O4 0.00197 0.00383 0.00156
O5 -0.00009 -0.00247 0.00267
O6 -0.00376 0.00576 0.00487
O7 0.01378 0.00664 0.01402
O8 0.00237 -0.00430 0.00678
O9 0.00690 0.00403 0.00648
O10 0.00304 -0.00141 0.00320
O11 -0.00089 0.00571 0.00266
O12 -0.00810 0.00283 0.00283
O13 0.00085 -0.00548 0.00584
O14 -0.01451 -0.00930 -0.01155
O15 0.00025 0.00234 0.00367
O16 0.00824 -0.00628 -0.00202
O17 0.02006 -0.02618 0.01377
O18 0.02556 0.09740 0.00764
O19 -0.01838 0.01302 0.00387
O20 0.01635 -0.02587 0.00910
O21 0.00064 -0.00915 0.00940
O22 0.00272 0.00022 0.01915
O23 -0.00891 -0.01089 -0.01638
O24 0.00216 -0.01220 0.01340
O25 -0.00140 -0.00087 0.00763
O26 0.00204 0.01949 0.01032
O27 -0.00510 0.00249 -0.00363
Ti1 -0.00673 -0.01771 -0.00844
Ti2 -0.01397 -0.02695 -0.01344
Ti3 -0.01077 -0.02891 -0.01272
Ti4 -0.01570 0.03013 -0.02558
Ti5 -0.00293 0.02848 -0.02286
Ti6 0.00543 -0.00905 -0.01857
Ti7 -0.01229 0.00487 -0.01612
Ti8 0.00310 -0.02513 -0.01455
Ti9 -0.00870 0.00109 -0.01456
Sr1 0.00008 0.00375 0.00448
Sr2 -0.00081 -0.00334 0.00284
Sr3 0.00269 -0.00760 0.00065
Sr4 0.00979 0.00594 -0.00184
Sr5 -0.00126 0.00060 -0.00006
Hg1 0.00437 0.00307 0.00443
Hg2 -0.00132 0.00014 0.00178
Hg3 0.00045 -0.00122 0.00215
Pb1 -0.00295 -0.00106 0.00811

O18 moved by 0.00003 0.00018 0.01500
O1 0.00261 -0.00407 0.00908
O2 -0.00204 -0.00714 0.00778
O3 0.01716 -0.00249 0.02165
O4 -0.00217 0.00131 0.01132
O5 0.00101 0.00056 0.00800
O6 -0.00750 0.00378 0.01366
O7 0.01148 -0.01184 0.04349
O8 0.00186 -0.00268 0.00817
O9 0.00875 0.00913 0.01835
O10 0.00120 0.00053 0.01002
O11 -0.00159 0.00996 0.01156
O12 -0.00316 -0.00182 0.01462
O13 0.00471 0.00064 -0.00170
O14 0.02015 0.02010 0.02212
O15 0.02328 -0.00959 0.02106
O16 0.01146 0.00083 -0.00883
O17 0.00967 -0.02872 -0.00814
O18 -0.10826 0.03315 -0.21373
O19 0.03052 0.00904 -0.02899
O20 0.00845 -0.02393 -0.00626
O21 -0.00316 -0.00049 0.00085
O22 -0.01149 -0.01623 0.04171
O23 0.01418 0.03056 0.02787
O24 -0.00326 -0.00373 0.00566
O25 0.00341 -0.00351 0.01914
O26 0.00276 0.02468 0.01803
O27 -0.00066 0.00547 0.00726
Ti1 -0.00227 -0.01160 -0.03355
Ti2 -0.04663 0.00969 0.00746
Ti3 0.03385 -0.01196 0.08304
Ti4 -0.01607 0.02327 -0.00785
Ti5 -0.00101 0.00197 -0.03112
Ti6 0.00372 -0.01006 -0.03703
Ti7 -0.01025 0.00808 -0.03891
Ti8 0.00110 -0.02611 -0.03479
Ti9 -0.00795 -0.02103 -0.01964
Sr1 -0.00053 0.00632 0.00394
Sr2 0.00453 0.00699 0.01878
Sr3 0.00257 -0.00514 0.01034
Sr4 0.00410 -0.00207 0.01624
Sr5 -0.00195 0.00300 -0.00183
Hg1 0.00501 0.00350 -0.00266
Hg2 -0.00065 0.00028 -0.00843
Hg3 -0.00005 -0.00142 -0.00747
Pb1 0.00313 -0.00722 0.00972

O18 moved by -0.00003 -0.00018 -0.01500
O1 0.00813 -0.00246 -0.00495
O2 -0.00152 -0.00008 0.00157
O3 -0.01035 0.01023 -0.01570
O4 0.00635 0.00597 -0.00884
O5 -0.00046 -0.00264 -0.00145
O6 0.00018 0.00830 -0.00462
O7 0.01266 0.02204 -0.04084
O8 0.00226 0.00116 0.00439
O9 0.00562 0.00341 -0.00092
O10 0.00421 -0.00225 -0.00116
O11 0.00049 -0.00286 -0.00558
O12 -0.01253 0.00827 -0.00962
O13 -0.00343 -0.00107 0.01231
O14 -0.01831 -0.02432 -0.00847
O15 -0.01284 0.01040 -0.01345
O16 0.00690 -0.00471 0.00542
O17 -0.00182 0.02766 0.02131
O18 0.11059 -0.03582 0.23258
O19 -0.01948 -0.00320 0.03510
O20 -0.00411 0.01248 0.01840
O21 0.00495 -0.00384 0.01693
O22 0.02108 0.01868 -0.03876
O23 -0.01165 -0.03445 -0.01714
O24 0.00299 -0.00636 0.01815
O25 -0.00708 0.00145 -0.00643
O26 0.00183 0.00973 0.00217
O27 -0.00693 0.00195 -0.00866
Ti1 -0.01707 -0.02197 0.02282
Ti2 0.02328 -0.01498 -0.02702
Ti3 -0.05127 0.02142 -0.11574
Ti4 -0.01659 -0.01222 -0.05470
Ti5 -0.00214 0.03265 -0.02056
Ti6 0.00584 -0.00674 -0.00234
Ti7 -0.02191 0.00049 0.01645
Ti8 0.00429 -0.02402 0.00305
Ti9 -0.00780 0.00285 -0.01414
Sr1 0.00117 -0.00219 0.00803
Sr2 -0.00081 -0.00338 -0.00907
Sr3 0.00118 0.00322 -0.00701
Sr4 0.00371 -0.00287 -0.01410
Sr5 -0.00033 -0.00610 0.00504
Hg1 0.00381 0.00043 0.01061
Hg2 -0.00137 0.00376 0.00975
Hg3 0.00173 0.00224 0.01023
Pb1 -0.00342 0.00972 -0.00302

O19 moved by 0.01500 -0.00001 0.00001
O1 0.01001 -0.00042 0.00327
O2 -0.00129 -0.00107 0.00294
O3 -0.00113 0.00610 -0.00418
O4 0.00429 0.00447 -0.00292
O5 0.00021 -0.00105 0.00141
O6 -0.00110 0.00786 -0.00081
O7 0.03155 0.01123 -0.01084
O8 0.00242 -0.00017 0.00593
O9 0.00537 0.00658 0.00631
O10 0.00493 -0.00202 0.00089
O11 -0.00010 -0.00029 0.00015
O12 -0.00931 0.00439 -0.00087
O13 -0.00159 0.00025 0.00904
O14 0.00644 -0.02251 -0.00961
O15 -0.00557 0.00212 0.00170
O16 0.00621 -0.00035 0.00064
O17 0.01318 0.03772 0.00954
O18 0.09389 -0.00659 0.03234
O19 -0.17714 -0.02672 0.09307
O20 0.00990 0.02252 0.00747
O21 0.00330 -0.00211 0.01199
O22 0.03727 0.01311 -0.02427
O23 0.01498 -0.02977 -0.01783
O24 0.00213 -0.00439 0.01431
O25 -0.00354 -0.00008 0.00134
O26 0.00232 0.01146 0.00775
O27 -0.00653 0.00314 -0.00273
Ti1 -0.01220 -0.01740 0.00517
Ti2 -0.01601 -0.00439 -0.01931
Ti3 0.00784 0.00510 -0.03258
Ti4 -0.01582 -0.02052 -0.04568
Ti5 -0.00265 0.02983 -0.02116
Ti6 0.00595 -0.00686 -0.01442
Ti7 -0.02027 0.00285 0.00386
Ti8 0.00193 -0.02488 -0.00842
Ti9 -0.00731 -0.00041 -0.01431
Sr1 0.00050 -0.00027 0.00747
Sr2 0.00194 0.00871 -0.00289
Sr3 0.00151 -0.00314 -0.00855
Sr4 0.00779 -0.00525 -0.00561
Sr5 -0.00035 -0.00513 0.00438
Hg1 0.00430 0.00067 0.00647
Hg2 -0.00063 0.00343 0.00545
Hg3 0.00116 0.00139 0.00565
Pb1 0.00124 0.00278 -0.00157

O19 moved by -0.01500 0.00001 -0.00001
O1 0.00077 -0.00607 0.00083
O2 -0.00227 -0.00619 0.00635
O3 0.00798 0.00148 0.01062
O4 -0.00008 0.00284 0.00531
O5 0.00034 -0.00103 0.00514
O6 -0.00620 0.00422 0.00983
O7 -0.00755 -0.00062 0.01271
O8 0.00170 -0.00133 0.00668
O9 0.00903 0.00593 0.01111
O10 0.00046 0.00027 0.00797
O11 -0.00100 0.00733 0.00579
O12 -0.00640 0.00210 0.00579
O13 0.00281 -0.00071 0.00167
O14 -0.00458 0.01806 0.02319
O15 0.01603 -0.00110 0.00531
O16 0.01217 -0.00353 -0.00411
O17 -0.00568 -0.03815 0.00341
O18 -0.09587 0.00629 -0.01737
O19 0.18432 0.03184 -0.08530
O20 -0.00520 -0.03428 0.00483
O21 -0.00145 -0.00229 0.00590
O22 -0.02721 -0.01088 0.02749
O23 -0.01225 0.02595 0.02850
O24 -0.00243 -0.00560 0.00940
O25 -0.00014 -0.00198 0.01137
O26 0.00228 0.02294 0.01244
O27 -0.00108 0.00429 0.00128
Ti1 -0.00718 -0.01624 -0.01576
Ti2 -0.01160 -0.00127 0.00134
Ti3 -0.01336 0.00332 0.00230
Ti4 -0.01682 0.03141 -0.01696
Ti5 -0.00050 0.00475 -0.03037
Ti6 0.00364 -0.00995 -0.02487
Ti7 -0.01200 0.00575 -0.02628
Ti8 0.00346 -0.02522 -0.02329
Ti9 -0.00844 -0.01765 -0.01957
Sr1 0.00015 0.00436 0.00445
Sr2 0.00220 -0.00510 0.01254
Sr3 0.00300 0.00066 0.01106
Sr4 -0.00050 0.00055 0.00775
Sr5 -0.00191 0.00203 -0.00109
Hg1 0.00451 0.00324 0.00150
Hg2 -0.00137 0.00060 -0.00409
Hg3 0.00053 -0.00055 -0.00288
Pb1 -0.00230 -0.00051 0.00811

O19 moved by 0.00476 0.01422 0.00000
O1 0.00816 0.00144 0.00732
O2 -0.00115 0.00154 0.00358
O3 0.00013 0.00492 -0.01509
O4 0.00342 0.00398 -0.00157
O5 0.00006 0.00059 0.00294
O6 -0.00217 0.00755 0.00080
O7 0.02272 0.00886 -0.00674
O8 0.00193 0.00264 0.00641
O9 0.00673 0.00716 0.00830
O10 0.00292 -0.00062 0.00505
O11 -0.00051 -0.00042 0.00135
O12 -0.00859 0.00405 0.00088
O13 0.00069 0.00726 0.00766
O14 -0.00742 -0.00791 0.01887
O15 -0.00118 0.00062 -0.01061
O16 0.00843 0.00649 -0.00278
O17 0.02688 0.04728 0.00381
O18 0.03438 -0.01410 0.02107
O19 -0.07958 -0.11524 0.05266
O20 0.02176 0.03629 0.00100
O21 0.00095 0.00194 0.01164
O22 0.02134 0.00687 -0.01469
O23 -0.00280 -0.00873 0.01042
O24 0.00123 0.00138 0.01163
O25 -0.00306 -0.00079 0.00265
O26 0.00205 0.01061 0.00936
O27 -0.00525 0.00411 -0.00026
Ti1 -0.00937 -0.01726 0.00301
Ti2 -0.01671 0.02585 -0.02023
Ti3 -0.00610 0.02850 -0.01783
Ti4 -0.01542 -0.03656 -0.04488
Ti5 -0.00401 0.01163 -0.02433
Ti6 0.00662 -0.00622 -0.01933
Ti7 -0.01465 0.00407 0.00272
Ti8 0.00236 -0.02499 -0.01245
Ti9 -0.00800 -0.01260 -0.01889
Sr1 0.00040 -0.00100 0.00797
Sr2 0.00725 -0.00280 0.00404
Sr3 -0.00077 -0.00100 -0.01014
Sr4 0.00338 0.00285 -0.00166
Sr5 -0.00075 -0.00620 0.00540
Hg1 0.00419 -0.00009 0.00473
Hg2 -0.00139 0.00502 0.00259
Hg3 0.00076 0.00272 0.00273
Pb1 0.00015 0.01027 0.00084

O19 moved by -0.00476 -0.01422 0.00000
O1 0.00258 -0.00799 -0.00335
O2 -0.00241 -0.00887 0.00569
O3 0.00676 0.00263 0.02134
O4 0.00082 0.00334 0.00395
O5 0.00049 -0.00269 0.00360
O6 -0.00515 0.00450 0.00826
O7 0.00156 0.00177 0.00838
O8 0.00219 -0.00411 0.00623
O9 0.00768 0.00533 0.00916
O10 0.00247 -0.00115 0.00384
O11 -0.00058 0.00744 0.00459
O12 -0.00714 0.00247 0.00400
O13 0.00041 -0.00784 0.00319
O14 0.00902 0.00305 -0.00539
O15 0.01153 0.00046 0.01785
O16 0.01005 -0.01024 -0.00082
O17 -0.01861 -0.04723 0.00882
O18 -0.03698 0.01385 -0.00657
O19 0.09071 0.12098 -0.04601
O20 -0.01783 -0.04887 0.01168
O21 0.00094 -0.00637 0.00632
O22 -0.01210 -0.00476 0.01850
O23 0.00543 0.00565 0.00066
O24 -0.00161 -0.01137 0.01201
O25 -0.00059 -0.00129 0.01011
O26 0.00254 0.02388 0.01079
O27 -0.00233 0.00334 -0.00121
Ti1 -0.01011 -0.01642 -0.01352
Ti2 -0.00943 -0.03066 0.00078
Ti3 -0.00279 -0.02173 -0.00966
Ti4 -0.01721 0.04761 -0.01775
Ti5 0.00084 0.02275 -0.02716
Ti6 0.00292 -0.01063 -0.01989
Ti7 -0.01744 0.00458 -0.02537
Ti8 0.00303 -0.02507 -0.01929
Ti9 -0.00772 -0.00533 -0.01513
Sr1 0.00025 0.00506 0.00389
Sr2 -0.00330 0.00634 0.00561
Sr3 0.00512 -0.00141 0.01257
Sr4 0.00376 -0.00717 0.00373
Sr5 -0.00153 0.00317 -0.00208
Hg1 0.00461 0.00402 0.00323
Hg2 -0.00063 -0.00101 -0.00126
Hg3 0.00093 -0.00187 0.00006
Pb1 -0.00114 -0.00820 0.00560

O19 moved by 0.00003 0.00018 0.01500
O1 0.00381 -0.00087 0.01533
O2 -0.00141 -0.00549 0.00737
O3 0.00716 -0.00762 0.03491
O4 -0.00452 0.00097 0.01483
O5 0.00026 0.00102 0.00821
O6 -0.00794 0.00349 0.01468
O7 -0.01144 -0.00468 0.02344
O8 0.00199 -0.00299 0.00865
O9 0.01045 0.00628 0.01538
O10 -0.00035 0.00138 0.01251
O11 -0.00111 0.01080 0.01076
O12 -0.00288 -0.00142 0.01375
O13 0.00471 0.00023 -0.00154
O14 -0.01754 0.03133 0.03138
O15 0.01828 -0.01896 0.04530
O16 0.01141 0.00225 -0.01068
O17 0.00008 -0.01870 -0.00706
O18 -0.02176 0.00562 -0.02483
O19 0.09471 0.02442 -0.18510
O20 -0.00548 -0.03114 -0.00691
O21 -0.00201 -0.00036 0.00190
O22 -0.01110 -0.00702 0.01884
O23 -0.01062 0.01999 0.02046
O24 -0.00158 -0.00159 0.00530
O25 0.00158 -0.00316 0.01577
O26 0.00281 0.02270 0.01893
O27 -0.00254 0.00460 0.00596
Ti1 -0.01249 -0.01262 -0.03467
Ti2 0.00229 0.00222 0.02739
Ti3 -0.00688 0.00446 0.03048
Ti4 -0.01784 0.02140 -0.00807
Ti5 -0.00260 0.00398 -0.02958
Ti6 0.00789 -0.00787 -0.04017
Ti7 -0.02254 0.00866 -0.03414
Ti8 0.00387 -0.02704 -0.03306
Ti9 -0.00886 -0.02377 -0.02207
Sr1 0.00111 0.00732 0.00309
Sr2 -0.00242 0.00830 0.01818
Sr3 -0.00489 -0.01117 -0.00053
Sr4 0.00460 -0.00516 0.01696
Sr5 -0.00061 0.00053 -0.00081
Hg1 0.00432 0.00297 -0.00295
Hg2 -0.00043 0.00122 -0.00750
Hg3 0.00056 -0.00128 -0.00837
Pb1 -0.00002 -0.00326 0.01824

O19 moved by -0.00003 -0.00018 -0.01500
O1 0.00690 -0.00567 -0.01118
O2 -0.00215 -0.00178 0.00199
O3 -0.00025 0.01563 -0.02931
O4 0.00863 0.00630 -0.01223
O5 0.00029 -0.00308 -0.00163
O6 0.00060 0.00859 -0.00559
O7 0.03533 0.01519 -0.02129
O8 0.00214 0.00144 0.00393
O9 0.00396 0.00624 0.00205
O10 0.00571 -0.00308 -0.00357
O11 0.00002 -0.00365 -0.00474
O12 -0.01278 0.00786 -0.00873
O13 -0.00336 -0.00065 0.01207
O14 0.01875 -0.03507 -0.01741
O15 -0.00748 0.01927 -0.03680
O16 0.00695 -0.00620 0.00727
O17 0.00733 0.01736 0.02003
O18 0.01883 -0.00579 0.03907
O19 -0.08254 -0.01717 0.18843
O20 0.01007 0.01953 0.01889
O21 0.00378 -0.00400 0.01584
O22 0.02028 0.00900 -0.01511
O23 0.01357 -0.02357 -0.00953
O24 0.00125 -0.00849 0.01845
O25 -0.00522 0.00108 -0.00297
O26 0.00178 0.01177 0.00134
O27 -0.00502 0.00284 -0.00731
Ti1 -0.00713 -0.02095 0.02372
Ti2 -0.03082 -0.00838 -0.04425
Ti3 -0.00018 0.00331 -0.05831
Ti4 -0.01482 -0.01019 -0.05433
Ti5 -0.00050 0.03056 -0.02211
Ti6 0.00169 -0.00895 0.00068
Ti7 -0.00940 -0.00004 0.01144
Ti8 0.00153 -0.02310 0.00122
Ti9 -0.00692 0.00545 -0.01175
Sr1 -0.00042 -0.00314 0.00886
Sr2 0.00636 -0.00466 -0.00835
Sr3 0.00922 0.00863 0.00328
Sr4 0.00292 0.00017 -0.01468
Sr5 -0.00169 -0.00359 0.00399
Hg1 0.00450 0.00096 0.01085
Hg2 -0.00159 0.00281 0.00876
Hg3 0.00113 0.00208 0.01106
Pb1 -0.00121 0.00508 -0.01208

O20 moved by 0.01500 -0.00001 0.00001
O1 0.00554 -0.00358 0.00185
O2 -0.00013 -0.00402 0.00387
O3 0.00368 0.00342 0.00285
O4 0.00219 0.00360 0.00144
O5 0.00041 -0.00108 0.00313
O6 -0.00330 0.00591 0.00395
O7 0.01776 -0.00298 -0.01334
O8 0.00354 -0.00119 0.00619
O9 0.00714 0.00637 0.00808
O10 0.00316 -0.00095 0.00443
O11 0.00110 0.00312 0.00308
O12 -0.00741 0.00325 0.00260
O13 0.00949 0.02097 -0.00166
O14 0.00429 0.00072 0.00738
O15 0.01553 0.01159 0.01913
O16 0.01817 -0.01063 -0.01974
O17 0.00753 -0.00319 0.00527
O18 0.00921 -0.01822 0.01364
O19 0.01304 0.02139 -0.00511
O20 -0.08311 -0.01285 0.00903
O21 0.00581 -0.01972 0.01370
O22 0.00479 0.00106 0.00190
O23 0.00164 -0.00156 0.00557
O24 0.00811 0.00291 0.02620
O25 -0.00180 -0.00095 0.00636
O26 0.00239 0.01709 0.00986
O27 -0.00358 0.00397 -0.00039
Ti1 -0.01795 -0.01565 -0.00638
Ti2 0.00790 -0.00189 -0.00828
Ti3 -0.01681 0.00512 -0.01511
Ti4 0.00817 0.00435 -0.02931
Ti5 -0.01367 0.01723 -0.02623
Ti6 0.00453 -0.00838 -0.01939
Ti7 -0.01628 0.00461 -0.01074
Ti8 0.00256 -0.02503 -0.01533
Ti9 -0.01558 -0.01041 -0.01482
Sr1 0.00501 0.00197 0.00577
Sr2 -0.01080 0.00303 0.00571
Sr3 0.00167 -0.00111 0.00129
Sr4 0.00299 -0.00303 0.00107
Sr5 0.00014 -0.00139 0.00203
Hg1 0.00446 0.00189 0.00416
Hg2 -0.00093 0.00208 0.00066
Hg3 0.00164 0.00067 0.00159
Pb1 0.00778 0.00144 0.00404

O20 moved by -0.01500 0.00001 -0.00001
O1 0.00523 -0.00295 0.00219
O2 -0.00343 -0.00330 0.00541
O3 0.00321 0.00428 0.00330
O4 0.00200 0.00370 0.00099
O5 0.00014 -0.00101 0.00341
O6 -0.00402 0.00616 0.00509
O7 0.00652 0.01374 0.01522
O8 0.00060 -0.00039 0.00645
O9 0.00725 0.00614 0.00934
O10 0.00225 -0.00079 0.00444
O11 -0.00219 0.00395 0.00288
O12 -0.00829 0.00325 0.00233
O13 -0.00809 -0.02171 0.01239
O14 -0.00269 -0.00565 0.00610
O15 -0.00530 -0.01042 -0.01148
O16 0.00014 0.00659 0.01614
O17 0.00014 0.00270 0.00772
O18 -0.01191 0.01834 0.00070
O19 -0.00207 -0.01526 0.01091
O20 0.08833 0.00078 0.00296
O21 -0.00410 0.01512 0.00418
O22 0.00445 0.00097 0.00185
O23 0.00110 -0.00173 0.00528
O24 -0.00838 -0.01306 -0.00260
O25 -0.00186 -0.00111 0.00638
O26 0.00220 0.01736 0.01033
O27 -0.00402 0.00346 -0.00107
Ti1 -0.00155 -0.01800 -0.00429
Ti2 -0.03309 -0.00321 -0.01258
Ti3 0.00642 0.00144 -0.01093
Ti4 -0.04087 0.00727 -0.03315
Ti5 0.01053 0.01734 -0.02525
Ti6 0.00503 -0.00846 -0.01989
Ti7 -0.01576 0.00403 -0.01183
Ti8 0.00283 -0.02508 -0.01639
Ti9 -0.00019 -0.00751 -0.01902
Sr1 -0.00435 0.00214 0.00618
Sr2 0.01400 0.00085 0.00388
Sr3 0.00260 -0.00151 0.00110
Sr4 0.00465 -0.00220 0.00116
Sr5 -0.00243 -0.00165 0.00122
Hg1 0.00435 0.00204 0.00379
Hg2 -0.00110 0.00193 0.00068
Hg3 0.00005 0.00015 0.00118
Pb1 -0.00833 0.00127 0.00326

O20 moved by 0.00476 0.01422 0.00000
O1 0.00116 -0.00714 0.00585
O2 -0.00176 0.00205 0.01040
O3 0.00380 0.00789 0.00168
O4 -0.00023 0.00080 0.00557
O5 0.00054 -0.00112 0.00354
O6 -0.00413 0.00737 0.00504
O7 -0.00178 0.00433 0.01938
O8 0.00229 -0.00966 0.00036
O9 0.00423 0.01017 0.00352
O10 0.00351 0.00504 0.00169
O11 -0.00052 0.01017 0.00779
O12 -0.00560 -0.00056 0.00651
O13 0.03999 0.03908 -0.02335
O14 0.00135 0.05810 0.01644
O15 0.03116 0.00703 0.03125
O16 -0.00545 -0.00492 0.01895
O17 0.00837 0.06283 0.02838
O18 -0.02552 0.02320 -0.00837
O19 0.03526 0.04268 -0.02445
O20 -0.03190 -0.27019 -0.04576
O21 -0.02560 0.02358 -0.01270
O22 0.00564 0.00606 0.00023
O23 0.00258 -0.01107 0.00230
O24 0.01750 -0.00094 0.03702
O25 -0.00186 0.00065 0.00689
O26 0.00221 0.01873 0.00934
O27 -0.00167 0.00090 0.00205
Ti1 -0.01139 -0.00767 -0.02416
Ti2 -0.00478 -0.01762 -0.00859
Ti3 -0.01241 -0.02444 0.00691
Ti4 -0.01489 0.04101 -0.03200
Ti5 -0.00231 0.02996 -0.04525
Ti6 0.00504 -0.00538 -0.02485
Ti7 -0.01579 -0.00194 -0.01238
Ti8 0.00393 -0.03022 -0.01548
Ti9 -0.01145 -0.03338 0.01026
Sr1 0.00157 0.01437 0.01186
Sr2 -0.00291 0.02655 0.00925
Sr3 0.00076 -0.01523 0.00360
Sr4 0.00437 -0.01529 0.00041
Sr5 -0.00113 -0.00326 -0.00327
Hg1 0.00484 0.00319 0.00305
Hg2 -0.00095 0.00203 -0.00026
Hg3 0.00110 -0.00256 -0.00261
Pb1 0.00285 0.01479 0.01393

O20 moved by -0.00476 -0.01422 0.00000
O1 0.00960 0.00064 -0.00172
O2 -0.00181 -0.00928 -0.00104
O3 0.00304 -0.00028 0.00442
O4 0.00437 0.00647 -0.00308
O5 0.00001 -0.00090 0.00302
O6 -0.00321 0.00470 0.00406
O7 0.02589 0.00595 -0.01768
O8 0.00180 0.00838 0.01233
O9 0.01029 0.00237 0.01404
O10 0.00182 -0.00682 0.00732
O11 -0.00055 -0.00312 -0.00179
O12 -0.01005 0.00702 -0.00152
O13 -0.03964 -0.04015 0.03473
O14 0.00030 -0.06188 -0.00273
O15 -0.02032 -0.00642 -0.02338
O16 0.02384 0.00145 -0.02229
O17 -0.00083 -0.06467 -0.01591
O18 0.02258 -0.02346 0.02265
O19 -0.02349 -0.03608 0.02962
O20 0.03547 0.26315 0.05849
O21 0.02790 -0.02786 0.03098
O22 0.00374 -0.00409 0.00341
O23 0.00014 0.00749 0.00854
O24 -0.01793 -0.00888 -0.01345
O25 -0.00178 -0.00273 0.00590
O26 0.00239 0.01568 0.01096
O27 -0.00594 0.00656 -0.00342
Ti1 -0.00821 -0.02596 0.01339
Ti2 -0.02059 0.01835 -0.00938
Ti3 0.00173 0.03159 -0.03261
Ti4 -0.01685 -0.04053 -0.03394
Ti5 -0.00078 0.00457 -0.00644
Ti6 0.00453 -0.01148 -0.01456
Ti7 -0.01625 0.01058 -0.01020
Ti8 0.00145 -0.01989 -0.01642
Ti9 -0.00420 0.01510 -0.04461
Sr1 -0.00088 -0.01045 0.00049
Sr2 0.00662 -0.02262 0.00048
Sr3 0.00348 0.01270 -0.00127
Sr4 0.00331 0.01000 0.00198
Sr5 -0.00117 0.00016 0.00656
Hg1 0.00398 0.00071 0.00484
Hg2 -0.00106 0.00202 0.00155
Hg3 0.00060 0.00344 0.00530
Pb1 -0.00330 -0.01159 -0.00762

O20 moved by 0.00003 0.00018 0.01500
O1 0.00286 -0.00318 0.01149
O2 -0.00201 0.00159 0.01149
O3 0.00298 0.00136 0.00494
O4 -0.00155 0.00321 0.01004
O5 0.00094 0.00017 0.00866
O6 -0.00654 0.00589 0.01002
O7 -0.00586 0.01949 0.02427
O8 0.00243 -0.00347 0.00722
O9 0.00809 0.00464 0.01185
O10 0.00151 0.00005 0.00728
O11 -0.00168 0.01062 0.01001
O12 -0.00432 0.00056 0.01150
O13 0.00041 -0.00977 -0.00591
O14 0.00033 0.01929 0.01195
O15 0.02520 0.01630 0.02075
O16 -0.00578 0.01054 0.01479
O17 0.00439 0.00835 0.00982
O18 -0.00496 -0.00178 -0.00526
O19 0.00715 -0.00275 -0.01015
O20 0.00493 -0.06549 -0.10300
O21 -0.00105 -0.00998 -0.00370
O22 0.00635 -0.00151 0.00232
O23 -0.00002 -0.00682 0.00295
O24 0.01168 0.00568 0.02453
O25 0.00034 -0.00186 0.01154
O26 0.00297 0.01807 0.01932
O27 -0.00337 0.00348 0.00663
Ti1 -0.00704 -0.01343 -0.02776
Ti2 -0.01060 -0.02146 0.01935
Ti3 -0.00530 0.00271 -0.00446
Ti4 -0.01652 0.02024 0.00805
Ti5 0.00055 0.02108 -0.04191
Ti6 0.00580 -0.00957 -0.03579
Ti7 -0.01644 0.00347 -0.01983
Ti8 0.00282 -0.02734 -0.02673
Ti9 -0.00700 -0.01322 -0.01698
Sr1 -0.00045 0.00934 -0.00448
Sr2 0.00074 0.00620 0.02181
Sr3 0.00159 -0.00509 0.00600
Sr4 0.00401 -0.00538 0.00783
Sr5 -0.00148 -0.00346 -0.00264
Hg1 0.00449 0.00237 -0.00184
Hg2 -0.00032 0.00320 -0.00409
Hg3 0.00041 -0.00118 -0.00495
Pb1 -0.00067 0.00882 0.00304

O20 moved by -0.00003 -0.00018 -0.01500
O1 0.00785 -0.00341 -0.00743
O2 -0.00156 -0.00889 -0.00218
O3 0.00398 0.00640 0.00125
O4 0.00576 0.00411 -0.00762
O5 -0.00038 -0.00229 -0.00208
O6 -0.00077 0.00619 -0.00097
O7 0.02970 -0.00852 -0.02219
O8 0.00172 0.00184 0.00529
O9 0.00624 0.00787 0.00550
O10 0.00391 -0.00175 0.00154
O11 0.00058 -0.00349 -0.00402
O12 -0.01139 0.00593 -0.00658
O13 0.00105 0.00950 0.01635
O14 0.00124 -0.02385 0.00168
O15 -0.01451 -0.01508 -0.01319
O16 0.02443 -0.01473 -0.01836
O17 0.00327 -0.00890 0.00314
O18 0.00237 0.00144 0.01975
O19 0.00378 0.00848 0.01615
O20 -0.00079 0.05295 0.11534
O21 0.00276 0.00578 0.02138
O22 0.00279 0.00357 0.00153
O23 0.00278 0.00357 0.00807
O24 -0.01214 -0.01593 -0.00086
O25 -0.00400 -0.00019 0.00122
O26 0.00160 0.01644 0.00075
O27 -0.00418 0.00393 -0.00809
Ti1 -0.01242 -0.02018 0.01707
Ti2 -0.01451 0.01756 -0.03995
Ti3 -0.00507 0.00397 -0.02193
Ti4 -0.01618 -0.01013 -0.07045
Ti5 -0.00372 0.01344 -0.00972
Ti6 0.00377 -0.00722 -0.00350
Ti7 -0.01557 0.00509 -0.00279
Ti8 0.00257 -0.02277 -0.00498
Ti9 -0.00877 -0.00485 -0.01655
Sr1 0.00111 -0.00530 0.01704
Sr2 0.00312 -0.00225 -0.01220
Sr3 0.00267 0.00243 -0.00353
Sr4 0.00363 0.00013 -0.00566
Sr5 -0.00081 0.00042 0.00586
Hg1 0.00432 0.00158 0.00981
Hg2 -0.00171 0.00080 0.00541
Hg3 0.00128 0.00197 0.00774
Pb1 0.00019 -0.00570 0.00293

O21 moved by 0.01500 -0.00001 0.00001
O1 0.00328 -0.00425 0.00632
O2 -0.00156 -0.00071 0.00794
O3 0.00555 0.00393 0.00572
O4 0.00070 0.00322 0.00271
O5 0.00030 0.00107 0.00553
O6 -0.00523 0.00549 0.00838
O7 0.01382 0.00517 -0.00178
O8 0.00971 0.01645 0.02651
O9 0.03042 0.00269 0.01656
O10 0.00056 -0.00502 0.01059
O11 -0.00069 0.00336 0.00319
O12 -0.00490 0.00458 0.00611
O13 0.10284 0.00565 -0.01690
O14 0.01183 -0.03134 0.00669
O15 0.00392 0.00028 0.00093
O16 0.00239 -0.00233 -0.00003
O17 0.00992 0.02202 0.02418
O18 -0.00382 0.00100 0.00313
O19 0.00790 0.00215 0.00002
O20 0.00732 -0.03570 0.00464
O21 -0.18450 0.02492 -0.08601
O22 0.00239 0.00060 0.00405
O23 0.00146 -0.00243 0.00570
O24 0.02043 -0.00907 0.02896
O25 -0.00012 -0.00234 0.01020
O26 0.00279 0.01785 0.01269
O27 -0.00212 0.00270 0.00346
Ti1 -0.01021 -0.02460 -0.00714
Ti2 -0.01142 0.01950 0.00286
Ti3 -0.00402 -0.00776 -0.01561
Ti4 0.03115 -0.01273 0.02095
Ti5 -0.00466 0.02013 -0.03678
Ti6 0.00419 -0.00876 -0.02601
Ti7 -0.01607 0.00353 -0.01725
Ti8 0.00118 -0.02262 -0.02581
Ti9 -0.04462 -0.00385 -0.02456
Sr1 0.00494 0.00073 0.01003
Sr2 -0.00042 -0.00475 0.01100
Sr3 0.00889 0.00275 0.00560
Sr4 0.00231 -0.00114 0.00857
Sr5 -0.00072 -0.00219 -0.00263
Hg1 0.00449 0.00140 -0.00081
Hg2 -0.00054 0.00284 -0.00133
Hg3 0.00054 0.00278 -0.00036
Pb1 0.00046 0.00472 -0.00023

O21 moved by -0.01500 0.00001 -0.00001
O1 0.00748 -0.00228 -0.00226
O2 -0.00201 -0.00657 0.00138
O3 0.00137 0.00376 0.00047
O4 0.00348 0.00408 -0.00030
O5 0.00024 -0.00313 0.00103
O6 -0.00210 0.00657 0.00072
O7 0.01039 0.00548 0.00353
O8 -0.00576 -0.01755 -0.01366
O9 -0.01556 0.00980 0.00097
O10 0.00466 0.00321 -0.00164
O11 -0.00040 0.00369 0.00275
O12 -0.01077 0.00194 -0.00118
O13 -0.10135 -0.00609 0.02761
O14 -0.01030 0.02634 0.00684
O15 0.00638 0.00065 0.00642
O16 0.01613 -0.00166 -0.00319
O17 -0.00202 -0.02302 -0.01129
O18 0.00110 -0.00117 0.01127
O19 0.00314 0.00373 0.00581
O20 -0.00260 0.02409 0.00778
O21 0.18942 -0.03096 0.10831
O22 0.00683 0.00141 -0.00027
O23 0.00128 -0.00090 0.00523
O24 -0.02101 -0.00094 -0.00538
O25 -0.00353 0.00026 0.00258
O26 0.00180 0.01662 0.00752
O27 -0.00547 0.00473 -0.00488
Ti1 -0.00927 -0.00914 -0.00345
Ti2 -0.01374 -0.02422 -0.02352
Ti3 -0.00638 0.01449 -0.01051
Ti4 -0.06906 0.02616 -0.08989
Ti5 0.00163 0.01436 -0.01479
Ti6 0.00536 -0.00809 -0.01331
Ti7 -0.01596 0.00510 -0.00539
Ti8 0.00420 -0.02744 -0.00605
Ti9 0.03016 -0.01462 -0.00818
Sr1 -0.00451 0.00360 0.00223
Sr2 0.00455 0.00891 -0.00146
Sr3 -0.00487 -0.00588 -0.00301
Sr4 0.00569 -0.00432 -0.00661
Sr5 -0.00158 -0.00086 0.00587
Hg1 0.00432 0.00250 0.00871
Hg2 -0.00148 0.00118 0.00265
Hg3 0.00115 -0.00192 0.00312
Pb1 -0.00099 -0.00197 0.00740

O21 moved by 0.00476 0.01422 0.00000
O1 0.00595 -0.00322 0.00137
O2 -0.00154 -0.00565 0.00391
O3 0.00472 0.00528 0.00560
O4 0.00227 0.00509 0.00133
O5 0.00012 -0.00247 0.00332
O6 -0.00354 0.00564 0.00405
O7 0.01245 0.00970 0.00074
O8 0.01461 0.00522 0.02760
O9 0.01040 0.00446 0.00683
O10 0.00034 -0.00061 -0.00202
O11 -0.00052 0.00663 0.00142
O12 -0.00706 0.00523 0.00422
O13 0.02612 -0.01118 0.00494
O14 -0.01298 0.01780 0.00271
O15 0.00494 0.00827 0.00362
O16 0.00919 -0.00181 -0.01341
O17 0.01629 0.00851 0.02744
O18 -0.00298 0.00748 0.00736
O19 0.00635 0.00682 0.00365
O20 -0.01280 0.01590 -0.00225
O21 -0.03215 -0.10009 -0.00029
O22 0.00364 0.00196 0.00342
O23 0.00169 0.00216 0.00555
O24 -0.00007 -0.00519 0.00976
O25 -0.00176 -0.00082 0.00597
O26 0.00240 0.01879 0.01037
O27 -0.00380 0.00425 -0.00144
Ti1 -0.00948 -0.02581 -0.00583
Ti2 -0.01262 -0.02521 -0.01605
Ti3 -0.00379 -0.00915 -0.01674
Ti4 -0.00999 0.03972 -0.02818
Ti5 -0.00473 0.01663 -0.02201
Ti6 0.00395 -0.00911 -0.01981
Ti7 -0.01651 0.00473 -0.01265
Ti8 0.00179 -0.02399 -0.01339
Ti9 -0.00524 0.01686 -0.01378
Sr1 0.00256 0.00494 0.00239
Sr2 -0.00202 -0.00428 0.00642
Sr3 0.00433 0.00315 0.00246
Sr4 0.00572 0.00212 -0.00177
Sr5 -0.00068 0.00047 0.00071
Hg1 0.00459 0.00346 0.00292
Hg2 -0.00097 0.00100 0.00055
Hg3 0.00112 -0.00152 0.00273
Pb1 -0.00027 -0.00224 0.00623

O21 moved by -0.00476 -0.01422 0.00000
O1 0.00478 -0.00333 0.00272
O2 -0.00202 -0.00161 0.00541
O3 0.00217 0.00242 0.00053
O4 0.00191 0.00220 0.00112
O5 0.00043 0.00037 0.00323
O6 -0.00377 0.00644 0.00500
O7 0.01176 0.00092 0.00107
O8 -0.01030 -0.00674 -0.01457
O9 0.00382 0.00813 0.01050
O10 0.00508 -0.00105 0.01089
O11 -0.00056 0.00044 0.00460
O12 -0.00862 0.00127 0.00075
O13 -0.02462 0.01068 0.00569
O14 0.01480 -0.02254 0.01094
O15 0.00529 -0.00744 0.00379
O16 0.00915 -0.00218 0.01003
O17 -0.00876 -0.00925 -0.01483
O18 0.00027 -0.00759 0.00694
O19 0.00467 -0.00093 0.00213
O20 0.01707 -0.02762 0.01437
O21 0.03369 0.09662 0.01712
O22 0.00562 0.00007 0.00031
O23 0.00105 -0.00556 0.00531
O24 -0.00005 -0.00492 0.01413
O25 -0.00191 -0.00124 0.00677
O26 0.00219 0.01567 0.00983
O27 -0.00377 0.00316 0.00003
Ti1 -0.01002 -0.00782 -0.00489
Ti2 -0.01254 0.02049 -0.00461
Ti3 -0.00659 0.01590 -0.00921
Ti4 -0.02225 -0.02880 -0.03393
Ti5 0.00158 0.01797 -0.02965
Ti6 0.00561 -0.00771 -0.01953
Ti7 -0.01552 0.00387 -0.00993
Ti8 0.00363 -0.02615 -0.01833
Ti9 -0.01056 -0.03498 -0.02001
Sr1 -0.00195 -0.00072 0.00964
Sr2 0.00616 0.00874 0.00305
Sr3 -0.00075 -0.00703 0.00031
Sr4 0.00196 -0.00748 0.00397
Sr5 -0.00161 -0.00354 0.00253
Hg1 0.00422 0.00048 0.00500
Hg2 -0.00105 0.00301 0.00077
Hg3 0.00057 0.00233 0.00001
Pb1 -0.00025 0.00504 0.00099

O21 moved by 0.00003 0.00018 0.01500
O1 0.00042 -0.00570 0.01156
O2 -0.00211 0.00178 0.01272
O3 0.00631 0.00512 0.01027
O4 0.00070 0.00462 0.00640
O5 0.00067 0.00250 0.00928
O6 -0.00704 0.00521 0.01346
O7 0.01454 0.00724 -0.00595
O8 0.02127 0.02298 0.02846
O9 0.02537 -0.00053 0.02332
O10 0.00584 -0.01474 0.02398
O11 -0.00097 0.00195 0.00491
O12 -0.00475 0.00544 0.01053
O13 0.02391 0.00595 -0.02968
O14 0.00670 -0.02037 -0.00442
O15 0.00054 0.00028 -0.00339
O16 0.00333 -0.01478 0.02910
O17 0.01917 0.02839 0.02605
O18 -0.00508 0.00077 -0.00079
O19 0.00856 0.00477 -0.00404
O20 0.00690 -0.03020 -0.00607
O21 -0.09403 0.01892 -0.16211
O22 0.00205 0.00134 0.00830
O23 0.00109 -0.00430 0.00716
O24 0.01547 -0.01055 0.03047
O25 0.00140 -0.00389 0.01533
O26 0.00319 0.01937 0.01579
O27 -0.00094 0.00145 0.00786
Ti1 -0.01023 -0.02693 -0.00723
Ti2 -0.01114 0.01293 0.01191
Ti3 -0.00382 -0.01223 -0.01611
Ti4 0.01072 -0.00979 0.05461
Ti5 0.00494 0.02306 -0.04966
Ti6 0.00430 -0.00906 -0.03473
Ti7 -0.01618 0.00207 -0.02641
Ti8 0.00220 -0.02062 -0.03687
Ti9 -0.05284 0.00152 -0.00414
Sr1 0.00602 -0.00722 0.00713
Sr2 0.00194 0.00321 0.01812
Sr3 0.00513 0.00391 0.01469
Sr4 0.00558 -0.00793 0.00862
Sr5 -0.00161 -0.00349 -0.00734
Hg1 0.00427 0.00070 -0.00531
Hg2 -0.00004 0.00352 -0.00428
Hg3 -0.00051 0.00559 -0.00110
Pb1 -0.00120 0.00773 -0.00043

O21 moved by -0.00003 -0.00018 -0.01500
O1 0.01034 -0.00083 -0.00749
O2 -0.00145 -0.00907 -0.00340
O3 0.00061 0.00255 -0.00408
O4 0.00351 0.00269 -0.00399
O5 -0.00012 -0.00456 -0.00272
O6 -0.00029 0.00686 -0.00436
O7 0.00968 0.00345 0.00762
O8 -0.01678 -0.02385 -0.01554
O9 -0.01073 0.01298 -0.00569
O10 -0.00042 0.01268 -0.01470
O11 -0.00012 0.00508 0.00100
O12 -0.01095 0.00109 -0.00559
O13 -0.02242 -0.00649 0.04045
O14 -0.00522 0.01587 0.01780
O15 0.00972 0.00069 0.01067
O16 0.01513 0.01111 -0.03298
O17 -0.01170 -0.02965 -0.01331
O18 0.00240 -0.00098 0.01527
O19 0.00244 0.00109 0.00993
O20 -0.00223 0.01836 0.01866
O21 0.10002 -0.02515 0.18296
O22 0.00717 0.00067 -0.00450
O23 0.00165 0.00100 0.00380
O24 -0.01587 0.00051 -0.00692
O25 -0.00505 0.00179 -0.00252
O26 0.00140 0.01510 0.00444
O27 -0.00664 0.00600 -0.00929
Ti1 -0.00925 -0.00686 -0.00328
Ti2 -0.01401 -0.01773 -0.03257
Ti3 -0.00660 0.01910 -0.01008
Ti4 -0.04948 0.02316 -0.12194
Ti5 -0.00815 0.01142 -0.00192
Ti6 0.00525 -0.00780 -0.00459
Ti7 -0.01585 0.00657 0.00374
Ti8 0.00323 -0.02943 0.00504
Ti9 0.03811 -0.02004 -0.02843
Sr1 -0.00557 0.01161 0.00533
Sr2 0.00203 0.00094 -0.00859
Sr3 -0.00095 -0.00674 -0.01214
Sr4 0.00244 0.00231 -0.00696
Sr5 -0.00068 0.00045 0.01059
Hg1 0.00454 0.00321 0.01323
Hg2 -0.00198 0.00050 0.00559
Hg3 0.00218 -0.00469 0.00391
Pb1 0.00070 -0.00502 0.00752

O22 moved by 0.01500 -0.00001 0.00001
O1 0.00399 -0.00511 0.00679
O2 0.00141 0.03063 0.00319
O3 0.09789 -0.00251 0.01849
O4 0.00518 0.00309 -0.00358
O5 0.00065 -0.00059 0.00255
O6 0.01362 0.01606 -0.01571
O7 0.01559 0.00727 -0.00628
O8 0.00231 -0.00135 0.00319
O9 0.00515 0.00695 0.00278
O10 0.00465 -0.00016 -0.00061
O11 0.00010 0.00067 -0.00027
O12 -0.00983 0.00463 -0.00124
O13 0.00493 -0.00055 0.00135
O14 0.00070 -0.00718 0.00283
O15 0.00183 0.00255 -0.00253
O16 0.00863 -0.00364 0.00360
O17 0.01905 -0.02852 -0.01604
O18 -0.01297 0.00582 -0.00909
O19 0.03746 0.00971 -0.01275
O20 0.00241 -0.00491 0.00790
O21 -0.00129 -0.00250 0.00639
O22 -0.18611 -0.03706 0.10370
O23 0.00988 0.03185 0.01171
O24 0.00241 -0.00511 0.01595
O25 -0.00466 -0.00204 0.01231
O26 0.00373 -0.00545 -0.00400
O27 -0.00156 0.00421 0.00232
Ti1 -0.01083 -0.01719 0.00484
Ti2 -0.01155 -0.00715 0.00687
Ti3 -0.00060 0.00715 -0.02916
Ti4 -0.01627 0.02051 -0.02740
Ti5 -0.00294 -0.00802 -0.04385
Ti6 0.00439 0.00264 -0.01527
Ti7 0.00698 0.00494 -0.03530
Ti8 -0.00492 -0.02469 -0.00657
Ti9 -0.00793 -0.00843 -0.00787
Sr1 0.00033 0.00134 0.00892
Sr2 0.00184 -0.00218 0.00668
Sr3 0.00186 0.00042 0.00750
Sr4 0.01095 0.00397 -0.00057
Sr5 -0.00060 0.00093 -0.00484
Hg1 0.00559 -0.00152 0.00786
Hg2 -0.00231 0.00367 -0.00225
Hg3 0.00161 0.00136 0.00663
Pb1 -0.00072 0.00546 -0.00918

O22 moved by -0.01500 0.00001 -0.00001
O1 0.00675 -0.00145 -0.00273
O2 -0.00525 -0.03803 0.00625
O3 -0.09011 0.01013 -0.01240
O4 -0.00098 0.00422 0.00604
O5 -0.00010 -0.00151 0.00401
O6 -0.02069 -0.00389 0.02460
O7 0.00856 0.00336 0.00811
O8 0.00181 -0.00015 0.00945
O9 0.00928 0.00556 0.01473
O10 0.00074 -0.00158 0.00952
O11 -0.00119 0.00641 0.00627
O12 -0.00587 0.00186 0.00619
O13 -0.00371 0.00006 0.00937
O14 0.00088 0.00261 0.01078
O15 0.00851 -0.00167 0.01000
O16 0.00973 -0.00021 -0.00713
O17 -0.01134 0.02813 0.02916
O18 0.01075 -0.00595 0.02347
O19 -0.02700 -0.00396 0.01890
O20 0.00207 -0.00678 0.00436
O21 0.00314 -0.00190 0.01149
O22 0.19598 0.03948 -0.10000
O23 -0.00707 -0.03566 -0.00092
O24 -0.00274 -0.00493 0.00771
O25 0.00118 -0.00005 0.00081
O26 0.00069 0.03977 0.02421
O27 -0.00605 0.00320 -0.00378
Ti1 -0.00866 -0.01646 -0.01553
Ti2 -0.01356 0.00242 -0.02781
Ti3 -0.01423 -0.00206 0.00652
Ti4 -0.01639 -0.00957 -0.03518
Ti5 -0.00016 0.04277 -0.00760
Ti6 0.00519 -0.01948 -0.02404
Ti7 -0.03619 0.00473 0.00810
Ti8 0.01023 -0.02537 -0.02528
Ti9 -0.00783 -0.00965 -0.02608
Sr1 0.00033 0.00276 0.00298
Sr2 0.00199 0.00611 0.00289
Sr3 0.00241 -0.00303 -0.00518
Sr4 -0.00294 -0.00886 0.00342
Sr5 -0.00208 -0.00356 0.00801
Hg1 0.00322 0.00544 0.00006
Hg2 0.00016 0.00026 0.00355
Hg3 0.00008 -0.00052 -0.00388
Pb1 0.00051 -0.00304 0.01659

O22 moved by 0.00476 0.01422 0.00000
O1 0.00707 0.00403 0.00488
O2 0.01593 0.04620 -0.00883
O3 0.04212 -0.00949 0.01387
O4 0.00319 0.00425 -0.00030
O5 0.00023 0.00064 0.00218
O6 0.00376 0.01147 -0.00573
O7 0.01479 0.00697 -0.00510
O8 0.00197 0.00002 0.00496
O9 0.00583 0.00644 0.00475
O10 0.00386 -0.00081 0.00125
O11 -0.00042 0.00014 0.00021
O12 -0.00869 0.00486 0.00037
O13 0.00234 0.00226 0.00586
O14 0.00050 -0.00790 0.00456
O15 0.00246 0.00187 -0.00100
O16 0.00624 0.00892 0.00078
O17 -0.00249 -0.00742 0.01461
O18 -0.00577 0.00281 -0.01449
O19 0.02707 0.00706 -0.00973
O20 0.00234 -0.00047 0.00425
O21 -0.00017 -0.00122 0.00845
O22 -0.09190 -0.10677 0.06618
O23 0.01451 0.03650 0.00707
O24 0.00155 0.00027 0.01427
O25 -0.00626 -0.00594 -0.00196
O26 -0.00291 0.00973 0.01419
O27 -0.00341 0.00716 0.00289
Ti1 -0.01000 -0.01694 0.00149
Ti2 -0.01040 -0.00421 0.00502
Ti3 0.00072 0.03251 -0.02934
Ti4 -0.01779 -0.00049 -0.03176
Ti5 -0.00229 -0.01968 -0.04610
Ti6 0.00289 -0.00966 -0.01826
Ti7 -0.01250 0.02585 -0.01839
Ti8 -0.00007 -0.02502 -0.00734
Ti9 -0.00707 -0.00810 -0.01313
Sr1 0.00024 0.00059 0.00780
Sr2 0.00191 -0.00285 0.00778
Sr3 0.00157 0.00182 0.00438
Sr4 0.00881 0.00674 0.00056
Sr5 0.00232 -0.00414 -0.00044
Hg1 0.00508 -0.00172 0.00885
Hg2 -0.00227 0.00583 -0.00351
Hg3 0.00109 0.00205 0.00398
Pb1 0.00401 -0.00420 -0.00006

O22 moved by -0.00476 -0.01422 0.00000
O1 0.00382 -0.01045 -0.00091
O2 -0.01910 -0.05277 0.01760
O3 -0.03522 0.01708 -0.00762
O4 0.00101 0.00308 0.00273
O5 0.00030 -0.00277 0.00435
O6 -0.01116 0.00056 0.01496
O7 0.00938 0.00368 0.00689
O8 0.00215 -0.00153 0.00767
O9 0.00860 0.00605 0.01277
O10 0.00151 -0.00094 0.00769
O11 -0.00067 0.00695 0.00578
O12 -0.00702 0.00166 0.00454
O13 -0.00111 -0.00276 0.00489
O14 0.00108 0.00328 0.00906
O15 0.00784 -0.00096 0.00842
O16 0.01206 -0.01290 -0.00419
O17 0.01022 0.00636 -0.00190
O18 0.00322 -0.00286 0.02897
O19 -0.01613 -0.00129 0.01561
O20 0.00214 -0.01119 0.00808
O21 0.00201 -0.00319 0.00946
O22 0.10203 0.10891 -0.06374
O23 -0.01228 -0.04075 0.00398
O24 -0.00181 -0.01033 0.00947
O25 0.00271 0.00383 0.01503
O26 0.00749 0.02490 0.00608
O27 -0.00424 0.00030 -0.00440
Ti1 -0.00947 -0.01672 -0.01213
Ti2 -0.01476 -0.00062 -0.02580
Ti3 -0.01308 -0.02582 0.00497
Ti4 -0.01482 0.01166 -0.03091
Ti5 -0.00089 0.05436 -0.00536
Ti6 0.00667 -0.00732 -0.02096
Ti7 -0.01877 -0.01739 -0.00557
Ti8 0.00546 -0.02502 -0.02452
Ti9 -0.00869 -0.00995 -0.02085
Sr1 0.00042 0.00351 0.00410
Sr2 0.00191 0.00672 0.00173
Sr3 0.00271 -0.00441 -0.00203
Sr4 -0.00072 -0.01156 0.00236
Sr5 -0.00485 0.00154 0.00361
Hg1 0.00372 0.00568 -0.00084
Hg2 0.00019 -0.00197 0.00484
Hg3 0.00059 -0.00123 -0.00125
Pb1 -0.00438 0.00656 0.00735

O22 moved by 0.00003 0.00018 0.01500
O1 0.00856 -0.00376 -0.00685
O2 -0.00835 -0.03870 -0.00402
O3 -0.02641 0.01000 -0.02815
O4 -0.00169 0.00482 0.00913
O5 -0.00079 -0.00421 0.00495
O6 -0.01637 -0.00515 0.02638
O7 0.00623 0.00205 0.01425
O8 0.00166 0.00078 0.01209
O9 0.01325 0.00415 0.02224
O10 -0.00113 -0.00295 0.01476
O11 -0.00099 0.01021 0.01091
O12 -0.00529 0.00211 0.00833
O13 -0.00296 0.00208 0.01586
O14 0.00135 0.00314 0.01628
O15 0.01108 -0.00265 0.01393
O16 0.01415 -0.00244 -0.01020
O17 -0.01726 0.02939 0.02579
O18 -0.00139 -0.01849 0.04786
O19 -0.02023 -0.00589 0.02004
O20 0.00227 -0.00747 0.00648
O21 0.00304 -0.00126 0.01530
O22 0.10508 0.03388 -0.21791
O23 -0.00192 -0.02430 -0.00900
O24 -0.00380 -0.00294 0.00340
O25 0.01434 -0.00938 0.05052
O26 -0.00604 0.04843 0.02985
O27 -0.00623 0.00488 -0.00711
Ti1 -0.00724 -0.01861 -0.02355
Ti2 -0.01942 0.00576 -0.03783
Ti3 0.00594 0.00081 0.02811
Ti4 -0.01586 -0.01174 -0.03578
Ti5 -0.00144 0.03754 0.00156
Ti6 0.00458 -0.02473 -0.02429
Ti7 -0.02786 0.00214 0.04384
Ti8 0.00182 -0.01966 -0.04106
Ti9 -0.00779 -0.00954 -0.03685
Sr1 0.00022 0.00301 -0.00004
Sr2 0.00260 0.00691 0.00246
Sr3 0.00328 -0.00387 -0.00968
Sr4 0.00420 -0.00342 0.01606
Sr5 -0.00152 0.00166 0.01536
Hg1 0.00351 0.00690 0.00016
Hg2 -0.00306 -0.00555 0.00318
Hg3 0.00046 -0.00127 -0.00781
Pb1 -0.00258 0.00726 0.02102

O22 moved by -0.00003 -0.00018 -0.01500
O1 0.00214 -0.00285 0.01106
O2 0.00467 0.03150 0.01368
O3 0.03386 -0.00242 0.03497
O4 0.00590 0.00246 -0.00671
O5 0.00137 0.00217 0.00163
O6 0.00917 0.01737 -0.01761
O7 0.01795 0.00858 -0.01242
O8 0.00247 -0.00228 0.00051
O9 0.00112 0.00838 -0.00487
O10 0.00654 0.00123 -0.00590
O11 -0.00010 -0.00319 -0.00496
O12 -0.01042 0.00437 -0.00337
O13 0.00424 -0.00254 -0.00518
O14 0.00023 -0.00775 -0.00271
O15 -0.00077 0.00355 -0.00654
O16 0.00420 -0.00132 0.00665
O17 0.02470 -0.02990 -0.01291
O18 -0.00131 0.01786 -0.03256
O19 0.03114 0.01171 -0.01398
O20 0.00222 -0.00422 0.00571
O21 -0.00124 -0.00312 0.00253
O22 -0.09734 -0.03247 0.22369
O23 0.00478 0.02118 0.01975
O24 0.00348 -0.00705 0.02025
O25 -0.01846 0.00752 -0.03887
O26 0.01077 -0.01459 -0.00996
O27 -0.00132 0.00253 0.00576
Ti1 -0.01225 -0.01500 0.01292
Ti2 -0.00589 -0.01047 0.01705
Ti3 -0.02008 0.00452 -0.05220
Ti4 -0.01682 0.02272 -0.02666
Ti5 -0.00165 -0.00315 -0.05326
Ti6 0.00499 0.00813 -0.01510
Ti7 0.00055 0.00796 -0.07141
Ti8 0.00357 -0.03048 0.00940
Ti9 -0.00795 -0.00856 0.00301
Sr1 0.00044 0.00109 0.01197
Sr2 0.00125 -0.00300 0.00718
Sr3 0.00100 0.00126 0.01206
Sr4 0.00411 -0.00116 -0.01290
Sr5 -0.00096 -0.00439 -0.01225
Hg1 0.00531 -0.00302 0.00773
Hg2 0.00093 0.00949 -0.00211
Hg3 0.00123 0.00212 0.01061
Pb1 0.00226 -0.00480 -0.01369

O23 moved by 0.01500 -0.00001 0.00001
O1 0.01269 -0.00687 -0.00561
O2 0.00034 -0.00542 0.00267
O3 0.01062 -0.00458 0.00772
O4 0.00256 0.00343 0.00080
O5 0.00139 -0.00071 0.00319
O6 -0.00314 0.00595 0.00411
O7 0.01274 0.00521 0.00056
O8 0.00212 -0.00079 0.00611
O9 0.00707 0.00645 0.00867
O10 0.00293 -0.00085 0.00396
O11 -0.00046 0.00329 0.00279
O12 -0.00824 0.00331 0.00228
O13 0.00097 -0.00011 0.00543
O14 0.00244 -0.00296 0.00605
O15 0.00496 0.00054 0.00304
O16 0.02001 0.01236 -0.00450
O17 0.00735 0.00139 0.00648
O18 0.00323 0.00918 0.02002
O19 0.01915 -0.00578 -0.00891
O20 0.00252 -0.00468 0.00476
O21 0.00100 -0.00189 0.00865
O22 0.01306 0.01242 -0.00165
O23 -0.05960 -0.00298 0.00145
O24 0.00482 -0.02004 0.01419
O25 -0.00184 -0.00067 0.00603
O26 0.00228 0.01716 0.00942
O27 0.00096 0.00890 0.01327
Ti1 -0.00971 -0.01669 -0.00465
Ti2 -0.02001 -0.00285 -0.00800
Ti3 0.01164 0.00262 -0.01272
Ti4 -0.02197 0.00420 -0.03078
Ti5 0.01652 0.01718 -0.02382
Ti6 -0.00122 -0.00977 -0.01694
Ti7 -0.02308 0.00437 -0.00971
Ti8 0.00254 -0.02534 -0.01530
Ti9 -0.00786 -0.00888 -0.01633
Sr1 0.00029 0.00199 0.00626
Sr2 0.00584 0.00182 0.00470
Sr3 0.00301 -0.00149 0.00101
Sr4 0.00333 -0.00213 0.00029
Sr5 -0.00157 -0.00125 0.00130
Hg1 0.00504 0.00141 0.00400
Hg2 0.00159 0.00258 0.00076
Hg3 0.00088 0.00042 0.00185
Pb1 -0.02717 0.00048 -0.00293

O23 moved by -0.01500 0.00001 -0.00001
O1 -0.00196 0.00019 0.00949
O2 -0.00383 -0.00148 0.00680
O3 -0.00368 0.01246 -0.00161
O4 0.00165 0.00389 0.00161
O5 -0.00083 -0.00141 0.00335
O6 -0.00419 0.00613 0.00495
O7 0.01143 0.00544 0.00122
O8 0.00201 -0.00073 0.00648
O9 0.00733 0.00606 0.00876
O10 0.00247 -0.00089 0.00493
O11 -0.00063 0.00377 0.00317
O12 -0.00748 0.00320 0.00262
O13 0.00029 -0.00039 0.00525
O14 -0.00089 -0.00163 0.00755
O15 0.00534 0.00037 0.00434
O16 -0.00148 -0.01666 0.00107
O17 0.00032 -0.00273 0.00620
O18 -0.00620 -0.00921 -0.00559
O19 -0.00807 0.01199 0.01510
O20 0.00198 -0.00708 0.00759
O21 0.00081 -0.00251 0.00920
O22 -0.00391 -0.01013 0.00536
O23 0.06247 -0.00031 0.00938
O24 -0.00536 0.00979 0.00946
O25 -0.00182 -0.00139 0.00673
O26 0.00232 0.01733 0.01078
O27 -0.00839 -0.00159 -0.01487
Ti1 -0.00977 -0.01696 -0.00594
Ti2 -0.00506 -0.00198 -0.01281
Ti3 -0.02203 0.00399 -0.01338
Ti4 -0.01063 0.00712 -0.03177
Ti5 -0.01972 0.01752 -0.02766
Ti6 0.01076 -0.00706 -0.02227
Ti7 -0.00893 0.00406 -0.01285
Ti8 0.00286 -0.02474 -0.01645
Ti9 -0.00789 -0.00920 -0.01754
Sr1 0.00037 0.00212 0.00566
Sr2 -0.00203 0.00205 0.00490
Sr3 0.00125 -0.00111 0.00138
Sr4 0.00432 -0.00313 0.00197
Sr5 -0.00072 -0.00179 0.00195
Hg1 0.00377 0.00253 0.00394
Hg2 -0.00360 0.00139 0.00063
Hg3 0.00081 0.00041 0.00091
Pb1 0.02658 0.00228 0.00997

O23 moved by 0.00476 0.01422 0.00000
O1 -0.00959 -0.00447 0.01750
O2 0.00666 0.05154 0.02548
O3 -0.01350 0.02059 -0.01288
O4 0.00029 0.00119 0.00580
O5 0.00160 0.00364 0.00695
O6 -0.00448 0.00979 0.00432
O7 0.00903 0.00207 0.00699
O8 0.00202 0.00023 0.00729
O9 0.00753 0.00747 0.01022
O10 0.00218 0.00032 0.00603
O11 -0.00088 0.00423 0.00470
O12 -0.00550 0.00075 0.00791
O13 0.00164 0.00359 0.00228
O14 0.00212 0.00407 0.01307
O15 0.00969 -0.00342 0.00910
O16 0.04756 0.03253 -0.02276
O17 0.00150 0.06215 0.01880
O18 0.02186 0.00469 0.04230
O19 -0.01668 0.00151 0.01973
O20 0.00241 -0.01465 0.00088
O21 0.00027 0.00200 0.00635
O22 0.03974 0.03278 -0.02148
O23 -0.01936 -0.25527 -0.06462
O24 -0.02917 0.02725 -0.00959
O25 -0.00237 0.00268 0.00296
O26 0.00304 0.00724 0.00674
O27 0.00714 -0.00051 0.02554
Ti1 -0.00970 -0.01414 -0.01368
Ti2 -0.01919 0.00998 -0.03150
Ti3 -0.00100 0.02584 -0.00532
Ti4 -0.01780 -0.01994 -0.00677
Ti5 -0.00582 0.02880 -0.03355
Ti6 0.00420 0.00196 -0.03326
Ti7 -0.01876 -0.01739 0.01303
Ti8 0.00353 -0.02963 -0.01779
Ti9 -0.00789 -0.01515 -0.01890
Sr1 0.00043 0.00278 0.00467
Sr2 0.00311 0.01514 0.01208
Sr3 0.00325 -0.00456 -0.00517
Sr4 0.00231 -0.01748 0.00403
Sr5 -0.00065 -0.01291 0.00098
Hg1 0.00523 0.00018 -0.00196
Hg2 0.00141 0.01089 0.00400
Hg3 0.00044 0.00094 -0.00049
Pb1 -0.00782 0.03065 0.00993

O23 moved by -0.00476 -0.01422 0.00000
O1 0.02044 -0.00176 -0.01342
O2 -0.01040 -0.05966 -0.01655
O3 0.02039 -0.01311 0.01899
O4 0.00391 0.00612 -0.00335
O5 -0.00103 -0.00566 -0.00036
O6 -0.00277 0.00227 0.00466
O7 0.01512 0.00855 -0.00517
O8 0.00210 -0.00168 0.00534
O9 0.00690 0.00503 0.00727
O10 0.00320 -0.00208 0.00290
O11 -0.00021 0.00281 0.00130
O12 -0.01020 0.00575 -0.00295
O13 -0.00050 -0.00406 0.00856
O14 -0.00051 -0.00872 0.00054
O15 0.00067 0.00430 -0.00170
O16 -0.03003 -0.03698 0.01981
O17 0.00617 -0.06228 -0.00573
O18 -0.02414 -0.00526 -0.02734
O19 0.02756 0.00384 -0.01402
O20 0.00207 0.00321 0.01142
O21 0.00165 -0.00639 0.01165
O22 -0.02974 -0.03019 0.02468
O23 0.02191 0.25183 0.07481
O24 0.02958 -0.03747 0.03385
O25 -0.00133 -0.00485 0.00979
O26 0.00154 0.02700 0.01342
O27 -0.01463 0.00835 -0.02700
Ti1 -0.00978 -0.01951 0.00299
Ti2 -0.00615 -0.01474 0.01069
Ti3 -0.01001 -0.01038 -0.01742
Ti4 -0.01481 0.03077 -0.05629
Ti5 0.00308 -0.00208 -0.02154
Ti6 0.00527 -0.01874 -0.00618
Ti7 -0.01354 0.02632 -0.03527
Ti8 0.00179 -0.02045 -0.01401
Ti9 -0.00786 -0.00292 -0.01514
Sr1 0.00023 0.00129 0.00721
Sr2 0.00073 -0.01153 -0.00202
Sr3 0.00105 0.00201 0.00747
Sr4 0.00531 0.01232 -0.00184
Sr5 -0.00163 0.00982 0.00243
Hg1 0.00359 0.00368 0.00993
Hg2 -0.00348 -0.00674 -0.00312
Hg3 0.00125 -0.00008 0.00323
Pb1 0.00727 -0.02796 -0.00253

O23 moved by 0.00003 0.00018 0.01500
O1 -0.00593 0.00300 0.01085
O2 0.00063 0.00991 0.01069
O3 0.00433 -0.00009 -0.00487
O4 0.00022 0.00177 0.00790
O5 0.00198 0.00398 0.00865
O6 -0.00415 0.00661 0.00624
O7 0.00864 0.00395 0.00936
O8 0.00187 -0.00006 0.01176
O9 0.01021 0.00595 0.01457
O10 0.00073 -0.00118 0.00933
O11 -0.00113 0.00564 0.00841
O12 -0.00476 0.00159 0.00996
O13 0.00028 -0.00114 0.00752
O14 0.00145 0.00405 0.01411
O15 0.00847 -0.00076 0.01211
O16 0.01229 -0.00616 -0.01486
O17 0.00184 0.02112 0.01210
O18 0.01607 0.01734 0.03003
O19 -0.01811 0.01596 0.01809
O20 0.00240 -0.00932 0.00353
O21 0.00112 -0.00211 0.01055
O22 0.01129 0.00080 -0.01274
O23 -0.00252 -0.07702 -0.10775
O24 -0.00609 -0.00854 -0.00438
O25 -0.00228 -0.00437 0.00892
O26 0.00292 0.01147 0.00775
O27 0.01685 0.01877 0.02599
Ti1 -0.00964 -0.01675 -0.02031
Ti2 -0.01467 0.00361 -0.03115
Ti3 -0.00485 -0.00166 0.01926
Ti4 -0.01527 -0.00014 -0.02640
Ti5 -0.00183 0.02309 0.00844
Ti6 -0.00130 -0.00135 -0.03542
Ti7 -0.01747 0.00027 -0.00463
Ti8 0.00080 -0.02673 -0.02627
Ti9 -0.00802 -0.01134 -0.02660
Sr1 0.00052 0.00258 0.00155
Sr2 0.00242 0.00920 0.00197
Sr3 0.00278 -0.00353 -0.00507
Sr4 0.00341 -0.00763 0.00651
Sr5 -0.00115 -0.00444 0.00662
Hg1 0.00574 -0.00023 -0.00192
Hg2 -0.00187 0.00422 -0.00157
Hg3 0.00034 0.00111 -0.00297
Pb1 0.00145 0.00851 0.02414

O23 moved by -0.00003 -0.00018 -0.01500
O1 0.01679 -0.00967 -0.00684
O2 -0.00417 -0.01708 -0.00132
O3 0.00263 0.00771 0.01116
O4 0.00397 0.00555 -0.00549
O5 -0.00145 -0.00612 -0.00214
O6 -0.00320 0.00545 0.00286
O7 0.01556 0.00672 -0.00758
O8 0.00225 -0.00148 0.00088
O9 0.00419 0.00656 0.00287
O10 0.00467 -0.00056 -0.00045
O11 0.00004 0.00142 -0.00245
O12 -0.01097 0.00491 -0.00505
O13 0.00102 0.00062 0.00313
O14 0.00014 -0.00864 -0.00050
O15 0.00180 0.00170 -0.00471
O16 0.00623 0.00247 0.01126
O17 0.00581 -0.02216 0.00074
O18 -0.01847 -0.01709 -0.01533
O19 0.02884 -0.00983 -0.01217
O20 0.00211 -0.00242 0.00870
O21 0.00067 -0.00230 0.00726
O22 -0.00220 0.00103 0.01659
O23 0.00553 0.07346 0.11824
O24 0.00574 -0.00135 0.02803
O25 -0.00134 0.00238 0.00382
O26 0.00169 0.02312 0.01254
O27 -0.02500 -0.01188 -0.02801
Ti1 -0.00985 -0.01691 0.00970
Ti2 -0.01053 -0.00840 0.01039
Ti3 -0.00548 0.00966 -0.04537
Ti4 -0.01741 0.01132 -0.03594
Ti5 -0.00135 0.01035 -0.06005
Ti6 0.01100 -0.01557 -0.00381
Ti7 -0.01456 0.00830 -0.01821
Ti8 0.00463 -0.02335 -0.00547
Ti9 -0.00773 -0.00673 -0.00726
Sr1 0.00014 0.00153 0.01038
Sr2 0.00142 -0.00558 0.00852
Sr3 0.00150 0.00093 0.00746
Sr4 0.00424 0.00236 -0.00419
Sr5 -0.00114 0.00142 -0.00344
Hg1 0.00305 0.00419 0.00985
Hg2 -0.00008 0.00000 0.00252
Hg3 0.00135 -0.00029 0.00572
Pb1 -0.00202 -0.00579 -0.01691

O24 moved by 0.01500 -0.00001 0.00001
O1 -0.00311 -0.00094 -0.00278
O2 0.00558 0.01798 0.02263
O3 0.00120 0.00363 -0.00081
O4 0.00115 0.00282 0.00525
O5 0.00164 0.00130 0.00553
O6 -0.00606 0.00696 0.00741
O7 0.01043 0.00541 0.00338
O8 0.00220 0.00222 0.00960
O9 0.01085 0.00469 0.01421
O10 0.00145 -0.00233 0.00817
O11 -0.00086 0.00396 0.00522
O12 -0.00578 0.00259 0.00689
O13 -0.00686 -0.00253 0.01367
O14 0.00100 -0.00327 0.00693
O15 0.00803 0.00065 0.00644
O16 0.10746 0.00402 -0.02169
O17 0.01497 -0.03215 0.00824
O18 -0.00239 -0.00219 0.00408
O19 0.00780 0.00368 0.00146
O20 0.01047 0.01029 0.01796
O21 0.02188 -0.00923 0.02483
O22 0.00721 0.00192 -0.00180
O23 0.00659 -0.03442 -0.00005
O24 -0.19815 0.04057 -0.09041
O25 -0.00027 -0.00276 0.00692
O26 0.00327 0.01652 0.00965
O27 0.01389 -0.00726 0.02015
Ti1 -0.00992 -0.01720 -0.01197
Ti2 -0.01257 -0.00935 -0.01302
Ti3 -0.00716 0.02695 0.00108
Ti4 -0.04047 0.01159 -0.04012
Ti5 0.06235 -0.00216 0.03362
Ti6 -0.00236 -0.00799 -0.02651
Ti7 -0.01469 -0.00637 -0.01199
Ti8 0.00269 -0.02532 -0.02275
Ti9 -0.01040 -0.00618 -0.02882
Sr1 0.00066 0.00086 0.00172
Sr2 0.00573 0.00002 0.00931
Sr3 0.00240 0.00117 -0.00102
Sr4 0.01222 0.00151 0.00487
Sr5 -0.00137 -0.00050 0.00728
Hg1 0.00513 0.00092 -0.00175
Hg2 0.00070 0.00580 -0.00129
Hg3 0.00040 0.00141 -0.00063
Pb1 -0.00691 -0.00730 0.01091

O24 moved by -0.01500 0.00001 -0.00001
O1 0.01378 -0.00582 0.00735
O2 -0.00896 -0.02541 -0.01332
O3 0.00570 0.00407 0.00695
O4 0.00304 0.00447 -0.00278
O5 -0.00110 -0.00336 0.00105
O6 -0.00126 0.00511 0.00167
O7 0.01373 0.00524 -0.00159
O8 0.00193 -0.00368 0.00305
O9 0.00359 0.00780 0.00329
O10 0.00393 0.00056 0.00076
O11 -0.00023 0.00309 0.00076
O12 -0.00991 0.00390 -0.00192
O13 0.00789 0.00206 -0.00302
O14 0.00058 -0.00138 0.00664
O15 0.00230 0.00026 0.00095
O16 -0.08898 -0.00784 0.01822
O17 -0.00741 0.03077 0.00453
O18 -0.00033 0.00202 0.01029
O19 0.00324 0.00221 0.00434
O20 -0.00603 -0.02160 -0.00546
O21 -0.01956 0.00468 -0.00664
O22 0.00205 0.00010 0.00553
O23 -0.00360 0.03099 0.01106
O24 0.20125 -0.05247 0.11868
O25 -0.00337 0.00068 0.00584
O26 0.00131 0.01791 0.01054
O27 -0.02181 0.01481 -0.02185
Ti1 -0.00956 -0.01645 0.00131
Ti2 -0.01260 0.00444 -0.00773
Ti3 -0.00326 -0.01993 -0.02703
Ti4 0.00910 -0.00074 -0.02111
Ti5 -0.07063 0.03971 -0.09202
Ti6 0.01207 -0.00876 -0.01292
Ti7 -0.01736 0.01495 -0.01061
Ti8 0.00269 -0.02477 -0.00907
Ti9 -0.00542 -0.01183 -0.00524
Sr1 0.00001 0.00322 0.01014
Sr2 -0.00210 0.00406 0.00062
Sr3 0.00188 -0.00371 0.00338
Sr4 -0.00486 -0.00733 -0.00235
Sr5 -0.00054 -0.00283 -0.00432
Hg1 0.00366 0.00300 0.00968
Hg2 -0.00273 -0.00178 0.00262
Hg3 0.00128 -0.00056 0.00338
Pb1 0.00659 0.01010 -0.00367

O24 moved by 0.00476 0.01422 0.00000
O1 0.00816 -0.00329 -0.01507
O2 0.00823 0.00025 0.02201
O3 0.00262 0.01044 0.00261
O4 0.00238 0.00376 0.00053
O5 0.00098 -0.00245 0.00343
O6 -0.00442 0.00708 0.00541
O7 0.01178 0.00597 0.00162
O8 0.00248 -0.00236 0.00601
O9 0.00685 0.00665 0.00759
O10 0.00294 -0.00041 0.00389
O11 -0.00048 0.00500 0.00349
O12 -0.00841 0.00337 0.00113
O13 -0.00069 -0.00285 -0.00682
O14 0.00046 0.00165 0.00530
O15 0.00562 0.00235 0.00572
O16 0.03210 -0.01292 -0.00118
O17 -0.01252 0.02195 -0.00079
O18 -0.00121 0.00626 0.00739
O19 0.00684 0.00934 0.00570
O20 0.01254 0.00069 0.02025
O21 0.00355 -0.00320 0.00860
O22 0.00535 0.00663 0.00254
O23 -0.01127 0.02510 -0.00024
O24 -0.01956 -0.09817 0.02856
O25 -0.00152 0.00111 0.00728
O26 0.00210 0.02099 0.00936
O27 -0.00053 0.00349 -0.00054
Ti1 -0.00993 -0.01701 -0.00596
Ti2 -0.01108 -0.01160 -0.01261
Ti3 -0.00642 -0.02163 -0.01985
Ti4 -0.01076 0.02801 -0.02548
Ti5 -0.00737 0.05256 -0.03408
Ti6 0.00151 -0.00988 -0.01440
Ti7 -0.01433 -0.00566 -0.01281
Ti8 0.00330 -0.02556 -0.01635
Ti9 -0.01041 -0.00910 -0.01311
Sr1 0.00069 0.00374 0.00530
Sr2 0.00343 0.00527 0.00187
Sr3 0.00192 -0.00304 0.00282
Sr4 0.00662 0.00014 0.00168
Sr5 0.00075 0.00119 -0.00123
Hg1 0.00501 0.00373 0.00271
Hg2 -0.00113 0.00015 0.00245
Hg3 0.00085 -0.00057 0.00143
Pb1 -0.00699 -0.00719 0.00382

O24 moved by -0.00476 -0.01422 0.00000
O1 0.00246 -0.00341 0.01925
O2 -0.01187 -0.00734 -0.01286
O3 0.00427 -0.00269 0.00343
O4 0.00181 0.00352 0.00195
O5 -0.00043 0.00039 0.00313
O6 -0.00288 0.00500 0.00361
O7 0.01237 0.00466 0.00020
O8 0.00164 0.00085 0.00660
O9 0.00753 0.00588 0.00983
O10 0.00245 -0.00131 0.00499
O11 -0.00061 0.00205 0.00248
O12 -0.00728 0.00312 0.00384
O13 0.00200 0.00249 0.01741
O14 0.00113 -0.00624 0.00838
O15 0.00472 -0.00143 0.00173
O16 -0.01339 0.00905 -0.00239
O17 0.02050 -0.02301 0.01377
O18 -0.00151 -0.00653 0.00704
O19 0.00424 -0.00349 0.00023
O20 -0.00782 -0.01231 -0.00761
O21 -0.00191 -0.00110 0.00911
O22 0.00388 -0.00459 0.00109
O23 0.01375 -0.02834 0.01094
O24 0.01919 0.08949 -0.00600
O25 -0.00215 -0.00318 0.00545
O26 0.00248 0.01339 0.01075
O27 -0.00691 0.00378 -0.00069
Ti1 -0.00956 -0.01659 -0.00472
Ti2 -0.01408 0.00679 -0.00827
Ti3 -0.00402 0.02852 -0.00618
Ti4 -0.02206 -0.01703 -0.03705
Ti5 0.00471 -0.01834 -0.01694
Ti6 0.00804 -0.00687 -0.02499
Ti7 -0.01767 0.01422 -0.00963
Ti8 0.00208 -0.02456 -0.01538
Ti9 -0.00532 -0.00904 -0.02075
Sr1 -0.00002 0.00038 0.00660
Sr2 0.00034 -0.00127 0.00783
Sr3 0.00235 0.00042 -0.00050
Sr4 0.00031 -0.00666 0.00103
Sr5 -0.00300 -0.00438 0.00444
Hg1 0.00380 0.00016 0.00522
Hg2 -0.00089 0.00393 -0.00109
Hg3 0.00083 0.00141 0.00133
Pb1 0.00650 0.01017 0.00337

O24 moved by 0.00003 0.00018 0.01500
O1 -0.01035 -0.02245 0.04570
O2 0.01117 0.02158 0.02414
O3 0.00078 0.00517 -0.00348
O4 -0.00095 0.00136 0.01086
O5 0.00113 0.00384 0.00951
O6 -0.00675 0.00710 0.01055
O7 0.00929 0.00577 0.00720
O8 0.00164 0.00485 0.01420
O9 0.01464 0.00222 0.02270
O10 -0.00052 -0.00443 0.01302
O11 -0.00106 0.00466 0.00776
O12 -0.00260 0.00111 0.01403
O13 -0.00355 -0.01524 0.05193
O14 0.00067 -0.00534 0.00866
O15 0.00690 0.00314 0.01147
O16 0.03062 0.00481 -0.03532
O17 0.01301 -0.02541 -0.00342
O18 -0.00417 -0.00074 0.00092
O19 0.00799 0.00200 -0.00368
O20 0.01688 0.01624 0.01880
O21 0.01812 -0.01030 0.02780
O22 0.00875 0.00221 -0.00654
O23 0.00367 -0.02513 -0.01042
O24 -0.10226 0.04580 -0.20028
O25 0.00005 -0.00075 0.01157
O26 0.00270 0.01275 0.01023
O27 0.00613 -0.00746 0.01818
Ti1 -0.01056 -0.01758 -0.02141
Ti2 -0.01216 -0.01174 -0.01298
Ti3 -0.00659 0.02209 0.00778
Ti4 -0.05060 0.01622 -0.02337
Ti5 0.04854 0.00035 0.06866
Ti6 0.00873 0.00061 -0.04389
Ti7 -0.01507 -0.00891 -0.01077
Ti8 0.00107 -0.02536 -0.03264
Ti9 -0.00333 -0.00141 -0.04492
Sr1 0.00010 -0.00092 -0.00266
Sr2 0.00818 -0.00881 0.00482
Sr3 0.00173 0.00326 -0.00173
Sr4 0.00679 0.00151 0.01379
Sr5 -0.00139 -0.00581 0.01173
Hg1 0.00458 -0.00023 -0.00563
Hg2 0.00005 0.00706 -0.00061
Hg3 0.00009 0.00257 -0.00355
Pb1 -0.00209 -0.00028 0.02128

O24 moved by -0.00003 -0.00018 -0.01500
O1 0.02136 0.01631 -0.04247
O2 -0.01489 -0.02919 -0.01491
O3 0.00618 0.00247 0.00973
O4 0.00514 0.00596 -0.00844
O5 -0.00058 -0.00592 -0.00293
O6 -0.00060 0.00496 -0.00143
O7 0.01490 0.00490 -0.00544
O8 0.00248 -0.00629 -0.00154
O9 -0.00016 0.01022 -0.00509
O10 0.00589 0.00264 -0.00406
O11 -0.00003 0.00240 -0.00178
O12 -0.01311 0.00540 -0.00909
O13 0.00460 0.01430 -0.04002
O14 0.00090 0.00066 0.00486
O15 0.00338 -0.00218 -0.00407
O16 -0.01196 -0.00879 0.03192
O17 -0.00544 0.02446 0.01597
O18 0.00140 0.00061 0.01336
O19 0.00304 0.00388 0.00938
O20 -0.01213 -0.02745 -0.00632
O21 -0.01616 0.00580 -0.00965
O22 0.00049 -0.00023 0.01032
O23 -0.00074 0.02145 0.02156
O24 0.10610 -0.05808 0.22711
O25 -0.00369 -0.00135 0.00125
O26 0.00190 0.02176 0.01004
O27 -0.01371 0.01497 -0.01978
Ti1 -0.00893 -0.01610 0.01077
Ti2 -0.01300 0.00679 -0.00764
Ti3 -0.00380 -0.01513 -0.03371
Ti4 0.01960 -0.00549 -0.03778
Ti5 -0.05861 0.03724 -0.12546
Ti6 0.00081 -0.01752 0.00459
Ti7 -0.01700 0.01758 -0.01198
Ti8 0.00430 -0.02469 0.00074
Ti9 -0.01230 -0.01651 0.01076
Sr1 0.00055 0.00498 0.01454
Sr2 -0.00454 0.01293 0.00533
Sr3 0.00252 -0.00579 0.00415
Sr4 0.00075 -0.00703 -0.01134
Sr5 -0.00043 0.00231 -0.00910
Hg1 0.00423 0.00416 0.01353
Hg2 -0.00206 -0.00307 0.00187
Hg3 0.00159 -0.00172 0.00629
Pb1 0.00176 0.00336 -0.01406

O25 moved by 0.01500 -0.00001 0.00001
O1 0.00558 -0.00482 0.00105
O2 0.00522 0.01024 0.00974
O3 0.03471 -0.00575 0.01740
O4 0.00508 0.00335 -0.00166
O5 -0.00381 -0.01371 -0.00037
O6 0.05993 0.00185 -0.00345
O7 0.01000 0.00519 0.00354
O8 0.00281 -0.00138 0.00726
O9 0.02552 0.00260 0.02709
O10 0.00280 0.00272 -0.00037
O11 -0.00064 0.01709 0.01867
O12 -0.01069 0.00330 -0.00048
O13 -0.00085 -0.00096 0.00908
O14 0.00132 -0.00027 0.00895
O15 0.00743 0.00005 0.00634
O16 0.00804 -0.00269 -0.00046
O17 0.00366 0.00240 0.00895
O18 0.00106 -0.00133 0.01251
O19 0.00378 0.00219 0.00638
O20 0.00228 -0.00588 0.00834
O21 0.00263 -0.00270 0.01220
O22 0.00154 -0.00278 0.01841
O23 0.00137 -0.00221 0.00498
O24 0.00141 -0.00521 0.01373
O25 -0.15170 0.02517 -0.06272
O26 0.02084 -0.02307 0.00981
O27 -0.00589 -0.00224 -0.00127
Ti1 -0.01064 -0.02529 -0.00738
Ti2 -0.01332 -0.00210 -0.01654
Ti3 -0.00349 0.00650 -0.02341
Ti4 -0.01610 0.00493 -0.03624
Ti5 -0.00200 0.01320 -0.02798
Ti6 0.00366 0.00956 -0.00976
Ti7 -0.04002 0.00955 -0.02096
Ti8 0.02271 -0.04375 0.01514
Ti9 -0.01514 -0.00814 -0.02386
Sr1 0.00093 0.00368 0.00481
Sr2 0.00201 0.00258 0.00297
Sr3 0.00300 -0.00187 -0.00204
Sr4 0.00344 -0.00373 -0.00165
Sr5 0.00569 -0.00813 -0.00005
Hg1 0.00212 0.00451 0.00806
Hg2 0.02616 0.03373 -0.00169
Hg3 -0.00177 -0.00070 0.00573
Pb1 -0.00067 0.00429 0.00121

O25 moved by -0.01500 0.00001 -0.00001
O1 0.00519 -0.00170 0.00299
O2 -0.00870 -0.01712 -0.00018
O3 -0.02699 0.01317 -0.01077
O4 -0.00082 0.00396 0.00403
O5 0.00434 0.01144 0.00702
O6 -0.06770 0.01065 0.01214
O7 0.01415 0.00546 -0.00172
O8 0.00133 -0.00011 0.00536
O9 -0.01105 0.00981 -0.00938
O10 0.00253 -0.00445 0.00922
O11 -0.00028 -0.00989 -0.01247
O12 -0.00510 0.00327 0.00537
O13 0.00207 0.00046 0.00171
O14 0.00026 -0.00434 0.00467
O15 0.00291 0.00086 0.00111
O16 0.01033 -0.00119 -0.00299
O17 0.00399 -0.00325 0.00392
O18 -0.00373 0.00114 0.00197
O19 0.00720 0.00366 -0.00046
O20 0.00221 -0.00578 0.00399
O21 -0.00079 -0.00171 0.00572
O22 0.00740 0.00475 -0.01459
O23 0.00138 -0.00112 0.00590
O24 -0.00169 -0.00483 0.00999
O25 0.14651 -0.02720 0.07552
O26 -0.01608 0.05648 0.01039
O27 -0.00165 0.00951 -0.00017
Ti1 -0.00886 -0.00855 -0.00329
Ti2 -0.01184 -0.00269 -0.00431
Ti3 -0.00695 0.00038 -0.00283
Ti4 -0.01653 0.00614 -0.02642
Ti5 -0.00116 0.02114 -0.02363
Ti6 0.00589 -0.02619 -0.02937
Ti7 0.00987 -0.00064 -0.00052
Ti8 -0.01786 -0.00473 -0.04972
Ti9 -0.00072 -0.00991 -0.01012
Sr1 -0.00026 0.00043 0.00709
Sr2 0.00182 0.00131 0.00658
Sr3 0.00128 -0.00071 0.00435
Sr4 0.00421 -0.00152 0.00384
Sr5 -0.00800 0.00528 0.00360
Hg1 0.00673 -0.00071 -0.00003
Hg2 -0.02854 -0.03100 0.00344
Hg3 0.00352 0.00153 -0.00292
Pb1 0.00016 -0.00150 0.00595

O25 moved by 0.00476 0.01422 0.00000
O1 0.00580 0.00213 0.00003
O2 0.00886 0.00753 0.01599
O3 0.02008 -0.00536 0.00233
O4 0.00294 0.00656 0.00300
O5 -0.00538 0.03210 -0.00561
O6 0.00048 -0.00181 0.00656
O7 0.01039 0.00569 0.00236
O8 0.00211 0.00375 0.00733
O9 -0.00076 0.01249 -0.00470
O10 0.00596 -0.00216 -0.00550
O11 0.00489 0.00444 0.02304
O12 -0.00994 0.00991 0.00584
O13 0.00160 0.00049 0.00236
O14 0.00098 -0.00516 0.00515
O15 0.00677 0.00099 0.00588
O16 0.00963 0.00005 -0.00126
O17 0.00387 -0.00255 0.00646
O18 -0.00143 -0.00036 0.00651
O19 0.00587 0.00267 0.00200
O20 0.00233 -0.00419 0.00603
O21 0.00024 -0.00174 0.00728
O22 0.00274 -0.00472 -0.00098
O23 0.00171 0.00182 0.00212
O24 -0.00128 -0.00238 0.01273
O25 -0.02290 -0.13725 0.02738
O26 -0.02035 0.03124 0.00769
O27 -0.01223 -0.00154 -0.00076
Ti1 -0.01026 -0.02618 -0.01082
Ti2 -0.01307 -0.00071 -0.01081
Ti3 -0.00566 0.00612 -0.00966
Ti4 -0.01709 0.00475 -0.03024
Ti5 -0.00088 0.00444 -0.02510
Ti6 0.00529 -0.03415 -0.02596
Ti7 -0.02827 0.03059 -0.02338
Ti8 0.00546 -0.00416 -0.01173
Ti9 -0.00498 -0.01193 -0.01034
Sr1 0.00044 -0.00119 0.00739
Sr2 0.00203 0.00068 0.00507
Sr3 0.00222 0.00131 0.00135
Sr4 0.00384 -0.00100 0.00143
Sr5 -0.00011 0.00486 0.00099
Hg1 -0.00077 -0.00519 0.00442
Hg2 0.03847 0.07289 -0.00848
Hg3 0.00073 0.00670 -0.00026
Pb1 -0.00032 -0.00053 0.00682

O25 moved by -0.00476 -0.01422 0.00000
O1 0.00495 -0.00867 0.00404
O2 -0.01217 -0.01462 -0.00642
O3 -0.01334 0.01323 0.00382
O4 0.00126 0.00079 -0.00064
O5 0.00570 -0.03352 0.01188
O6 -0.00741 0.01380 0.00246
O7 0.01380 0.00497 -0.00060
O8 0.00202 -0.00531 0.00526
O9 0.01539 0.00001 0.02242
O10 -0.00059 0.00034 0.01440
O11 -0.00600 0.00280 -0.01721
O12 -0.00577 -0.00348 -0.00107
O13 -0.00037 -0.00100 0.00839
O14 0.00061 0.00054 0.00845
O15 0.00351 -0.00006 0.00149
O16 0.00873 -0.00395 -0.00218
O17 0.00379 0.00164 0.00638
O18 -0.00129 0.00021 0.00787
O19 0.00516 0.00323 0.00384
O20 0.00216 -0.00748 0.00628
O21 0.00161 -0.00268 0.01063
O22 0.00648 0.00681 0.00446
O23 0.00102 -0.00513 0.00890
O24 0.00099 -0.00765 0.01103
O25 0.02235 0.14160 -0.01669
O26 0.02510 0.00339 0.01255
O27 0.00469 0.00914 -0.00064
Ti1 -0.00920 -0.00758 0.00031
Ti2 -0.01207 -0.00413 -0.00993
Ti3 -0.00480 0.00059 -0.01635
Ti4 -0.01556 0.00636 -0.03241
Ti5 -0.00228 0.03004 -0.02658
Ti6 0.00434 0.01710 -0.01334
Ti7 -0.00378 -0.02216 0.00091
Ti8 -0.00013 -0.04674 -0.01980
Ti9 -0.01083 -0.00606 -0.02365
Sr1 0.00022 0.00532 0.00456
Sr2 0.00180 0.00320 0.00449
Sr3 0.00206 -0.00390 0.00099
Sr4 0.00381 -0.00421 0.00081
Sr5 -0.00239 -0.00762 0.00264
Hg1 0.00953 0.00921 0.00358
Hg2 -0.04389 -0.07568 0.01126
Hg3 0.00100 -0.00594 0.00301
Pb1 -0.00019 0.00321 0.00034

O25 moved by 0.00003 0.00018 0.01500
O1 0.00757 -0.00158 -0.00431
O2 0.00559 0.00867 0.00433
O3 0.00808 -0.00040 0.01970
O4 0.00544 0.00454 -0.00489
O5 -0.00187 -0.02863 -0.00578
O6 0.02213 0.00720 -0.01910
O7 0.00887 0.00518 0.00703
O8 0.00274 -0.00368 0.00816
O9 0.02772 -0.00099 0.03823
O10 -0.00605 -0.00604 0.02278
O11 0.01024 0.03273 0.02933
O12 -0.01112 0.00203 -0.00490
O13 -0.00425 -0.00236 0.01660
O14 0.00124 0.00300 0.01408
O15 0.00957 0.00012 0.01078
O16 0.00864 -0.00237 0.00316
O17 0.00335 0.00541 0.01399
O18 0.00360 -0.00306 0.02001
O19 0.00050 0.00067 0.01230
O20 0.00223 -0.00529 0.01128
O21 0.00469 -0.00388 0.01783
O22 0.01041 -0.01012 0.04721
O23 0.00102 -0.00513 0.00796
O24 0.00033 -0.00418 0.01698
O25 -0.06915 0.04170 -0.17908
O26 0.01073 -0.00201 -0.00341
O27 -0.00336 0.00284 -0.00804
Ti1 -0.00877 -0.03245 -0.00823
Ti2 -0.01467 -0.00302 -0.02688
Ti3 0.00315 0.01049 -0.03837
Ti4 -0.01524 0.00345 -0.04648
Ti5 -0.00243 0.01541 -0.02529
Ti6 0.00333 0.00942 0.00043
Ti7 -0.03815 0.00778 0.00667
Ti8 0.01902 -0.04816 0.04517
Ti9 -0.01244 -0.00289 -0.03822
Sr1 0.00064 0.00555 0.00300
Sr2 0.00212 0.00331 -0.00053
Sr3 0.00304 -0.00318 -0.00743
Sr4 0.00277 -0.00561 -0.00636
Sr5 -0.00133 -0.00206 0.01398
Hg1 0.00532 0.00649 0.01281
Hg2 -0.00596 -0.00117 0.01813
Hg3 0.00194 -0.00499 0.00510
Pb1 -0.00117 0.00721 0.00030

O25 moved by -0.00003 -0.00018 -0.01500
O1 0.00318 -0.00490 0.00833
O2 -0.00917 -0.01596 0.00490
O3 -0.00122 0.00795 -0.01350
O4 -0.00126 0.00278 0.00741
O5 0.00248 0.02695 0.01261
O6 -0.02943 0.00467 0.02863
O7 0.01531 0.00547 -0.00523
O8 0.00137 0.00225 0.00448
O9 -0.01362 0.01360 -0.02136
O10 0.01164 0.00437 -0.01422
O11 -0.01165 -0.02626 -0.02386
O12 -0.00457 0.00453 0.00997
O13 0.00553 0.00190 -0.00597
O14 0.00034 -0.00767 -0.00052
O15 0.00071 0.00079 -0.00339
O16 0.00979 -0.00150 -0.00669
O17 0.00429 -0.00631 -0.00118
O18 -0.00631 0.00285 -0.00557
O19 0.01053 0.00519 -0.00647
O20 0.00225 -0.00638 0.00098
O21 -0.00289 -0.00050 0.00000
O22 -0.00097 0.01179 -0.04229
O23 0.00172 0.00176 0.00286
O24 -0.00071 -0.00583 0.00666
O25 0.06872 -0.04744 0.19548
O26 -0.00640 0.03674 0.02348
O27 -0.00433 0.00453 0.00655
Ti1 -0.01074 -0.00109 -0.00248
Ti2 -0.01050 -0.00174 0.00616
Ti3 -0.01338 -0.00358 0.01233
Ti4 -0.01742 0.00759 -0.01600
Ti5 -0.00068 0.01910 -0.02611
Ti6 0.00623 -0.02663 -0.03990
Ti7 0.00741 0.00096 -0.02885
Ti8 -0.01753 0.00158 -0.08201
Ti9 -0.00320 -0.01525 0.00446
Sr1 0.00002 -0.00151 0.00890
Sr2 0.00172 0.00056 0.01014
Sr3 0.00123 0.00062 0.00984
Sr4 0.00485 0.00035 0.00865
Sr5 -0.00131 -0.00024 -0.01003
Hg1 0.00346 -0.00254 -0.00494
Hg2 0.00402 0.00504 -0.01668
Hg3 -0.00015 0.00581 -0.00257
Pb1 0.00064 -0.00445 0.00700

O26 moved by 0.01500 -0.00001 0.00001
O1 0.00687 0.01051 -0.00092
O2 0.00061 -0.00247 0.00534
O3 0.00920 0.01526 0.01528
O4 0.00532 -0.00240 -0.01280
O5 0.00156 -0.00177 0.00443
O6 0.00114 0.01454 -0.00051
O7 0.01176 0.00509 0.00122
O8 0.00305 -0.00057 0.00719
O9 0.00880 0.00534 0.01044
O10 0.00247 -0.00114 0.00504
O11 -0.00001 0.00548 0.00423
O12 -0.00287 0.01051 0.01020
O13 0.00025 -0.00051 0.00594
O14 0.00088 -0.00185 0.00732
O15 0.00557 0.00068 0.00375
O16 0.00902 -0.00215 -0.00123
O17 0.00513 -0.00020 0.00697
O18 -0.00106 0.00009 0.00767
O19 0.00553 0.00266 0.00344
O20 0.00234 -0.00596 0.00684
O21 0.00141 -0.00225 0.00983
O22 0.00620 -0.00494 -0.00647
O23 0.00135 -0.00089 0.00607
O24 0.00081 -0.00555 0.01224
O25 0.01655 -0.03065 0.01512
O26 -0.07696 0.03933 0.00902
O27 0.01615 -0.01909 0.00460
Ti1 -0.01608 -0.01594 -0.00663
Ti2 -0.01233 -0.00283 -0.01115
Ti3 -0.01110 0.00318 -0.01405
Ti4 -0.01640 0.00580 -0.03232
Ti5 -0.00776 0.01729 -0.02841
Ti6 0.02174 -0.01261 -0.02507
Ti7 0.00200 0.00172 -0.00800
Ti8 -0.00666 -0.02130 -0.02308
Ti9 -0.00827 -0.00916 -0.01843
Sr1 0.00122 0.00265 0.00553
Sr2 0.00192 0.00203 0.00440
Sr3 0.00223 -0.00140 0.00066
Sr4 0.00472 -0.00275 0.00025
Sr5 -0.00211 -0.00145 0.00333
Hg1 0.00356 0.00129 0.00688
Hg2 -0.00387 0.00529 0.00089
Hg3 0.00342 -0.00099 0.00177
Pb1 0.00271 0.00202 0.00314

O26 moved by -0.01500 0.00001 -0.00001
O1 0.00406 -0.01705 0.00487
O2 -0.00412 -0.00522 0.00390
O3 -0.00233 -0.00729 -0.00884
O4 -0.00125 0.00960 0.01518
O5 -0.00106 0.00004 0.00222
O6 -0.00857 -0.00239 0.00959
O7 0.01243 0.00556 0.00055
O8 0.00106 -0.00093 0.00542
O9 0.00557 0.00720 0.00695
O10 0.00292 -0.00059 0.00384
O11 -0.00110 0.00154 0.00170
O12 -0.01278 -0.00413 -0.00540
O13 0.00100 0.00002 0.00475
O14 0.00070 -0.00280 0.00626
O15 0.00472 0.00023 0.00362
O16 0.00939 -0.00174 -0.00226
O17 0.00254 -0.00068 0.00587
O18 -0.00165 -0.00026 0.00673
O19 0.00549 0.00320 0.00239
O20 0.00215 -0.00571 0.00545
O21 0.00041 -0.00214 0.00804
O22 0.00317 0.00701 0.01018
O23 0.00139 -0.00249 0.00486
O24 -0.00114 -0.00448 0.01143
O25 -0.02036 0.02966 -0.00264
O26 0.08197 -0.00517 0.01109
O27 -0.02379 0.02572 -0.00594
Ti1 -0.00336 -0.01768 -0.00396
Ti2 -0.01282 -0.00197 -0.00957
Ti3 0.00063 0.00363 -0.01204
Ti4 -0.01625 0.00524 -0.03024
Ti5 0.00452 0.01737 -0.02313
Ti6 -0.01220 -0.00356 -0.01393
Ti7 -0.03407 0.00634 -0.01490
Ti8 0.01221 -0.02904 -0.00847
Ti9 -0.00746 -0.00890 -0.01545
Sr1 -0.00057 0.00144 0.00638
Sr2 0.00191 0.00185 0.00518
Sr3 0.00204 -0.00117 0.00171
Sr4 0.00294 -0.00250 0.00200
Sr5 -0.00016 -0.00164 -0.00008
Hg1 0.00526 0.00263 0.00106
Hg2 0.00156 -0.00136 0.00046
Hg3 -0.00175 0.00181 0.00110
Pb1 -0.00320 0.00072 0.00406

O26 moved by 0.00476 0.01422 0.00000
O1 0.03633 0.04329 -0.03509
O2 -0.00283 0.05682 0.01080
O3 0.03317 0.01050 0.03389
O4 -0.01048 -0.00645 0.02459
O5 -0.00412 0.04424 0.01657
O6 0.01448 0.03328 -0.01753
O7 0.00893 0.00298 0.00731
O8 0.00232 0.00546 0.01186
O9 0.00574 0.00868 0.00531
O10 0.00175 0.00211 0.00227
O11 -0.00244 -0.00519 0.00079
O12 0.01391 0.00952 0.02568
O13 -0.00022 0.00113 0.00711
O14 0.00100 -0.00234 0.00884
O15 0.00846 -0.00164 0.01015
O16 0.01080 0.00112 -0.00321
O17 0.00381 0.00656 0.01356
O18 0.00249 -0.00354 0.01452
O19 0.00001 -0.00202 0.00838
O20 0.00215 -0.00426 0.00708
O21 0.00166 -0.00084 0.01126
O22 -0.01653 -0.00155 0.02926
O23 0.00128 -0.01125 0.00025
O24 -0.00047 -0.00114 0.00772
O25 -0.03377 0.01563 -0.00942
O26 -0.00214 -0.25825 -0.06918
O27 -0.03883 0.01496 -0.01693
Ti1 -0.01094 -0.00577 -0.02279
Ti2 -0.01350 0.00149 -0.01998
Ti3 -0.00158 0.01858 -0.03772
Ti4 -0.01583 -0.00176 -0.03432
Ti5 -0.01685 -0.00584 -0.00491
Ti6 0.01961 0.05332 -0.00078
Ti7 -0.00271 0.02468 -0.00122
Ti8 -0.00514 -0.04351 0.00234
Ti9 -0.00690 -0.01485 -0.01898
Sr1 0.00068 -0.00076 0.00113
Sr2 0.00193 0.00241 0.00296
Sr3 0.00241 -0.00037 -0.00135
Sr4 0.00366 -0.00624 -0.00558
Sr5 0.00030 -0.01666 0.00491
Hg1 0.00690 -0.01419 0.00648
Hg2 -0.00142 0.02445 0.00608
Hg3 -0.00035 0.01059 0.00666
Pb1 0.00328 0.01659 0.01121

O26 moved by -0.00476 -0.01422 0.00000
O1 -0.02646 -0.05085 0.04007
O2 -0.00085 -0.06317 -0.00140
O3 -0.02542 -0.00297 -0.02689
O4 0.01455 0.01431 -0.02201
O5 0.00480 -0.04704 -0.01024
O6 -0.02148 -0.02089 0.02618
O7 0.01524 0.00768 -0.00548
O8 0.00178 -0.00692 0.00079
O9 0.00864 0.00381 0.01211
O10 0.00368 -0.00394 0.00665
O11 0.00136 0.01220 0.00519
O12 -0.02994 -0.00283 -0.02108
O13 0.00144 -0.00161 0.00366
O14 0.00058 -0.00230 0.00481
O15 0.00184 0.00255 -0.00271
O16 0.00747 -0.00492 -0.00018
O17 0.00388 -0.00738 -0.00061
O18 -0.00511 0.00331 -0.00002
O19 0.01089 0.00778 -0.00246
O20 0.00234 -0.00731 0.00513
O21 0.00018 -0.00355 0.00668
O22 0.02545 0.00307 -0.02531
O23 0.00145 0.00795 0.01068
O24 0.00021 -0.00884 0.01610
O25 0.02989 -0.01832 0.02218
O26 0.00609 0.29610 0.08951
O27 0.03133 -0.00682 0.01548
Ti1 -0.00832 -0.02794 0.01212
Ti2 -0.01167 -0.00624 -0.00088
Ti3 -0.00894 -0.01158 0.01127
Ti4 -0.01684 0.01270 -0.02842
Ti5 0.01421 0.04011 -0.04690
Ti6 -0.00889 -0.08161 -0.04314
Ti7 -0.02928 -0.00786 -0.01804
Ti8 0.01024 -0.00629 -0.03412
Ti9 -0.00880 -0.00319 -0.01501
Sr1 -0.00005 0.00482 0.01078
Sr2 0.00191 0.00145 0.00657
Sr3 0.00186 -0.00220 0.00367
Sr4 0.00401 0.00099 0.00772
Sr5 -0.00269 0.01361 -0.00160
Hg1 0.00196 0.01804 0.00158
Hg2 -0.00094 -0.02027 -0.00464
Hg3 0.00212 -0.00964 -0.00434
Pb1 -0.00374 -0.01401 -0.00346

O26 moved by 0.00003 0.00018 0.01500
O1 0.01413 -0.00450 -0.01658
O2 -0.00358 0.02123 0.00655
O3 0.02084 0.01539 0.01732
O4 -0.02074 0.02017 0.02960
O5 -0.00265 0.01111 0.00628
O6 -0.00110 0.00307 -0.00541
O7 0.00821 0.00432 0.00948
O8 0.00073 0.00432 0.01250
O9 0.00745 0.00626 0.00944
O10 0.00279 -0.00435 0.00790
O11 -0.00210 -0.00141 0.00203
O12 0.00361 0.01234 0.00980
O13 -0.00291 -0.00070 0.01158
O14 0.00077 -0.00051 0.01287
O15 0.00889 -0.00117 0.01218
O16 0.01071 -0.00435 -0.00006
O17 0.00308 0.00490 0.01252
O18 0.00144 -0.00128 0.01523
O19 0.00310 0.00292 0.01179
O20 0.00200 -0.00662 0.01551
O21 0.00350 -0.00277 0.01464
O22 -0.00989 0.01014 0.02220
O23 0.00069 -0.00513 0.00298
O24 -0.00065 -0.00555 0.01185
O25 -0.00245 -0.00334 -0.00720
O26 0.00119 -0.06963 -0.09629
O27 -0.00778 -0.00049 -0.01544
Ti1 -0.00006 -0.01077 -0.02184
Ti2 -0.01298 -0.00320 -0.02730
Ti3 -0.00074 0.00944 -0.02970
Ti4 -0.01518 0.00490 -0.04018
Ti5 -0.00514 0.01040 -0.01738
Ti6 0.00265 0.01168 0.02377
Ti7 -0.01080 0.00538 0.01898
Ti8 0.00103 -0.02798 -0.00951
Ti9 -0.00525 -0.01057 -0.02812
Sr1 -0.00089 -0.00068 0.00009
Sr2 0.00197 0.00239 0.00015
Sr3 0.00219 -0.00080 -0.00418
Sr4 0.00325 -0.00465 -0.00447
Sr5 -0.00050 -0.00632 0.00685
Hg1 0.00373 -0.00258 0.01033
Hg2 -0.00203 0.00640 0.01175
Hg3 0.00209 0.00204 0.00185
Pb1 -0.00260 0.01049 -0.00441

O26 moved by -0.00003 -0.00018 -0.01500
O1 -0.00332 -0.00188 0.02051
O2 0.00000 -0.02851 0.00275
O3 -0.01363 -0.00739 -0.01100
O4 0.02552 -0.01348 -0.02775
O5 0.00316 -0.01302 0.00031
O6 -0.00620 0.00895 0.01457
O7 0.01598 0.00633 -0.00770
O8 0.00343 -0.00586 0.00010
O9 0.00701 0.00624 0.00808
O10 0.00256 0.00270 0.00097
O11 0.00100 0.00857 0.00400
O12 -0.01934 -0.00600 -0.00480
O13 0.00415 0.00020 -0.00087
O14 0.00080 -0.00410 0.00072
O15 0.00141 0.00209 -0.00480
O16 0.00776 0.00043 -0.00349
O17 0.00456 -0.00575 0.00035
O18 -0.00417 0.00112 -0.00082
O19 0.00794 0.00298 -0.00593
O20 0.00248 -0.00510 -0.00310
O21 -0.00168 -0.00163 0.00323
O22 0.01889 -0.00782 -0.01817
O23 0.00204 0.00170 0.00783
O24 0.00026 -0.00448 0.01175
O25 -0.00102 0.00105 0.02007
O26 0.00290 0.10379 0.11644
O27 -0.00008 0.00815 0.01387
Ti1 -0.01963 -0.02293 0.01124
Ti2 -0.01217 -0.00164 0.00654
Ti3 -0.00960 -0.00254 0.00359
Ti4 -0.01746 0.00618 -0.02235
Ti5 0.00202 0.02414 -0.03386
Ti6 0.00701 -0.02988 -0.06288
Ti7 -0.02122 0.00440 -0.04154
Ti8 0.00431 -0.02218 -0.02249
Ti9 -0.01055 -0.00749 -0.00579
Sr1 0.00158 0.00481 0.01181
Sr2 0.00187 0.00149 0.00943
Sr3 0.00209 -0.00179 0.00653
Sr4 0.00439 -0.00062 0.00673
Sr5 -0.00180 0.00321 -0.00350
Hg1 0.00511 0.00650 -0.00247
Hg2 0.00007 -0.00234 -0.01039
Hg3 -0.00049 -0.00092 0.00041
Pb1 0.00206 -0.00773 0.01184

O27 moved by 0.01500 -0.00001 0.00001
O1 0.07589 0.00416 -0.01777
O2 -0.00278 -0.01568 0.00439
O3 -0.00200 0.00655 0.00180
O4 -0.00076 -0.00084 0.01209
O5 0.00059 0.01501 0.01447
O6 -0.00279 0.00575 0.00236
O7 0.01125 0.00508 0.00308
O8 0.00198 0.00084 0.00836
O9 0.00889 0.00621 0.01087
O10 0.00199 -0.00123 0.00587
O11 -0.00103 0.00322 0.00174
O12 0.02312 0.00342 0.01098
O13 -0.00053 -0.00074 0.00808
O14 0.00105 -0.00192 0.00857
O15 0.00656 0.00018 0.00706
O16 0.00617 -0.00233 -0.00150
O17 0.00417 -0.00004 0.00743
O18 0.00131 0.00038 0.01030
O19 0.00279 0.00231 0.00416
O20 0.00247 -0.00365 0.00652
O21 0.00258 -0.00277 0.01178
O22 0.00686 0.00068 -0.00057
O23 0.00593 0.00830 0.02621
O24 0.01772 -0.00761 0.02179
O25 -0.00402 -0.00916 0.00694
O26 0.02217 -0.02581 0.00679
O27 -0.15473 0.00507 -0.05555
Ti1 -0.00662 -0.01500 -0.00940
Ti2 -0.01375 -0.00189 -0.01480
Ti3 -0.00590 -0.00596 -0.01752
Ti4 -0.01864 0.00579 -0.03836
Ti5 -0.01153 0.02088 -0.02335
Ti6 0.00858 -0.01276 -0.01121
Ti7 -0.01392 0.02275 0.00121
Ti8 0.00083 -0.03079 -0.01679
Ti9 -0.00804 -0.00886 -0.02118
Sr1 -0.00013 0.00167 0.00389
Sr2 0.00235 0.00185 0.00156
Sr3 0.00235 -0.00103 -0.00039
Sr4 0.00408 -0.00136 -0.00013
Sr5 -0.00273 -0.00757 0.00611
Hg1 0.00745 0.00020 0.00616
Hg2 0.02055 0.03197 -0.00416
Hg3 0.00059 0.00235 -0.00035
Pb1 -0.00035 0.00233 0.01244

O27 moved by -0.01500 0.00001 -0.00001
O1 -0.06569 -0.01115 0.02247
O2 -0.00096 0.00858 0.00482
O3 0.00905 0.00107 0.00437
O4 0.00525 0.00820 -0.00980
O5 0.00013 -0.01737 -0.00811
O6 -0.00452 0.00631 0.00671
O7 0.01296 0.00558 -0.00136
O8 0.00214 -0.00237 0.00422
O9 0.00549 0.00630 0.00656
O10 0.00341 -0.00051 0.00301
O11 -0.00005 0.00387 0.00426
O12 -0.03944 0.00313 -0.00644
O13 0.00179 0.00025 0.00262
O14 0.00052 -0.00272 0.00499
O15 0.00370 0.00075 0.00027
O16 0.01219 -0.00151 -0.00205
O17 0.00348 -0.00088 0.00540
O18 -0.00405 -0.00056 0.00404
O19 0.00825 0.00357 0.00164
O20 0.00202 -0.00802 0.00575
O21 -0.00077 -0.00162 0.00606
O22 0.00235 0.00132 0.00436
O23 -0.00341 -0.01158 -0.01543
O24 -0.01801 -0.00238 0.00192
O25 0.00021 0.00727 0.00578
O26 -0.01776 0.06160 0.01356
O27 0.15086 0.00059 0.05678
Ti1 -0.01286 -0.01870 -0.00111
Ti2 -0.01139 -0.00292 -0.00585
Ti3 -0.00447 0.01291 -0.00847
Ti4 -0.01402 0.00529 -0.02418
Ti5 0.00950 0.01290 -0.02704
Ti6 -0.00329 -0.00400 -0.03121
Ti7 -0.01818 -0.01450 -0.02405
Ti8 0.00459 -0.01926 -0.01495
Ti9 -0.00771 -0.00919 -0.01268
Sr1 0.00079 0.00245 0.00805
Sr2 0.00149 0.00201 0.00805
Sr3 0.00191 -0.00155 0.00278
Sr4 0.00357 -0.00387 0.00240
Sr5 0.00035 0.00457 -0.00287
Hg1 0.00152 0.00355 0.00152
Hg2 -0.02160 -0.02631 0.00518
Hg3 0.00109 -0.00155 0.00316
Pb1 -0.00040 0.00044 -0.00515

O27 moved by 0.00476 0.01422 0.00000
O1 0.02759 -0.00993 -0.00093
O2 -0.01207 0.02308 -0.00237
O3 -0.00350 0.01342 0.00640
O4 -0.00126 0.00041 -0.00263
O5 0.01334 0.01791 0.02109
O6 -0.00323 0.01013 0.00381
O7 0.01230 0.00506 0.00078
O8 0.00198 -0.00194 0.00663
O9 0.00804 0.00746 0.01067
O10 0.00239 0.00085 0.00479
O11 -0.00034 0.00594 0.00077
O12 0.00053 -0.00413 0.00082
O13 0.00111 -0.00001 0.00441
O14 0.00095 -0.00070 0.00756
O15 0.00519 0.00021 0.00340
O16 0.01083 -0.00162 -0.01213
O17 0.00392 0.00391 0.00734
O18 0.00028 0.00103 0.00986
O19 0.00410 0.00329 0.00415
O20 0.00255 -0.00805 0.00608
O21 0.00048 -0.00151 0.00767
O22 0.00580 0.00416 0.00219
O23 0.00782 -0.00469 0.02673
O24 -0.00502 -0.00247 0.00428
O25 -0.00806 -0.00721 0.00580
O26 -0.01261 0.02126 0.00470
O27 -0.05220 -0.12416 0.00637
Ti1 -0.01107 -0.01464 -0.00374
Ti2 -0.01299 -0.00212 -0.01173
Ti3 -0.00643 -0.00608 -0.01916
Ti4 -0.01693 0.00411 -0.02635
Ti5 0.00582 0.03562 -0.01417
Ti6 0.00160 0.02008 -0.02578
Ti7 -0.01332 -0.01754 -0.01220
Ti8 0.00385 -0.04174 -0.01523
Ti9 -0.00873 -0.00974 -0.01773
Sr1 0.00024 0.00415 0.00493
Sr2 0.00221 0.00428 0.00412
Sr3 0.00225 -0.00237 0.00090
Sr4 0.00407 -0.00542 0.00186
Sr5 -0.00632 -0.01457 0.00527
Hg1 0.00646 0.00655 0.00144
Hg2 0.03678 0.08068 -0.01598
Hg3 0.00102 -0.00151 0.00299
Pb1 0.00060 0.00850 0.00230

O27 moved by -0.00476 -0.01422 0.00000
O1 -0.01714 0.00352 0.00503
O2 0.00880 -0.03079 0.01186
O3 0.01031 -0.00565 -0.00010
O4 0.00545 0.00683 0.00515
O5 -0.01305 -0.02022 -0.01496
O6 -0.00410 0.00196 0.00521
O7 0.01188 0.00558 0.00101
O8 0.00215 0.00046 0.00599
O9 0.00631 0.00506 0.00670
O10 0.00303 -0.00259 0.00407
O11 -0.00075 0.00105 0.00508
O12 -0.01603 0.01051 0.00421
O13 0.00014 -0.00047 0.00628
O14 0.00063 -0.00395 0.00601
O15 0.00511 0.00069 0.00400
O16 0.00757 -0.00223 0.00871
O17 0.00374 -0.00479 0.00551
O18 -0.00298 -0.00122 0.00455
O19 0.00691 0.00256 0.00169
O20 0.00193 -0.00361 0.00620
O21 0.00133 -0.00288 0.01019
O22 0.00342 -0.00218 0.00161
O23 -0.00506 0.00119 -0.01568
O24 0.00455 -0.00753 0.01929
O25 0.00442 0.00496 0.00693
O26 0.01719 0.01300 0.01538
O27 0.04075 0.12545 -0.00650
Ti1 -0.00842 -0.01889 -0.00691
Ti2 -0.01217 -0.00265 -0.00900
Ti3 -0.00399 0.01300 -0.00699
Ti4 -0.01568 0.00692 -0.03618
Ti5 -0.00889 -0.00097 -0.03741
Ti6 0.00831 -0.03683 -0.01345
Ti7 -0.01868 0.02634 -0.01033
Ti8 0.00159 -0.00831 -0.01638
Ti9 -0.00700 -0.00835 -0.01613
Sr1 0.00042 -0.00008 0.00699
Sr2 0.00162 -0.00041 0.00547
Sr3 0.00202 -0.00020 0.00148
Sr4 0.00358 0.00016 0.00035
Sr5 0.00407 0.01153 -0.00207
Hg1 0.00241 -0.00280 0.00640
Hg2 -0.03522 -0.06994 0.01592
Hg3 0.00066 0.00239 -0.00020
Pb1 -0.00114 -0.00565 0.00497

O27 moved by 0.00003 0.00018 0.01500
O1 0.02234 0.00260 -0.02421
O2 0.00063 -0.02122 -0.00735
O3 0.00006 0.00469 -0.00241
O4 0.00568 -0.00655 0.02200
O5 0.01119 0.01673 0.01071
O6 0.00001 0.00601 0.00002
O7 0.00788 0.00395 0.01039
O8 0.00208 0.00359 0.01250
O9 0.01019 0.00610 0.01408
O10 0.00099 -0.00183 0.00804
O11 -0.00116 0.00158 0.00524
O12 -0.00294 -0.00234 0.01959
O13 -0.00368 -0.00203 0.01388
O14 0.00111 -0.00069 0.01176
O15 0.00934 -0.00084 0.01332
O16 0.00445 -0.00891 0.01335
O17 0.00390 -0.00071 0.00822
O18 0.00211 0.00185 0.01519
O19 0.00348 0.00412 0.00957
O20 0.00259 -0.00308 0.01350
O21 0.00509 -0.00437 0.01756
O22 0.00772 0.00389 -0.00467
O23 0.01573 0.02161 0.03267
O24 0.02091 -0.01196 0.03096
O25 -0.00240 -0.00092 -0.00093
O26 0.00747 -0.00162 -0.00433
O27 -0.06017 0.02827 -0.12186
Ti1 -0.00888 -0.01217 -0.02348
Ti2 -0.01380 -0.00272 -0.02656
Ti3 -0.00585 -0.01245 -0.01700
Ti4 -0.01658 0.00991 -0.04932
Ti5 -0.02593 0.02579 -0.01512
Ti6 0.01167 -0.01390 0.02296
Ti7 -0.01568 0.01708 0.00660
Ti8 0.00055 -0.03307 -0.01787
Ti9 -0.00799 -0.01022 -0.03071
Sr1 0.00053 -0.00009 -0.00120
Sr2 0.00231 0.00110 -0.00318
Sr3 0.00255 -0.00039 -0.00410
Sr4 0.00371 0.00012 -0.00044
Sr5 0.00097 0.00283 0.00901
Hg1 0.00163 0.00204 0.01082
Hg2 -0.00853 -0.01052 0.02186
Hg3 -0.00043 0.00556 0.00019
Pb1 0.00517 -0.00684 0.00075

O27 moved by -0.00003 -0.00018 -0.01500
O1 -0.01163 -0.00905 0.02816
O2 -0.00420 0.01378 0.01642
O3 0.00686 0.00293 0.00842
O4 -0.00162 0.01413 -0.02003
O5 -0.01076 -0.01891 -0.00414
O6 -0.00734 0.00606 0.00903
O7 0.01628 0.00670 -0.00858
O8 0.00205 -0.00507 0.00018
O9 0.00426 0.00639 0.00345
O10 0.00439 0.00009 0.00092
O11 0.00007 0.00549 0.00080
O12 -0.01257 0.00895 -0.01467
O13 0.00488 0.00151 -0.00307
O14 0.00048 -0.00391 0.00186
O15 0.00099 0.00175 -0.00589
O16 0.01381 0.00484 -0.01646
O17 0.00375 -0.00021 0.00460
O18 -0.00479 -0.00197 -0.00073
O19 0.00753 0.00177 -0.00371
O20 0.00191 -0.00855 -0.00114
O21 -0.00322 -0.00005 0.00042
O22 0.00159 -0.00184 0.00827
O23 -0.01252 -0.02427 -0.02117
O24 -0.02087 0.00185 -0.00686
O25 -0.00116 -0.00105 0.01368
O26 -0.00263 0.03582 0.02468
O27 0.05245 -0.01969 0.11880
Ti1 -0.01066 -0.02148 0.01275
Ti2 -0.01138 -0.00212 0.00573
Ti3 -0.00455 0.01903 -0.00901
Ti4 -0.01605 0.00124 -0.01346
Ti5 0.02398 0.00758 -0.03467
Ti6 -0.00433 -0.00288 -0.06327
Ti7 -0.01639 -0.00823 -0.02902
Ti8 0.00481 -0.01700 -0.01400
Ti9 -0.00778 -0.00785 -0.00334
Sr1 0.00014 0.00420 0.01306
Sr2 0.00153 0.00276 0.01269
Sr3 0.00173 -0.00219 0.00643
Sr4 0.00393 -0.00531 0.00271
Sr5 -0.00327 -0.00587 -0.00562
Hg1 0.00744 0.00139 -0.00315
Hg2 0.00650 0.01444 -0.02029
Hg3 0.00212 -0.00476 0.00248
Pb1 -0.00573 0.00953 0.00670

Ti1 moved by 0.01500 -0.00001 0.00001
O1 -0.00438 -0.00693 0.00230
O2 -0.00237 -0.00230 0.00420
O3 0.00371 0.00377 0.00286
O4 0.00313 0.01398 0.00775
O5 -0.00207 -0.00200 0.00410
O6 -0.00350 0.01171 0.00576
O7 0.01053 -0.00702 0.00680
O8 0.01968 0.00076 0.00934
O9 0.00723 0.00731 0.00923
O10 0.00372 -0.00087 0.00417
O11 0.01771 0.00051 0.00318
O12 0.01982 -0.00558 0.01320
O13 0.00118 -0.00074 0.00449
O14 -0.00691 -0.00386 0.00697
O15 -0.01186 0.01042 -0.01212
O16 0.00857 -0.00178 -0.00065
O17 0.00383 -0.00056 0.00659
O18 -0.00258 -0.00287 0.01462
O19 0.00307 0.00416 0.00019
O20 -0.00595 -0.00477 0.00888
O21 0.00043 -0.00174 0.00844
O22 0.00355 0.00108 0.00436
O23 0.00140 -0.00165 0.00555
O24 -0.00034 -0.00514 0.01103
O25 -0.00265 -0.00126 0.00746
O26 -0.00402 0.01792 0.01973
O27 -0.00069 0.00130 0.00013
Ti1 -0.21789 -0.00923 -0.01871
Ti2 0.08596 -0.00075 -0.02167
Ti3 -0.00890 0.00412 -0.01538
Ti4 -0.01560 0.00434 -0.03134
Ti5 -0.00123 0.01709 -0.02488
Ti6 0.06598 0.01407 -0.04016
Ti7 -0.01542 -0.00047 -0.01359
Ti8 0.00165 -0.02856 -0.01723
Ti9 -0.00969 -0.00685 -0.01484
Sr1 0.04691 0.00340 0.00986
Sr2 -0.00884 0.00118 0.00294
Sr3 -0.00911 0.00141 0.00127
Sr4 0.00403 -0.00267 0.00107
Sr5 -0.00124 -0.00199 0.00185
Hg1 -0.00835 -0.01155 0.00843
Hg2 -0.00823 0.00529 0.00182
Hg3 0.03988 -0.01510 0.00900
Pb1 -0.00011 0.00239 0.00298

Ti1 moved by -0.01500 0.00001 -0.00001
O1 0.01517 0.00044 0.00179
O2 -0.00119 -0.00498 0.00515
O3 0.00319 0.00390 0.00332
O4 -0.00281 -0.00764 -0.00297
O5 0.00265 0.00019 0.00240
O6 -0.00395 0.00035 0.00336
O7 0.01899 0.01849 -0.00903
O8 -0.01534 -0.00132 0.00348
O9 0.00713 0.00536 0.00812
O10 0.00181 -0.00058 0.00460
O11 -0.01887 0.00586 0.00252
O12 -0.03273 0.01044 -0.00536
O13 0.00015 0.00029 0.00613
O14 0.00852 -0.00082 0.00663
O15 0.02143 -0.00931 0.01837
O16 0.00982 -0.00208 -0.00281
O17 0.00383 -0.00033 0.00623
O18 -0.00012 0.00265 -0.00019
O19 0.00806 0.00169 0.00562
O20 0.01046 -0.00686 0.00354
O21 0.00137 -0.00263 0.00943
O22 0.00571 0.00091 -0.00062
O23 0.00134 -0.00169 0.00537
O24 0.00002 -0.00487 0.01269
O25 -0.00087 -0.00073 0.00547
O26 0.00872 0.01647 0.00020
O27 -0.00692 0.00617 -0.00166
Ti1 0.19596 -0.02267 0.00819
Ti2 -0.11167 -0.00375 0.00046
Ti3 -0.00153 0.00270 -0.01070
Ti4 -0.01709 0.00663 -0.03124
Ti5 -0.00188 0.01739 -0.02671
Ti6 -0.05717 -0.03139 0.00176
Ti7 -0.01666 0.00927 -0.00902
Ti8 0.00376 -0.02240 -0.01487
Ti9 -0.00608 -0.01111 -0.01883
Sr1 -0.04635 -0.00045 0.00167
Sr2 0.01268 0.00258 0.00660
Sr3 0.01338 -0.00402 0.00140
Sr4 0.00362 -0.00258 0.00117
Sr5 -0.00105 -0.00108 0.00140
Hg1 0.01720 0.01546 -0.00053
Hg2 0.00627 -0.00122 -0.00066
Hg3 -0.03853 0.01689 -0.00609
Pb1 -0.00041 0.00035 0.00420

Ti1 moved by 0.00476 0.01422 0.00000
O1 0.00286 -0.00565 0.00849
O2 -0.00218 -0.00740 0.00217
O3 0.00363 0.00422 0.00204
O4 0.00160 0.03925 0.00368
O5 -0.00594 -0.02180 0.00219
O6 0.00748 -0.00309 -0.00329
O7 0.01720 0.03208 -0.00641
O8 0.01381 -0.04750 -0.00506
O9 0.03094 -0.02062 0.02573
O10 -0.01545 -0.03485 0.02057
O11 0.00904 0.13511 0.02895
O12 -0.01298 0.03294 -0.00067
O13 0.00869 -0.00526 -0.00477
O14 -0.00196 -0.02014 0.00217
O15 0.01338 0.02589 0.01172
O16 0.00938 -0.00160 -0.00287
O17 0.00399 -0.00587 0.00466
O18 -0.00013 -0.00062 0.01442
O19 0.00419 0.00312 0.00594
O20 0.00077 0.00316 0.01007
O21 -0.00647 -0.00853 -0.00048
O22 0.00393 0.00105 0.00095
O23 0.00151 0.00097 0.00553
O24 -0.00056 -0.00516 0.01092
O25 -0.00999 -0.00773 -0.00806
O26 0.00111 0.02829 0.01884
O27 -0.00104 0.00446 0.00400
Ti1 -0.06934 -0.33730 -0.02596
Ti2 0.01055 0.00492 -0.03052
Ti3 -0.00695 0.00548 -0.01534
Ti4 -0.01734 0.00161 -0.02133
Ti5 -0.00012 0.01890 -0.02774
Ti6 0.00272 -0.00276 -0.04438
Ti7 -0.01255 -0.00207 -0.00614
Ti8 0.00175 0.06855 0.01015
Ti9 -0.01999 0.08502 -0.00552
Sr1 0.01556 0.00963 0.01726
Sr2 -0.00076 -0.00661 0.01562
Sr3 0.00116 0.02898 -0.03181
Sr4 0.00415 0.00009 0.00245
Sr5 -0.00184 0.00169 0.00342
Hg1 0.00598 0.02431 -0.01647
Hg2 -0.00167 -0.00955 0.01362
Hg3 0.01244 -0.00456 0.00981
Pb1 -0.00052 -0.00109 0.00142

Ti1 moved by -0.00476 -0.01422 0.00000
O1 0.00791 -0.00092 -0.00439
O2 -0.00138 0.00014 0.00715
O3 0.00328 0.00349 0.00411
O4 0.00335 -0.03172 -0.00160
O5 0.00656 0.01983 0.00427
O6 -0.01490 0.01524 0.01238
O7 0.00788 -0.02108 0.00752
O8 -0.01010 0.04353 0.01656
O9 -0.01682 0.03336 -0.00852
O10 0.02084 0.03359 -0.01190
O11 -0.01095 -0.11040 -0.01745
O12 -0.00232 -0.02584 0.00588
O13 -0.00760 0.00491 0.01574
O14 0.00354 0.01593 0.01144
O15 -0.00282 -0.02452 -0.00387
O16 0.00899 -0.00232 -0.00054
O17 0.00366 0.00509 0.00828
O18 -0.00267 0.00051 -0.00010
O19 0.00689 0.00281 -0.00023
O20 0.00374 -0.01504 0.00219
O21 0.00848 0.00427 0.01868
O22 0.00531 0.00098 0.00280
O23 0.00123 -0.00432 0.00539
O24 0.00027 -0.00489 0.01285
O25 0.00643 0.00573 0.02086
O26 0.00351 0.00621 0.00137
O27 -0.00652 0.00293 -0.00536
Ti1 0.04931 0.28725 0.01131
Ti2 -0.03561 -0.00992 0.01031
Ti3 -0.00347 0.00122 -0.01069
Ti4 -0.01533 0.00962 -0.04156
Ti5 -0.00302 0.01564 -0.02391
Ti6 0.00641 -0.01403 0.00526
Ti7 -0.01951 0.01065 -0.01647
Ti8 0.00362 -0.11876 -0.04154
Ti9 0.00452 -0.10536 -0.02901
Sr1 -0.01552 -0.00540 -0.00552
Sr2 0.00461 0.01076 -0.00616
Sr3 0.00308 -0.03127 0.03356
Sr4 0.00350 -0.00539 -0.00025
Sr5 -0.00045 -0.00474 -0.00016
Hg1 0.00293 -0.02038 0.02483
Hg2 -0.00034 0.01345 -0.01237
Hg3 -0.01047 0.00528 -0.00697
Pb1 0.00000 0.00385 0.00577

Ti1 moved by 0.00003 0.00018 0.01500
O1 0.01341 0.00266 -0.02332
O2 -0.00127 -0.00533 -0.00574
O3 -0.00201 0.00493 -0.01183
O4 0.00224 -0.00623 0.02926
O5 -0.00337 0.00955 0.00753
O6 -0.00232 0.00665 0.00135
O7 -0.00055 0.00670 0.04798
O8 0.00429 -0.01766 0.03204
O9 0.02080 -0.00240 0.03039
O10 -0.00824 -0.00815 0.02289
O11 0.00025 0.04624 0.04902
O12 0.02364 -0.00085 0.04917
O13 0.00274 -0.00197 0.00453
O14 0.00049 0.02659 0.01080
O15 -0.00510 0.00794 0.02389
O16 0.01601 -0.00110 -0.01648
O17 0.00380 -0.00136 -0.00175
O18 -0.01522 0.00786 -0.02085
O19 0.01596 0.00810 -0.02616
O20 0.00123 -0.02504 -0.01586
O21 -0.00102 -0.00213 0.00683
O22 0.01477 0.00475 -0.01636
O23 0.00202 -0.01059 -0.00939
O24 -0.00677 -0.00344 -0.00418
O25 -0.00390 -0.00627 0.00354
O26 0.00097 -0.00055 -0.00607
O27 -0.00783 0.00678 -0.01869
Ti1 -0.02520 -0.03579 -0.28276
Ti2 0.00547 -0.03923 0.07078
Ti3 -0.00868 0.00000 0.02564
Ti4 -0.01627 0.01742 -0.01113
Ti5 -0.00439 0.01700 0.00962
Ti6 0.02094 -0.01696 0.03158
Ti7 -0.01719 0.01200 0.01244
Ti8 0.00189 -0.00470 -0.03176
Ti9 -0.01266 0.00551 -0.03913
Sr1 0.00345 0.01719 -0.02505
Sr2 -0.00042 0.01919 0.03886
Sr3 0.00135 -0.03354 0.00101
Sr4 0.00395 -0.00646 0.01139
Sr5 -0.00042 -0.00396 0.01073
Hg1 -0.00688 -0.02743 0.00596
Hg2 -0.00333 0.01450 0.02938
Hg3 -0.00851 0.01433 -0.02734
Pb1 0.00189 0.00525 0.02717

Ti1 moved by -0.00003 -0.00018 -0.01500
O1 -0.00278 -0.00921 0.02757
O2 -0.00230 -0.00190 0.01516
O3 0.00901 0.00270 0.01815
O4 0.00045 0.01324 -0.02586
O5 0.00389 -0.01159 -0.00096
O6 -0.00509 0.00539 0.00786
O7 0.02795 0.00445 -0.04856
O8 0.00001 0.01685 -0.01938
O9 -0.00652 0.01505 -0.01316
O10 0.01374 0.00671 -0.01423
O11 -0.00122 -0.03796 -0.04353
O12 -0.03526 0.00474 -0.04005
O13 -0.00145 0.00155 0.00606
O14 0.00114 -0.03150 0.00268
O15 0.01326 -0.00640 -0.01962
O16 0.00234 -0.00277 0.01313
O17 0.00385 0.00045 0.01463
O18 0.01257 -0.00815 0.03549
O19 -0.00501 -0.00233 0.03231
O20 0.00330 0.01361 0.02841
O21 0.00285 -0.00222 0.01101
O22 -0.00563 -0.00280 0.02028
O23 0.00071 0.00735 0.02041
O24 0.00650 -0.00658 0.02802
O25 0.00039 0.00426 0.00953
O26 0.00362 0.03509 0.02639
O27 0.00036 0.00063 0.01748
Ti1 0.00206 0.00198 0.27371
Ti2 -0.03120 0.03507 -0.09247
Ti3 -0.00164 0.00691 -0.05209
Ti4 -0.01641 -0.00655 -0.05156
Ti5 0.00127 0.01745 -0.06149
Ti6 -0.01130 0.00011 -0.07112
Ti7 -0.01488 -0.00337 -0.03539
Ti8 0.00354 -0.04602 -0.00027
Ti9 -0.00308 -0.02383 0.00566
Sr1 -0.00277 -0.01312 0.03735
Sr2 0.00433 -0.01572 -0.03009
Sr3 0.00296 0.03145 0.00155
Sr4 0.00369 0.00127 -0.00921
Sr5 -0.00187 0.00090 -0.00756
Hg1 0.01566 0.03123 0.00187
Hg2 0.00125 -0.01033 -0.02796
Hg3 0.01019 -0.01362 0.03002
Pb1 -0.00244 -0.00255 -0.02018

Ti2 moved by 0.01500 -0.00001 0.00001
O1 0.00636 -0.00209 0.00368
O2 -0.00170 -0.00321 0.00460
O3 0.00055 0.00322 0.00550
O4 0.00386 0.00397 -0.00839
O5 -0.00017 -0.00038 0.00358
O6 -0.00422 0.00629 0.00516
O7 0.00699 0.00259 0.01783
O8 -0.00662 0.00535 0.00315
O9 0.00675 0.00768 0.00896
O10 0.00236 0.00136 0.00401
O11 -0.01186 0.00397 0.00128
O12 -0.01280 0.00340 0.00474
O13 -0.00019 0.00003 0.00520
O14 0.02795 0.00118 0.00993
O15 0.07416 -0.01943 0.03980
O16 0.00963 -0.00257 -0.00236
O17 -0.00481 0.00313 0.00679
O18 -0.02608 0.00942 -0.02828
O19 0.00476 0.00017 0.01840
O20 0.02285 -0.00384 0.00839
O21 0.00204 -0.00262 0.01036
O22 0.00566 0.00296 -0.00487
O23 -0.00605 -0.00602 0.00353
O24 -0.00016 -0.00344 0.01224
O25 -0.00256 -0.00132 0.00432
O26 0.00254 0.01618 0.00971
O27 -0.00496 0.00369 -0.00190
Ti1 0.08870 -0.02565 0.01319
Ti2 -0.28913 0.01857 -0.06035
Ti3 0.09103 0.00038 0.00798
Ti4 -0.01723 0.00558 -0.03123
Ti5 -0.00169 0.01826 -0.02502
Ti6 0.00382 -0.00862 -0.01952
Ti7 -0.01993 0.00477 -0.00910
Ti8 0.00372 -0.02511 -0.01604
Ti9 -0.00894 -0.01269 -0.01709
Sr1 -0.01499 -0.00037 0.00701
Sr2 0.04673 -0.00228 -0.00185
Sr3 0.05153 0.00213 -0.00265
Sr4 -0.00660 -0.00276 0.00201
Sr5 -0.00079 -0.00228 0.00209
Hg1 0.00463 0.00213 0.00435
Hg2 -0.00081 0.00210 0.00125
Hg3 -0.00858 -0.00035 -0.00055
Pb1 -0.01575 -0.00352 0.00015

Ti2 moved by -0.01500 0.00001 -0.00001
O1 0.00438 -0.00443 0.00046
O2 -0.00186 -0.00407 0.00473
O3 0.00633 0.00447 0.00066
O4 0.00020 0.00331 0.01090
O5 0.00073 -0.00168 0.00300
O6 -0.00311 0.00577 0.00392
O7 0.01491 0.00716 -0.01399
O8 0.01076 -0.00668 0.00944
O9 0.00778 0.00489 0.00854
O10 0.00293 -0.00306 0.00503
O11 0.01084 0.00322 0.00462
O12 -0.00278 0.00302 0.00027
O13 0.00149 -0.00041 0.00542
O14 -0.02622 -0.00685 0.00362
O15 -0.05414 0.01696 -0.02536
O16 0.00880 -0.00130 -0.00118
O17 0.01257 -0.00429 0.00609
O18 0.02159 -0.00926 0.04170
O19 0.00917 0.00638 -0.01487
O20 -0.01815 -0.00680 0.00453
O21 -0.00029 -0.00175 0.00744
O22 0.00359 -0.00100 0.00877
O23 0.00888 0.00279 0.00758
O24 -0.00019 -0.00659 0.01144
O25 -0.00108 -0.00077 0.00851
O26 0.00205 0.01829 0.01053
O27 -0.00260 0.00376 0.00054
Ti1 -0.10887 -0.00815 -0.02346
Ti2 0.25629 -0.02002 0.03336
Ti3 -0.10256 0.00679 -0.03516
Ti4 -0.01542 0.00582 -0.03106
Ti5 -0.00147 0.01611 -0.02661
Ti6 0.00573 -0.00820 -0.01989
Ti7 -0.01205 0.00387 -0.01359
Ti8 0.00167 -0.02497 -0.01583
Ti9 -0.00678 -0.00612 -0.01708
Sr1 0.01569 0.00440 0.00485
Sr2 -0.04291 0.00511 0.01110
Sr3 -0.04732 -0.00357 0.00553
Sr4 0.01433 -0.00250 0.00050
Sr5 -0.00150 -0.00077 0.00114
Hg1 0.00418 0.00178 0.00356
Hg2 -0.00121 0.00193 0.00003
Hg3 0.01034 0.00128 0.00321
Pb1 0.01528 0.00610 0.00706

Ti2 moved by 0.00476 0.01422 0.00000
O1 0.00596 -0.00338 0.00272
O2 -0.00157 -0.00888 0.00216
O3 0.00460 0.00392 0.00859
O4 -0.00102 0.00454 0.00614
O5 0.00074 -0.00600 0.00151
O6 -0.00329 0.00621 0.00288
O7 0.01129 0.03458 0.00929
O8 0.00436 -0.02682 0.00394
O9 -0.00263 -0.00282 -0.00217
O10 0.01190 -0.00662 -0.01286
O11 -0.00494 0.01925 0.00867
O12 -0.00716 -0.00151 0.00976
O13 -0.02223 -0.03138 0.02258
O14 0.00912 0.08958 0.02098
O15 0.00403 0.03277 0.00034
O16 0.01711 -0.00835 -0.01398
O17 -0.00082 -0.02281 0.00244
O18 0.00014 0.02451 0.00793
O19 0.00364 0.03097 0.01258
O20 0.00923 -0.02599 -0.01243
O21 0.02198 -0.03206 0.02423
O22 0.00044 0.00138 0.00739
O23 -0.00142 0.00936 0.01034
O24 -0.00664 -0.01149 0.00338
O25 -0.00178 0.00050 0.00510
O26 0.00197 0.02090 0.00921
O27 -0.00367 0.00380 -0.00136
Ti1 0.02276 -0.01253 -0.03496
Ti2 -0.08071 -0.31540 -0.02076
Ti3 0.02876 0.00938 -0.03381
Ti4 -0.01609 0.10712 -0.02037
Ti5 -0.00316 0.01260 -0.01751
Ti6 0.00409 -0.00664 -0.02291
Ti7 -0.01704 0.00537 -0.01403
Ti8 0.00168 -0.03196 -0.00624
Ti9 -0.00955 0.09259 0.01027
Sr1 -0.00412 0.03191 -0.02089
Sr2 0.01427 0.00871 0.01420
Sr3 0.01691 0.00264 0.01193
Sr4 -0.00041 0.02698 -0.02977
Sr5 -0.00089 0.00131 0.00283
Hg1 0.00563 0.00651 0.00626
Hg2 -0.00131 -0.00044 -0.00086
Hg3 -0.00256 -0.01317 0.01415
Pb1 -0.00761 -0.01917 0.02310

Ti2 moved by -0.00476 -0.01422 0.00000
O1 0.00476 -0.00316 0.00144
O2 -0.00200 0.00164 0.00721
O3 0.00231 0.00377 -0.00243
O4 0.00514 0.00269 -0.00353
O5 -0.00020 0.00396 0.00505
O6 -0.00405 0.00587 0.00620
O7 0.01216 -0.02411 -0.00672
O8 -0.00021 0.02540 0.00865
O9 0.01710 0.01531 0.01956
O10 -0.00660 0.00491 0.02176
O11 0.00392 -0.01203 -0.00259
O12 -0.00846 0.00794 -0.00476
O13 0.02366 0.03106 -0.01203
O14 -0.00745 -0.07937 -0.00293
O15 0.00552 -0.03119 0.00642
O16 0.00121 0.00455 0.01070
O17 0.00846 0.02213 0.01041
O18 -0.00188 -0.02475 0.00730
O19 0.00800 -0.02457 -0.00739
O20 -0.00505 0.00943 0.02284
O21 -0.02017 0.02779 -0.00640
O22 0.00888 0.00066 -0.00370
O23 0.00415 -0.01284 0.00053
O24 0.00641 0.00153 0.02051
O25 -0.00186 -0.00256 0.00769
O26 0.00262 0.01357 0.01104
O27 -0.00391 0.00362 -0.00001
Ti1 -0.04286 -0.02087 0.02404
Ti2 0.05598 0.30000 -0.00279
Ti3 -0.03922 -0.00266 0.00798
Ti4 -0.01655 -0.09753 -0.04275
Ti5 0.00002 0.02203 -0.03425
Ti6 0.00551 -0.01018 -0.01654
Ti7 -0.01502 0.00322 -0.00860
Ti8 0.00374 -0.01825 -0.02558
Ti9 -0.00629 -0.11064 -0.04382
Sr1 0.00495 -0.02816 0.03349
Sr2 -0.01099 -0.00469 -0.00461
Sr3 -0.01219 -0.00531 -0.00936
Sr4 0.00798 -0.03188 0.03141
Sr5 -0.00140 -0.00439 0.00039
Hg1 0.00318 -0.00258 0.00166
Hg2 -0.00071 0.00446 0.00215
Hg3 0.00430 0.01389 -0.01146
Pb1 0.00713 0.02225 -0.01620

Ti2 moved by 0.00003 0.00018 0.01500
O1 0.01247 -0.00183 -0.01963
O2 -0.00152 -0.00561 -0.00587
O3 -0.00465 0.00971 -0.01862
O4 0.01342 0.01025 -0.02327
O5 -0.00070 -0.00349 -0.00481
O6 0.00288 0.00726 -0.01041
O7 0.01104 0.00354 0.02324
O8 0.00146 0.01944 0.00891
O9 0.00484 0.00593 0.00592
O10 0.00454 -0.00758 0.00172
O11 0.00229 -0.02067 -0.01532
O12 -0.01832 0.01594 -0.02303
O13 -0.01664 -0.01117 0.02955
O14 0.00361 0.01526 0.04578
O15 0.06611 -0.01789 0.07189
O16 0.01313 -0.00572 -0.00439
O17 0.00528 0.02612 0.01073
O18 0.00059 0.00270 0.02408
O19 -0.00324 -0.00369 0.03704
O20 0.00444 -0.00651 0.03564
O21 0.01429 -0.01296 0.03140
O22 0.02189 0.01142 -0.02558
O23 0.00374 -0.02447 -0.01487
O24 -0.00288 -0.00649 0.00908
O25 -0.00788 0.00055 -0.01008
O26 0.00152 0.00753 -0.00667
O27 -0.00823 0.00378 -0.01680
Ti1 -0.02072 -0.03462 0.07598
Ti2 -0.06136 0.00070 -0.31934
Ti3 -0.02708 -0.02678 0.06358
Ti4 -0.01442 0.02687 -0.05325
Ti5 -0.00376 0.03138 -0.00056
Ti6 0.00268 -0.01098 0.02007
Ti7 -0.01720 0.00334 0.02710
Ti8 0.00176 -0.01422 0.00879
Ti9 -0.00299 0.01088 -0.03565
Sr1 0.00056 -0.03133 0.00838
Sr2 0.00235 0.01148 -0.02999
Sr3 0.00304 0.01531 -0.03161
Sr4 0.00486 -0.03147 -0.00034
Sr5 -0.00050 -0.00379 0.01181
Hg1 0.00320 -0.00176 0.01598
Hg2 -0.00182 0.00284 0.01635
Hg3 0.00228 0.01420 0.03261
Pb1 0.00563 0.02655 0.05443

Ti2 moved by -0.00003 -0.00018 -0.01500
O1 -0.00178 -0.00470 0.02386
O2 -0.00204 -0.00166 0.01523
O3 0.01164 -0.00212 0.02506
O4 -0.00942 -0.00303 0.02602
O5 0.00125 0.00146 0.01144
O6 -0.01029 0.00474 0.01961
O7 0.01000 0.00572 -0.01835
O8 0.00268 -0.02090 0.00373
O9 0.00967 0.00663 0.01165
O10 0.00071 0.00589 0.00741
O11 -0.00337 0.02794 0.02144
O12 0.00270 -0.00947 0.02806
O13 0.01802 0.01080 -0.01900
O14 -0.00184 -0.01924 -0.03245
O15 -0.05102 0.01718 -0.06254
O16 0.00524 0.00190 0.00089
O17 0.00232 -0.02738 0.00207
O18 -0.00468 -0.00254 -0.01049
O19 0.01758 0.01089 -0.03502
O20 0.00010 -0.00537 -0.02321
O21 -0.01256 0.00868 -0.01366
O22 -0.01273 -0.00947 0.02946
O23 -0.00106 0.02134 0.02599
O24 0.00257 -0.00351 0.01460
O25 0.00430 -0.00265 0.02299
O26 0.00308 0.02704 0.02695
O27 0.00068 0.00366 0.01549
Ti1 0.00114 0.00089 -0.08692
Ti2 0.03224 -0.00421 0.29914
Ti3 0.01717 0.03404 -0.09059
Ti4 -0.01825 -0.01586 -0.00902
Ti5 0.00062 0.00297 -0.05118
Ti6 0.00694 -0.00589 -0.05970
Ti7 -0.01490 0.00532 -0.05002
Ti8 0.00366 -0.03593 -0.04088
Ti9 -0.01276 -0.02950 0.00155
Sr1 0.00012 0.03519 0.00356
Sr2 0.00149 -0.00760 0.03994
Sr3 0.00124 -0.01801 0.03403
Sr4 0.00273 0.02666 0.00271
Sr5 -0.00179 0.00077 -0.00861
Hg1 0.00560 0.00569 -0.00812
Hg2 -0.00020 0.00117 -0.01513
Hg3 -0.00054 -0.01324 -0.02975
Pb1 -0.00627 -0.02435 -0.04825

Ti3 moved by 0.01500 -0.00001 0.00001
O1 0.00454 -0.00565 -0.00069
O2 -0.00818 -0.01324 0.00713
O3 -0.03287 0.01322 -0.03485
O4 0.00056 0.00395 0.00431
O5 0.00002 -0.00170 0.00352
O6 -0.00677 0.00512 0.00643
O7 0.00490 0.00590 -0.00252
O8 0.00199 -0.00062 0.00717
O9 0.00861 0.00506 0.00952
O10 0.00139 -0.00092 0.00720
O11 -0.00031 0.00501 0.00416
O12 -0.00778 0.00326 0.00252
O13 -0.00087 -0.00102 0.00640
O14 -0.01181 0.00288 0.01029
O15 0.00551 -0.00258 0.01363
O16 0.01063 0.00002 -0.00470
O17 0.02671 -0.00279 0.00644
O18 0.04907 -0.01087 0.05282
O19 0.01380 -0.00296 0.00153
O20 -0.00931 -0.00931 0.00607
O21 0.00213 -0.00110 0.01035
O22 0.01423 0.00701 0.01281
O23 0.01823 -0.00214 0.00602
O24 -0.00209 -0.00566 0.01047
O25 -0.00012 -0.00209 0.01467
O26 -0.00356 0.02308 0.01453
O27 -0.00454 0.00267 -0.00138
Ti1 -0.01338 -0.01743 -0.00882
Ti2 0.08370 0.00092 -0.03238
Ti3 -0.27551 -0.00141 -0.01825
Ti4 -0.01815 0.00138 -0.03202
Ti5 -0.00103 0.02240 -0.02116
Ti6 0.00538 -0.01175 -0.02031
Ti7 0.07875 0.01235 -0.04397
Ti8 0.00173 -0.02414 -0.01935
Ti9 -0.00754 -0.01034 -0.02071
Sr1 0.00088 0.00255 0.00487
Sr2 -0.01125 0.00069 0.00460
Sr3 -0.00968 0.00138 0.00207
Sr4 0.05082 -0.00056 0.00842
Sr5 -0.01228 0.00167 0.00248
Hg1 0.00431 0.00261 0.00266
Hg2 -0.00849 0.00140 0.00115
Hg3 0.00113 0.00034 -0.00038
Pb1 0.05653 0.00338 0.01727

Ti3 moved by -0.01500 0.00001 -0.00001
O1 0.00630 -0.00089 0.00474
O2 0.00462 0.00575 0.00221
O3 0.03957 -0.00549 0.04118
O4 0.00361 0.00336 -0.00185
O5 0.00054 -0.00040 0.00304
O6 -0.00050 0.00696 0.00263
O7 0.01921 0.00469 0.00447
O8 0.00214 -0.00088 0.00548
O9 0.00582 0.00744 0.00796
O10 0.00400 -0.00083 0.00170
O11 -0.00079 0.00207 0.00183
O12 -0.00791 0.00324 0.00246
O13 0.00204 0.00058 0.00436
O14 0.01352 -0.00746 0.00319
O15 0.00491 0.00351 -0.00632
O16 0.00771 -0.00389 0.00117
O17 -0.01887 0.00061 0.00617
O18 -0.04688 0.00894 -0.03251
O19 -0.00741 0.00757 0.00815
O20 0.01392 -0.00224 0.00616
O21 -0.00023 -0.00327 0.00760
O22 0.00061 -0.00299 -0.01308
O23 -0.01546 -0.00040 0.00539
O24 0.00180 -0.00444 0.01321
O25 -0.00355 -0.00003 -0.00182
O26 0.00818 0.01146 0.00581
O27 -0.00310 0.00477 -0.00012
Ti1 -0.00601 -0.01621 -0.00189
Ti2 -0.10997 -0.00592 0.01218
Ti3 0.26052 0.00959 -0.01409
Ti4 -0.01449 0.00921 -0.03074
Ti5 -0.00209 0.01273 -0.03006
Ti6 0.00419 -0.00517 -0.01902
Ti7 -0.11143 -0.00350 0.02067
Ti8 0.00363 -0.02594 -0.01249
Ti9 -0.00822 -0.00767 -0.01326
Sr1 -0.00022 0.00156 0.00703
Sr2 0.01520 0.00315 0.00487
Sr3 0.01404 -0.00390 0.00025
Sr4 -0.04321 -0.00359 -0.00576
Sr5 0.01001 -0.00471 0.00096
Hg1 0.00450 0.00133 0.00527
Hg2 0.00652 0.00251 0.00022
Hg3 0.00056 0.00049 0.00312
Pb1 -0.05730 -0.00179 -0.01051

Ti3 moved by 0.00476 0.01422 0.00000
O1 0.01276 -0.01123 -0.00859
O2 -0.00797 -0.03123 0.00078
O3 -0.00073 0.02716 0.00287
O4 0.00114 0.00419 0.00161
O5 -0.00099 -0.00642 0.00140
O6 -0.00646 0.00343 0.00991
O7 0.00747 0.00366 0.00614
O8 0.00210 -0.00687 0.00294
O9 0.00622 0.00693 0.00716
O10 0.00260 0.00099 0.00383
O11 -0.00026 0.00781 0.00323
O12 -0.00831 0.00261 0.00062
O13 0.01237 -0.01071 -0.00840
O14 -0.00202 0.01332 0.01273
O15 0.00844 -0.00214 0.01363
O16 -0.01354 -0.03364 0.01467
O17 0.00677 0.01979 0.00569
O18 0.00016 0.03364 0.00407
O19 0.00914 0.02597 0.00258
O20 0.00032 -0.03564 0.00584
O21 -0.00924 -0.01090 -0.00539
O22 0.01191 0.03048 0.00326
O23 0.00618 0.01213 -0.00156
O24 0.02149 -0.03775 0.02947
O25 0.00162 0.00044 0.01566
O26 0.00022 0.03418 0.01697
O27 -0.01293 -0.00315 -0.01567
Ti1 -0.01022 -0.01510 -0.00978
Ti2 0.01492 0.00584 -0.04658
Ti3 -0.09546 -0.28447 0.00319
Ti4 -0.01613 0.12048 -0.00703
Ti5 0.00182 0.12281 -0.00311
Ti6 0.00767 -0.01741 -0.01120
Ti7 0.01768 0.01273 -0.05382
Ti8 0.00369 -0.02355 -0.01830
Ti9 -0.00816 -0.01646 -0.00480
Sr1 0.00025 0.00657 0.00813
Sr2 -0.00159 0.03236 -0.02323
Sr3 -0.00071 -0.01430 0.01583
Sr4 0.02022 0.00221 0.01363
Sr5 -0.00553 0.02790 -0.02575
Hg1 0.00379 0.00618 0.00592
Hg2 -0.00253 -0.00959 0.01420
Hg3 0.00122 -0.00230 -0.00057
Pb1 0.02066 0.00897 0.01783

Ti3 moved by -0.00476 -0.01422 0.00000
O1 -0.00208 0.00471 0.01277
O2 0.00436 0.02391 0.00855
O3 0.00821 -0.01971 0.00389
O4 0.00304 0.00309 0.00088
O5 0.00154 0.00435 0.00520
O6 -0.00082 0.00866 -0.00088
O7 0.01665 0.00692 -0.00420
O8 0.00203 0.00538 0.00966
O9 0.00820 0.00561 0.01031
O10 0.00277 -0.00271 0.00510
O11 -0.00083 -0.00072 0.00278
O12 -0.00737 0.00386 0.00437
O13 -0.01111 0.01012 0.01900
O14 0.00366 -0.01774 0.00100
O15 0.00197 0.00297 -0.00616
O16 0.03193 0.02972 -0.01812
O17 0.00030 -0.01217 0.01004
O18 -0.00348 -0.03347 0.00944
O19 0.00076 -0.02037 0.00414
O20 0.00422 0.02378 0.00639
O21 0.01109 0.00639 0.02319
O22 -0.00113 -0.02811 -0.00080
O23 -0.00322 -0.02402 0.00930
O24 -0.02167 0.02765 -0.00564
O25 -0.00526 -0.00250 -0.00286
O26 0.00437 0.00020 0.00320
O27 0.00539 0.01061 0.01439
Ti1 -0.00924 -0.01852 -0.00099
Ti2 -0.04053 -0.01040 0.02539
Ti3 0.08514 0.29103 -0.02841
Ti4 -0.01655 -0.10838 -0.05509
Ti5 -0.00497 -0.08902 -0.04904
Ti6 0.00189 0.00068 -0.02823
Ti7 -0.04961 -0.00421 0.03116
Ti8 0.00167 -0.02656 -0.01353
Ti9 -0.00760 -0.00178 -0.02910
Sr1 0.00041 -0.00244 0.00377
Sr2 0.00553 -0.02878 0.03346
Sr3 0.00503 0.01147 -0.01344
Sr4 -0.01213 -0.00752 -0.01112
Sr5 0.00316 -0.03060 0.02842
Hg1 0.00502 -0.00227 0.00198
Hg2 0.00052 0.01372 -0.01294
Hg3 0.00046 0.00313 0.00329
Pb1 -0.02171 -0.00604 -0.01054

Ti3 moved by 0.00003 0.00018 0.01500
O1 0.00889 -0.00095 0.00211
O2 -0.00095 0.02104 0.00537
O3 -0.01689 0.00848 -0.00326
O4 0.00870 0.00530 -0.01464
O5 -0.00018 -0.00190 -0.00409
O6 0.00461 0.01311 -0.01562
O7 0.02296 0.01392 -0.02601
O8 0.00228 -0.00275 -0.00248
O9 -0.00054 0.00694 -0.01010
O10 0.00771 -0.00014 -0.01054
O11 0.00059 -0.00589 -0.01156
O12 -0.01457 0.00700 -0.01335
O13 0.00418 -0.00158 0.00086
O14 -0.00259 -0.02309 -0.01301
O15 -0.00911 0.01041 -0.02006
O16 -0.00493 -0.01418 0.02033
O17 0.00347 0.00002 0.04187
O18 0.05472 -0.01859 0.11015
O19 -0.01316 0.00432 0.04822
O20 0.00015 0.01533 0.01465
O21 -0.00172 -0.00543 0.00586
O22 -0.01169 -0.01023 0.04146
O23 0.00179 0.00457 0.03775
O24 0.01414 -0.01734 0.03290
O25 -0.01204 0.00594 -0.01890
O26 0.00130 -0.00797 -0.00613
O27 -0.00844 -0.00125 -0.00487
Ti1 -0.01214 -0.01850 0.03345
Ti2 0.00912 -0.03162 0.06653
Ti3 -0.01134 0.01826 -0.34230
Ti4 -0.01577 0.02991 -0.04671
Ti5 -0.00293 0.04215 -0.04048
Ti6 0.00725 0.00320 0.00286
Ti7 -0.01538 -0.01377 0.06420
Ti8 0.00441 -0.02812 0.02176
Ti9 -0.00687 0.00120 0.00776
Sr1 0.00008 -0.00112 0.01523
Sr2 0.00005 -0.03058 0.00402
Sr3 -0.00087 0.01700 0.04391
Sr4 0.00495 0.01424 -0.03217
Sr5 0.00018 -0.02979 0.00236
Hg1 0.00425 -0.00166 0.01482
Hg2 -0.00164 0.01462 0.02980
Hg3 0.00176 0.00189 0.01646
Pb1 -0.00376 0.00754 -0.04843

Ti3 moved by -0.00003 -0.00018 -0.01500
O1 0.00190 -0.00560 0.00187
O2 -0.00262 -0.02862 0.00390
O3 0.02325 -0.00039 0.00837
O4 -0.00452 0.00201 0.01713
O5 0.00073 -0.00021 0.01066
O6 -0.01200 -0.00113 0.02485
O7 0.00115 -0.00324 0.02780
O8 0.00185 0.00129 0.01517
O9 0.01502 0.00553 0.02763
O10 -0.00237 -0.00163 0.01950
O11 -0.00168 0.01302 0.01758
O12 -0.00112 -0.00048 0.01833
O13 -0.00302 0.00109 0.00998
O14 0.00413 0.01857 0.02667
O15 0.01957 -0.00956 0.02765
O16 0.02334 0.01031 -0.02388
O17 0.00439 -0.00056 -0.02890
O18 -0.05036 0.01576 -0.08863
O19 0.02169 0.00072 -0.04062
O20 0.00433 -0.02700 -0.00231
O21 0.00363 0.00103 0.01217
O22 0.02390 0.01334 -0.03922
O23 0.00113 -0.00832 -0.02660
O24 -0.01449 0.00730 -0.00926
O25 0.00840 -0.00803 0.03172
O26 0.00332 0.04260 0.02639
O27 0.00082 0.00871 0.00335
Ti1 -0.00738 -0.01520 -0.04424
Ti2 -0.03416 0.02669 -0.08742
Ti3 -0.00639 -0.00962 0.30914
Ti4 -0.01686 -0.01912 -0.01606
Ti5 -0.00016 -0.00744 -0.01076
Ti6 0.00230 -0.02016 -0.04220
Ti7 -0.01694 0.02262 -0.08754
Ti8 0.00102 -0.02192 -0.05374
Ti9 -0.00891 -0.01926 -0.04190
Sr1 0.00060 0.00520 -0.00337
Sr2 0.00374 0.03417 0.00556
Sr3 0.00512 -0.01922 -0.04076
Sr4 0.00275 -0.01954 0.03438
Sr5 -0.00247 0.02713 0.00097
Hg1 0.00454 0.00562 -0.00691
Hg2 -0.00035 -0.01080 -0.02876
Hg3 -0.00007 -0.00107 -0.01375
Pb1 0.00327 -0.00467 0.05601

Ti4 moved by 0.01500 -0.00001 0.00001
O1 0.00385 -0.00117 -0.00129
O2 -0.00878 -0.00291 0.00719
O3 0.00333 0.00398 0.00366
O4 0.00144 0.00438 0.00171
O5 0.00041 -0.00053 0.00386
O6 -0.00555 0.00590 0.00752
O7 0.01220 0.00525 0.00058
O8 -0.01121 0.00173 0.00615
O9 0.00801 0.00204 0.02108
O10 -0.00337 -0.00187 0.00467
O11 -0.00063 0.00305 0.00256
O12 -0.00823 0.00307 0.00128
O13 0.02952 0.00208 -0.00316
O14 -0.01098 -0.00565 0.00625
O15 0.00531 0.00234 0.00371
O16 -0.00763 -0.01786 0.03418
O17 0.02700 0.00660 0.01072
O18 -0.00069 -0.00101 0.00747
O19 0.00599 0.00371 0.00137
O20 0.02684 -0.01369 0.00603
O21 0.05406 -0.01365 0.04223
O22 0.00475 -0.00060 0.00233
O23 -0.00427 -0.00146 0.00656
O24 -0.02539 0.00928 -0.02362
O25 -0.00161 -0.00191 0.00749
O26 0.00222 0.01778 0.01123
O27 -0.00611 0.00383 -0.00099
Ti1 -0.00900 -0.01811 -0.00525
Ti2 -0.01348 -0.00211 -0.00856
Ti3 -0.00706 0.00453 -0.01234
Ti4 -0.28693 0.01643 -0.05765
Ti5 0.08785 0.00966 -0.02000
Ti6 0.00409 -0.00978 -0.01938
Ti7 -0.01470 0.00390 -0.01401
Ti8 0.00083 -0.02312 -0.02051
Ti9 0.08829 0.00155 -0.03921
Sr1 -0.01303 0.00309 0.00771
Sr2 0.05128 0.00092 0.00660
Sr3 -0.01229 -0.00546 0.00286
Sr4 0.05404 -0.00302 0.00100
Sr5 -0.01086 -0.00275 0.00033
Hg1 0.00441 0.00182 0.00322
Hg2 -0.00107 0.00219 0.00026
Hg3 0.00102 0.00038 0.00107
Pb1 -0.01382 0.00712 0.00309

Ti4 moved by -0.01500 0.00001 -0.00001
O1 0.00691 -0.00543 0.00548
O2 0.00524 -0.00425 0.00231
O3 0.00354 0.00370 0.00247
O4 0.00275 0.00291 0.00074
O5 0.00015 -0.00153 0.00273
O6 -0.00179 0.00618 0.00159
O7 0.01191 0.00544 0.00126
O8 0.01540 -0.00309 0.00644
O9 0.00655 0.01047 -0.00365
O10 0.00871 0.00002 0.00438
O11 -0.00047 0.00401 0.00343
O12 -0.00745 0.00342 0.00369
O13 -0.03353 -0.00404 0.01880
O14 0.01263 0.00114 0.00725
O15 0.00510 -0.00138 0.00372
O16 0.02855 0.01440 -0.03919
O17 -0.01916 -0.00654 0.00286
O18 -0.00201 0.00075 0.00691
O19 0.00499 0.00215 0.00438
O20 -0.02222 0.00062 0.00624
O21 -0.04625 0.00705 -0.01822
O22 0.00463 0.00257 0.00133
O23 0.00706 -0.00217 0.00440
O24 0.02409 -0.01923 0.04681
O25 -0.00203 -0.00016 0.00532
O26 0.00237 0.01666 0.00898
O27 -0.00148 0.00359 -0.00043
Ti1 -0.01048 -0.01552 -0.00545
Ti2 -0.01168 -0.00314 -0.01232
Ti3 -0.00340 0.00291 -0.01336
Ti4 0.25290 -0.00202 -0.01473
Ti5 -0.09171 0.02528 -0.03251
Ti6 0.00550 -0.00702 -0.02002
Ti7 -0.01734 0.00459 -0.00861
Ti8 0.00459 -0.02698 -0.01138
Ti9 -0.10483 -0.01979 0.00570
Sr1 0.01376 0.00110 0.00416
Sr2 -0.04758 0.00411 0.00336
Sr3 0.01662 0.00284 -0.00057
Sr4 -0.04651 -0.00336 0.00090
Sr5 0.00860 -0.00041 0.00301
Hg1 0.00440 0.00209 0.00467
Hg2 -0.00095 0.00184 0.00104
Hg3 0.00066 0.00048 0.00168
Pb1 0.01332 -0.00430 0.00438

Ti4 moved by 0.00476 0.01422 0.00000
O1 0.00238 -0.00165 0.00636
O2 -0.00365 0.00814 0.01070
O3 -0.00464 -0.00476 -0.00856
O4 0.00236 0.00414 -0.00016
O5 0.00045 0.00203 0.00318
O6 -0.00424 0.00678 0.00489
O7 0.02086 -0.00317 -0.01258
O8 -0.00269 0.01085 0.01218
O9 0.01049 0.00449 0.01893
O10 -0.00032 -0.00490 0.00962
O11 -0.00033 -0.00352 0.00097
O12 -0.00813 0.00479 0.00123
O13 0.01545 0.03287 0.00034
O14 -0.00232 -0.02926 0.00685
O15 -0.00497 -0.00958 -0.00848
O16 0.00137 0.01581 0.01488
O17 0.01320 0.01046 0.00404
O18 0.02216 -0.03271 0.02448
O19 -0.01898 -0.03068 0.01789
O20 0.00840 0.03847 0.02172
O21 -0.00193 0.03524 0.00206
O22 0.01891 -0.01031 -0.01416
O23 -0.00183 -0.02648 0.00066
O24 -0.00181 0.01998 0.01109
O25 -0.00232 -0.00194 0.00481
O26 0.00254 0.01009 0.00996
O27 -0.00430 0.00227 0.00335
Ti1 -0.01061 -0.02097 0.00614
Ti2 -0.01301 0.10047 0.00950
Ti3 -0.00949 0.11899 0.00879
Ti4 -0.09242 -0.30479 -0.04011
Ti5 0.03046 0.02166 -0.04716
Ti6 0.00486 -0.00690 -0.02131
Ti7 -0.01634 0.00054 0.00017
Ti8 0.00154 -0.02221 -0.01964
Ti9 0.02155 0.00212 -0.05097
Sr1 -0.00295 -0.00924 0.02270
Sr2 0.01653 0.00638 0.01499
Sr3 -0.00138 0.02710 -0.02741
Sr4 0.02010 0.00447 0.01076
Sr5 -0.00479 -0.01373 0.01692
Hg1 0.00422 -0.00045 0.00200
Hg2 -0.00066 0.00566 0.00203
Hg3 0.00067 0.00425 0.00272
Pb1 -0.00441 0.03913 -0.03639

Ti4 moved by -0.00476 -0.01422 0.00000
O1 0.00840 -0.00488 -0.00227
O2 0.00008 -0.01546 -0.00138
O3 0.01163 0.01251 0.01489
O4 0.00183 0.00319 0.00261
O5 0.00010 -0.00408 0.00341
O6 -0.00311 0.00527 0.00424
O7 0.00336 0.01375 0.01423
O8 0.00685 -0.01213 0.00065
O9 0.00403 0.00794 -0.00134
O10 0.00566 0.00306 -0.00059
O11 -0.00076 0.01059 0.00498
O12 -0.00754 0.00174 0.00375
O13 -0.01530 -0.03337 0.01129
O14 0.00393 0.02447 0.00668
O15 0.01528 0.01039 0.01577
O16 0.01728 -0.01956 -0.01856
O17 -0.00592 -0.02059 0.00518
O18 -0.02482 0.03255 -0.01004
O19 0.03000 0.03651 -0.01203
O20 -0.00436 -0.03950 -0.00616
O21 0.00303 -0.03906 0.01500
O22 -0.00968 0.01238 0.01801
O23 0.00454 0.02308 0.01024
O24 0.00222 -0.03021 0.01337
O25 -0.00131 -0.00016 0.00803
O26 0.00206 0.02438 0.01030
O27 -0.00329 0.00516 -0.00473
Ti1 -0.00889 -0.01286 -0.01675
Ti2 -0.01223 -0.10457 -0.02978
Ti3 -0.00094 -0.11287 -0.03531
Ti4 0.06151 0.31398 -0.02272
Ti5 -0.03345 0.01285 -0.00446
Ti6 0.00469 -0.00996 -0.01809
Ti7 -0.01575 0.00814 -0.02291
Ti8 0.00383 -0.02783 -0.01230
Ti9 -0.03753 -0.01987 0.01654
Sr1 0.00365 0.01307 -0.01072
Sr2 -0.01229 -0.00264 -0.00518
Sr3 0.00575 -0.02993 0.03041
Sr4 -0.01308 -0.00967 -0.00844
Sr5 0.00250 0.01080 -0.01383
Hg1 0.00459 0.00436 0.00588
Hg2 -0.00135 -0.00164 -0.00074
Hg3 0.00101 -0.00338 0.00003
Pb1 0.00380 -0.03598 0.04284

Ti4 moved by 0.00003 0.00018 0.01500
O1 0.02036 0.00627 -0.02357
O2 -0.00037 -0.02424 -0.01730
O3 -0.00011 0.00088 -0.00198
O4 0.00701 0.00351 -0.01338
O5 -0.00067 -0.00743 -0.00904
O6 0.00442 0.00634 -0.01294
O7 0.01477 0.00179 -0.00138
O8 0.00196 -0.02059 -0.01501
O9 -0.00831 0.01667 -0.02025
O10 0.01058 0.01110 -0.01679
O11 0.00062 0.00189 -0.00492
O12 -0.01503 0.00361 -0.01420
O13 -0.03016 -0.00581 0.05750
O14 0.00079 0.02359 0.01224
O15 0.00434 -0.00184 0.00309
O16 0.01371 0.00806 0.01567
O17 0.00602 0.01076 0.04578
O18 0.01346 -0.01133 0.03088
O19 -0.00916 -0.00697 0.02630
O20 0.00421 -0.00497 0.04562
O21 0.05920 -0.01836 0.09980
O22 0.00872 -0.00087 -0.00292
O23 0.00184 0.02375 0.00984
O24 -0.01021 0.00463 0.01844
O25 -0.00671 0.00174 -0.00885
O26 0.00127 0.01439 0.00122
O27 -0.01084 0.01121 -0.01860
Ti1 -0.00983 -0.00621 0.01480
Ti2 -0.01264 0.01052 -0.03243
Ti3 -0.00589 0.03049 -0.02821
Ti4 -0.03924 0.00134 -0.36830
Ti5 -0.00912 -0.01239 0.05103
Ti6 0.00293 -0.01177 0.01456
Ti7 -0.01780 0.01676 0.01196
Ti8 0.00476 -0.02915 0.02246
Ti9 -0.00895 -0.04139 0.06665
Sr1 -0.00054 0.02372 0.04734
Sr2 0.00239 0.02088 -0.02876
Sr3 0.00117 -0.03498 0.00155
Sr4 0.00486 0.00529 -0.03553
Sr5 -0.00009 0.01416 0.03898
Hg1 0.00446 0.00354 0.02187
Hg2 -0.00243 -0.00166 0.00951
Hg3 0.00249 -0.00445 0.01049
Pb1 0.00178 -0.03251 -0.00323

Ti4 moved by -0.00003 -0.00018 -0.01500
O1 -0.00971 -0.01294 0.02789
O2 -0.00323 0.01720 0.02684
O3 0.00705 0.00687 0.00814
O4 -0.00286 0.00373 0.01591
O5 0.00122 0.00542 0.01568
O6 -0.01183 0.00573 0.02214
O7 0.00933 0.00887 0.00329
O8 0.00214 0.01929 0.02777
O9 0.02293 -0.00422 0.03795
O10 -0.00530 -0.01291 0.02583
O11 -0.00172 0.00521 0.01096
O12 -0.00059 0.00287 0.01927
O13 0.02695 0.00413 -0.04334
O14 0.00080 -0.02823 0.00134
O15 0.00606 0.00279 0.00442
O16 0.00662 -0.01144 -0.02131
O17 0.00170 -0.01212 -0.03269
O18 -0.01624 0.01120 -0.01661
O19 0.02023 0.01287 -0.02063
O20 0.00039 -0.00665 -0.03322
O21 -0.05120 0.01171 -0.07663
O22 0.00057 0.00291 0.00658
O23 0.00090 -0.02750 0.00104
O24 0.00875 -0.01450 0.00410
O25 0.00309 -0.00381 0.02173
O26 0.00332 0.02009 0.01900
O27 0.00330 -0.00386 0.01731
Ti1 -0.00966 -0.02748 -0.02567
Ti2 -0.01251 -0.01570 0.01160
Ti3 -0.00456 -0.02351 0.00249
Ti4 0.00396 0.01277 0.30020
Ti5 0.00598 0.04748 -0.10374
Ti6 0.00665 -0.00500 -0.05418
Ti7 -0.01424 -0.00835 -0.03468
Ti8 0.00063 -0.02094 -0.05454
Ti9 -0.00688 0.02329 -0.10096
Sr1 0.00121 -0.01929 -0.03474
Sr2 0.00147 -0.01712 0.03842
Sr3 0.00311 0.03218 0.00087
Sr4 0.00280 -0.01055 0.03816
Sr5 -0.00223 -0.01762 -0.03658
Hg1 0.00435 0.00037 -0.01406
Hg2 0.00042 0.00572 -0.00824
Hg3 -0.00082 0.00531 -0.00778
Pb1 -0.00233 0.03568 0.01068

Ti5 moved by 0.01500 -0.00001 0.00001
O1 -0.00621 -0.02156 0.03371
O2 0.02483 0.00029 0.00950
O3 0.00418 0.00295 0.00471
O4 -0.00349 0.00115 0.00559
O5 -0.00716 0.00251 0.00592
O6 -0.00272 0.00542 0.00222
O7 0.01101 0.00555 0.00343
O8 0.00230 0.00003 0.00713
O9 0.00675 0.00664 0.00750
O10 0.00230 -0.00089 0.00523
O11 -0.00097 0.00238 0.00218
O12 -0.00351 0.00087 0.00760
O13 -0.00610 0.00154 -0.00074
O14 0.00086 -0.00232 0.00701
O15 0.00571 -0.00043 0.00415
O16 0.01961 0.00299 0.00419
O17 -0.00764 -0.00249 0.00538
O18 -0.00150 0.00143 0.00780
O19 0.00435 0.00075 0.00190
O20 -0.00982 -0.00258 0.00822
O21 -0.00221 -0.00447 0.01551
O22 0.00324 0.00071 0.00199
O23 0.01961 -0.01279 0.00536
O24 0.06890 -0.03519 0.06907
O25 -0.00224 -0.00014 0.00550
O26 -0.00386 0.00275 0.00671
O27 -0.01488 0.01503 -0.02608
Ti1 -0.00943 -0.01539 -0.00818
Ti2 -0.01270 -0.00401 -0.01256
Ti3 -0.00464 0.00650 -0.01461
Ti4 0.07323 0.00909 -0.03885
Ti5 -0.26369 0.04122 -0.07923
Ti6 0.07341 0.02288 -0.05645
Ti7 -0.01828 0.01811 -0.00432
Ti8 0.00292 -0.02737 -0.01435
Ti9 -0.01125 -0.00923 -0.01776
Sr1 0.00071 0.00147 0.00475
Sr2 -0.01087 0.00286 0.00552
Sr3 0.00268 -0.00065 0.00085
Sr4 -0.01053 -0.00459 0.00058
Sr5 0.04695 -0.00923 0.00259
Hg1 -0.00307 0.00206 0.00801
Hg2 -0.01217 -0.00395 0.00167
Hg3 0.00057 0.00136 0.00091
Pb1 0.05480 -0.00131 0.01074

Ti5 moved by -0.01500 0.00001 -0.00001
O1 0.01928 0.01511 -0.03110
O2 -0.02804 -0.00706 0.00033
O3 0.00278 0.00472 0.00142
O4 0.00771 0.00613 -0.00314
O5 0.00766 -0.00447 0.00078
O6 -0.00450 0.00659 0.00673
O7 0.01316 0.00508 -0.00162
O8 0.00182 -0.00148 0.00553
O9 0.00770 0.00585 0.01003
O10 0.00307 -0.00087 0.00371
O11 -0.00011 0.00465 0.00380
O12 -0.01218 0.00560 -0.00251
O13 0.00721 -0.00209 0.01171
O14 0.00073 -0.00232 0.00661
O15 0.00461 0.00134 0.00328
O16 -0.00580 -0.00848 -0.00370
O17 0.01535 0.00166 0.00737
O18 -0.00112 -0.00157 0.00670
O19 0.00650 0.00513 0.00394
O20 0.01438 -0.00901 0.00400
O21 0.00412 0.00005 0.00241
O22 0.00604 0.00127 0.00172
O23 -0.01664 0.00870 0.00559
O24 -0.06412 0.02219 -0.03870
O25 -0.00140 -0.00190 0.00726
O26 0.00843 0.03133 0.01348
O27 0.00606 -0.00751 0.02405
Ti1 -0.01009 -0.01823 -0.00255
Ti2 -0.01249 -0.00074 -0.00826
Ti3 -0.00570 -0.00027 -0.01170
Ti4 -0.10636 0.00185 -0.02346
Ti5 0.25775 -0.00208 0.01859
Ti6 -0.06305 -0.03916 0.01619
Ti7 -0.01376 -0.00896 -0.01797
Ti8 0.00238 -0.02281 -0.01748
Ti9 -0.00445 -0.00880 -0.01632
Sr1 -0.00005 0.00261 0.00712
Sr2 0.01476 0.00110 0.00400
Sr3 0.00159 -0.00191 0.00150
Sr4 0.01822 -0.00072 0.00164
Sr5 -0.04923 0.00508 0.00038
Hg1 0.01187 0.00176 0.00005
Hg2 0.01019 0.00802 -0.00019
Hg3 0.00111 -0.00049 0.00183
Pb1 -0.05537 0.00507 -0.00306

Ti5 moved by 0.00476 0.01422 0.00000
O1 -0.00272 0.01213 0.01735
O2 0.01040 0.01273 -0.00148
O3 0.02342 -0.02199 0.01720
O4 -0.00004 0.00107 0.00662
O5 -0.00422 0.00835 0.00526
O6 0.00955 -0.00471 -0.01088
O7 0.01271 0.00625 -0.00061
O8 0.00220 0.00246 0.00704
O9 0.00699 0.00595 0.00643
O10 0.00293 -0.00199 0.00262
O11 -0.00035 -0.00257 0.00068
O12 -0.00415 0.00368 0.00934
O13 -0.00360 -0.00054 0.01019
O14 0.00062 -0.00944 0.00349
O15 0.00392 0.00152 0.00185
O16 0.02190 0.03308 -0.00511
O17 0.00236 -0.02653 0.00516
O18 -0.01066 -0.00783 -0.00714
O19 0.01710 -0.00735 -0.00998
O20 -0.00163 0.00803 0.01036
O21 0.00268 -0.00453 0.01661
O22 -0.01995 -0.02805 0.02158
O23 0.00689 0.01428 0.01288
O24 0.00075 0.02801 0.01069
O25 -0.00571 -0.01229 0.00455
O26 0.00033 -0.01025 0.00278
O27 -0.00325 0.02402 0.00004
Ti1 -0.00977 -0.01471 -0.00647
Ti2 -0.01160 -0.00807 0.00250
Ti3 -0.00049 0.10952 0.00903
Ti4 0.00456 0.01369 -0.06247
Ti5 -0.06233 -0.24076 -0.03474
Ti6 0.01883 0.00684 -0.05258
Ti7 -0.02148 0.10415 -0.00197
Ti8 -0.00601 -0.02477 -0.00820
Ti9 -0.00813 -0.00659 -0.01849
Sr1 0.00042 -0.00086 0.00508
Sr2 -0.00135 -0.01144 0.01821
Sr3 0.00205 0.00293 0.00378
Sr4 0.00032 0.02487 -0.02304
Sr5 0.01111 0.00688 0.00963
Hg1 0.00260 -0.01172 0.02356
Hg2 -0.00327 0.02471 -0.02288
Hg3 0.00111 0.00478 0.00308
Pb1 0.01496 -0.00302 0.01846

Ti5 moved by -0.00476 -0.01422 0.00000
O1 0.01366 -0.01860 -0.01363
O2 -0.01496 -0.02869 0.00693
O3 -0.01638 0.02964 -0.01095
O4 0.00425 0.00624 -0.00416
O5 0.00475 -0.01046 0.00133
O6 -0.01687 0.01680 0.02005
O7 0.01146 0.00442 0.00241
O8 0.00192 -0.00393 0.00562
O9 0.00746 0.00653 0.01111
O10 0.00245 0.00022 0.00633
O11 -0.00074 0.00965 0.00534
O12 -0.01155 0.00286 -0.00442
O13 0.00477 -0.00001 0.00076
O14 0.00095 0.00479 0.01007
O15 0.00638 -0.00057 0.00556
O16 -0.00478 -0.03707 0.00258
O17 0.00541 0.02534 0.00766
O18 0.00792 0.00749 0.02138
O19 -0.00602 0.01312 0.01570
O20 0.00616 -0.01945 0.00208
O21 -0.00077 0.00007 0.00139
O22 0.02917 0.03006 -0.01789
O23 -0.00427 -0.00993 0.00113
O24 -0.00185 -0.03798 0.01238
O25 0.00209 0.01023 0.00831
O26 0.00431 0.04474 0.01741
O27 -0.00418 -0.01720 -0.00094
Ti1 -0.00969 -0.01897 -0.00421
Ti2 -0.01354 0.00308 -0.02320
Ti3 -0.01002 -0.10139 -0.03458
Ti4 -0.03768 -0.00238 -0.00069
Ti5 0.06226 0.27689 -0.01694
Ti6 -0.00939 -0.02372 0.01320
Ti7 -0.01056 -0.09619 -0.02103
Ti8 0.01137 -0.02526 -0.02373
Ti9 -0.00760 -0.01140 -0.01560
Sr1 0.00024 0.00494 0.00678
Sr2 0.00523 0.01501 -0.00863
Sr3 0.00222 -0.00547 -0.00142
Sr4 0.00749 -0.03030 0.02583
Sr5 -0.01395 -0.00983 -0.00624
Hg1 0.00623 0.01578 -0.01572
Hg2 0.00126 -0.02058 0.02392
Hg3 0.00057 -0.00394 -0.00035
Pb1 -0.01517 0.00537 -0.01097

Ti5 moved by 0.00003 0.00018 0.01500
O1 0.01370 0.00319 0.01843
O2 0.00374 0.00305 0.03765
O3 0.01683 -0.00560 0.02535
O4 0.00893 0.01009 -0.01821
O5 -0.00280 -0.01503 -0.00909
O6 0.00162 0.00132 -0.00227
O7 0.02017 0.00614 -0.01711
O8 0.00234 -0.00851 -0.00823
O9 -0.00223 0.00960 -0.00945
O10 0.00798 0.00249 -0.00976
O11 0.00103 0.00138 -0.00626
O12 -0.01792 0.00931 -0.02166
O13 0.01319 0.00796 -0.02363
O14 0.00058 -0.00431 -0.00314
O15 -0.00166 0.00034 -0.01359
O16 -0.01142 -0.01262 0.04850
O17 0.00258 0.02178 0.00856
O18 -0.00554 -0.00181 0.00185
O19 0.01021 0.00276 -0.00092
O20 0.00174 -0.02589 -0.00958
O21 -0.00995 0.00545 -0.01481
O22 -0.01377 -0.01474 0.02966
O23 0.00335 -0.00809 0.04003
O24 0.06590 -0.03617 0.11205
O25 -0.00403 0.00035 0.00672
O26 -0.00033 0.03974 0.01792
O27 -0.00254 0.01588 0.00821
Ti1 -0.00886 -0.01911 0.03012
Ti2 -0.01181 0.00607 0.01485
Ti3 -0.00068 0.02731 -0.02795
Ti4 -0.01008 -0.01895 0.04578
Ti5 -0.05245 0.02298 -0.34123
Ti6 0.00378 -0.03594 0.03499
Ti7 -0.01643 0.03496 -0.03373
Ti8 0.00326 -0.01818 0.00713
Ti9 -0.00868 -0.01299 0.02316
Sr1 -0.00016 0.00474 0.02141
Sr2 0.00027 0.02028 0.04775
Sr3 0.00158 -0.00488 0.01212
Sr4 0.00139 -0.03319 0.00344
Sr5 0.00038 0.00182 -0.03408
Hg1 0.00354 0.01459 0.03903
Hg2 -0.00717 -0.02451 -0.00455
Hg3 0.00267 -0.00343 0.01055
Pb1 -0.00225 0.03031 -0.03608

Ti5 moved by -0.00003 -0.00018 -0.01500
O1 -0.00163 -0.00966 -0.01514
O2 -0.00734 -0.01149 -0.02839
O3 -0.00997 0.01332 -0.01929
O4 -0.00476 -0.00287 0.02081
O5 0.00338 0.01313 0.01576
O6 -0.00891 0.01077 0.01126
O7 0.00394 0.00449 0.01901
O8 0.00178 0.00709 0.02096
O9 0.01671 0.00290 0.02701
O10 -0.00262 -0.00424 0.01875
O11 -0.00213 0.00567 0.01228
O12 0.00225 -0.00283 0.02675
O13 -0.01211 -0.00848 0.03452
O14 0.00100 -0.00028 0.01681
O15 0.01205 0.00053 0.02112
O16 0.02648 0.00756 -0.04912
O17 0.00509 -0.02274 0.00428
O18 0.00291 0.00163 0.01271
O19 0.00070 0.00311 0.00689
O20 0.00276 0.01436 0.02203
O21 0.01193 -0.00991 0.03291
O22 0.02315 0.01681 -0.02608
O23 -0.00048 0.00560 -0.02878
O24 -0.05933 0.02304 -0.08232
O25 0.00041 -0.00237 0.00597
O26 0.00497 -0.00566 0.00215
O27 -0.00629 -0.00784 -0.01117
Ti1 -0.01062 -0.01449 -0.04102
Ti2 -0.01338 -0.01090 -0.03589
Ti3 -0.00974 -0.02077 0.00178
Ti4 -0.02260 0.03006 -0.10879
Ti5 0.04543 0.01522 0.28243
Ti6 0.00567 0.01954 -0.07501
Ti7 -0.01564 -0.02625 0.01150
Ti8 0.00210 -0.03202 -0.03899
Ti9 -0.00710 -0.00510 -0.05740
Sr1 0.00083 -0.00067 -0.00961
Sr2 0.00356 -0.01612 -0.03744
Sr3 0.00270 0.00232 -0.00984
Sr4 0.00626 0.02774 -0.00113
Sr5 -0.00271 -0.00481 0.03768
Hg1 0.00531 -0.01093 -0.03153
Hg2 0.00528 0.02892 0.00610
Hg3 -0.00099 0.00432 -0.00783
Pb1 0.00173 -0.02776 0.04328

Ti6 moved by 0.01500 -0.00001 0.00001
O1 0.04795 0.02261 -0.04315
O2 -0.00913 -0.00430 0.00191
O3 0.00641 0.00136 0.00190
O4 -0.00007 -0.00241 0.00711
O5 0.01449 -0.00046 0.00201
O6 -0.00093 0.00286 0.00182
O7 0.01411 0.00829 0.00024
O8 -0.00320 -0.00583 -0.00002
O9 0.00976 0.00565 0.01100
O10 0.00117 -0.00295 0.00565
O11 -0.00795 0.00994 0.00647
O12 -0.02588 0.00980 -0.01531
O13 0.00021 -0.00070 0.00708
O14 0.00059 -0.00260 0.00799
O15 0.00117 -0.00029 0.00579
O16 0.00650 -0.00126 -0.00214
O17 0.00374 -0.00149 0.00650
O18 -0.00211 -0.00053 0.00616
O19 0.00666 0.00449 0.00601
O20 0.00199 -0.00548 0.00717
O21 0.00033 -0.00287 0.00848
O22 0.00416 -0.00085 0.00177
O23 -0.00467 -0.00023 -0.00079
O24 -0.00740 -0.00606 0.01591
O25 -0.00303 -0.00002 0.00486
O26 0.01924 0.02654 0.00783
O27 0.00430 -0.00227 0.00891
Ti1 0.05152 -0.03919 0.01071
Ti2 -0.01351 -0.00282 -0.01250
Ti3 -0.00460 0.00634 -0.01063
Ti4 -0.01706 0.00585 -0.03317
Ti5 0.06706 0.00913 -0.02645
Ti6 -0.18581 -0.03469 0.04541
Ti7 -0.01769 0.00054 -0.01339
Ti8 -0.00200 -0.03168 -0.01908
Ti9 -0.00766 -0.00245 -0.01909
Sr1 -0.00847 0.00053 0.00481
Sr2 0.00199 0.00117 0.00494
Sr3 0.00203 -0.00119 0.00019
Sr4 0.00404 -0.00203 0.00082
Sr5 -0.01030 0.00491 0.00270
Hg1 0.04473 0.01115 -0.00438
Hg2 0.04124 0.01640 -0.00354
Hg3 -0.01013 0.01081 0.00122
Pb1 -0.01380 -0.00376 0.00028

Ti6 moved by -0.01500 0.00001 -0.00001
O1 -0.03999 -0.03155 0.05228
O2 0.00545 -0.00280 0.00735
O3 0.00071 0.00636 0.00439
O4 0.00517 0.00992 -0.00547
O5 -0.01424 -0.00117 0.00469
O6 -0.00633 0.00933 0.00714
O7 0.01007 0.00229 0.00166
O8 0.00737 0.00439 0.01272
O9 0.00459 0.00689 0.00638
O10 0.00419 0.00129 0.00322
O11 0.00686 -0.00296 -0.00050
O12 0.00705 -0.00307 0.01831
O13 0.00102 0.00021 0.00369
O14 0.00098 -0.00204 0.00560
O15 0.00911 0.00117 0.00163
O16 0.01192 -0.00259 -0.00140
O17 0.00392 0.00061 0.00639
O18 -0.00059 0.00032 0.00829
O19 0.00435 0.00137 -0.00011
O20 0.00249 -0.00618 0.00517
O21 0.00151 -0.00152 0.00944
O22 0.00496 0.00286 0.00212
O23 0.00729 -0.00308 0.01155
O24 0.00705 -0.00402 0.00798
O25 -0.00082 -0.00177 0.00775
O26 -0.01472 0.00781 0.01241
O27 -0.00761 0.00881 -0.00737
Ti1 -0.07152 0.00593 -0.02193
Ti2 -0.01160 -0.00196 -0.00834
Ti3 -0.00578 0.00062 -0.01555
Ti4 -0.01566 0.00521 -0.02951
Ti5 -0.06931 0.02508 -0.02460
Ti6 0.19626 0.02031 -0.09017
Ti7 -0.01437 0.00713 -0.00958
Ti8 0.00739 -0.01844 -0.01250
Ti9 -0.00806 -0.01570 -0.01487
Sr1 0.00920 0.00352 0.00715
Sr2 0.00185 0.00268 0.00460
Sr3 0.00223 -0.00137 0.00215
Sr4 0.00362 -0.00320 0.00139
Sr5 0.00791 -0.00794 0.00057
Hg1 -0.03596 -0.00792 0.01223
Hg2 -0.04284 -0.01150 0.00506
Hg3 0.01180 -0.00997 0.00180
Pb1 0.01310 0.00656 0.00676

Ti6 moved by 0.00476 0.01422 0.00000
O1 0.02914 0.03568 -0.02825
O2 -0.00488 -0.03064 0.00517
O3 -0.00876 -0.00485 -0.01060
O4 -0.00012 0.01522 0.00234
O5 0.01077 -0.04274 -0.01755
O6 -0.01763 -0.01802 0.01565
O7 0.01161 0.00742 0.00411
O8 -0.00017 0.00189 0.00364
O9 0.00179 0.00234 0.00182
O10 0.00738 -0.01241 0.00059
O11 -0.00460 -0.00792 0.00028
O12 -0.01829 0.02845 -0.01157
O13 0.00079 -0.00085 0.00552
O14 0.00068 -0.00625 0.00598
O15 0.00344 0.00023 0.00784
O16 0.00367 -0.00103 0.00302
O17 0.00423 -0.00602 0.00397
O18 -0.00204 0.00056 0.00530
O19 0.00733 0.00515 0.00440
O20 0.00221 -0.00268 0.00532
O21 0.00042 -0.00302 0.00823
O22 0.01501 -0.00431 -0.01378
O23 -0.00183 0.00965 0.01020
O24 -0.00205 -0.00701 0.02179
O25 0.01478 -0.03197 0.02330
O26 0.00277 0.09495 0.03062
O27 -0.00634 0.03195 -0.00382
Ti1 0.03139 -0.02554 -0.00819
Ti2 -0.01308 -0.00073 -0.01349
Ti3 -0.00817 -0.00376 -0.00109
Ti4 -0.01786 0.00762 -0.03517
Ti5 0.04960 0.02035 -0.05262
Ti6 -0.08042 -0.25215 0.01889
Ti7 -0.01623 0.10904 0.02317
Ti8 0.01139 0.04882 -0.01178
Ti9 -0.00393 -0.00583 -0.01265
Sr1 -0.00420 -0.00776 0.01790
Sr2 0.00213 -0.00036 0.00355
Sr3 0.00180 0.00104 0.00155
Sr4 0.00435 0.00125 0.00282
Sr5 -0.00648 0.02775 -0.01668
Hg1 0.00214 0.01288 0.00759
Hg2 0.01142 0.00424 0.00439
Hg3 -0.00603 0.02841 -0.02545
Pb1 -0.00714 -0.01907 0.01375

Ti6 moved by -0.00476 -0.01422 0.00000
O1 -0.02092 -0.04291 0.03594
O2 0.00127 0.02319 0.00404
O3 0.01568 0.01255 0.01678
O4 0.00489 -0.00751 -0.00069
O5 -0.01013 0.03826 0.02354
O6 0.01028 0.02997 -0.00657
O7 0.01262 0.00324 -0.00238
O8 0.00426 -0.00343 0.00903
O9 0.01268 0.01024 0.01575
O10 -0.00203 0.01076 0.00842
O11 0.00353 0.01518 0.00568
O12 0.00288 -0.02189 0.01682
O13 0.00041 0.00034 0.00529
O14 0.00089 0.00167 0.00770
O15 0.00681 0.00069 -0.00047
O16 0.01463 -0.00288 -0.00641
O17 0.00343 0.00514 0.00887
O18 -0.00065 -0.00071 0.00914
O19 0.00366 0.00073 0.00148
O20 0.00228 -0.00897 0.00699
O21 0.00144 -0.00140 0.00972
O22 -0.00574 0.00622 0.01742
O23 0.00454 -0.01281 0.00088
O24 0.00182 -0.00312 0.00205
O25 -0.01837 0.03007 -0.01065
O26 0.00063 -0.04885 -0.00587
O27 -0.00182 -0.02423 0.00219
Ti1 -0.05079 -0.00807 -0.00230
Ti2 -0.01208 -0.00413 -0.00731
Ti3 -0.00227 0.01042 -0.02501
Ti4 -0.01481 0.00348 -0.02755
Ti5 -0.05256 0.01454 0.00083
Ti6 0.09302 0.22567 -0.06571
Ti7 -0.01578 -0.09941 -0.04527
Ti8 -0.00613 -0.09989 -0.02029
Ti9 -0.01180 -0.01219 -0.02146
Sr1 0.00484 0.01201 -0.00606
Sr2 0.00170 0.00425 0.00598
Sr3 0.00247 -0.00365 0.00078
Sr4 0.00330 -0.00647 -0.00058
Sr5 0.00420 -0.03105 0.02040
Hg1 0.00677 -0.00872 0.00051
Hg2 -0.01332 -0.00049 -0.00297
Hg3 0.00764 -0.02746 0.02790
Pb1 0.00660 0.02160 -0.00657

Ti6 moved by 0.00003 0.00018 0.01500
O1 -0.04821 -0.03984 0.09102
O2 0.00362 0.01315 0.01145
O3 0.00175 0.00039 -0.00095
O4 -0.00606 0.01549 0.02874
O5 0.00234 -0.01814 0.02699
O6 -0.01366 0.00016 0.02510
O7 0.02228 0.01008 -0.02439
O8 0.00432 -0.01546 -0.00831
O9 0.00530 0.00456 0.00677
O10 0.00503 0.00111 0.00270
O11 0.00626 0.02496 0.00692
O12 -0.01610 -0.00336 0.03587
O13 0.00904 0.00180 -0.01188
O14 0.00073 -0.00374 -0.00375
O15 -0.00449 0.00515 -0.01968
O16 0.01915 0.00407 -0.02016
O17 0.00373 -0.00349 -0.00262
O18 -0.00867 0.00124 -0.01006
O19 0.01072 0.00149 -0.01738
O20 0.00251 -0.01125 -0.00986
O21 -0.00540 -0.00023 -0.00608
O22 0.00909 0.00086 -0.00282
O23 0.00401 -0.01664 -0.01003
O24 -0.00685 0.00282 -0.01224
O25 0.00810 -0.01124 0.02676
O26 -0.00346 0.04312 0.05329
O27 0.00704 -0.00594 0.04305
Ti1 -0.03018 -0.03583 0.04592
Ti2 -0.01246 -0.00576 0.02930
Ti3 -0.00587 0.01252 0.00935
Ti4 -0.01606 0.00373 0.00288
Ti5 -0.03736 -0.00522 0.02900
Ti6 0.07436 0.01139 -0.33458
Ti7 -0.01670 0.02600 -0.02290
Ti8 0.00566 -0.01051 -0.03913
Ti9 -0.01079 -0.00250 0.00547
Sr1 0.00187 0.01891 0.04116
Sr2 0.00149 0.00407 0.01999
Sr3 0.00177 -0.00457 0.01226
Sr4 0.00367 -0.00534 0.01057
Sr5 0.00424 -0.02715 0.00188
Hg1 0.00355 0.01161 -0.03144
Hg2 0.00334 0.02033 -0.02677
Hg3 0.01006 -0.03306 -0.00314
Pb1 0.00732 0.02022 0.05173

Ti6 moved by -0.00003 -0.00018 -0.01500
O1 0.05208 0.02893 -0.07971
O2 -0.00724 -0.02054 -0.00209
O3 0.00527 0.00728 0.00730
O4 0.01262 -0.00704 -0.02959
O5 -0.00198 0.01633 -0.02062
O6 0.00647 0.01193 -0.01621
O7 0.00186 0.00050 0.02640
O8 -0.00024 0.01423 0.02108
O9 0.00905 0.00802 0.01054
O10 0.00031 -0.00276 0.00607
O11 -0.00746 -0.01822 -0.00106
O12 -0.00067 0.00990 -0.03183
O13 -0.00786 -0.00228 0.02274
O14 0.00085 -0.00092 0.01742
O15 0.01487 -0.00433 0.02739
O16 -0.00091 -0.00798 0.01688
O17 0.00393 0.00263 0.01557
O18 0.00606 -0.00146 0.02467
O19 0.00019 0.00434 0.02343
O20 0.00198 -0.00032 0.02232
O21 0.00728 -0.00416 0.02410
O22 0.00005 0.00107 0.00677
O23 -0.00129 0.01342 0.02108
O24 0.00671 -0.01286 0.03616
O25 -0.01189 0.00941 -0.01420
O26 0.00780 -0.00692 -0.03328
O27 -0.01274 0.01301 -0.04328
Ti1 0.01105 0.00263 -0.05719
Ti2 -0.01275 0.00104 -0.05048
Ti3 -0.00447 -0.00569 -0.03579
Ti4 -0.01660 0.00729 -0.06581
Ti5 0.03439 0.03973 -0.08102
Ti6 -0.06064 -0.02682 0.29140
Ti7 -0.01535 -0.01773 0.00001
Ti8 -0.00025 -0.03963 0.00783
Ti9 -0.00492 -0.01574 -0.03947
Sr1 -0.00126 -0.01532 -0.03012
Sr2 0.00234 -0.00023 -0.01056
Sr3 0.00251 0.00206 -0.00996
Sr4 0.00397 0.00012 -0.00844
Sr5 -0.00656 0.02395 0.00141
Hg1 0.00519 -0.00771 0.03989
Hg2 -0.00534 -0.01644 0.02808
Hg3 -0.00858 0.03451 0.00627
Pb1 -0.00782 -0.01729 -0.04410

Ti7 moved by 0.01500 -0.00001 0.00001
O1 0.00667 -0.00264 0.00072
O2 0.02268 -0.00562 0.00578
O3 0.08311 -0.00055 0.05619
O4 0.00086 0.00450 0.00122
O5 -0.00215 0.00058 0.00264
O6 -0.01150 0.00018 0.02623
O7 0.01198 0.00494 0.00238
O8 0.00166 -0.00125 0.00710
O9 0.00261 0.00618 0.00997
O10 0.00335 -0.00047 0.00573
O11 -0.00406 0.00186 -0.00222
O12 -0.00748 0.00033 0.00293
O13 -0.00013 0.00026 0.00770
O14 0.00089 -0.00177 0.00769
O15 0.00466 0.00031 0.00273
O16 0.00855 -0.00271 -0.00125
O17 -0.00798 0.00151 0.00543
O18 -0.00519 -0.00272 0.01311
O19 0.00137 0.00579 -0.00361
O20 0.00198 -0.00551 0.00572
O21 0.00086 -0.00271 0.00879
O22 0.02516 -0.00329 -0.01053
O23 -0.00569 -0.00202 0.00403
O24 0.00123 -0.00372 0.01284
O25 -0.02747 -0.00543 -0.01659
O26 0.02043 0.02537 0.01542
O27 -0.00161 0.00573 -0.00037
Ti1 -0.00914 -0.01344 -0.00651
Ti2 -0.01651 -0.00214 -0.01155
Ti3 0.08956 0.00692 -0.01234
Ti4 -0.01501 0.00483 -0.03309
Ti5 -0.00381 0.01210 -0.02623
Ti6 0.00309 -0.00776 -0.02015
Ti7 -0.28328 0.01612 -0.05229
Ti8 0.06362 -0.04146 -0.00109
Ti9 -0.00818 -0.00884 -0.01977
Sr1 0.00022 0.00254 0.00541
Sr2 0.00223 0.00246 0.00436
Sr3 0.00248 -0.00211 0.00036
Sr4 -0.00944 -0.00224 0.00367
Sr5 0.04936 0.00064 -0.00025
Hg1 -0.00378 0.01068 0.00430
Hg2 0.03589 0.00934 -0.01109
Hg3 -0.00554 -0.00258 -0.00054
Pb1 -0.01655 -0.00217 0.00698

Ti7 moved by -0.01500 0.00001 -0.00001
O1 0.00411 -0.00401 0.00337
O2 -0.02596 -0.00258 0.00366
O3 -0.06610 0.00595 -0.04186
O4 0.00346 0.00279 0.00108
O5 0.00268 -0.00294 0.00394
O6 0.00589 0.01233 -0.01814
O7 0.01216 0.00570 -0.00055
O8 0.00247 -0.00027 0.00552
O9 0.01184 0.00628 0.00758
O10 0.00206 -0.00132 0.00325
O11 0.00303 0.00538 0.00841
O12 -0.00832 0.00620 0.00194
O13 0.00135 -0.00077 0.00305
O14 0.00069 -0.00281 0.00592
O15 0.00568 0.00060 0.00472
O16 0.00972 -0.00116 -0.00217
O17 0.01567 -0.00234 0.00734
O18 0.00263 0.00254 0.00142
O19 0.00959 0.00006 0.00963
O20 0.00250 -0.00617 0.00661
O21 0.00099 -0.00170 0.00913
O22 -0.01801 0.00453 0.01774
O23 0.00846 -0.00132 0.00689
O24 -0.00145 -0.00634 0.01094
O25 0.02238 0.00372 0.02869
O26 -0.01565 0.00942 0.00521
O27 -0.00589 0.00150 -0.00105
Ti1 -0.01038 -0.02038 -0.00415
Ti2 -0.00864 -0.00265 -0.00934
Ti3 -0.10056 -0.00032 -0.01358
Ti4 -0.01764 0.00630 -0.02958
Ti5 0.00071 0.02215 -0.02550
Ti6 0.00641 -0.00839 -0.01875
Ti7 0.24363 -0.00519 0.01856
Ti8 -0.05883 -0.00808 -0.03164
Ti9 -0.00759 -0.00920 -0.01424
Sr1 0.00044 0.00159 0.00648
Sr2 0.00160 0.00144 0.00518
Sr3 0.00179 -0.00049 0.00196
Sr4 0.01711 -0.00292 -0.00141
Sr5 -0.05174 -0.00253 0.00395
Hg1 0.01257 -0.00673 0.00382
Hg2 -0.03815 -0.00613 0.01245
Hg3 0.00727 0.00335 0.00340
Pb1 0.01607 0.00488 0.00011

Ti7 moved by 0.00476 0.01422 0.00000
O1 -0.02043 -0.03562 0.02329
O2 0.00022 0.00750 0.00947
O3 0.00249 0.03782 -0.00092
O4 0.01216 -0.00180 -0.01296
O5 0.00389 -0.01626 0.00211
O6 -0.00895 0.02549 0.01541
O7 0.01232 0.00502 0.00003
O8 0.00233 -0.00529 0.00413
O9 0.00675 0.00571 0.01411
O10 0.00166 0.00142 0.00796
O11 -0.00189 0.01233 0.00499
O12 -0.01736 -0.00669 -0.00532
O13 0.00118 0.00023 0.00456
O14 0.00070 0.00073 0.00699
O15 0.00489 0.00013 0.00148
O16 0.02090 -0.01263 -0.01629
O17 -0.00089 0.00952 0.00898
O18 -0.00224 -0.00160 0.01279
O19 0.00272 0.00397 0.00507
O20 0.00244 -0.01208 0.00532
O21 0.00017 -0.00166 0.00679
O22 0.01097 0.02119 -0.00498
O23 -0.00074 -0.02391 0.00143
O24 -0.00986 -0.01121 -0.00038
O25 -0.00458 0.02244 0.00215
O26 0.00573 0.03241 0.01024
O27 0.01441 -0.02351 0.01164
Ti1 -0.01420 -0.02051 0.00155
Ti2 -0.01340 -0.00135 -0.01182
Ti3 0.03253 0.01075 -0.03068
Ti4 -0.01626 0.00146 -0.01992
Ti5 0.01062 0.11222 0.00236
Ti6 0.00120 0.09643 -0.00064
Ti7 -0.08922 -0.24550 -0.02255
Ti8 0.04107 -0.03236 -0.02680
Ti9 -0.00996 -0.00750 -0.01901
Sr1 0.00081 0.00580 0.00704
Sr2 0.00191 0.00549 0.00725
Sr3 0.00228 -0.00366 0.00025
Sr4 -0.00063 -0.01226 0.01468
Sr5 0.01008 0.00373 0.01043
Hg1 0.00018 0.03017 -0.02338
Hg2 0.01631 0.00562 0.00299
Hg3 -0.00316 -0.01138 0.01351
Pb1 -0.00912 0.02916 -0.02335

Ti7 moved by -0.00476 -0.01422 0.00000
O1 0.03100 0.02896 -0.01924
O2 -0.00426 -0.00703 0.00204
O3 0.00406 -0.02950 0.00654
O4 -0.00797 0.00914 0.01548
O5 -0.00333 0.01419 0.00447
O6 0.00222 -0.01337 -0.00702
O7 0.01180 0.00559 0.00189
O8 0.00179 0.00383 0.00857
O9 0.00767 0.00682 0.00340
O10 0.00373 -0.00317 0.00098
O11 0.00077 -0.00525 0.00103
O12 0.00172 0.01320 0.01038
O13 0.00002 -0.00070 0.00624
O14 0.00088 -0.00531 0.00669
O15 0.00547 0.00074 0.00604
O16 -0.00240 0.00857 0.01261
O17 0.00858 -0.01008 0.00412
O18 -0.00032 0.00133 0.00187
O19 0.00808 0.00173 0.00102
O20 0.00205 0.00042 0.00698
O21 0.00169 -0.00270 0.01117
O22 -0.00295 -0.01952 0.01000
O23 0.00346 0.02011 0.00943
O24 0.00949 0.00108 0.02395
O25 0.00160 -0.02419 0.01069
O26 -0.00133 -0.00671 0.00635
O27 -0.02222 0.03084 -0.01317
Ti1 -0.00533 -0.01309 -0.01241
Ti2 -0.01176 -0.00337 -0.00922
Ti3 -0.04288 -0.00346 0.00361
Ti4 -0.01642 0.00932 -0.04271
Ti5 -0.01362 -0.07635 -0.05314
Ti6 0.00848 -0.11432 -0.03920
Ti7 0.05787 0.25455 0.00134
Ti8 -0.03545 -0.01783 -0.00512
Ti9 -0.00578 -0.01059 -0.01510
Sr1 -0.00014 -0.00171 0.00479
Sr2 0.00192 -0.00156 0.00228
Sr3 0.00200 0.00107 0.00200
Sr4 0.00830 0.00672 -0.01249
Sr5 -0.01193 -0.00706 -0.00683
Hg1 0.00851 -0.02599 0.03084
Hg2 -0.01864 -0.00137 -0.00136
Hg3 0.00484 0.01230 -0.01084
Pb1 0.00873 -0.02628 0.03103

Ti7 moved by 0.00003 0.00018 0.01500
O1 -0.00777 -0.01589 0.02725
O2 -0.00023 -0.01252 0.04028
O3 0.07967 -0.00271 0.09744
O4 0.00698 -0.00132 -0.00490
O5 0.00762 0.01325 0.00784
O6 0.00146 0.01773 0.00988
O7 0.02019 0.00760 -0.01682
O8 0.00233 -0.00210 -0.00357
O9 -0.00251 0.01143 -0.01459
O10 0.00896 0.00431 -0.01464
O11 0.00119 -0.01115 -0.00971
O12 -0.01045 0.00502 -0.00169
O13 0.00923 0.00060 -0.01355
O14 0.00045 -0.01025 -0.00842
O15 -0.00350 0.00393 -0.01262
O16 0.00869 -0.00108 -0.00387
O17 0.00726 -0.02142 -0.01327
O18 -0.01223 0.00860 -0.02046
O19 0.02051 0.01270 -0.01987
O20 0.00279 -0.00723 -0.00233
O21 -0.00498 -0.00166 -0.00612
O22 -0.01976 0.00094 0.06248
O23 0.00295 0.02301 0.01194
O24 -0.00093 -0.00656 0.01239
O25 -0.01226 -0.01004 0.02412
O26 0.00570 0.02468 0.04037
O27 0.00899 -0.00190 0.01727
Ti1 -0.01212 -0.01073 0.01862
Ti2 -0.01036 -0.00603 0.02810
Ti3 -0.03746 -0.03062 0.06307
Ti4 -0.01903 0.01858 -0.00810
Ti5 0.00542 0.02608 -0.04827
Ti6 0.00285 0.02964 -0.03110
Ti7 -0.05230 0.00193 -0.31647
Ti8 -0.02223 -0.03984 0.03109
Ti9 -0.00720 -0.01213 0.01978
Sr1 0.00024 0.00009 0.01584
Sr2 0.00186 -0.00160 0.01429
Sr3 0.00126 0.00091 0.01716
Sr4 0.00786 0.01499 0.03952
Sr5 -0.00408 0.01681 -0.02715
Hg1 0.01144 -0.02307 -0.00145
Hg2 0.00913 0.01015 -0.03112
Hg3 0.00328 0.01196 0.03017
Pb1 0.00115 -0.03512 0.00118

Ti7 moved by -0.00003 -0.00018 -0.01500
O1 0.01859 0.00939 -0.02322
O2 -0.00323 0.00530 -0.03074
O3 -0.06692 0.00920 -0.08810
O4 -0.00272 0.00866 0.00719
O5 -0.00724 -0.01559 -0.00137
O6 -0.00721 -0.00486 -0.00277
O7 0.00397 0.00307 0.01866
O8 0.00180 0.00058 0.01622
O9 0.01697 0.00100 0.03224
O10 -0.00354 -0.00608 0.02357
O11 -0.00230 0.01839 0.01576
O12 -0.00531 0.00152 0.00652
O13 -0.00805 -0.00114 0.02438
O14 0.00113 0.00569 0.02207
O15 0.01384 -0.00302 0.02008
O16 0.00960 -0.00279 0.00056
O17 0.00043 0.02057 0.02614
O18 0.00962 -0.00874 0.03494
O19 -0.00963 -0.00685 0.02592
O20 0.00168 -0.00442 0.01470
O21 0.00687 -0.00278 0.02408
O22 0.02371 -0.00052 -0.05274
O23 -0.00017 -0.02631 -0.00095
O24 0.00069 -0.00351 0.01146
O25 0.00823 0.00812 -0.01167
O26 -0.00116 0.00891 -0.01999
O27 -0.01668 0.00921 -0.01874
Ti1 -0.00739 -0.02304 -0.02925
Ti2 -0.01477 0.00118 -0.04906
Ti3 0.02677 0.03719 -0.08917
Ti4 -0.01360 -0.00747 -0.05472
Ti5 -0.00858 0.00818 -0.00352
Ti6 0.00670 -0.04644 -0.00780
Ti7 0.01858 0.00949 0.28574
Ti8 0.02819 -0.00999 -0.06343
Ti9 -0.00862 -0.00587 -0.05392
Sr1 0.00043 0.00405 -0.00395
Sr2 0.00196 0.00548 -0.00479
Sr3 0.00301 -0.00351 -0.01486
Sr4 -0.00013 -0.01991 -0.03653
Sr5 0.00183 -0.01992 0.03036
Hg1 -0.00275 0.02730 0.00966
Hg2 -0.01131 -0.00612 0.03286
Hg3 -0.00166 -0.01136 -0.02775
Pb1 -0.00160 0.03769 0.00591

Ti8 moved by 0.01500 -0.00001 0.00001
O1 0.00951 -0.00251 -0.00127
O2 -0.01017 0.00206 0.01575
O3 0.00699 -0.00113 0.00611
O4 0.00286 0.00063 0.00306
O5 0.01940 0.01312 0.00608
O6 0.03839 0.01060 -0.01686
O7 0.01312 0.00658 0.00152
O8 -0.00344 0.00045 0.00774
O9 0.00490 0.00402 0.01390
O10 -0.02926 -0.00162 0.02220
O11 0.01490 -0.00978 0.00126
O12 -0.00518 0.00685 0.00567
O13 -0.00259 0.00176 0.00146
O14 -0.00457 -0.00297 0.01020
O15 0.00512 0.00146 0.00429
O16 0.00825 -0.00052 -0.00098
O17 0.00376 -0.00123 0.00561
O18 -0.00156 -0.00045 0.00561
O19 0.00474 0.00285 0.00410
O20 0.00211 -0.00448 0.00626
O21 -0.00059 -0.00269 0.00848
O22 -0.00297 0.00063 0.00104
O23 0.00121 -0.00068 0.00355
O24 -0.00015 -0.00437 0.01023
O25 0.01880 -0.00528 0.02562
O26 -0.00715 0.01239 0.00856
O27 -0.00567 0.00552 -0.00286
Ti1 -0.01083 -0.01722 -0.00601
Ti2 -0.01153 -0.00390 -0.01131
Ti3 -0.00613 0.00478 -0.01136
Ti4 -0.01824 0.00497 -0.02923
Ti5 -0.00128 0.00802 -0.02511
Ti6 0.00009 0.00214 -0.01689
Ti7 0.04508 0.02401 -0.03658
Ti8 -0.19571 -0.01797 -0.04769
Ti9 0.06450 -0.00273 -0.01574
Sr1 -0.00709 -0.00114 0.00213
Sr2 0.00190 0.00109 0.00519
Sr3 -0.00604 0.00142 0.00144
Sr4 0.00400 -0.00181 0.00076
Sr5 -0.01105 -0.00064 0.00386
Hg1 0.04674 -0.01990 0.00928
Hg2 -0.01235 -0.01135 0.00441
Hg3 0.03723 -0.00233 0.01114
Pb1 -0.00005 0.00131 0.00542

Ti8 moved by -0.01500 0.00001 -0.00001
O1 0.00114 -0.00399 0.00544
O2 0.00668 -0.00931 -0.00644
O3 -0.00008 0.00885 0.00002
O4 0.00125 0.00657 -0.00062
O5 -0.01964 -0.01489 0.00087
O6 -0.05408 0.00033 0.03143
O7 0.01117 0.00412 0.00023
O8 0.00750 -0.00213 0.00488
O9 0.00808 0.00926 0.00156
O10 0.03579 0.00003 -0.01411
O11 -0.01645 0.01688 0.00487
O12 -0.01057 -0.00037 -0.00075
O13 0.00381 -0.00228 0.00927
O14 0.00607 -0.00155 0.00356
O15 0.00509 -0.00052 0.00302
O16 0.01011 -0.00338 -0.00245
O17 0.00389 0.00035 0.00726
O18 -0.00114 0.00029 0.00883
O19 0.00626 0.00304 0.00179
O20 0.00238 -0.00719 0.00606
O21 0.00245 -0.00177 0.00954
O22 0.01216 0.00137 0.00281
O23 0.00152 -0.00262 0.00741
O24 -0.00015 -0.00566 0.01351
O25 -0.02185 0.00247 -0.01104
O26 0.01173 0.02224 0.01166
O27 -0.00192 0.00187 0.00143
Ti1 -0.00873 -0.01593 -0.00433
Ti2 -0.01358 -0.00107 -0.00948
Ti3 -0.00422 0.00202 -0.01480
Ti4 -0.01446 0.00613 -0.03346
Ti5 -0.00181 0.02651 -0.02653
Ti6 0.00947 -0.01943 -0.02251
Ti7 -0.07747 -0.01565 0.01446
Ti8 0.21038 -0.03160 0.01044
Ti9 -0.07952 -0.01486 -0.01887
Sr1 0.00774 0.00519 0.00992
Sr2 0.00194 0.00279 0.00436
Sr3 0.01022 -0.00407 0.00099
Sr4 0.00365 -0.00343 0.00145
Sr5 0.00884 -0.00236 -0.00070
Hg1 -0.03814 0.02452 -0.00118
Hg2 0.01032 0.01534 -0.00312
Hg3 -0.03535 0.00243 -0.00841
Pb1 -0.00048 0.00142 0.00173

Ti8 moved by 0.00476 0.01422 0.00000
O1 0.01334 -0.00997 -0.00747
O2 -0.00562 0.00642 0.00690
O3 0.00539 0.00300 0.00888
O4 -0.01191 -0.02312 0.01418
O5 0.00617 0.06829 0.01372
O6 0.01499 0.03888 -0.00776
O7 0.02462 -0.00117 -0.01134
O8 -0.00087 -0.01962 0.00685
O9 0.02137 0.02359 0.01971
O10 -0.00725 0.02425 0.00900
O11 0.00596 -0.02660 -0.00682
O12 0.00691 -0.02052 0.01770
O13 -0.00183 -0.00090 0.01139
O14 0.00005 0.00746 0.01233
O15 -0.00304 -0.00245 -0.00626
O16 0.00938 -0.00209 -0.00195
O17 0.00361 0.00258 0.00658
O18 -0.00193 0.00006 0.00573
O19 0.00542 0.00288 0.00145
O20 0.00222 -0.01054 0.00411
O21 0.00270 -0.00202 0.01294
O22 0.00250 0.00075 0.00677
O23 0.00103 -0.00584 0.00328
O24 -0.00042 -0.00521 0.01101
O25 -0.01365 0.02589 -0.01169
O26 0.00293 -0.00424 0.00707
O27 -0.00985 -0.01060 -0.00887
Ti1 -0.01294 0.07673 0.01266
Ti2 -0.01234 -0.00962 -0.00039
Ti3 -0.00465 0.00509 -0.01551
Ti4 -0.01510 0.00752 -0.03455
Ti5 -0.00365 0.01518 -0.01900
Ti6 -0.00299 0.07174 -0.00565
Ti7 -0.01237 0.00879 -0.03364
Ti8 -0.05648 -0.26562 -0.01475
Ti9 -0.00987 -0.00453 -0.03537
Sr1 -0.00240 0.02775 -0.01840
Sr2 0.00178 0.00529 0.00603
Sr3 0.00104 -0.01136 0.01227
Sr4 0.00358 -0.00466 -0.00010
Sr5 -0.00317 -0.01304 0.01731
Hg1 0.04719 -0.00051 0.01417
Hg2 0.00068 0.02614 -0.01990
Hg3 0.00938 0.00075 0.01159
Pb1 0.00008 0.00521 0.00576

Ti8 moved by -0.00476 -0.01422 0.00000
O1 -0.00254 0.00341 0.01144
O2 0.00198 -0.01350 0.00265
O3 0.00157 0.00462 -0.00257
O4 0.01630 0.03030 -0.01179
O5 -0.00345 -0.05793 -0.00334
O6 -0.02338 -0.02640 0.01746
O7 -0.00056 0.01191 0.01330
O8 0.00484 0.01837 0.00579
O9 -0.00642 -0.01050 -0.00157
O10 0.01198 -0.02580 0.00022
O11 -0.00719 0.02973 0.01086
O12 -0.02264 0.02726 -0.01296
O13 0.00308 0.00044 -0.00076
O14 0.00147 -0.01221 0.00125
O15 0.01346 0.00345 0.01385
O16 0.00899 -0.00175 -0.00149
O17 0.00404 -0.00348 0.00628
O18 -0.00075 -0.00026 0.00874
O19 0.00557 0.00297 0.00446
O20 0.00226 -0.00106 0.00826
O21 -0.00089 -0.00236 0.00494
O22 0.00667 0.00119 -0.00294
O23 0.00170 0.00254 0.00761
O24 0.00010 -0.00479 0.01268
O25 0.01036 -0.02662 0.02435
O26 0.00159 0.03855 0.01310
O27 0.00227 0.01802 0.00735
Ti1 -0.00646 -0.11213 -0.02375
Ti2 -0.01283 0.00494 -0.02057
Ti3 -0.00575 0.00177 -0.01070
Ti4 -0.01757 0.00350 -0.02805
Ti5 0.00052 0.01911 -0.03256
Ti6 0.01251 -0.08802 -0.03327
Ti7 -0.01962 0.00013 0.01075
Ti8 0.05970 0.20489 -0.02053
Ti9 -0.00520 -0.01365 0.00175
Sr1 0.00296 -0.02338 0.02973
Sr2 0.00206 -0.00145 0.00349
Sr3 0.00321 0.00902 -0.00993
Sr4 0.00407 -0.00057 0.00231
Sr5 0.00084 0.00977 -0.01394
Hg1 -0.03762 0.00409 -0.00606
Hg2 -0.00274 -0.02207 0.02147
Hg3 -0.00787 0.00036 -0.00873
Pb1 -0.00059 -0.00244 0.00142

Ti8 moved by 0.00003 0.00018 0.01500
O1 0.00646 -0.00685 0.00011
O2 -0.00428 -0.01828 -0.01113
O3 -0.00203 0.00887 -0.01926
O4 -0.00946 -0.00331 0.02133
O5 0.00063 0.01479 0.04711
O6 -0.03302 0.00006 0.06597
O7 0.01546 0.00354 -0.00502
O8 -0.00590 0.02226 0.01278
O9 -0.00089 0.00623 0.03796
O10 0.01060 -0.00995 0.03121
O11 0.00024 -0.01053 0.03294
O12 0.00356 -0.00561 0.02685
O13 0.01261 0.00789 -0.02451
O14 -0.00240 -0.02056 -0.01064
O15 0.00159 0.00063 -0.00073
O16 0.01559 -0.00038 -0.01797
O17 0.00415 -0.00965 -0.00858
O18 -0.00872 0.00097 -0.01165
O19 0.01294 0.00406 -0.01420
O20 0.00278 -0.00558 -0.00472
O21 -0.00891 0.00369 -0.01196
O22 0.01393 0.00694 -0.02335
O23 0.00195 -0.00388 -0.00489
O24 -0.00694 -0.00327 -0.00477
O25 0.03257 -0.00898 0.07273
O26 -0.00498 0.03866 0.01634
O27 -0.00478 0.00444 -0.00268
Ti1 -0.01094 0.01177 -0.02098
Ti2 -0.01269 0.00766 0.01440
Ti3 -0.00868 0.00203 0.02458
Ti4 -0.02087 0.00326 0.00703
Ti5 -0.00005 0.02491 -0.00291
Ti6 0.00148 -0.00210 -0.04309
Ti7 -0.00084 -0.01225 0.03581
Ti8 -0.02541 -0.01442 -0.33415
Ti9 0.04512 -0.03827 0.04814
Sr1 -0.00469 -0.02397 0.00474
Sr2 0.00203 -0.00142 0.01559
Sr3 -0.00310 0.01537 0.03708
Sr4 0.00446 -0.00027 0.01680
Sr5 -0.00252 0.01721 0.04280
Hg1 0.00541 0.01711 -0.02392
Hg2 -0.00827 -0.03413 0.00212
Hg3 -0.00384 0.01399 -0.03116
Pb1 0.00069 -0.00275 0.01780

Ti8 moved by -0.00003 -0.00018 -0.01500
O1 0.00419 0.00030 0.00415
O2 0.00071 0.01099 0.02059
O3 0.00905 -0.00121 0.02562
O4 0.01378 0.01060 -0.01905
O5 0.00001 -0.01595 -0.04032
O6 0.02246 0.01173 -0.05545
O7 0.00873 0.00719 0.00677
O8 0.01013 -0.02398 -0.00028
O9 0.01202 0.00819 -0.02537
O10 -0.00492 0.00823 -0.02290
O11 -0.00138 0.01762 -0.02682
O12 -0.01937 0.01233 -0.02217
O13 -0.01141 -0.00851 0.03553
O14 0.00403 0.01610 0.02437
O15 0.00872 0.00032 0.00809
O16 0.00272 -0.00355 0.01462
O17 0.00350 0.00881 0.02150
O18 0.00606 -0.00111 0.02621
O19 -0.00196 0.00183 0.02018
O20 0.00170 -0.00609 0.01709
O21 0.01075 -0.00815 0.02995
O22 -0.00480 -0.00492 0.02717
O23 0.00079 0.00060 0.01591
O24 0.00671 -0.00682 0.02863
O25 -0.03187 0.00363 -0.05399
O26 0.00956 -0.00415 0.00391
O27 -0.00280 0.00298 0.00140
Ti1 -0.00855 -0.04588 0.01070
Ti2 -0.01244 -0.01262 -0.03528
Ti3 -0.00176 0.00472 -0.05090
Ti4 -0.01170 0.00789 -0.06995
Ti5 -0.00309 0.00960 -0.04900
Ti6 0.00819 -0.01524 0.00366
Ti7 -0.03114 0.02080 -0.05858
Ti8 0.03308 -0.03445 0.29994
Ti9 -0.06162 0.02068 -0.08275
Sr1 0.00543 0.02846 0.00731
Sr2 0.00180 0.00533 -0.00607
Sr3 0.00748 -0.01834 -0.03558
Sr4 0.00319 -0.00498 -0.01467
Sr5 0.00022 -0.01986 -0.03878
Hg1 0.00322 -0.01333 0.03181
Hg2 0.00618 0.03783 -0.00084
Hg3 0.00564 -0.01316 0.03437
Pb1 -0.00121 0.00548 -0.01076

Ti9 moved by 0.01500 -0.00001 0.00001
O1 0.00464 -0.00412 0.00409
O2 -0.00175 -0.00419 0.00415
O3 0.00292 0.00416 0.00134
O4 0.00041 0.00236 0.00265
O5 -0.01259 -0.00709 -0.00174
O6 0.00500 0.01035 -0.00325
O7 0.01347 0.00517 -0.00296
O8 0.03244 -0.01681 0.00137
O9 0.06611 0.00508 0.01987
O10 0.02690 -0.00120 0.00197
O11 -0.01159 0.01305 0.00306
O12 -0.00545 0.00373 0.00637
O13 -0.00232 -0.00190 0.01362
O14 0.02195 0.00912 0.01010
O15 0.00368 0.00166 0.00188
O16 0.00811 -0.00101 -0.00489
O17 -0.00409 -0.00102 0.00699
O18 -0.00210 0.00103 0.00712
O19 0.00611 0.00260 0.00191
O20 -0.00543 -0.00716 0.00710
O21 -0.03709 0.01314 -0.03687
O22 0.00457 0.00189 0.00195
O23 0.00138 -0.00169 0.00531
O24 -0.00269 -0.00687 0.01633
O25 -0.00902 0.00445 0.00174
O26 0.00189 0.01838 0.01274
O27 -0.00396 0.00286 -0.00081
Ti1 -0.01152 -0.02956 -0.01004
Ti2 -0.01365 -0.00357 -0.00535
Ti3 -0.00488 0.00294 -0.01202
Ti4 0.07992 0.00452 -0.03285
Ti5 -0.00495 0.01812 -0.02658
Ti6 0.00495 -0.00433 -0.02265
Ti7 -0.01633 0.00220 -0.01056
Ti8 0.07487 -0.05177 0.03812
Ti9 -0.26883 -0.00824 -0.01008
Sr1 0.04439 0.01840 0.00582
Sr2 -0.00797 0.00262 0.00833
Sr3 0.04756 -0.00799 -0.00348
Sr4 -0.00556 -0.00350 0.00106
Sr5 -0.00099 -0.00108 0.00213
Hg1 -0.00240 0.00135 -0.00243
Hg2 -0.00112 0.00106 0.00004
Hg3 -0.01477 0.01191 -0.00396
Pb1 -0.00018 0.00091 0.00329

Ti9 moved by -0.01500 0.00001 -0.00001
O1 0.00610 -0.00242 0.00001
O2 -0.00181 -0.00309 0.00518
O3 0.00400 0.00354 0.00488
O4 0.00378 0.00490 -0.00024
O5 0.01304 0.00502 0.00820
O6 -0.01233 0.00171 0.01225
O7 0.01082 0.00558 0.00466
O8 -0.02763 0.01488 0.01135
O9 -0.04352 0.00561 0.00313
O10 -0.02342 -0.00169 0.00904
O11 0.01052 -0.00565 0.00285
O12 -0.01010 0.00290 -0.00130
O13 0.00574 0.00223 -0.00511
O14 -0.01993 -0.01314 0.00397
O15 0.00661 -0.00075 0.00545
O16 0.01027 -0.00292 0.00155
O17 0.01179 0.00023 0.00602
O18 -0.00065 -0.00118 0.00728
O19 0.00497 0.00327 0.00385
O20 0.00996 -0.00474 0.00527
O21 0.03758 -0.01749 0.05426
O22 0.00465 0.00013 0.00185
O23 0.00136 -0.00164 0.00562
O24 0.00233 -0.00317 0.00737
O25 0.00540 -0.00657 0.01112
O26 0.00271 0.01611 0.00750
O27 -0.00362 0.00457 -0.00059
Ti1 -0.00791 -0.00488 -0.00071
Ti2 -0.01148 -0.00084 -0.01510
Ti3 -0.00555 0.00373 -0.01412
Ti4 -0.11315 0.00692 -0.03060
Ti5 0.00186 0.01641 -0.02507
Ti6 0.00455 -0.01250 -0.01673
Ti7 -0.01574 0.00640 -0.01211
Ti8 -0.06901 0.00140 -0.06910
Ti9 0.24441 -0.00779 -0.02961
Sr1 -0.04358 -0.01318 0.00643
Sr2 0.01182 0.00129 0.00143
Sr3 -0.04322 0.00435 0.00548
Sr4 0.01324 -0.00184 0.00120
Sr5 -0.00130 -0.00196 0.00109
Hg1 0.01121 0.00265 0.01020
Hg2 -0.00089 0.00295 0.00127
Hg3 0.01650 -0.01118 0.00675
Pb1 -0.00034 0.00185 0.00385

Ti9 moved by 0.00476 0.01422 0.00000
O1 0.00416 -0.00378 0.00165
O2 -0.00195 -0.00060 0.00638
O3 0.00323 0.00398 0.00231
O4 0.00738 -0.00981 -0.00146
O5 -0.00052 0.00900 0.00454
O6 -0.00400 0.00846 0.00950
O7 -0.00760 -0.02384 0.01289
O8 -0.00244 0.10314 0.02384
O9 0.01558 0.04094 0.01197
O10 0.02709 0.02746 -0.00693
O11 -0.00485 -0.01828 0.00126
O12 -0.01764 -0.00890 -0.01016
O13 -0.00921 0.02446 0.01818
O14 0.00584 -0.02789 -0.00047
O15 0.02712 -0.02821 0.01855
O16 0.00578 -0.00347 0.00436
O17 0.00114 0.01331 0.01233
O18 -0.01078 -0.00670 -0.00392
O19 0.01382 -0.00346 -0.01105
O20 -0.00156 -0.02984 0.00278
O21 -0.00551 0.02677 0.00479
O22 0.00517 0.00200 0.00146
O23 0.00152 -0.00781 0.00334
O24 0.00170 -0.00652 0.02042
O25 -0.00323 -0.00256 0.01084
O26 0.00205 0.01181 0.00953
O27 -0.00368 0.00272 -0.00186
Ti1 -0.00833 0.07360 0.00617
Ti2 -0.01606 0.09891 0.00884
Ti3 -0.00637 -0.00357 -0.00305
Ti4 0.02432 0.01273 -0.06230
Ti5 -0.00286 0.01996 -0.02980
Ti6 0.01109 -0.00611 -0.01433
Ti7 -0.01592 0.00516 -0.01410
Ti8 0.03102 -0.03066 -0.02703
Ti9 -0.08792 -0.32719 -0.03219
Sr1 0.01725 0.01842 0.01506
Sr2 -0.00186 0.02872 -0.01988
Sr3 0.01524 0.00262 0.01124
Sr4 0.00030 -0.01503 0.01251
Sr5 -0.00107 -0.00370 0.00006
Hg1 0.00099 -0.01169 0.01967
Hg2 -0.00115 0.00579 0.00166
Hg3 -0.00770 0.03293 -0.02302
Pb1 0.00043 0.00671 0.00536

Ti9 moved by -0.00476 -0.01422 0.00000
O1 0.00660 -0.00272 0.00243
O2 -0.00161 -0.00668 0.00295
O3 0.00370 0.00367 0.00394
O4 -0.00320 0.01717 0.00378
O5 0.00105 -0.01098 0.00206
O6 -0.00344 0.00349 -0.00026
O7 0.03203 0.03471 -0.01129
O8 0.00422 -0.09113 -0.00663
O9 -0.00159 -0.02837 0.00551
O10 -0.02372 -0.02956 0.01796
O11 0.00398 0.02541 0.00464
O12 0.00208 0.01554 0.01507
O13 0.01155 -0.02393 -0.00877
O14 -0.00423 0.01965 0.01201
O15 -0.01694 0.02931 -0.01126
O16 0.01266 -0.00037 -0.00790
O17 0.00653 -0.01437 0.00047
O18 0.00824 0.00664 0.01857
O19 -0.00291 0.00949 0.01716
O20 0.00609 0.01848 0.00957
O21 0.00799 -0.03137 0.01386
O22 0.00403 -0.00002 0.00238
O23 0.00122 0.00455 0.00766
O24 -0.00204 -0.00349 0.00325
O25 -0.00033 0.00038 0.00202
O26 0.00255 0.02267 0.01065
O27 -0.00390 0.00475 0.00045
Ti1 -0.01126 -0.10759 -0.01645
Ti2 -0.00917 -0.10555 -0.03013
Ti3 -0.00403 0.01052 -0.02329
Ti4 -0.05726 -0.00173 -0.00002
Ti5 -0.00029 0.01447 -0.02179
Ti6 -0.00160 -0.01087 -0.02496
Ti7 -0.01608 0.00352 -0.00863
Ti8 -0.02621 -0.01905 -0.00507
Ti9 0.07542 0.29920 -0.00576
Sr1 -0.01604 -0.01418 -0.00295
Sr2 0.00567 -0.02464 0.02899
Sr3 -0.01149 -0.00505 -0.00889
Sr4 0.00736 0.01003 -0.01041
Sr5 -0.00122 0.00065 0.00317
Hg1 0.00782 0.01550 -0.01183
Hg2 -0.00086 -0.00177 -0.00034
Hg3 0.00964 -0.03240 0.02631
Pb1 -0.00096 -0.00403 0.00175

Ti9 moved by 0.00003 0.00018 0.01500
O1 0.01362 -0.00103 -0.01604
O2 -0.00149 -0.01239 -0.01194
O3 -0.00245 0.00499 -0.01293
O4 0.00492 0.00435 -0.00055
O5 0.00033 -0.01657 -0.01017
O6 0.00593 0.00941 -0.01933
O7 -0.00266 -0.00204 0.02615
O8 -0.00187 0.02997 0.05046
O9 0.04449 0.00356 0.05694
O10 -0.03270 -0.00430 0.05312
O11 0.00248 0.02533 0.00829
O12 -0.01054 -0.00060 -0.00109
O13 -0.00110 -0.00069 0.03567
O14 0.00069 -0.01422 0.03822
O15 0.02182 -0.01079 0.02675
O16 0.02114 0.00585 -0.02706
O17 0.00619 -0.02437 -0.01488
O18 -0.00447 -0.00173 0.00434
O19 0.00822 0.00004 -0.00237
O20 0.00431 0.02194 0.00556
O21 -0.00777 0.00424 0.02055
O22 0.01372 0.00205 -0.01800
O23 0.00198 -0.00392 -0.00418
O24 -0.01185 0.00288 -0.01580
O25 -0.00862 0.00823 -0.01492
O26 0.00082 0.01559 -0.00100
O27 -0.00799 0.00426 -0.01434
Ti1 -0.00773 -0.00424 -0.02770
Ti2 -0.01261 0.02715 -0.02892
Ti3 -0.00895 0.01730 0.01166
Ti4 -0.03841 -0.02223 0.05199
Ti5 -0.00235 0.01605 0.01426
Ti6 0.00273 -0.00307 0.00266
Ti7 -0.01880 0.00317 0.02536
Ti8 0.00434 -0.04514 0.04936
Ti9 0.00049 -0.02956 -0.30935
Sr1 0.00018 0.01155 -0.02613
Sr2 0.00496 -0.02562 0.00468
Sr3 0.00024 0.01194 -0.03372
Sr4 0.00646 0.01335 0.03756
Sr5 -0.00058 0.00094 0.01805
Hg1 0.00611 0.01746 0.03553
Hg2 -0.00252 -0.00257 0.01004
Hg3 0.00810 -0.03294 0.00340
Pb1 0.00120 -0.00360 0.01981

Ti9 moved by -0.00003 -0.00018 -0.01500
O1 -0.00297 -0.00555 0.02030
O2 -0.00208 0.00521 0.02136
O3 0.00942 0.00269 0.01926
O4 -0.00075 0.00293 0.00307
O5 0.00021 0.01462 0.01686
O6 -0.01342 0.00257 0.02874
O7 0.02703 0.01285 -0.02465
O8 0.00593 -0.03028 -0.03792
O9 -0.02616 0.00826 -0.03775
O10 0.03445 0.00008 -0.04036
O11 -0.00354 -0.01828 -0.00235
O12 -0.00499 0.00720 0.00626
O13 0.00537 0.00156 -0.02850
O14 0.00094 0.00960 -0.02445
O15 -0.01166 0.01185 -0.01956
O16 -0.00282 -0.00981 0.02377
O17 0.00143 0.02365 0.02792
O18 0.00180 0.00162 0.01007
O19 0.00276 0.00592 0.00824
O20 0.00016 -0.03391 0.00676
O21 0.00867 -0.00848 -0.00370
O22 -0.00455 -0.00002 0.02193
O23 0.00075 0.00060 0.01517
O24 0.01162 -0.01304 0.03983
O25 0.00507 -0.01035 0.02782
O26 0.00378 0.01893 0.02131
O27 0.00047 0.00313 0.01304
Ti1 -0.01181 -0.02998 0.01708
Ti2 -0.01257 -0.03245 0.00849
Ti3 -0.00143 -0.01064 -0.03794
Ti4 0.00603 0.03375 -0.11562
Ti5 -0.00081 0.01854 -0.06623
Ti6 0.00682 -0.01382 -0.04231
Ti7 -0.01319 0.00541 -0.04832
Ti8 0.00090 -0.00490 -0.08151
Ti9 -0.01870 0.01243 0.27510
Sr1 0.00048 -0.00758 0.03817
Sr2 -0.00117 0.02990 0.00498
Sr3 0.00402 -0.01453 0.03651
Sr4 0.00113 -0.01893 -0.03620
Sr5 -0.00172 -0.00400 -0.01493
Hg1 0.00271 -0.01340 -0.02759
Hg2 0.00051 0.00661 -0.00879
Hg3 -0.00636 0.03363 -0.00067
Pb1 -0.00173 0.00638 -0.01275

Sr1 moved by 0.01500 -0.00001 0.00001
O1 0.00635 -0.00324 0.00215
O2 -0.00167 -0.00380 0.00489
O3 0.00357 0.00387 0.00348
O4 0.01018 0.00708 0.00485
O5 0.00488 0.00099 0.00390
O6 -0.00413 0.00522 0.00502
O7 0.02173 0.00146 0.00151
O8 0.00127 0.00173 0.00811
O9 0.01245 0.01429 0.00835
O10 -0.00062 0.00428 0.00276
O11 -0.00177 0.00376 0.00323
O12 -0.00913 0.00493 0.00615
O13 0.00219 -0.00241 -0.00004
O14 0.00076 -0.00230 0.00717
O15 0.00871 -0.00417 0.00657
O16 0.00937 -0.00229 -0.00133
O17 0.00496 -0.00010 0.00669
O18 -0.00108 0.00009 0.00635
O19 0.00569 0.00296 0.00369
O20 0.00692 -0.00611 0.00532
O21 0.00577 -0.00146 0.01468
O22 0.00462 0.00091 0.00176
O23 0.00133 -0.00155 0.00565
O24 0.00016 -0.00475 0.01161
O25 -0.00124 -0.00113 0.00668
O26 0.00319 0.01731 0.00885
O27 -0.00425 0.00378 -0.00053
Ti1 0.03692 -0.01552 -0.00216
Ti2 -0.02795 -0.00220 -0.01007
Ti3 -0.00465 0.00314 -0.01328
Ti4 -0.02971 0.00663 -0.03204
Ti5 -0.00119 0.01723 -0.02625
Ti6 -0.00402 -0.01025 -0.01809
Ti7 -0.01613 0.00485 -0.01137
Ti8 -0.00471 -0.02532 -0.02094
Ti9 0.03615 -0.00676 -0.01743
Sr1 -0.10281 -0.01461 -0.00409
Sr2 0.01329 0.00174 0.00486
Sr3 0.00111 -0.00138 0.00173
Sr4 0.00474 -0.00250 0.00108
Sr5 -0.00112 -0.00150 0.00165
Hg1 0.01135 0.00372 0.00434
Hg2 -0.00025 0.00145 0.00010
Hg3 -0.00096 0.00067 0.00097
Pb1 -0.00024 0.00122 0.00349

Sr1 moved by -0.01500 0.00001 -0.00001
O1 0.00440 -0.00329 0.00189
O2 -0.00189 -0.00350 0.00441
O3 0.00333 0.00382 0.00267
O4 -0.00583 0.00044 -0.00225
O5 -0.00429 -0.00314 0.00275
O6 -0.00320 0.00686 0.00403
O7 0.00201 0.00974 0.00018
O8 0.00473 -0.00319 0.00450
O9 0.00158 -0.00219 0.00907
O10 0.00606 -0.00590 0.00606
O11 0.00071 0.00324 0.00270
O12 -0.00688 0.00167 -0.00112
O13 -0.00117 0.00184 0.01072
O14 0.00083 -0.00229 0.00645
O15 0.00182 0.00518 0.00081
O16 0.00903 -0.00159 -0.00215
O17 0.00269 -0.00079 0.00615
O18 -0.00163 -0.00026 0.00805
O19 0.00534 0.00292 0.00217
O20 -0.00244 -0.00555 0.00691
O21 -0.00368 -0.00304 0.00312
O22 0.00462 0.00110 0.00198
O23 0.00141 -0.00179 0.00527
O24 -0.00049 -0.00528 0.01208
O25 -0.00242 -0.00096 0.00607
O26 0.00139 0.01715 0.01134
O27 -0.00333 0.00366 -0.00091
Ti1 -0.05634 -0.01709 -0.00811
Ti2 0.00273 -0.00283 -0.01059
Ti3 -0.00575 0.00367 -0.01278
Ti4 -0.00291 0.00457 -0.03038
Ti5 -0.00195 0.01728 -0.02529
Ti6 0.01365 -0.00666 -0.02136
Ti7 -0.01591 0.00377 -0.01119
Ti8 0.01011 -0.02458 -0.01086
Ti9 -0.05181 -0.01243 -0.01681
Sr1 0.10199 0.01828 0.01598
Sr2 -0.00944 0.00221 0.00447
Sr3 0.00316 -0.00114 0.00066
Sr4 0.00290 -0.00274 0.00117
Sr5 -0.00116 -0.00155 0.00161
Hg1 -0.00256 0.00016 0.00380
Hg2 -0.00177 0.00256 0.00123
Hg3 0.00268 0.00010 0.00179
Pb1 -0.00028 0.00151 0.00373

Sr1 moved by 0.00476 0.01422 0.00000
O1 0.00716 -0.00082 -0.00104
O2 -0.00152 -0.00339 0.00535
O3 0.00369 0.00269 0.00423
O4 0.01262 0.01732 0.00810
O5 0.00359 0.00791 0.00957
O6 -0.00620 0.00349 0.00871
O7 0.00894 0.01675 -0.00305
O8 -0.00199 0.02105 0.01083
O9 0.01418 0.02682 0.00640
O10 0.00610 -0.01189 0.00911
O11 -0.00094 -0.00953 -0.00037
O12 -0.00623 0.01076 -0.00318
O13 -0.00019 0.00014 -0.00576
O14 0.00024 -0.01550 0.00406
O15 0.00479 -0.00532 0.00996
O16 0.01017 0.00027 -0.00405
O17 0.00410 -0.00440 0.00405
O18 0.00129 -0.00259 0.01100
O19 0.00336 0.00065 0.00818
O20 0.00365 0.00657 0.01264
O21 0.00109 0.00125 0.00173
O22 0.00395 -0.00026 0.00276
O23 0.00129 -0.00087 0.00600
O24 -0.00118 -0.00287 0.00895
O25 -0.00011 -0.00483 0.00984
O26 0.00315 0.01428 0.00712
O27 -0.00431 0.00597 -0.00273
Ti1 0.00718 -0.00971 0.01001
Ti2 -0.01977 0.02864 -0.04246
Ti3 -0.00455 0.00767 -0.01617
Ti4 -0.01959 -0.00554 -0.01097
Ti5 -0.00200 0.01453 -0.02332
Ti6 0.00050 -0.01847 -0.00280
Ti7 -0.01560 0.00809 -0.01322
Ti8 -0.00257 0.00127 -0.04238
Ti9 0.02066 0.00322 -0.00827
Sr1 -0.04735 -0.13180 0.00206
Sr2 0.00571 -0.00520 0.00017
Sr3 0.00138 0.01572 0.00487
Sr4 0.00407 0.00019 0.00293
Sr5 -0.00105 -0.00173 0.00083
Hg1 0.00406 -0.00332 0.00018
Hg2 -0.00049 0.00401 0.00228
Hg3 -0.00102 0.01799 0.00531
Pb1 -0.00025 0.00073 0.00252

Sr1 moved by -0.00476 -0.01422 0.00000
O1 0.00362 -0.00570 0.00508
O2 -0.00204 -0.00392 0.00394
O3 0.00321 0.00500 0.00191
O4 -0.00777 -0.00905 -0.00464
O5 -0.00308 -0.01020 -0.00296
O6 -0.00111 0.00858 0.00028
O7 0.01472 -0.00523 0.00453
O8 0.00633 -0.02274 0.00178
O9 -0.00096 -0.01680 0.01160
O10 -0.00080 0.01014 -0.00023
O11 -0.00016 0.01665 0.00630
O12 -0.00953 -0.00414 0.00812
O13 0.00130 -0.00087 0.01647
O14 0.00137 0.01085 0.00955
O15 0.00584 0.00679 -0.00268
O16 0.00825 -0.00415 0.00055
O17 0.00354 0.00346 0.00877
O18 -0.00400 0.00244 0.00342
O19 0.00765 0.00523 -0.00229
O20 0.00085 -0.01813 -0.00045
O21 0.00079 -0.00583 0.01600
O22 0.00529 0.00227 0.00097
O23 0.00144 -0.00247 0.00491
O24 0.00085 -0.00716 0.01474
O25 -0.00356 0.00277 0.00287
O26 0.00143 0.02020 0.01305
O27 -0.00328 0.00146 0.00128
Ti1 -0.02604 -0.02401 -0.02046
Ti2 -0.00558 -0.03314 0.02120
Ti3 -0.00584 -0.00085 -0.00991
Ti4 -0.01293 0.01676 -0.05151
Ti5 -0.00115 0.01999 -0.02821
Ti6 0.00898 0.00149 -0.03654
Ti7 -0.01643 0.00053 -0.00932
Ti8 0.00808 -0.05163 0.01117
Ti9 -0.03720 -0.02116 -0.02589
Sr1 0.04894 0.13651 0.00897
Sr2 -0.00183 0.00901 0.00945
Sr3 0.00294 -0.01850 -0.00262
Sr4 0.00356 -0.00542 -0.00068
Sr5 -0.00123 -0.00131 0.00244
Hg1 0.00471 0.00731 0.00775
Hg2 -0.00152 -0.00001 -0.00094
Hg3 0.00268 -0.01704 -0.00245
Pb1 -0.00027 0.00199 0.00470

Sr1 moved by 0.00003 0.00018 0.01500
O1 0.00953 -0.00218 -0.00701
O2 -0.00190 -0.00553 -0.00098
O3 0.00161 0.00437 -0.00191
O4 0.00742 0.00921 0.01892
O5 -0.00168 0.00676 0.00254
O6 -0.00199 0.00797 0.00224
O7 0.00715 0.00281 0.01713
O8 0.00229 0.00382 0.02178
O9 0.01330 -0.00052 0.02485
O10 -0.00190 -0.00060 0.01238
O11 -0.00243 0.00431 0.00806
O12 0.00048 -0.00108 0.00644
O13 -0.00713 -0.00741 0.00850
O14 0.00097 -0.00036 0.01170
O15 0.00995 0.00248 0.01496
O16 0.01365 -0.00115 -0.01077
O17 0.00349 -0.00692 0.00053
O18 -0.00298 0.00196 0.00517
O19 0.00700 0.00454 0.00006
O20 0.00206 0.00040 -0.00485
O21 0.00485 -0.00735 0.00956
O22 0.00759 0.00195 -0.00413
O23 0.00167 -0.00311 0.00106
O24 -0.00437 -0.00426 0.00322
O25 -0.00294 0.00080 0.00346
O26 0.00188 0.01224 0.00426
O27 -0.00588 0.00334 -0.00787
Ti1 -0.00549 -0.00619 -0.03661
Ti2 -0.01156 -0.03086 -0.00791
Ti3 -0.00628 0.00612 -0.00380
Ti4 -0.01459 0.02219 0.00943
Ti5 -0.00278 0.01673 -0.01023
Ti6 0.00354 0.00466 0.01637
Ti7 -0.01656 0.00571 -0.00145
Ti8 -0.00129 -0.04893 -0.01728
Ti9 -0.00784 0.00084 -0.04893
Sr1 -0.01023 -0.00025 -0.08884
Sr2 0.00191 -0.00386 0.01354
Sr3 0.00245 0.00352 -0.00330
Sr4 0.00369 -0.00028 0.00561
Sr5 -0.00107 -0.00206 0.00775
Hg1 0.00677 -0.00249 0.00965
Hg2 -0.00146 0.00324 0.00469
Hg3 -0.00111 0.00609 -0.00194
Pb1 0.00023 -0.00074 0.01392

Sr1 moved by -0.00003 -0.00018 -0.01500
O1 0.00123 -0.00436 0.01106
O2 -0.00166 -0.00174 0.01028
O3 0.00529 0.00332 0.00807
O4 -0.00278 -0.00113 -0.01564
O5 0.00230 -0.00902 0.00489
O6 -0.00534 0.00411 0.00684
O7 0.01701 0.00795 -0.01538
O8 0.00175 -0.00537 -0.00918
O9 0.00114 0.01299 -0.00733
O10 0.00729 -0.00119 -0.00342
O11 0.00134 0.00278 -0.00206
O12 -0.01629 0.00771 -0.00106
O13 0.00837 0.00685 0.00184
O14 0.00060 -0.00430 0.00183
O15 0.00034 -0.00147 -0.00768
O16 0.00473 -0.00273 0.00732
O17 0.00416 0.00606 0.01231
O18 0.00026 -0.00216 0.00920
O19 0.00403 0.00131 0.00574
O20 0.00242 -0.01202 0.01665
O21 -0.00293 0.00281 0.00785
O22 0.00165 0.00006 0.00788
O23 0.00107 -0.00024 0.00985
O24 0.00406 -0.00576 0.02050
O25 -0.00070 -0.00286 0.00932
O26 0.00270 0.02220 0.01594
O27 -0.00172 0.00407 0.00643
Ti1 -0.01398 -0.02764 0.02569
Ti2 -0.01359 0.02642 -0.01262
Ti3 -0.00411 0.00069 -0.02227
Ti4 -0.01805 -0.01157 -0.07276
Ti5 -0.00036 0.01779 -0.04134
Ti6 0.00602 -0.02115 -0.05503
Ti7 -0.01548 0.00289 -0.02116
Ti8 0.00661 -0.00145 -0.01465
Ti9 -0.00786 -0.01864 0.01537
Sr1 0.01048 0.00364 0.10001
Sr2 0.00192 0.00781 -0.00399
Sr3 0.00182 -0.00611 0.00574
Sr4 0.00395 -0.00498 -0.00336
Sr5 -0.00122 -0.00101 -0.00449
Hg1 0.00207 0.00636 -0.00171
Hg2 -0.00056 0.00078 -0.00338
Hg3 0.00279 -0.00523 0.00465
Pb1 -0.00075 0.00350 -0.00676

Sr2 moved by 0.01500 -0.00001 0.00001
O1 0.00524 -0.00377 0.00259
O2 -0.00076 -0.00349 0.00461
O3 0.00365 0.00367 0.00256
O4 0.00178 0.00357 0.00221
O5 0.00035 -0.00101 0.00325
O6 -0.00346 0.00599 0.00428
O7 0.01348 0.00246 -0.00355
O8 0.00716 -0.00278 0.00679
O9 0.00744 0.00643 0.00782
O10 0.00311 -0.00102 0.00457
O11 0.00076 0.00352 0.00327
O12 -0.00709 0.00331 0.00269
O13 0.00555 -0.00277 0.00551
O14 0.00004 -0.00068 0.00715
O15 0.01026 -0.00317 -0.00085
O16 0.01048 -0.00297 -0.00821
O17 0.00318 -0.00118 0.00632
O18 0.00469 0.00058 0.00984
O19 0.00528 0.00856 -0.00151
O20 -0.00982 -0.00669 0.00505
O21 -0.00170 -0.00572 0.00894
O22 0.00456 0.00103 0.00253
O23 0.00530 -0.00171 0.00591
O24 0.00386 -0.00473 0.01818
O25 -0.00174 -0.00095 0.00656
O26 0.00230 0.01723 0.01015
O27 -0.00338 0.00388 -0.00035
Ti1 -0.02050 -0.01608 -0.00769
Ti2 0.03222 -0.00361 -0.00985
Ti3 -0.01840 0.00391 -0.01481
Ti4 0.03311 0.00361 -0.03109
Ti5 -0.01438 0.01815 -0.02728
Ti6 0.00486 -0.00822 -0.02005
Ti7 -0.01570 0.00421 -0.01132
Ti8 0.00267 -0.02519 -0.01574
Ti9 -0.01778 -0.00963 -0.01386
Sr1 0.01170 0.00219 0.00606
Sr2 -0.08892 0.01312 0.01420
Sr3 0.00063 -0.00162 0.00138
Sr4 0.00205 -0.00299 0.00134
Sr5 -0.00019 -0.00147 0.00170
Hg1 0.00444 0.00195 0.00371
Hg2 -0.00096 0.00206 0.00049
Hg3 0.00174 0.00063 0.00148
Pb1 0.01290 0.00137 0.00501

Sr2 moved by -0.01500 0.00001 -0.00001
O1 0.00553 -0.00273 0.00146
O2 -0.00280 -0.00380 0.00469
O3 0.00324 0.00400 0.00359
O4 0.00243 0.00373 0.00021
O5 0.00019 -0.00107 0.00328
O6 -0.00386 0.00608 0.00477
O7 0.01097 0.00830 0.00540
O8 -0.00304 0.00122 0.00587
O9 0.00698 0.00608 0.00963
O10 0.00229 -0.00073 0.00431
O11 -0.00184 0.00353 0.00268
O12 -0.00862 0.00320 0.00223
O13 -0.00388 0.00195 0.00520
O14 0.00154 -0.00398 0.00641
O15 -0.00034 0.00441 0.00852
O16 0.00767 -0.00097 0.00469
O17 0.00447 0.00033 0.00654
O18 -0.00713 -0.00048 0.00452
O19 0.00555 -0.00266 0.00739
O20 0.01498 -0.00494 0.00733
O21 0.00327 0.00125 0.00891
O22 0.00470 0.00097 0.00119
O23 -0.00256 -0.00160 0.00494
O24 -0.00398 -0.00535 0.00547
O25 -0.00192 -0.00113 0.00618
O26 0.00229 0.01722 0.01006
O27 -0.00423 0.00356 -0.00110
Ti1 0.00102 -0.01765 -0.00302
Ti2 -0.05741 -0.00026 -0.01050
Ti3 0.00804 0.00265 -0.01118
Ti4 -0.06576 0.00629 -0.03176
Ti5 0.01125 0.01648 -0.02410
Ti6 0.00471 -0.00863 -0.01923
Ti7 -0.01634 0.00442 -0.01125
Ti8 0.00272 -0.02491 -0.01600
Ti9 0.00201 -0.00824 -0.02006
Sr1 -0.01104 0.00184 0.00611
Sr2 0.09198 -0.00925 -0.00506
Sr3 0.00364 -0.00103 0.00096
Sr4 0.00559 -0.00218 0.00093
Sr5 -0.00210 -0.00158 0.00157
Hg1 0.00436 0.00197 0.00423
Hg2 -0.00106 0.00195 0.00086
Hg3 -0.00006 0.00021 0.00128
Pb1 -0.01342 0.00149 0.00185

Sr2 moved by 0.00476 0.01422 0.00000
O1 0.00719 -0.00097 -0.00028
O2 -0.00140 -0.00676 0.00244
O3 0.00494 0.00155 0.00617
O4 0.00309 0.00583 -0.00127
O5 0.00005 -0.00060 0.00383
O6 -0.00398 0.00495 0.00563
O7 0.01218 0.00786 -0.00867
O8 0.00297 0.00622 0.01397
O9 0.01118 0.00295 0.01334
O10 0.00120 -0.00537 0.00781
O11 0.00005 0.00013 0.00085
O12 -0.00822 0.00657 0.00047
O13 0.00049 0.00569 0.00469
O14 0.00011 -0.01498 0.00376
O15 0.00229 0.00966 0.00617
O16 0.00891 0.00214 -0.01340
O17 0.00422 -0.01561 0.00184
O18 0.00397 0.00433 0.01278
O19 0.01204 -0.00194 0.00770
O20 -0.00063 0.01810 0.00951
O21 -0.00646 -0.00793 0.01016
O22 0.00065 -0.00246 0.00686
O23 0.00252 0.01179 0.01242
O24 -0.00081 -0.00106 0.00348
O25 -0.00120 -0.00247 0.00776
O26 0.00238 0.01769 0.01053
O27 -0.00373 0.00614 -0.00141
Ti1 -0.01387 -0.02508 0.01057
Ti2 -0.00158 0.00487 -0.00119
Ti3 -0.01061 0.03473 -0.04498
Ti4 -0.00247 0.01022 -0.01331
Ti5 -0.00479 0.00407 -0.00881
Ti6 0.00409 -0.01042 -0.01770
Ti7 -0.01542 0.00765 -0.01472
Ti8 0.00188 -0.02146 -0.01907
Ti9 -0.01030 0.01712 -0.04241
Sr1 0.00369 -0.00489 0.00048
Sr2 -0.01660 -0.09975 0.00522
Sr3 0.00170 0.01613 0.00602
Sr4 0.00361 0.01656 0.00616
Sr5 -0.00098 0.00081 0.00346
Hg1 0.00408 0.00132 0.00272
Hg2 -0.00109 0.00195 -0.00038
Hg3 0.00116 0.00317 0.00331
Pb1 0.00353 -0.00847 -0.00253

Sr2 moved by -0.00476 -0.01422 0.00000
O1 0.00358 -0.00556 0.00432
O2 -0.00217 -0.00056 0.00685
O3 0.00196 0.00614 0.00000
O4 0.00111 0.00147 0.00370
O5 0.00050 -0.00150 0.00272
O6 -0.00334 0.00712 0.00342
O7 0.01215 0.00304 0.01057
O8 0.00115 -0.00790 -0.00128
O9 0.00322 0.00956 0.00408
O10 0.00419 0.00363 0.00105
O11 -0.00114 0.00695 0.00510
O12 -0.00748 -0.00006 0.00444
O13 0.00116 -0.00691 0.00623
O14 0.00144 0.01040 0.00978
O15 0.00780 -0.00858 0.00139
O16 0.00935 -0.00623 0.00984
O17 0.00345 0.01468 0.01102
O18 -0.00595 -0.00312 0.00135
O19 -0.00097 0.00803 -0.00190
O20 0.00518 -0.02984 0.00279
O21 0.00807 0.00296 0.00787
O22 0.00857 0.00446 -0.00306
O23 0.00025 -0.01493 -0.00160
O24 0.00051 -0.00908 0.02015
O25 -0.00246 0.00040 0.00500
O26 0.00221 0.01678 0.00966
O27 -0.00386 0.00130 -0.00003
Ti1 -0.00568 -0.00865 -0.02126
Ti2 -0.02301 -0.00982 -0.01933
Ti3 0.00004 -0.02759 0.01833
Ti4 -0.03079 0.00104 -0.04946
Ti5 0.00172 0.03055 -0.04263
Ti6 0.00548 -0.00642 -0.02158
Ti7 -0.01660 0.00099 -0.00789
Ti8 0.00350 -0.02864 -0.01267
Ti9 -0.00536 -0.03537 0.00891
Sr1 -0.00308 0.00905 0.01140
Sr2 0.01967 0.10313 0.00425
Sr3 0.00253 -0.01853 -0.00352
Sr4 0.00407 -0.02201 -0.00403
Sr5 -0.00132 -0.00385 -0.00020
Hg1 0.00473 0.00261 0.00522
Hg2 -0.00093 0.00206 0.00172
Hg3 0.00054 -0.00235 -0.00055
Pb1 -0.00398 0.01111 0.00977

Sr2 moved by 0.00003 0.00018 0.01500
O1 0.01045 -0.00159 -0.00765
O2 -0.00210 -0.00974 -0.00193
O3 0.00181 0.00547 0.00077
O4 0.00536 0.00409 -0.00639
O5 0.00014 -0.00258 -0.00091
O6 -0.00129 0.00637 -0.00076
O7 0.00642 -0.00140 0.00186
O8 0.00164 0.01039 0.00031
O9 0.00391 0.00888 0.00546
O10 0.00438 0.00103 0.00181
O11 0.00040 -0.00236 -0.00208
O12 -0.01214 0.00453 -0.00662
O13 -0.00532 -0.00341 0.02129
O14 0.00138 -0.00255 0.01238
O15 0.00558 0.00452 0.02290
O16 0.00092 -0.00784 -0.00093
O17 0.00359 0.00258 0.01222
O18 0.00516 0.00001 0.02112
O19 -0.00213 0.00464 0.01620
O20 0.00313 -0.00121 0.02315
O21 0.00704 -0.00260 0.02234
O22 0.00648 0.00352 -0.00048
O23 0.00130 0.00603 0.00175
O24 0.00419 -0.00962 0.01130
O25 -0.00362 -0.00014 0.00105
O26 0.00191 0.01545 0.00548
O27 -0.00703 0.00412 -0.00865
Ti1 -0.01165 -0.00466 0.02952
Ti2 -0.01897 0.00968 -0.04551
Ti3 -0.00537 -0.02587 -0.01374
Ti4 -0.01460 0.01581 -0.06459
Ti5 -0.00087 0.03080 0.01648
Ti6 0.00493 -0.00978 -0.00434
Ti7 -0.01643 0.00710 -0.00182
Ti8 0.00309 -0.02380 -0.00511
Ti9 -0.00441 -0.03580 -0.01721
Sr1 0.00054 -0.00303 0.01472
Sr2 0.01181 -0.00240 -0.08913
Sr3 0.00285 0.00362 -0.00301
Sr4 0.00351 0.00302 -0.00353
Sr5 -0.00110 0.00095 0.00611
Hg1 0.00420 0.00121 0.01158
Hg2 -0.00132 0.00078 0.00703
Hg3 0.00165 0.00183 0.00609
Pb1 0.00061 -0.00609 0.01144

Sr2 moved by -0.00003 -0.00018 -0.01500
O1 0.00029 -0.00494 0.01172
O2 -0.00146 0.00249 0.01124
O3 0.00509 0.00220 0.00536
O4 -0.00115 0.00319 0.00882
O5 0.00041 0.00050 0.00746
O6 -0.00603 0.00570 0.00982
O7 0.01783 0.01218 0.00039
O8 0.00244 -0.01191 0.01292
O9 0.01049 0.00365 0.01201
O10 0.00100 -0.00276 0.00710
O11 -0.00149 0.00938 0.00803
O12 -0.00357 0.00197 0.01152
O13 0.00657 0.00278 -0.01047
O14 0.00019 -0.00206 0.00124
O15 0.00417 -0.00296 -0.01462
O16 0.01748 0.00390 -0.00294
O17 0.00405 -0.00351 0.00055
O18 -0.00792 -0.00014 -0.00683
O19 0.01316 0.00128 -0.01046
O20 0.00136 -0.01044 -0.01085
O21 -0.00522 -0.00187 -0.00438
O22 0.00278 -0.00152 0.00418
O23 0.00147 -0.00923 0.00830
O24 -0.00447 -0.00052 0.01196
O25 -0.00004 -0.00193 0.01170
O26 0.00268 0.01899 0.01471
O27 -0.00055 0.00331 0.00723
Ti1 -0.00786 -0.02865 -0.03957
Ti2 -0.00620 -0.01468 0.02446
Ti3 -0.00500 0.03303 -0.01212
Ti4 -0.01808 -0.00449 0.00239
Ti5 -0.00228 0.00335 -0.06881
Ti6 0.00464 -0.00705 -0.03497
Ti7 -0.01561 0.00151 -0.02075
Ti8 0.00230 -0.02629 -0.02666
Ti9 -0.01127 0.01738 -0.01688
Sr1 0.00013 0.00706 -0.00279
Sr2 -0.00753 0.00563 0.09850
Sr3 0.00143 -0.00617 0.00532
Sr4 0.00414 -0.00824 0.00586
Sr5 -0.00119 -0.00401 -0.00284
Hg1 0.00461 0.00270 -0.00363
Hg2 -0.00070 0.00325 -0.00570
Hg3 0.00004 -0.00098 -0.00334
Pb1 -0.00114 0.00891 -0.00422

Sr3 moved by 0.01500 -0.00001 0.00001
O1 0.00520 -0.00341 0.00190
O2 -0.00180 -0.00361 0.00488
O3 0.00392 0.00400 0.00340
O4 0.00203 0.00377 0.00189
O5 0.00167 -0.00061 0.00380
O6 -0.00464 0.00554 0.00520
O7 0.01358 0.00920 -0.00179
O8 0.00118 -0.00095 0.00677
O9 0.01156 0.00311 0.00725
O10 0.00021 -0.00221 0.00062
O11 0.00370 0.00177 0.00345
O12 -0.00726 0.00306 0.00243
O13 0.00140 0.00578 0.00171
O14 -0.01273 -0.00279 0.00538
O15 0.00554 -0.00025 0.00355
O16 0.00928 -0.00216 -0.00094
O17 0.00884 -0.00121 0.00728
O18 0.00469 -0.00280 0.00785
O19 0.00468 0.00007 -0.00406
O20 0.00177 -0.00708 0.00565
O21 0.00791 -0.00170 0.01193
O22 0.00436 0.00050 0.00301
O23 0.00225 -0.00081 0.00608
O24 0.00009 -0.00532 0.01145
O25 -0.00096 -0.00123 0.00727
O26 0.00239 0.01748 0.01013
O27 -0.00358 0.00377 -0.00032
Ti1 -0.02097 -0.01396 -0.00612
Ti2 0.03684 -0.00419 -0.00978
Ti3 -0.01704 0.00443 -0.01590
Ti4 -0.03075 0.00645 -0.03219
Ti5 -0.00103 0.01698 -0.02631
Ti6 0.00468 -0.00874 -0.01999
Ti7 -0.01567 0.00435 -0.01214
Ti8 -0.00543 -0.02350 -0.02120
Ti9 0.03751 -0.00964 -0.01876
Sr1 -0.00070 0.00154 0.00627
Sr2 0.00041 0.00203 0.00550
Sr3 -0.08061 0.00094 0.02147
Sr4 0.01464 -0.00234 0.00027
Sr5 -0.00118 -0.00142 0.00130
Hg1 0.00499 0.00243 0.00417
Hg2 -0.00094 0.00204 0.00027
Hg3 0.00877 -0.00124 0.00329
Pb1 0.00123 0.00191 0.00405

Sr3 moved by -0.01500 0.00001 -0.00001
O1 0.00557 -0.00312 0.00214
O2 -0.00176 -0.00368 0.00442
O3 0.00298 0.00368 0.00275
O4 0.00215 0.00355 0.00053
O5 -0.00111 -0.00148 0.00274
O6 -0.00268 0.00652 0.00385
O7 0.01088 0.00133 0.00353
O8 0.00295 -0.00060 0.00582
O9 0.00257 0.00960 0.01036
O10 0.00547 0.00055 0.00836
O11 -0.00478 0.00523 0.00249
O12 -0.00844 0.00343 0.00250
O13 -0.00036 -0.00623 0.00903
O14 0.01419 -0.00177 0.00814
O15 0.00440 0.00103 0.00378
O16 0.00912 -0.00172 -0.00255
O17 -0.00119 0.00034 0.00548
O18 -0.00717 0.00247 0.00639
O19 0.00617 0.00580 0.00998
O20 0.00271 -0.00453 0.00668
O21 -0.00585 -0.00242 0.00587
O22 0.00490 0.00151 0.00073
O23 0.00049 -0.00253 0.00483
O24 -0.00043 -0.00470 0.01224
O25 -0.00268 -0.00083 0.00548
O26 0.00219 0.01697 0.01005
O27 -0.00402 0.00367 -0.00113
Ti1 0.00152 -0.01938 -0.00452
Ti2 -0.06201 -0.00181 -0.01133
Ti3 0.00668 0.00251 -0.01001
Ti4 -0.00184 0.00438 -0.03031
Ti5 -0.00212 0.01753 -0.02523
Ti6 0.00488 -0.00810 -0.01928
Ti7 -0.01636 0.00428 -0.01042
Ti8 0.01081 -0.02668 -0.01068
Ti9 -0.05327 -0.00746 -0.01474
Sr1 0.00135 0.00250 0.00563
Sr2 0.00343 0.00190 0.00409
Sr3 0.08488 -0.00361 -0.01903
Sr4 -0.00700 -0.00281 0.00174
Sr5 -0.00111 -0.00164 0.00198
Hg1 0.00382 0.00149 0.00378
Hg2 -0.00108 0.00198 0.00105
Hg3 -0.00708 0.00203 -0.00034
Pb1 -0.00176 0.00083 0.00314

Sr3 moved by 0.00476 0.01422 0.00000
O1 0.00428 -0.00467 0.00336
O2 -0.00183 -0.00304 0.00511
O3 0.00320 0.00574 0.00170
O4 -0.00037 0.00089 0.00534
O5 0.00051 -0.00291 0.00177
O6 -0.00318 0.00747 0.00196
O7 0.01680 0.00111 0.00465
O8 0.00238 -0.01234 0.00295
O9 0.00417 0.01543 0.00907
O10 0.00028 0.00688 -0.00376
O11 0.00064 0.01513 0.00591
O12 -0.00577 -0.00112 0.00641
O13 0.00723 -0.00606 0.00784
O14 -0.00331 0.02140 0.01056
O15 0.00042 0.00199 0.00221
O16 0.00711 -0.00526 0.00339
O17 0.00556 0.01221 0.01464
O18 -0.00526 0.00732 0.00329
O19 0.00346 0.00278 -0.00868
O20 0.00229 -0.02029 0.00260
O21 0.00756 0.00231 0.01472
O22 0.00618 0.00342 -0.00024
O23 0.00146 -0.00464 0.00357
O24 0.00223 -0.00761 0.01606
O25 -0.00210 0.00169 0.00483
O26 0.00221 0.01825 0.01056
O27 -0.00348 0.00257 0.00028
Ti1 -0.01064 0.01315 -0.03643
Ti2 0.00547 0.00039 0.00554
Ti3 -0.00644 -0.00996 0.00343
Ti4 -0.02490 0.03586 -0.06407
Ti5 -0.00079 0.02118 -0.02942
Ti6 0.00484 -0.00620 -0.02292
Ti7 -0.01668 0.00221 -0.00944
Ti8 0.00269 -0.03564 -0.00149
Ti9 0.00094 -0.00366 -0.00498
Sr1 -0.00013 0.01914 0.01048
Sr2 0.00118 0.01929 0.00939
Sr3 -0.02210 -0.10898 0.00473
Sr4 0.00763 -0.00875 -0.00449
Sr5 -0.00109 -0.00162 0.00052
Hg1 0.00508 0.00473 0.00558
Hg2 -0.00109 0.00150 -0.00039
Hg3 0.00307 -0.00691 -0.00225
Pb1 0.00030 0.00560 0.00607

Sr3 moved by -0.00476 -0.01422 0.00000
O1 0.00648 -0.00185 0.00068
O2 -0.00173 -0.00424 0.00419
O3 0.00370 0.00194 0.00446
O4 0.00457 0.00640 -0.00295
O5 0.00005 0.00085 0.00478
O6 -0.00415 0.00460 0.00710
O7 0.00746 0.00918 -0.00281
O8 0.00172 0.01088 0.00962
O9 0.01002 -0.00270 0.00862
O10 0.00526 -0.00840 0.01275
O11 -0.00172 -0.00829 0.00020
O12 -0.00995 0.00762 -0.00152
O13 -0.00593 0.00577 0.00283
O14 0.00490 -0.02613 0.00301
O15 0.00927 -0.00226 0.00539
O16 0.01127 0.00137 -0.00683
O17 0.00212 -0.01294 -0.00184
O18 0.00267 -0.00765 0.01093
O19 0.00752 0.00298 0.01457
O20 0.00222 0.00858 0.00973
O21 -0.00500 -0.00536 0.00281
O22 0.00307 -0.00141 0.00397
O23 0.00127 0.00127 0.00733
O24 -0.00254 -0.00241 0.00767
O25 -0.00155 -0.00376 0.00793
O26 0.00237 0.01619 0.00962
O27 -0.00412 0.00487 -0.00172
Ti1 -0.00873 -0.04710 0.02643
Ti2 -0.03129 -0.00499 -0.02647
Ti3 -0.00387 0.01687 -0.02938
Ti4 -0.00793 -0.02448 0.00094
Ti5 -0.00234 0.01335 -0.02215
Ti6 0.00473 -0.01064 -0.01635
Ti7 -0.01536 0.00641 -0.01314
Ti8 0.00267 -0.01453 -0.03037
Ti9 -0.01615 -0.01455 -0.02870
Sr1 0.00075 -0.01486 0.00155
Sr2 0.00270 -0.01560 0.00007
Sr3 0.02619 0.10636 -0.00264
Sr4 0.00006 0.00344 0.00676
Sr5 -0.00120 -0.00144 0.00275
Hg1 0.00373 -0.00083 0.00237
Hg2 -0.00094 0.00252 0.00171
Hg3 -0.00142 0.00779 0.00499
Pb1 -0.00083 -0.00284 0.00111

Sr3 moved by 0.00003 0.00018 0.01500
O1 0.00801 -0.00245 -0.00462
O2 -0.00164 -0.00513 -0.00049
O3 -0.00006 0.00434 -0.00512
O4 0.00489 0.00684 -0.00166
O5 -0.00084 -0.00577 -0.00110
O6 0.00040 0.00634 -0.00364
O7 0.00405 0.00533 0.01556
O8 0.00294 -0.00069 0.01182
O9 0.00902 0.00955 0.02303
O10 -0.00543 -0.00463 0.00719
O11 -0.00222 0.00986 0.01275
O12 -0.01044 0.00568 -0.00151
O13 -0.00744 0.00177 0.01930
O14 0.00358 0.00314 0.02405
O15 0.01382 -0.00105 0.01880
O16 0.01132 -0.00012 -0.00448
O17 0.00334 0.00761 -0.00100
O18 -0.00111 0.00040 0.01539
O19 -0.00426 -0.00572 0.00092
O20 0.00233 -0.00348 0.01081
O21 0.00526 -0.00240 0.02237
O22 0.01098 0.00231 -0.00904
O23 0.00119 -0.00829 -0.00075
O24 -0.00234 -0.00257 0.00892
O25 -0.00501 0.00026 -0.00229
O26 0.00177 0.01477 0.00478
O27 -0.00537 0.00392 -0.00597
Ti1 -0.00980 -0.05112 -0.00565
Ti2 -0.01647 0.01035 -0.04293
Ti3 -0.00432 0.01818 0.02895
Ti4 -0.01468 -0.02496 -0.03087
Ti5 -0.00190 0.02015 -0.01487
Ti6 0.00379 -0.00766 -0.00858
Ti7 -0.01684 0.00364 0.00474
Ti8 0.00288 -0.01340 0.02081
Ti9 -0.01230 0.00305 -0.05224
Sr1 0.00087 0.00603 0.00142
Sr2 0.00212 0.00711 0.00065
Sr3 0.02230 -0.00548 -0.10762
Sr4 0.00236 -0.00847 0.00971
Sr5 -0.00098 -0.00238 0.00835
Hg1 0.00441 0.00373 0.00895
Hg2 -0.00146 0.00093 0.00698
Hg3 0.00306 -0.00482 0.00742
Pb1 0.00025 0.00523 0.01071

Sr3 moved by -0.00003 -0.00018 -0.01500
O1 0.00275 -0.00407 0.00867
O2 -0.00192 -0.00218 0.00979
O3 0.00698 0.00335 0.01130
O4 -0.00069 0.00049 0.00411
O5 0.00139 0.00367 0.00765
O6 -0.00770 0.00570 0.01269
O7 0.02011 0.00521 -0.01364
O8 0.00118 -0.00078 0.00084
O9 0.00503 0.00352 -0.00477
O10 0.01091 0.00298 0.00214
O11 0.00103 -0.00321 -0.00524
O12 -0.00526 0.00083 0.00646
O13 0.00867 -0.00218 -0.00868
O14 -0.00204 -0.00780 -0.01047
O15 -0.00352 0.00195 -0.01132
O16 0.00709 -0.00378 0.00096
O17 0.00432 -0.00848 0.01321
O18 -0.00126 -0.00104 -0.00184
O19 0.01540 0.01165 0.00474
O20 0.00215 -0.00819 0.00143
O21 -0.00346 -0.00189 -0.00459
O22 -0.00176 -0.00029 0.01281
O23 0.00155 0.00499 0.01167
O24 0.00201 -0.00748 0.01474
O25 0.00137 -0.00233 0.01504
O26 0.00281 0.01970 0.01542
O27 -0.00222 0.00351 0.00453
Ti1 -0.00966 0.01701 -0.00514
Ti2 -0.00863 -0.01491 0.02260
Ti3 -0.00608 -0.01174 -0.05578
Ti4 -0.01793 0.03639 -0.03148
Ti5 -0.00124 0.01436 -0.03667
Ti6 0.00577 -0.00919 -0.03072
Ti7 -0.01519 0.00499 -0.02735
Ti8 0.00246 -0.03638 -0.05196
Ti9 -0.00346 -0.02131 0.01796
Sr1 -0.00021 -0.00193 0.01044
Sr2 0.00170 -0.00325 0.00899
Sr3 -0.01812 0.00305 0.10888
Sr4 0.00530 0.00331 -0.00747
Sr5 -0.00131 -0.00066 -0.00510
Hg1 0.00440 0.00020 -0.00102
Hg2 -0.00057 0.00307 -0.00565
Hg3 -0.00135 0.00561 -0.00467
Pb1 -0.00077 -0.00251 -0.00351

Sr4 moved by 0.01500 -0.00001 0.00001
O1 0.00548 -0.00339 0.00313
O2 0.00177 -0.00179 0.00360
O3 0.00736 0.00602 0.00970
O4 0.00225 0.00353 0.00096
O5 0.00029 -0.00103 0.00326
O6 -0.00305 0.00590 0.00407
O7 0.01274 0.00546 0.00136
O8 0.00334 -0.00113 0.00617
O9 0.00702 0.00672 0.00776
O10 0.00341 -0.00087 0.00403
O11 -0.00053 0.00343 0.00293
O12 -0.00775 0.00326 0.00264
O13 0.00242 -0.00113 0.00334
O14 0.00663 -0.00208 0.00669
O15 0.00531 0.00049 0.00308
O16 0.01154 0.00290 -0.00569
O17 -0.00799 -0.00025 0.00693
O18 -0.00424 -0.00535 0.00745
O19 0.00985 0.00121 0.00378
O20 0.00142 -0.00503 0.00632
O21 -0.00094 0.00041 0.01053
O22 0.01141 0.00359 0.00177
O23 0.00088 -0.00305 0.00508
O24 0.00853 -0.00440 0.01481
O25 -0.00221 -0.00089 0.00533
O26 0.00318 0.01674 0.00953
O27 -0.00354 0.00389 -0.00084
Ti1 -0.00953 -0.01654 -0.00517
Ti2 -0.02303 -0.00321 -0.00928
Ti3 0.04180 0.00418 -0.01225
Ti4 0.03396 0.00677 -0.03017
Ti5 -0.01593 0.01817 -0.02814
Ti6 0.00499 -0.00793 -0.01979
Ti7 -0.02929 0.00410 -0.00717
Ti8 0.00287 -0.02536 -0.01522
Ti9 -0.01728 -0.00966 -0.01429
Sr1 0.00125 0.00201 0.00583
Sr2 0.00015 0.00225 0.00445
Sr3 0.01295 -0.00097 -0.00017
Sr4 -0.09015 -0.01038 -0.00712
Sr5 0.00980 -0.00165 0.00143
Hg1 0.00445 0.00190 0.00433
Hg2 -0.00012 0.00190 0.00065
Hg3 0.00085 0.00039 0.00164
Pb1 -0.00225 0.00080 0.00270

Sr4 moved by -0.01500 0.00001 -0.00001
O1 0.00529 -0.00314 0.00091
O2 -0.00535 -0.00548 0.00564
O3 -0.00026 0.00161 -0.00358
O4 0.00196 0.00378 0.00147
O5 0.00026 -0.00106 0.00329
O6 -0.00425 0.00617 0.00497
O7 0.01142 0.00519 0.00042
O8 0.00078 -0.00038 0.00642
O9 0.00740 0.00579 0.00967
O10 0.00197 -0.00087 0.00486
O11 -0.00055 0.00362 0.00301
O12 -0.00796 0.00324 0.00228
O13 -0.00086 0.00075 0.00742
O14 -0.00505 -0.00261 0.00691
O15 0.00500 0.00042 0.00431
O16 0.00663 -0.00668 0.00221
O17 0.01651 -0.00065 0.00588
O18 0.00129 0.00514 0.00690
O19 0.00156 0.00439 0.00204
O20 0.00307 -0.00671 0.00595
O21 0.00243 -0.00468 0.00743
O22 -0.00248 -0.00182 0.00175
O23 0.00187 -0.00024 0.00585
O24 -0.00855 -0.00532 0.00880
O25 -0.00145 -0.00117 0.00742
O26 0.00140 0.01771 0.01067
O27 -0.00405 0.00354 -0.00060
Ti1 -0.00995 -0.01709 -0.00544
Ti2 -0.00210 -0.00130 -0.01149
Ti3 -0.05225 0.00153 -0.01415
Ti4 -0.06659 0.00542 -0.03193
Ti5 0.01282 0.01618 -0.02333
Ti6 0.00457 -0.00890 -0.01949
Ti7 -0.00273 0.00460 -0.01528
Ti8 0.00252 -0.02473 -0.01652
Ti9 0.00152 -0.00853 -0.01973
Sr1 -0.00059 0.00209 0.00609
Sr2 0.00368 0.00156 0.00510
Sr3 -0.00869 -0.00170 0.00280
Sr4 0.09686 0.00507 0.00954
Sr5 -0.01209 -0.00132 0.00159
Hg1 0.00436 0.00202 0.00363
Hg2 -0.00190 0.00212 0.00070
Hg3 0.00084 0.00045 0.00112
Pb1 0.00174 0.00198 0.00451

Sr4 moved by 0.00476 0.01422 0.00000
O1 0.00173 -0.00654 0.00674
O2 -0.00016 0.00661 0.01327
O3 0.00480 0.00623 -0.00363
O4 0.00158 0.00237 0.00238
O5 0.00061 -0.00045 0.00366
O6 -0.00328 0.00834 0.00279
O7 0.01001 0.00231 0.00492
O8 0.00253 -0.00287 0.00412
O9 0.00544 0.00888 0.00552
O10 0.00321 0.00204 0.00313
O11 -0.00060 0.00420 0.00365
O12 -0.00730 0.00199 0.00367
O13 0.00240 0.00453 -0.00041
O14 0.00291 0.00937 0.00928
O15 0.00881 -0.00339 0.00753
O16 0.01540 -0.00817 0.00255
O17 -0.00038 0.02401 0.01103
O18 -0.00918 -0.00799 0.00779
O19 0.00430 0.00794 0.00070
O20 0.00157 -0.01807 0.00372
O21 0.00184 0.00298 0.00454
O22 0.01267 0.00876 0.00044
O23 0.00170 -0.01721 0.00079
O24 0.00712 -0.00224 0.01662
O25 -0.00299 0.00097 0.00320
O26 0.00245 0.01348 0.00804
O27 -0.00252 0.00058 0.00187
Ti1 -0.00972 -0.01398 -0.00896
Ti2 -0.01592 0.02667 -0.03768
Ti3 0.01085 0.00828 0.00313
Ti4 0.00011 0.01269 -0.02346
Ti5 -0.00802 0.04595 -0.05603
Ti6 0.00541 -0.00457 -0.02234
Ti7 -0.01989 -0.00533 0.00670
Ti8 0.00351 -0.02745 -0.01341
Ti9 -0.01170 -0.02155 -0.00067
Sr1 0.00074 0.00480 0.00811
Sr2 0.00094 0.02157 0.00987
Sr3 0.00578 -0.00731 -0.00481
Sr4 -0.03365 -0.11125 0.00046
Sr5 0.00271 -0.00764 -0.00364
Hg1 0.00465 0.00188 0.00291
Hg2 -0.00078 0.00418 0.00228
Hg3 0.00089 0.00004 0.00038
Pb1 -0.00058 0.02435 0.00924

Sr4 moved by -0.00476 -0.01422 0.00000
O1 0.00901 -0.00001 -0.00264
O2 -0.00337 -0.01377 -0.00398
O3 0.00208 0.00136 0.00972
O4 0.00262 0.00493 0.00005
O5 -0.00007 -0.00163 0.00290
O6 -0.00403 0.00373 0.00626
O7 0.01416 0.00833 -0.00318
O8 0.00160 0.00139 0.00850
O9 0.00897 0.00364 0.01191
O10 0.00218 -0.00377 0.00577
O11 -0.00048 0.00284 0.00230
O12 -0.00841 0.00451 0.00125
O13 -0.00085 -0.00463 0.01141
O14 -0.00132 -0.01423 0.00451
O15 0.00150 0.00429 -0.00017
O16 0.00303 0.00459 -0.00615
O17 0.00807 -0.02493 0.00178
O18 0.00631 0.00740 0.00669
O19 0.00717 -0.00291 0.00533
O20 0.00288 0.00643 0.00854
O21 -0.00012 -0.00723 0.01339
O22 -0.00391 -0.00719 0.00278
O23 0.00106 0.01381 0.01014
O24 -0.00669 -0.00654 0.00669
O25 -0.00066 -0.00303 0.00956
O26 0.00213 0.02094 0.01214
O27 -0.00506 0.00685 -0.00328
Ti1 -0.00977 -0.01966 -0.00164
Ti2 -0.00910 -0.03167 0.01746
Ti3 -0.02185 -0.00133 -0.02941
Ti4 -0.03211 -0.00177 -0.03887
Ti5 0.00470 -0.01109 0.00396
Ti6 0.00416 -0.01224 -0.01697
Ti7 -0.01206 0.01403 -0.02920
Ti8 0.00188 -0.02264 -0.01834
Ti9 -0.00412 0.00335 -0.03331
Sr1 -0.00007 -0.00071 0.00380
Sr2 0.00284 -0.01748 -0.00015
Sr3 -0.00154 0.00480 0.00716
Sr4 0.04044 0.10579 0.00200
Sr5 -0.00495 0.00452 0.00694
Hg1 0.00415 0.00203 0.00504
Hg2 -0.00124 -0.00015 -0.00094
Hg3 0.00080 0.00081 0.00237
Pb1 0.00011 -0.02180 -0.00215

Sr4 moved by 0.00003 0.00018 0.01500
O1 0.00755 -0.00052 -0.00035
O2 -0.00224 0.00535 -0.00812
O3 0.00826 -0.00381 -0.00125
O4 0.00406 0.00413 -0.00387
O5 -0.00037 -0.00232 -0.00069
O6 0.00082 0.00640 -0.00400
O7 0.01496 0.00760 -0.00232
O8 0.00280 -0.00600 0.00116
O9 0.00178 0.00719 -0.00104
O10 0.00593 0.00032 -0.00388
O11 -0.00008 0.00162 -0.00151
O12 -0.01032 0.00414 -0.00310
O13 -0.00402 -0.00320 0.01228
O14 0.00160 0.00341 0.01668
O15 0.00221 0.00333 0.00110
O16 0.00325 -0.00077 0.01057
O17 0.00234 0.00678 0.02445
O18 0.00637 0.00027 0.02240
O19 -0.00123 0.00238 0.01879
O20 0.00218 -0.00678 0.01290
O21 0.00844 -0.00762 0.01700
O22 0.00250 0.00057 0.01591
O23 0.00053 0.00151 0.01068
O24 0.00351 -0.00575 0.02441
O25 -0.00457 0.00025 -0.00118
O26 0.00143 0.01048 0.00456
O27 -0.00505 0.00489 -0.00229
Ti1 -0.00980 -0.01535 0.00493
Ti2 -0.01184 -0.03475 -0.01196
Ti3 0.00201 0.01424 -0.04608
Ti4 -0.01613 0.01561 -0.06837
Ti5 -0.00213 -0.00781 -0.02344
Ti6 0.00450 -0.00649 -0.01018
Ti7 -0.01356 0.01748 0.02644
Ti8 0.00235 -0.02623 -0.00010
Ti9 -0.00800 0.00309 0.02028
Sr1 0.00029 0.00400 0.01044
Sr2 0.00211 0.00748 0.00005
Sr3 0.00141 -0.00709 0.00978
Sr4 -0.00452 -0.00170 -0.10174
Sr5 -0.00146 -0.00680 0.01001
Hg1 0.00439 0.00084 0.01140
Hg2 -0.00195 0.00399 0.00480
Hg3 0.00130 -0.00068 0.00773
Pb1 -0.00156 0.00626 -0.00328

Sr4 moved by -0.00003 -0.00018 -0.01500
O1 0.00321 -0.00602 0.00436
O2 -0.00132 -0.01278 0.01733
O3 -0.00137 0.01146 0.00710
O4 0.00015 0.00318 0.00630
O5 0.00092 0.00022 0.00724
O6 -0.00815 0.00568 0.01307
O7 0.00921 0.00307 0.00412
O8 0.00134 0.00447 0.01146
O9 0.01261 0.00530 0.01848
O10 -0.00054 -0.00206 0.01275
O11 -0.00101 0.00545 0.00747
O12 -0.00539 0.00236 0.00802
O13 0.00544 0.00297 -0.00095
O14 0.00005 -0.00850 -0.00147
O15 0.00809 -0.00240 0.00631
O16 0.01511 -0.00300 -0.01414
O17 0.00533 -0.00765 -0.01162
O18 -0.00906 -0.00050 -0.00790
O19 0.01221 0.00346 -0.01283
O20 0.00230 -0.00486 -0.00055
O21 -0.00675 0.00339 0.00143
O22 0.00633 0.00095 -0.01304
O23 0.00221 -0.00487 0.00018
O24 -0.00382 -0.00409 -0.00085
O25 0.00093 -0.00229 0.01393
O26 0.00316 0.02401 0.01564
O27 -0.00255 0.00253 0.00081
Ti1 -0.00968 -0.01830 -0.01554
Ti2 -0.01329 0.02953 -0.00898
Ti3 -0.01248 -0.00722 0.02035
Ti4 -0.01652 -0.00479 0.00538
Ti5 -0.00095 0.04265 -0.02788
Ti6 0.00507 -0.01036 -0.02908
Ti7 -0.01853 -0.00922 -0.04972
Ti8 0.00305 -0.02386 -0.03165
Ti9 -0.00774 -0.02082 -0.05359
Sr1 0.00038 0.00010 0.00146
Sr2 0.00171 -0.00361 0.00944
Sr3 0.00285 0.00444 -0.00739
Sr4 0.01251 -0.00294 0.10261
Sr5 -0.00082 0.00383 -0.00676
Hg1 0.00442 0.00310 -0.00346
Hg2 -0.00007 0.00000 -0.00345
Hg3 0.00039 0.00150 -0.00496
Pb1 0.00105 -0.00355 0.01057

Sr5 moved by 0.01500 -0.00001 0.00001
O1 0.01363 -0.00979 0.00093
O2 -0.00258 -0.00333 0.00231
O3 0.00863 0.01030 -0.00061
O4 0.00295 0.00389 0.00047
O5 0.00387 -0.00234 0.00373
O6 -0.00421 0.00462 -0.00132
O7 0.01230 0.00535 0.00030
O8 0.00213 -0.00079 0.00602
O9 0.00773 0.00648 0.00862
O10 0.00246 -0.00069 0.00415
O11 0.00007 0.00394 0.00393
O12 -0.00860 0.00386 0.00153
O13 0.00137 -0.00048 0.00541
O14 0.00080 -0.00242 0.00657
O15 0.00506 0.00059 0.00357
O16 0.01266 -0.00244 -0.00214
O17 0.00935 -0.00054 0.00668
O18 -0.00096 -0.00009 0.00638
O19 0.00629 0.00310 0.00345
O20 0.00353 -0.00624 0.00581
O21 0.00135 -0.00186 0.00846
O22 0.00550 0.00449 0.00154
O23 0.00095 -0.00103 0.00544
O24 -0.00074 -0.00280 0.01142
O25 0.00508 -0.00220 0.00631
O26 0.00133 0.01917 0.01074
O27 -0.00530 -0.00128 0.00149
Ti1 -0.00984 -0.01751 -0.00456
Ti2 -0.01222 -0.00225 -0.00971
Ti3 -0.01638 0.00263 -0.01167
Ti4 -0.02605 0.00490 -0.03023
Ti5 0.04654 0.01488 -0.02409
Ti6 -0.00437 -0.01111 -0.01412
Ti7 0.03461 -0.00157 -0.01446
Ti8 -0.00720 -0.02377 -0.01710
Ti9 -0.00772 -0.00901 -0.01636
Sr1 0.00035 0.00213 0.00604
Sr2 0.00287 0.00180 0.00484
Sr3 0.00210 -0.00122 0.00135
Sr4 0.01478 -0.00228 0.00091
Sr5 -0.11026 0.00951 0.00881
Hg1 0.01119 0.00116 0.00290
Hg2 -0.00242 0.00192 0.00190
Hg3 0.00162 0.00083 0.00202
Pb1 -0.00223 0.00145 0.00233

Sr5 moved by -0.01500 0.00001 -0.00001
O1 -0.00312 0.00370 0.00301
O2 0.00098 -0.00394 0.00693
O3 -0.00227 -0.00320 0.00677
O4 0.00125 0.00343 0.00195
O5 -0.00326 0.00026 0.00272
O6 -0.00332 0.00744 0.01038
O7 0.01188 0.00530 0.00147
O8 0.00200 -0.00071 0.00660
O9 0.00666 0.00603 0.00882
O10 0.00295 -0.00105 0.00473
O11 -0.00117 0.00310 0.00202
O12 -0.00712 0.00263 0.00339
O13 -0.00013 -0.00001 0.00530
O14 0.00077 -0.00222 0.00700
O15 0.00522 0.00033 0.00380
O16 0.00614 -0.00125 -0.00121
O17 -0.00169 -0.00038 0.00618
O18 -0.00174 -0.00008 0.00801
O19 0.00472 0.00278 0.00238
O20 0.00096 -0.00542 0.00648
O21 0.00049 -0.00254 0.00942
O22 0.00403 -0.00259 0.00216
O23 0.00180 -0.00234 0.00544
O24 0.00009 -0.00702 0.01240
O25 -0.00861 -0.00001 0.00630
O26 0.00328 0.01534 0.00948
O27 -0.00224 0.00864 -0.00289
Ti1 -0.00965 -0.01612 -0.00604
Ti2 -0.01293 -0.00256 -0.01101
Ti3 0.00592 0.00441 -0.01442
Ti4 -0.00659 0.00604 -0.03248
Ti5 -0.04965 0.02064 -0.02698
Ti6 0.01387 -0.00589 -0.02505
Ti7 -0.06649 0.00904 -0.00840
Ti8 0.01269 -0.02624 -0.01444
Ti9 -0.00803 -0.00905 -0.01753
Sr1 0.00031 0.00196 0.00588
Sr2 0.00096 0.00208 0.00474
Sr3 0.00217 -0.00135 0.00101
Sr4 -0.00712 -0.00303 0.00159
Sr5 0.10620 -0.01239 -0.00577
Hg1 -0.00239 0.00282 0.00485
Hg2 0.00043 0.00215 -0.00056
Hg3 0.00006 0.00000 0.00076
Pb1 0.00171 0.00124 0.00483

Sr5 moved by 0.00476 0.01422 0.00000
O1 -0.00446 0.01041 0.00183
O2 -0.00062 0.01996 0.00886
O3 0.00933 0.01962 -0.00432
O4 0.00099 0.00132 0.00424
O5 0.00107 0.00946 0.00973
O6 -0.00613 0.00932 -0.00481
O7 0.01176 0.00433 0.00175
O8 0.00197 0.00005 0.00662
O9 0.00618 0.00788 0.00580
O10 0.00301 0.00086 0.00231
O11 -0.00073 0.00061 0.00131
O12 -0.00616 0.00160 0.00639
O13 0.00185 0.00183 0.00299
O14 0.00091 -0.00232 0.00709
O15 0.00571 -0.00047 0.00448
O16 0.01296 0.00240 -0.00427
O17 0.00567 0.01051 0.01170
O18 0.00095 -0.00292 0.01127
O19 0.00236 -0.00057 0.00507
O20 0.00278 -0.00770 0.00422
O21 0.00043 0.00012 0.00690
O22 0.00704 -0.00160 0.00472
O23 0.00148 -0.01288 0.00279
O24 0.00078 -0.00185 0.00782
O25 -0.00590 0.00681 0.00526
O26 0.00209 0.00267 0.00597
O27 -0.01012 -0.00904 0.00429
Ti1 -0.01020 -0.01368 -0.00742
Ti2 -0.01318 0.00073 -0.01234
Ti3 -0.00560 0.03124 -0.03968
Ti4 -0.02056 -0.00659 -0.01577
Ti5 0.00717 0.02687 -0.02218
Ti6 0.00794 0.01822 -0.04265
Ti7 0.00118 0.00761 0.00502
Ti8 0.00035 -0.03626 0.00146
Ti9 -0.00741 -0.01133 -0.01440
Sr1 0.00036 0.00185 0.00549
Sr2 0.00227 0.00419 0.00712
Sr3 0.00223 -0.00138 0.00042
Sr4 0.00712 -0.00849 -0.00396
Sr5 -0.02454 -0.12343 0.00259
Hg1 0.00779 -0.00346 -0.00044
Hg2 -0.00064 0.01837 0.00504
Hg3 0.00081 0.00269 0.00307
Pb1 -0.00027 0.02241 0.00862

Sr5 moved by -0.00476 -0.01422 0.00000
O1 0.01457 -0.01582 0.00177
O2 -0.00262 -0.02736 0.00044
O3 -0.00369 -0.01396 0.01097
O4 0.00321 0.00599 -0.00179
O5 -0.00049 -0.01145 -0.00331
O6 -0.00123 0.00259 0.01388
O7 0.01243 0.00633 0.00002
O8 0.00216 -0.00155 0.00600
O9 0.00822 0.00463 0.01164
O10 0.00239 -0.00261 0.00658
O11 -0.00036 0.00641 0.00464
O12 -0.00955 0.00491 -0.00145
O13 -0.00062 -0.00232 0.00774
O14 0.00066 -0.00233 0.00648
O15 0.00457 0.00139 0.00290
O16 0.00584 -0.00585 0.00130
O17 0.00196 -0.01157 0.00123
O18 -0.00367 0.00275 0.00310
O19 0.00866 0.00643 0.00072
O20 0.00171 -0.00394 0.00808
O21 0.00141 -0.00452 0.01099
O22 0.00233 0.00326 -0.00090
O23 0.00124 0.00960 0.00808
O24 -0.00118 -0.00803 0.01590
O25 0.00247 -0.00924 0.00716
O26 0.00254 0.03178 0.01424
O27 0.00238 0.01635 -0.00564
Ti1 -0.00928 -0.01996 -0.00320
Ti2 -0.01198 -0.00555 -0.00836
Ti3 -0.00465 -0.02468 0.01412
Ti4 -0.01213 0.01755 -0.04692
Ti5 -0.00979 0.00744 -0.02916
Ti6 0.00148 -0.03485 0.00303
Ti7 -0.03389 0.00119 -0.02778
Ti8 0.00507 -0.01368 -0.03313
Ti9 -0.00834 -0.00672 -0.01951
Sr1 0.00030 0.00224 0.00643
Sr2 0.00156 -0.00034 0.00244
Sr3 0.00205 -0.00118 0.00194
Sr4 0.00047 0.00333 0.00619
Sr5 0.02347 0.12175 0.00011
Hg1 0.00103 0.00732 0.00842
Hg2 -0.00131 -0.01445 -0.00381
Hg3 0.00088 -0.00184 -0.00031
Pb1 -0.00027 -0.01949 -0.00130

Sr5 moved by 0.00003 0.00018 0.01500
O1 0.00210 -0.00963 0.01640
O2 -0.00330 0.00292 0.02171
O3 0.00652 0.00024 0.01760
O4 0.00248 0.00461 -0.00039
O5 0.00337 0.00333 -0.00587
O6 -0.01338 0.00113 0.00274
O7 0.01471 0.00587 -0.00474
O8 0.00231 -0.00221 0.00138
O9 0.00213 0.00763 -0.00071
O10 0.00545 -0.00015 -0.00301
O11 -0.00010 -0.00164 -0.00237
O12 -0.00861 0.00542 0.00035
O13 0.00613 0.00020 -0.00462
O14 0.00068 -0.00382 0.00186
O15 0.00253 0.00111 -0.00158
O16 0.00667 -0.00478 0.00886
O17 0.00339 0.00405 0.00535
O18 -0.00401 0.00259 0.00380
O19 0.00821 0.00593 0.00052
O20 0.00265 -0.01119 0.00195
O21 -0.00334 -0.00171 -0.00006
O22 -0.00181 0.00095 0.01579
O23 0.00104 -0.00245 0.01048
O24 0.00554 -0.00980 0.02254
O25 -0.00359 -0.00145 0.01800
O26 0.00398 0.01989 0.01516
O27 0.00062 0.00595 0.00659
Ti1 -0.00953 -0.01496 0.00380
Ti2 -0.01212 -0.00124 -0.00020
Ti3 -0.00442 -0.02523 -0.01243
Ti4 -0.01772 0.02223 0.00681
Ti5 -0.00040 0.02526 -0.06188
Ti6 0.00586 -0.02789 -0.01938
Ti7 -0.01793 0.01426 -0.03978
Ti8 0.00492 -0.00968 0.02455
Ti9 -0.00737 -0.01088 -0.00040
Sr1 0.00035 0.00120 0.01208
Sr2 0.00198 0.00387 0.00926
Sr3 0.00179 -0.00236 0.00792
Sr4 0.00375 -0.00828 0.00953
Sr5 0.00599 -0.00408 -0.09439
Hg1 0.00179 -0.00320 0.00762
Hg2 0.00033 0.00768 -0.00391
Hg3 0.00145 0.00236 0.00516
Pb1 -0.00105 0.00789 -0.00215

Sr5 moved by -0.00003 -0.00018 -0.01500
O1 0.00869 0.00323 -0.01240
O2 -0.00034 -0.01015 -0.01239
O3 0.00037 0.00739 -0.01144
O4 0.00175 0.00269 0.00278
O5 -0.00282 -0.00538 0.01197
O6 0.00614 0.01093 0.00608
O7 0.00947 0.00478 0.00651
O8 0.00181 0.00069 0.01123
O9 0.01228 0.00488 0.01816
O10 -0.00006 -0.00157 0.01191
O11 -0.00100 0.00871 0.00832
O12 -0.00712 0.00107 0.00453
O13 -0.00488 -0.00071 0.01532
O14 0.00089 -0.00079 0.01172
O15 0.00775 -0.00019 0.00896
O16 0.01201 0.00123 -0.01166
O17 0.00423 -0.00515 0.00852
O18 0.00131 -0.00273 0.01062
O19 0.00281 -0.00003 0.00535
O20 0.00183 -0.00051 0.01037
O21 0.00516 -0.00270 0.01792
O22 0.01101 0.00098 -0.01192
O23 0.00170 -0.00085 0.00047
O24 -0.00606 0.00000 0.00172
O25 0.00021 -0.00114 -0.00601
O26 0.00059 0.01454 0.00499
O27 -0.00820 0.00151 -0.00808
Ti1 -0.00996 -0.01867 -0.01438
Ti2 -0.01303 -0.00358 -0.02054
Ti3 -0.00595 0.03168 -0.01382
Ti4 -0.01491 -0.01079 -0.06875
Ti5 -0.00272 0.00902 0.00998
Ti6 0.00363 0.01123 -0.01973
Ti7 -0.01405 -0.00545 0.01752
Ti8 0.00046 -0.04082 -0.05709
Ti9 -0.00839 -0.00719 -0.03349
Sr1 0.00031 0.00292 -0.00017
Sr2 0.00185 0.00001 0.00029
Sr3 0.00248 -0.00024 -0.00554
Sr4 0.00389 0.00297 -0.00725
Sr5 -0.00860 0.00132 0.09687
Hg1 0.00705 0.00717 0.00038
Hg2 -0.00237 -0.00369 0.00530
Hg3 0.00024 -0.00155 -0.00238
Pb1 0.00053 -0.00512 0.00925

Hg1 moved by 0.01500 -0.00001 0.00001
O1 0.00282 -0.00343 0.00393
O2 0.00171 -0.00485 0.00238
O3 0.00263 0.00411 0.00190
O4 0.00073 0.00750 0.00033
O5 0.01329 -0.00986 0.00192
O6 -0.01041 -0.00424 0.01209
O7 0.01056 0.00476 0.00347
O8 0.00502 0.00165 0.00750
O9 0.00564 0.00530 0.00729
O10 0.00628 -0.00348 0.00342
O11 -0.00067 -0.00244 0.00199
O12 -0.00404 0.01237 -0.00020
O13 0.00113 -0.00047 0.00507
O14 0.00132 -0.00356 0.00564
O15 0.00646 0.00018 0.00527
O16 0.00949 -0.00201 -0.00174
O17 0.00389 -0.00071 0.00653
O18 -0.00111 -0.00013 0.00780
O19 0.00541 0.00275 0.00283
O20 0.00230 -0.00540 0.00623
O21 0.00099 -0.00204 0.00879
O22 0.00580 0.00132 0.00094
O23 0.00201 -0.00101 0.00679
O24 0.00058 -0.00462 0.01200
O25 -0.00415 -0.00565 0.00734
O26 0.00143 0.02008 0.00935
O27 -0.00095 0.00500 -0.00351
Ti1 -0.02250 -0.01106 -0.01664
Ti2 -0.01235 -0.00118 -0.01158
Ti3 -0.00529 0.00278 -0.01315
Ti4 -0.01632 0.00534 -0.03121
Ti5 -0.00910 0.01777 -0.02667
Ti6 0.04514 -0.02397 -0.02022
Ti7 -0.02421 0.00274 -0.00410
Ti8 0.04509 0.00505 -0.01542
Ti9 -0.01476 -0.01024 -0.01516
Sr1 0.00728 -0.00059 0.00822
Sr2 0.00196 0.00157 0.00460
Sr3 0.00273 -0.00077 0.00118
Sr4 0.00387 -0.00236 0.00111
Sr5 0.00565 -0.00027 -0.00090
Hg1 -0.07248 0.00003 0.00910
Hg2 -0.00319 0.00154 0.00293
Hg3 -0.00044 0.00113 -0.00110
Pb1 0.00079 0.00131 0.00366

Hg1 moved by -0.01500 0.00001 -0.00001
O1 0.00811 -0.00303 0.00015
O2 -0.00518 -0.00250 0.00704
O3 0.00429 0.00357 0.00422
O4 0.00344 -0.00026 0.00212
O5 -0.01637 0.00777 0.00448
O6 0.00314 0.01593 -0.00299
O7 0.01363 0.00588 -0.00166
O8 -0.00085 -0.00317 0.00496
O9 0.00893 0.00717 0.01018
O10 -0.00104 0.00161 0.00532
O11 -0.00045 0.00955 0.00403
O12 -0.01163 -0.00537 0.00501
O13 0.00014 -0.00003 0.00563
O14 0.00026 -0.00110 0.00794
O15 0.00383 0.00075 0.00213
O16 0.00888 -0.00187 -0.00174
O17 0.00376 -0.00020 0.00628
O18 -0.00160 -0.00003 0.00661
O19 0.00562 0.00312 0.00301
O20 0.00219 -0.00626 0.00609
O21 0.00082 -0.00237 0.00908
O22 0.00342 0.00067 0.00277
O23 0.00074 -0.00230 0.00412
O24 -0.00088 -0.00540 0.01169
O25 0.00046 0.00367 0.00535
O26 0.00312 0.01429 0.01077
O27 -0.00689 0.00272 0.00233
Ti1 0.00301 -0.02276 0.00596
Ti2 -0.01280 -0.00361 -0.00917
Ti3 -0.00510 0.00401 -0.01290
Ti4 -0.01633 0.00573 -0.03136
Ti5 0.00584 0.01656 -0.02498
Ti6 -0.03553 0.00791 -0.01872
Ti7 -0.00784 0.00613 -0.01836
Ti8 -0.03985 -0.05599 -0.01665
Ti9 -0.00113 -0.00764 -0.01868
Sr1 -0.00662 0.00476 0.00348
Sr2 0.00187 0.00229 0.00498
Sr3 0.00156 -0.00180 0.00118
Sr4 0.00377 -0.00286 0.00112
Sr5 -0.00793 -0.00285 0.00440
Hg1 0.08525 0.00367 -0.00111
Hg2 0.00114 0.00241 -0.00157
Hg3 0.00210 -0.00025 0.00384
Pb1 -0.00129 0.00143 0.00355

Hg1 moved by 0.00476 0.01422 0.00000
O1 0.00480 0.00068 -0.00231
O2 -0.00116 0.00596 0.00255
O3 0.00575 0.00051 0.00711
O4 0.00162 -0.00103 0.00407
O5 0.00699 0.00812 0.00658
O6 -0.00959 0.01896 0.00054
O7 0.00869 0.00232 0.00726
O8 0.00351 0.01066 0.00884
O9 0.00535 0.00859 0.00126
O10 0.00576 -0.00021 -0.00266
O11 0.00091 -0.01491 -0.00127
O12 0.01165 0.02548 -0.00061
O13 0.00202 0.00145 0.00256
O14 0.00143 -0.00620 0.00415
O15 0.00829 -0.00120 0.00877
O16 0.00965 0.00018 -0.00239
O17 0.00384 -0.00030 0.00707
O18 -0.00039 -0.00150 0.00886
O19 0.00426 0.00124 0.00387
O20 0.00219 -0.00443 0.00654
O21 0.00041 -0.00048 0.00768
O22 0.00169 -0.00149 0.00631
O23 0.00105 -0.00303 0.00381
O24 -0.00090 -0.00277 0.00979
O25 -0.00009 -0.01055 0.01107
O26 0.00137 0.00225 0.00574
O27 -0.00458 0.00945 -0.00124
Ti1 -0.02660 0.01174 -0.03718
Ti2 -0.01233 0.00247 -0.01435
Ti3 -0.00462 0.00723 -0.01656
Ti4 -0.01645 0.00311 -0.02973
Ti5 -0.00385 0.00359 -0.01380
Ti6 0.02684 -0.00570 -0.01074
Ti7 -0.01030 0.02904 -0.03309
Ti8 -0.00505 -0.01061 -0.00133
Ti9 -0.01065 -0.02272 -0.00161
Sr1 0.00425 -0.00470 0.00256
Sr2 0.00192 0.00118 0.00404
Sr3 0.00276 0.00151 0.00282
Sr4 0.00378 -0.00259 0.00005
Sr5 0.00021 -0.00622 -0.00405
Hg1 -0.02398 -0.09540 0.02203
Hg2 -0.00180 0.01922 0.00549
Hg3 0.00145 0.01690 0.00455
Pb1 -0.00010 0.00418 0.00694

Hg1 moved by -0.00476 -0.01422 0.00000
O1 0.00609 -0.00706 0.00646
O2 -0.00235 -0.01327 0.00699
O3 0.00115 0.00717 -0.00099
O4 0.00259 0.00838 -0.00164
O5 -0.00643 -0.00993 -0.00006
O6 0.00337 -0.00818 0.00880
O7 0.01549 0.00833 -0.00546
O8 0.00066 -0.01214 0.00361
O9 0.00910 0.00384 0.01619
O10 -0.00052 -0.00183 0.01130
O11 -0.00200 0.02198 0.00725
O12 -0.02524 -0.01562 0.00430
O13 -0.00077 -0.00195 0.00815
O14 0.00014 0.00154 0.00944
O15 0.00201 0.00214 -0.00136
O16 0.00873 -0.00406 -0.00109
O17 0.00381 -0.00061 0.00576
O18 -0.00232 0.00134 0.00554
O19 0.00676 0.00465 0.00198
O20 0.00229 -0.00724 0.00577
O21 0.00140 -0.00393 0.01019
O22 0.00755 0.00349 -0.00260
O23 0.00170 -0.00028 0.00711
O24 0.00059 -0.00725 0.01390
O25 -0.00356 0.00845 0.00169
O26 0.00319 0.03222 0.01442
O27 -0.00329 -0.00169 0.00011
Ti1 0.00704 -0.04524 0.02622
Ti2 -0.01282 -0.00727 -0.00641
Ti3 -0.00578 -0.00043 -0.00948
Ti4 -0.01620 0.00796 -0.03284
Ti5 0.00064 0.03080 -0.03780
Ti6 -0.01684 -0.01113 -0.02837
Ti7 -0.02168 -0.02052 0.01080
Ti8 0.01015 -0.03948 -0.03056
Ti9 -0.00505 0.00488 -0.03232
Sr1 -0.00354 0.00876 0.00932
Sr2 0.00191 0.00268 0.00555
Sr3 0.00150 -0.00408 -0.00047
Sr4 0.00386 -0.00263 0.00219
Sr5 -0.00252 0.00321 0.00735
Hg1 0.02962 0.09666 -0.01336
Hg2 -0.00028 -0.01508 -0.00403
Hg3 0.00025 -0.01620 -0.00186
Pb1 -0.00041 -0.00146 0.00026

Hg1 moved by 0.00003 0.00018 0.01500
O1 -0.00163 -0.00899 0.01030
O2 -0.00415 -0.00303 0.01119
O3 0.00126 0.00624 0.00149
O4 -0.00162 0.00410 0.00977
O5 -0.00259 0.00217 0.01398
O6 -0.00575 -0.00052 0.01978
O7 0.01409 0.00744 -0.00261
O8 0.00381 -0.00380 0.00241
O9 0.01238 0.00239 0.01327
O10 0.00183 -0.00611 0.00553
O11 -0.00288 0.00627 0.00725
O12 -0.00784 0.00118 0.01582
O13 0.00685 0.00064 -0.00519
O14 0.00101 -0.00820 0.00012
O15 0.00207 0.00316 -0.00024
O16 0.01470 -0.00203 -0.01125
O17 0.00390 -0.00285 0.00121
O18 -0.00420 0.00037 0.00058
O19 0.00799 0.00288 -0.00397
O20 0.00243 -0.00684 0.00034
O21 -0.00383 -0.00167 -0.00033
O22 0.00848 0.00479 -0.00188
O23 0.00140 -0.00799 -0.00038
O24 -0.00590 -0.00440 0.00223
O25 0.00228 -0.00207 0.01536
O26 0.00519 0.01868 0.01646
O27 -0.00160 0.00056 0.00651
Ti1 -0.00538 -0.03960 -0.00315
Ti2 -0.01220 -0.00007 0.00163
Ti3 -0.00651 0.00597 -0.00226
Ti4 -0.01707 0.00371 -0.01329
Ti5 0.00240 0.03665 0.00967
Ti6 -0.00333 -0.00195 -0.05548
Ti7 -0.01564 -0.02422 -0.01697
Ti8 0.00768 -0.01585 -0.04340
Ti9 -0.01417 0.00928 0.01437
Sr1 0.00061 -0.00207 0.01167
Sr2 0.00165 0.00072 0.01239
Sr3 0.00233 0.00036 0.00618
Sr4 0.00417 -0.00388 0.00856
Sr5 -0.00213 -0.00597 0.00521
Hg1 0.00943 0.01766 -0.06468
Hg2 0.00223 0.00810 -0.00462
Hg3 -0.00160 0.00498 -0.00377
Pb1 -0.00012 0.00377 0.01019

Hg1 moved by -0.00003 -0.00018 -0.01500
O1 0.01239 0.00248 -0.00592
O2 0.00051 -0.00472 -0.00042
O3 0.00565 0.00148 0.00473
O4 0.00586 0.00321 -0.00738
O5 0.00297 -0.00435 -0.00750
O6 -0.00143 0.01232 -0.01078
O7 0.01013 0.00319 0.00428
O8 0.00026 0.00250 0.00959
O9 0.00192 0.01015 0.00388
O10 0.00353 0.00433 0.00312
O11 0.00181 0.00072 -0.00140
O12 -0.00775 0.00570 -0.01099
O13 -0.00564 -0.00112 0.01593
O14 0.00057 0.00365 0.01348
O15 0.00821 -0.00227 0.00755
O16 0.00372 -0.00188 0.00775
O17 0.00375 0.00199 0.01164
O18 0.00148 -0.00054 0.01382
O19 0.00303 0.00300 0.00982
O20 0.00205 -0.00487 0.01196
O21 0.00568 -0.00271 0.01824
O22 0.00075 -0.00275 0.00568
O23 0.00135 0.00459 0.01129
O24 0.00555 -0.00563 0.02144
O25 -0.00584 -0.00002 -0.00252
O26 -0.00059 0.01584 0.00381
O27 -0.00620 0.00720 -0.00753
Ti1 -0.01395 0.00626 -0.00703
Ti2 -0.01297 -0.00477 -0.02232
Ti3 -0.00389 0.00084 -0.02384
Ti4 -0.01558 0.00737 -0.04931
Ti5 -0.00548 -0.00176 -0.06071
Ti6 0.01281 -0.01510 0.01574
Ti7 -0.01629 0.03248 -0.00596
Ti8 -0.00248 -0.03392 0.01220
Ti9 -0.00145 -0.02782 -0.04872
Sr1 0.00002 0.00625 0.00031
Sr2 0.00219 0.00319 -0.00284
Sr3 0.00194 -0.00297 -0.00380
Sr4 0.00348 -0.00140 -0.00630
Sr5 -0.00019 0.00285 -0.00200
Hg1 -0.00056 -0.01381 0.07149
Hg2 -0.00422 -0.00404 0.00587
Hg3 0.00332 -0.00420 0.00664
Pb1 -0.00040 -0.00099 -0.00303

Hg2 moved by 0.01500 -0.00001 0.00001
O1 0.00409 -0.00182 0.00288
O2 -0.00177 -0.00694 0.00482
O3 -0.00128 0.00441 -0.00071
O4 0.00114 0.00419 -0.00030
O5 -0.00196 -0.00547 0.00222
O6 -0.00138 0.00753 0.00228
O7 0.01188 0.00494 0.00124
O8 0.00269 -0.00038 0.00712
O9 0.00852 0.00545 0.01011
O10 0.00252 -0.00123 0.00531
O11 0.00147 0.00419 0.00308
O12 -0.00785 0.00489 0.00326
O13 0.00021 -0.00045 0.00607
O14 0.00085 -0.00198 0.00723
O15 0.00567 0.00057 0.00390
O16 0.00910 -0.00193 -0.00049
O17 0.00482 -0.00056 0.00680
O18 -0.00101 0.00012 0.00754
O19 0.00588 0.00241 0.00348
O20 0.00233 -0.00579 0.00682
O21 0.00138 -0.00231 0.00990
O22 0.00346 0.00012 -0.00012
O23 0.00398 0.00007 0.00454
O24 0.00157 -0.00571 0.01291
O25 0.02574 0.03429 0.00062
O26 -0.00021 0.01797 0.00909
O27 0.01673 0.03335 -0.00847
Ti1 -0.01697 -0.01502 -0.00754
Ti2 -0.01238 -0.00279 -0.01115
Ti3 -0.01271 0.00427 -0.01366
Ti4 -0.01638 0.00592 -0.03271
Ti5 -0.01286 0.01870 -0.03210
Ti6 0.04703 -0.01013 -0.01552
Ti7 0.02085 0.01094 -0.00114
Ti8 -0.00844 -0.01963 -0.02290
Ti9 -0.00797 -0.00915 -0.01843
Sr1 0.00108 0.00232 0.00551
Sr2 0.00196 0.00184 0.00448
Sr3 0.00220 -0.00139 0.00075
Sr4 0.00471 -0.00266 0.00020
Sr5 -0.00253 -0.00070 0.00292
Hg1 0.00220 0.00190 0.00723
Hg2 -0.10225 -0.07526 0.02115
Hg3 0.00636 -0.00057 0.00016
Pb1 0.00752 0.00147 0.00158

Hg2 moved by -0.01500 0.00001 -0.00001
O1 0.00671 -0.00460 0.00112
O2 -0.00171 -0.00052 0.00451
O3 0.00812 0.00331 0.00690
O4 0.00291 0.00315 0.00276
O5 0.00244 0.00356 0.00428
O6 -0.00608 0.00448 0.00684
O7 0.01231 0.00572 0.00053
O8 0.00143 -0.00110 0.00551
O9 0.00582 0.00709 0.00726
O10 0.00290 -0.00053 0.00354
O11 -0.00259 0.00276 0.00284
O12 -0.00778 0.00161 0.00165
O13 0.00105 -0.00004 0.00462
O14 0.00073 -0.00268 0.00634
O15 0.00460 0.00035 0.00348
O16 0.00927 -0.00194 -0.00295
O17 0.00283 -0.00037 0.00601
O18 -0.00169 -0.00029 0.00685
O19 0.00513 0.00346 0.00233
O20 0.00216 -0.00585 0.00545
O21 0.00044 -0.00209 0.00797
O22 0.00593 0.00190 0.00384
O23 -0.00121 -0.00335 0.00639
O24 -0.00186 -0.00432 0.01080
O25 -0.02896 -0.03409 0.01150
O26 0.00520 0.01666 0.01118
O27 -0.02543 -0.02829 0.00734
Ti1 -0.00247 -0.01851 -0.00299
Ti2 -0.01278 -0.00201 -0.00956
Ti3 0.00230 0.00242 -0.01243
Ti4 -0.01627 0.00515 -0.02987
Ti5 0.00948 0.01604 -0.01967
Ti6 -0.03702 -0.00810 -0.02398
Ti7 -0.05315 -0.00115 -0.02121
Ti8 0.01420 -0.03077 -0.00839
Ti9 -0.00775 -0.00892 -0.01543
Sr1 -0.00043 0.00175 0.00641
Sr2 0.00187 0.00203 0.00509
Sr3 0.00207 -0.00118 0.00164
Sr4 0.00293 -0.00255 0.00207
Sr5 0.00032 -0.00236 0.00024
Hg1 0.00653 0.00205 0.00078
Hg2 0.10021 0.07942 -0.01983
Hg3 -0.00470 0.00151 0.00241
Pb1 -0.00799 0.00114 0.00584

Hg2 moved by 0.00476 0.01422 0.00000
O1 0.00578 -0.00522 0.00371
O2 -0.00235 -0.01784 0.00175
O3 0.00157 0.00828 0.00244
O4 0.00264 0.00877 -0.00461
O5 -0.00251 -0.01790 -0.00092
O6 0.00173 0.00190 0.00595
O7 0.01260 0.00672 -0.00076
O8 0.00211 -0.00359 0.00492
O9 0.01137 0.00335 0.01563
O10 0.00082 -0.00301 0.00985
O11 0.00114 0.01487 0.00661
O12 -0.01120 0.00672 -0.00340
O13 -0.00057 -0.00158 0.00774
O14 0.00077 -0.00093 0.00774
O15 0.00480 0.00150 0.00238
O16 0.00677 -0.00449 0.00242
O17 0.00395 -0.00236 0.00485
O18 -0.00219 0.00216 0.00563
O19 0.00697 0.00534 0.00232
O20 0.00234 -0.00585 0.00750
O21 0.00185 -0.00350 0.01069
O22 0.00587 0.00415 -0.00592
O23 0.00275 0.00747 0.00713
O24 0.00396 -0.00834 0.01700
O25 0.03945 0.07747 -0.00009
O26 0.00461 0.03873 0.01365
O27 0.02854 0.07601 -0.01514
Ti1 -0.00895 -0.02876 0.00591
Ti2 -0.01243 -0.00500 -0.00979
Ti3 -0.00816 -0.00782 -0.00104
Ti4 -0.01617 0.00925 -0.03527
Ti5 -0.01072 0.04213 -0.05321
Ti6 0.03116 -0.01081 -0.00093
Ti7 0.00330 0.00727 -0.00032
Ti8 -0.01354 0.00517 -0.05278
Ti9 -0.00880 -0.00498 -0.02183
Sr1 0.00004 0.00433 0.00695
Sr2 0.00198 0.00184 0.00352
Sr3 0.00219 -0.00185 0.00004
Sr4 0.00400 -0.00044 0.00269
Sr5 -0.00172 0.01527 0.00730
Hg1 0.00332 0.01914 0.01050
Hg2 -0.10647 -0.22144 0.03575
Hg3 0.00414 -0.00597 -0.00271
Pb1 0.00328 -0.00618 -0.00388

Hg2 moved by -0.00476 -0.01422 0.00000
O1 0.00499 -0.00146 0.00038
O2 -0.00121 0.01055 0.00754
O3 0.00508 -0.00043 0.00389
O4 0.00149 -0.00154 0.00697
O5 0.00307 0.01585 0.00747
O6 -0.00902 0.01026 0.00311
O7 0.01160 0.00393 0.00252
O8 0.00201 0.00207 0.00768
O9 0.00305 0.00917 0.00183
O10 0.00457 0.00126 -0.00094
O11 -0.00220 -0.00779 -0.00076
O12 -0.00440 -0.00037 0.00820
O13 0.00182 0.00109 0.00296
O14 0.00081 -0.00370 0.00584
O15 0.00548 -0.00058 0.00500
O16 0.01162 0.00060 -0.00592
O17 0.00371 0.00147 0.00798
O18 -0.00051 -0.00232 0.00876
O19 0.00405 0.00054 0.00352
O20 0.00215 -0.00583 0.00479
O21 -0.00003 -0.00089 0.00719
O22 0.00341 -0.00202 0.00969
O23 -0.00003 -0.01087 0.00392
O24 -0.00431 -0.00170 0.00666
O25 -0.03945 -0.07225 0.01096
O26 0.00003 -0.00431 0.00654
O27 -0.04028 -0.07567 0.01529
Ti1 -0.01050 -0.00480 -0.01648
Ti2 -0.01272 0.00020 -0.01093
Ti3 -0.00231 0.01455 -0.02504
Ti4 -0.01647 0.00181 -0.02728
Ti5 0.00767 -0.00781 0.00197
Ti6 -0.02194 -0.00604 -0.03849
Ti7 -0.03484 0.00134 -0.02207
Ti8 0.01888 -0.05505 0.02070
Ti9 -0.00695 -0.01307 -0.01208
Sr1 0.00061 -0.00022 0.00496
Sr2 0.00185 0.00204 0.00606
Sr3 0.00208 -0.00074 0.00234
Sr4 0.00365 -0.00481 -0.00044
Sr5 -0.00059 -0.01815 -0.00395
Hg1 0.00552 -0.01539 -0.00266
Hg2 0.10483 0.22530 -0.03426
Hg3 -0.00241 0.00678 0.00546
Pb1 -0.00383 0.00896 0.01112

Hg2 moved by 0.00003 0.00018 0.01500
O1 -0.00005 -0.00450 0.01259
O2 -0.00022 -0.00290 0.01078
O3 0.01131 0.00150 0.01196
O4 -0.00237 0.00168 0.00396
O5 0.00212 0.00355 0.00713
O6 -0.00830 0.00587 0.01219
O7 0.01700 0.00600 -0.00773
O8 0.00176 -0.00484 0.00176
O9 0.00532 0.00807 0.00641
O10 0.00407 0.00150 0.00249
O11 -0.00093 0.00261 0.00003
O12 -0.00528 -0.00033 0.00550
O13 0.00328 0.00038 -0.00009
O14 0.00060 -0.00387 0.00226
O15 0.00051 0.00132 -0.00454
O16 0.01086 0.00077 -0.00318
O17 0.00385 -0.00571 0.00180
O18 -0.00612 0.00034 -0.00192
O19 0.01033 0.00340 -0.00524
O20 0.00224 -0.00677 0.00144
O21 -0.00106 -0.00167 0.00402
O22 0.00170 -0.00241 0.00459
O23 0.00145 0.00216 0.00363
O24 -0.00205 -0.00252 0.01069
O25 -0.00383 -0.00922 0.02372
O26 0.00254 0.02311 0.02115
O27 -0.00837 -0.01104 0.02030
Ti1 -0.00851 -0.00387 0.02314
Ti2 -0.01198 -0.00422 0.00540
Ti3 -0.00477 0.01761 0.01645
Ti4 -0.01672 0.00718 -0.02249
Ti5 -0.00082 -0.00760 -0.03144
Ti6 0.00100 -0.00314 -0.04656
Ti7 -0.02776 0.01055 -0.04356
Ti8 0.00645 -0.04766 -0.01419
Ti9 -0.00849 -0.00774 -0.00756
Sr1 -0.00024 0.00394 0.01000
Sr2 0.00172 0.00087 0.01117
Sr3 0.00174 -0.00225 0.00749
Sr4 0.00379 -0.00087 0.00525
Sr5 0.00012 0.00296 -0.00304
Hg1 0.00660 0.00642 -0.00117
Hg2 0.01850 0.02934 -0.06863
Hg3 0.00084 -0.00359 0.00468
Pb1 -0.00179 -0.00444 0.00934

Hg2 moved by -0.00003 -0.00018 -0.01500
O1 0.01073 -0.00204 -0.00846
O2 -0.00326 -0.00442 -0.00134
O3 -0.00440 0.00631 -0.00543
O4 0.00664 0.00568 -0.00175
O5 -0.00165 -0.00560 -0.00073
O6 0.00093 0.00620 -0.00316
O7 0.00714 0.00466 0.00953
O8 0.00237 0.00341 0.01085
O9 0.00900 0.00444 0.01087
O10 0.00134 -0.00328 0.00628
O11 -0.00016 0.00447 0.00555
O12 -0.01045 0.00681 -0.00084
O13 -0.00202 -0.00086 0.01078
O14 0.00098 -0.00081 0.01129
O15 0.00981 -0.00039 0.01196
O16 0.00753 -0.00462 -0.00021
O17 0.00380 0.00473 0.01103
O18 0.00338 -0.00052 0.01629
O19 0.00074 0.00247 0.01107
O20 0.00225 -0.00487 0.01088
O21 0.00288 -0.00273 0.01385
O22 0.00747 0.00437 -0.00060
O23 0.00130 -0.00552 0.00776
O24 0.00175 -0.00748 0.01310
O25 0.00045 0.00808 -0.01121
O26 0.00206 0.01141 -0.00095
O27 0.00024 0.01764 -0.02188
Ti1 -0.01100 -0.03014 -0.03418
Ti2 -0.01317 -0.00057 -0.02613
Ti3 -0.00561 -0.01042 -0.04208
Ti4 -0.01593 0.00391 -0.04011
Ti5 -0.00249 0.04175 -0.02071
Ti6 0.00904 -0.01373 0.00795
Ti7 -0.00463 -0.00197 0.02029
Ti8 -0.00070 -0.00225 -0.01679
Ti9 -0.00723 -0.01035 -0.02625
Sr1 0.00090 0.00011 0.00194
Sr2 0.00211 0.00296 -0.00156
Sr3 0.00253 -0.00028 -0.00514
Sr4 0.00385 -0.00433 -0.00301
Sr5 -0.00235 -0.00596 0.00614
Hg1 0.00211 -0.00254 0.00928
Hg2 -0.02037 -0.02536 0.06989
Hg3 0.00082 0.00454 -0.00185
Pb1 0.00126 0.00704 -0.00223

Hg3 moved by 0.01500 -0.00001 0.00001
O1 0.00701 -0.00213 0.00047
O2 -0.00087 -0.00401 0.00338
O3 0.00328 0.00441 0.00268
O4 0.02245 -0.02499 0.00612
O5 -0.00141 0.00180 0.00383
O6 -0.00676 0.00412 0.00552
O7 0.01083 0.00498 0.00229
O8 0.00156 0.00344 0.00670
O9 0.00976 0.00444 0.01081
O10 0.02864 -0.02762 0.01004
O11 -0.00611 0.00339 0.00410
O12 -0.00781 0.00157 0.00301
O13 0.00226 0.00037 0.00411
O14 0.00380 -0.00375 0.00622
O15 0.00610 0.00024 0.00670
O16 0.00980 -0.00188 -0.00286
O17 0.00383 -0.00071 0.00589
O18 -0.00124 0.00029 0.00631
O19 0.00583 0.00274 0.00263
O20 0.00303 -0.00582 0.00572
O21 0.00059 -0.00180 0.00755
O22 0.00538 0.00102 0.00147
O23 0.00141 -0.00210 0.00495
O24 -0.00060 -0.00485 0.01108
O25 -0.00454 -0.00031 0.00742
O26 0.00485 0.01508 0.01141
O27 -0.00402 0.00400 -0.00199
Ti1 0.02932 -0.01862 -0.01487
Ti2 -0.02204 -0.00277 -0.00891
Ti3 -0.00492 0.00371 -0.01210
Ti4 -0.01614 0.00528 -0.02959
Ti5 -0.00183 0.01764 -0.02394
Ti6 -0.00608 -0.01186 -0.01041
Ti7 -0.02241 0.00220 -0.00878
Ti8 0.03912 -0.02756 -0.02059
Ti9 -0.02374 -0.01313 -0.00944
Sr1 -0.00144 0.00071 0.00406
Sr2 0.00281 0.00195 0.00559
Sr3 0.01008 -0.00151 0.00327
Sr4 0.00383 -0.00257 0.00159
Sr5 -0.00037 -0.00182 0.00225
Hg1 0.00310 0.00299 0.00147
Hg2 0.00451 0.00356 0.00074
Hg3 -0.09064 0.06824 -0.02002
Pb1 -0.00021 0.00158 0.00411

Hg3 moved by -0.01500 0.00001 -0.00001
O1 0.00371 -0.00444 0.00362
O2 -0.00269 -0.00330 0.00589
O3 0.00362 0.00328 0.00346
O4 -0.01740 0.03016 -0.00339
O5 0.00188 -0.00407 0.00275
O6 -0.00049 0.00801 0.00355
O7 0.01323 0.00566 -0.00049
O8 0.00265 -0.00473 0.00592
O9 0.00475 0.00799 0.00669
O10 -0.02395 0.02814 -0.00186
O11 0.00507 0.00400 0.00184
O12 -0.00801 0.00502 0.00181
O13 -0.00097 -0.00084 0.00655
O14 -0.00221 -0.00099 0.00734
O15 0.00433 0.00068 0.00072
O16 0.00860 -0.00200 -0.00063
O17 0.00382 -0.00021 0.00694
O18 -0.00147 -0.00047 0.00811
O19 0.00520 0.00313 0.00322
O20 0.00145 -0.00581 0.00660
O21 0.00121 -0.00258 0.01025
O22 0.00385 0.00100 0.00226
O23 0.00133 -0.00123 0.00595
O24 0.00027 -0.00517 0.01260
O25 0.00075 -0.00179 0.00532
O26 -0.00032 0.01942 0.00879
O27 -0.00353 0.00345 0.00057
Ti1 -0.04914 -0.01655 0.00404
Ti2 -0.00311 -0.00189 -0.01182
Ti3 -0.00549 0.00310 -0.01395
Ti4 -0.01650 0.00576 -0.03293
Ti5 -0.00129 0.01688 -0.02760
Ti6 0.01587 -0.00470 -0.02920
Ti7 -0.00959 0.00631 -0.01384
Ti8 -0.03349 -0.02147 -0.01096
Ti9 0.00756 -0.00524 -0.02410
Sr1 0.00219 0.00339 0.00793
Sr2 0.00102 0.00190 0.00397
Sr3 -0.00577 -0.00093 -0.00112
Sr4 0.00382 -0.00266 0.00067
Sr5 -0.00193 -0.00121 0.00103
Hg1 0.00564 0.00089 0.00643
Hg2 -0.00656 0.00036 0.00078
Hg3 0.09243 -0.06744 0.02319
Pb1 -0.00031 0.00116 0.00307

Hg3 moved by 0.00476 0.01422 0.00000
O1 0.00165 -0.00705 0.00765
O2 -0.00118 -0.00604 0.00189
O3 0.00298 0.00590 0.00116
O4 -0.01234 0.04727 -0.00250
O5 -0.00037 -0.01307 0.00024
O6 -0.00336 0.00889 0.00337
O7 0.01447 0.00822 -0.00244
O8 0.00311 -0.01479 0.00284
O9 0.00681 0.00380 0.01109
O10 -0.02193 0.04986 -0.00316
O11 -0.00494 0.02320 0.00578
O12 -0.01056 -0.00341 0.00494
O13 -0.00254 -0.00288 0.01094
O14 0.00080 0.00833 0.01075
O15 0.00315 0.00297 -0.00270
O16 0.00858 -0.00342 -0.00062
O17 0.00377 0.00060 0.00711
O18 -0.00223 0.00199 0.00517
O19 0.00654 0.00487 0.00121
O20 0.00274 -0.00892 0.00456
O21 0.00303 -0.00474 0.01340
O22 0.00576 0.00236 0.00012
O23 0.00139 -0.00130 0.00595
O24 0.00063 -0.00627 0.01365
O25 -0.00375 0.00589 0.00151
O26 0.00179 0.02710 0.01188
O27 -0.00202 0.00123 0.00380
Ti1 -0.01275 -0.01710 0.00497
Ti2 -0.01634 -0.01576 0.00326
Ti3 -0.00519 0.00081 -0.01130
Ti4 -0.01630 0.00929 -0.03543
Ti5 -0.00077 0.02145 -0.02891
Ti6 0.01132 0.01507 -0.04895
Ti7 -0.02090 -0.00730 0.00072
Ti8 0.01222 -0.02500 -0.00451
Ti9 -0.00203 0.01879 -0.04665
Sr1 0.00007 0.01897 0.01049
Sr2 0.00240 0.00463 0.00634
Sr3 0.00313 -0.00821 -0.00298
Sr4 0.00380 -0.00298 0.00025
Sr5 -0.00050 0.00051 0.00367
Hg1 0.00462 0.01869 0.00737
Hg2 -0.00025 -0.00353 -0.00311
Hg3 0.03602 -0.16000 0.02507
Pb1 -0.00049 0.00104 0.00211

Hg3 moved by -0.00476 -0.01422 0.00000
O1 0.00908 0.00049 -0.00361
O2 -0.00238 -0.00126 0.00738
O3 0.00392 0.00179 0.00498
O4 0.01890 -0.04325 0.00561
O5 0.00087 0.01089 0.00633
O6 -0.00373 0.00352 0.00610
O7 0.00952 0.00227 0.00394
O8 0.00108 0.01336 0.00977
O9 0.00773 0.00887 0.00636
O10 0.02502 -0.04842 0.01088
O11 0.00384 -0.01603 0.00019
O12 -0.00517 0.00976 -0.00001
O13 0.00380 0.00240 -0.00023
O14 0.00077 -0.01298 0.00276
O15 0.00717 -0.00208 0.01009
O16 0.00982 -0.00046 -0.00287
O17 0.00388 -0.00150 0.00572
O18 -0.00048 -0.00217 0.00924
O19 0.00449 0.00101 0.00463
O20 0.00174 -0.00275 0.00775
O21 -0.00122 0.00035 0.00445
O22 0.00349 -0.00034 0.00362
O23 0.00135 -0.00204 0.00496
O24 -0.00096 -0.00375 0.01003
O25 0.00004 -0.00793 0.01123
O26 0.00280 0.00735 0.00848
O27 -0.00556 0.00620 -0.00523
Ti1 -0.00729 -0.01675 -0.01560
Ti2 -0.00875 0.01106 -0.02401
Ti3 -0.00521 0.00600 -0.01476
Ti4 -0.01633 0.00178 -0.02714
Ti5 -0.00237 0.01308 -0.02262
Ti6 -0.00151 -0.03195 0.00981
Ti7 -0.01118 0.01580 -0.02327
Ti8 -0.00628 -0.02496 -0.02718
Ti9 -0.01408 -0.03671 0.01258
Sr1 0.00068 -0.01503 0.00139
Sr2 0.00143 -0.00077 0.00322
Sr3 0.00119 0.00564 0.00534
Sr4 0.00385 -0.00226 0.00201
Sr5 -0.00178 -0.00356 -0.00038
Hg1 0.00411 -0.01464 0.00063
Hg2 -0.00180 0.00755 0.00446
Hg3 -0.03444 0.16072 -0.02213
Pb1 -0.00003 0.00171 0.00507

Hg3 moved by 0.00003 0.00018 0.01500
O1 0.00773 -0.00098 -0.00101
O2 -0.00098 -0.00848 0.00011
O3 -0.00040 0.00443 -0.00411
O4 0.00575 -0.01210 0.02046
O5 -0.00207 0.00018 0.00842
O6 -0.00925 0.00186 0.01086
O7 0.00784 0.00301 0.00597
O8 0.00142 0.00291 0.01046
O9 0.01231 0.00597 0.01911
O10 0.00601 -0.00860 0.02175
O11 -0.00061 0.00801 0.01411
O12 -0.00266 0.00126 0.01231
O13 0.00317 0.00178 0.00267
O14 0.00133 -0.00206 0.00276
O15 0.00702 -0.00258 0.00469
O16 0.01121 -0.00132 -0.00683
O17 0.00398 -0.00190 0.00213
O18 -0.00578 0.00061 -0.00166
O19 0.00978 0.00295 -0.00680
O20 0.00246 -0.01007 -0.00016
O21 -0.00081 -0.00022 0.00641
O22 0.00991 0.00202 -0.00740
O23 0.00184 -0.00376 0.00115
O24 -0.00216 -0.00431 0.00694
O25 0.00250 -0.00415 0.01029
O26 0.00261 0.02305 0.01111
O27 -0.00553 0.00597 -0.00179
Ti1 -0.00254 -0.01049 -0.03358
Ti2 -0.01449 0.01137 0.02060
Ti3 -0.00697 0.00193 0.00212
Ti4 -0.01664 0.00709 -0.02217
Ti5 -0.00202 0.01927 -0.01666
Ti6 0.00471 -0.03635 -0.02474
Ti7 -0.01806 0.01784 0.01788
Ti8 0.01269 -0.01760 -0.04892
Ti9 -0.01331 -0.03277 -0.01466
Sr1 -0.00003 0.00647 0.00276
Sr2 0.00202 0.00394 0.00950
Sr3 0.00394 -0.00574 0.00726
Sr4 0.00408 -0.00374 0.00746
Sr5 -0.00051 0.00009 0.00540
Hg1 0.00191 0.00639 -0.00131
Hg2 -0.00216 -0.00203 0.00391
Hg3 -0.02003 0.03036 -0.06940
Pb1 0.00080 0.00043 0.01261

Hg3 moved by -0.00003 -0.00018 -0.01500
O1 0.00299 -0.00553 0.00515
O2 -0.00258 0.00111 0.00920
O3 0.00726 0.00324 0.01024
O4 -0.00110 0.01856 -0.01815
O5 0.00255 -0.00230 -0.00174
O6 0.00197 0.01036 -0.00147
O7 0.01638 0.00757 -0.00453
O8 0.00280 -0.00437 0.00203
O9 0.00210 0.00652 -0.00168
O10 -0.00093 0.00780 -0.01317
O11 -0.00045 -0.00099 -0.00818
O12 -0.01302 0.00523 -0.00731
O13 -0.00186 -0.00228 0.00789
O14 0.00026 -0.00256 0.01048
O15 0.00321 0.00355 0.00248
O16 0.00718 -0.00255 0.00333
O17 0.00367 0.00095 0.01067
O18 0.00311 -0.00077 0.01609
O19 0.00121 0.00293 0.01268
O20 0.00203 -0.00151 0.01247
O21 0.00261 -0.00419 0.01133
O22 -0.00064 -0.00002 0.01111
O23 0.00090 0.00046 0.00978
O24 0.00183 -0.00571 0.01674
O25 -0.00611 0.00202 0.00269
O26 0.00196 0.01142 0.00976
O27 -0.00207 0.00150 0.00043
Ti1 -0.01747 -0.02313 0.02367
Ti2 -0.01062 -0.01656 -0.04178
Ti3 -0.00344 0.00490 -0.02819
Ti4 -0.01601 0.00395 -0.04030
Ti5 -0.00111 0.01524 -0.03492
Ti6 0.00511 0.01911 -0.01523
Ti7 -0.01398 -0.00887 -0.04003
Ti8 -0.00702 -0.03249 0.01653
Ti9 -0.00279 0.01494 -0.01855
Sr1 0.00078 -0.00242 0.00932
Sr2 0.00182 -0.00012 0.00009
Sr3 0.00033 0.00328 -0.00482
Sr4 0.00357 -0.00145 -0.00523
Sr5 -0.00178 -0.00310 -0.00215
Hg1 0.00683 -0.00243 0.00910
Hg2 0.00009 0.00596 -0.00263
Hg3 0.02178 -0.02955 0.07217
Pb1 -0.00131 0.00226 -0.00539

Pb1 moved by 0.01500 -0.00001 0.00001
O1 0.00693 -0.00396 -0.00575
O2 -0.00297 -0.00233 0.00516
O3 0.00800 -0.00087 0.00896
O4 0.00355 0.00368 -0.00047
O5 0.00166 -0.00173 0.00255
O6 -0.00324 0.00624 0.00472
O7 0.01371 0.00540 -0.00026
O8 0.00214 -0.00103 0.00574
O9 0.00682 0.00638 0.00833
O10 0.00306 -0.00084 0.00351
O11 -0.00041 0.00337 0.00264
O12 -0.00910 0.00389 0.00095
O13 0.00172 0.00016 0.00531
O14 0.00284 -0.00389 0.00517
O15 0.00487 0.00158 0.00174
O16 0.00808 0.00030 -0.00004
O17 0.00284 0.00020 0.00737
O18 -0.00647 0.00441 0.01037
O19 0.00757 0.00320 0.00368
O20 0.01030 -0.00536 0.00582
O21 0.00165 -0.00247 0.00798
O22 0.00384 0.00566 -0.00056
O23 -0.02545 -0.00065 0.00730
O24 -0.00704 -0.00984 0.00995
O25 -0.00225 -0.00096 0.00548
O26 0.00523 0.01995 0.00766
O27 -0.00363 0.00462 0.00473
Ti1 -0.00960 -0.01715 -0.00312
Ti2 -0.02805 -0.00508 -0.00441
Ti3 0.05168 0.00750 -0.01639
Ti4 -0.02986 0.00592 -0.02917
Ti5 0.05347 0.01390 -0.02813
Ti6 -0.00870 -0.01107 -0.01192
Ti7 -0.03229 0.00020 -0.00982
Ti8 0.00291 -0.02476 -0.01493
Ti9 -0.00780 -0.00832 -0.01548
Sr1 0.00035 0.00206 0.00644
Sr2 0.01507 0.00143 0.00583
Sr3 0.00362 -0.00119 0.00170
Sr4 0.00183 -0.00236 -0.00019
Sr5 -0.00311 -0.00083 0.00084
Hg1 0.00545 0.00179 0.00411
Hg2 0.00673 0.00319 -0.00102
Hg3 0.00089 0.00015 0.00246
Pb1 -0.05682 -0.00053 -0.00487

Pb1 moved by -0.01500 0.00001 -0.00001
O1 0.00357 -0.00263 0.00978
O2 -0.00057 -0.00484 0.00421
O3 -0.00089 0.00863 -0.00282
O4 0.00067 0.00361 0.00290
O5 -0.00111 -0.00035 0.00402
O6 -0.00406 0.00583 0.00434
O7 0.01045 0.00527 0.00204
O8 0.00199 -0.00048 0.00686
O9 0.00759 0.00612 0.00912
O10 0.00233 -0.00090 0.00539
O11 -0.00068 0.00369 0.00334
O12 -0.00662 0.00261 0.00396
O13 -0.00051 -0.00067 0.00539
O14 -0.00128 -0.00073 0.00839
O15 0.00546 -0.00067 0.00566
O16 0.01088 -0.00452 -0.00345
O17 0.00482 -0.00124 0.00537
O18 0.00350 -0.00457 0.00388
O19 0.00405 0.00303 0.00248
O20 -0.00581 -0.00647 0.00673
O21 0.00020 -0.00197 0.00990
O22 0.00508 -0.00360 0.00435
O23 0.02829 -0.00272 0.00371
O24 0.00645 -0.00014 0.01362
O25 -0.00142 -0.00112 0.00730
O26 -0.00068 0.01453 0.01242
O27 -0.00369 0.00282 -0.00615
Ti1 -0.00989 -0.01650 -0.00750
Ti2 0.00299 0.00002 -0.01651
Ti3 -0.06219 0.00090 -0.00894
Ti4 -0.00271 0.00560 -0.03334
Ti5 -0.05672 0.01898 -0.02389
Ti6 0.01822 -0.00562 -0.02726
Ti7 0.00033 0.00818 -0.01276
Ti8 0.00247 -0.02532 -0.01685
Ti9 -0.00796 -0.00974 -0.01843
Sr1 0.00031 0.00206 0.00543
Sr2 -0.01125 0.00232 0.00411
Sr3 0.00063 -0.00139 0.00068
Sr4 0.00582 -0.00296 0.00244
Sr5 0.00083 -0.00215 0.00244
Hg1 0.00337 0.00214 0.00382
Hg2 -0.00877 0.00089 0.00208
Hg3 0.00079 0.00067 0.00032
Pb1 0.05575 0.00332 0.01139

Pb1 moved by 0.00476 0.01422 0.00000
O1 0.01031 0.00177 -0.01351
O2 -0.00220 -0.02238 -0.00214
O3 0.00456 -0.00643 0.01547
O4 0.00308 0.00642 -0.00177
O5 0.00062 -0.00443 0.00135
O6 -0.00508 0.00232 0.00874
O7 0.01408 0.00891 -0.00245
O8 0.00212 -0.00031 0.00686
O9 0.00843 0.00464 0.01070
O10 0.00237 -0.00263 0.00535
O11 -0.00047 0.00429 0.00301
O12 -0.00948 0.00583 -0.00170
O13 -0.00334 -0.00414 0.01114
O14 0.00205 -0.00678 0.00300
O15 0.00293 0.00527 -0.00095
O16 0.01435 -0.00254 -0.00050
O17 0.00287 -0.01937 0.00245
O18 -0.00097 0.00312 0.00018
O19 0.00792 0.01206 -0.00058
O20 0.00487 0.00737 0.01292
O21 0.00431 -0.00699 0.01471
O22 0.00845 -0.00406 0.00684
O23 -0.00803 0.02822 0.01245
O24 -0.01051 -0.01261 0.00969
O25 0.00079 -0.00379 0.01168
O26 0.00385 0.03327 0.01774
O27 -0.00284 0.01072 -0.00690
Ti1 -0.00873 -0.01972 -0.00089
Ti2 -0.02215 -0.02252 0.01587
Ti3 0.01563 0.01100 -0.00835
Ti4 -0.01508 0.04129 -0.06309
Ti5 0.01249 0.01349 0.00095
Ti6 -0.00434 -0.02789 0.00082
Ti7 -0.02468 0.03197 -0.04600
Ti8 0.00273 -0.02111 -0.01955
Ti9 -0.00829 -0.00329 -0.02127
Sr1 0.00020 0.00148 0.00410
Sr2 0.00601 -0.00792 -0.00194
Sr3 0.00312 0.00278 0.00497
Sr4 0.00261 0.02081 0.00517
Sr5 -0.00163 0.01952 0.00724
Hg1 0.00467 0.00476 0.00624
Hg2 0.00162 -0.00530 -0.00518
Hg3 0.00106 -0.00007 0.00086
Pb1 -0.02026 -0.07702 -0.00373

Pb1 moved by -0.00476 -0.01422 0.00000
O1 0.00024 -0.00865 0.01747
O2 -0.00133 0.01503 0.01149
O3 0.00251 0.01429 -0.00917
O4 0.00114 0.00087 0.00419
O5 -0.00008 0.00230 0.00521
O6 -0.00225 0.00974 0.00039
O7 0.01009 0.00176 0.00425
O8 0.00200 -0.00121 0.00575
O9 0.00598 0.00786 0.00675
O10 0.00301 0.00089 0.00356
O11 -0.00062 0.00279 0.00297
O12 -0.00623 0.00067 0.00664
O13 0.00457 0.00362 -0.00049
O14 -0.00047 0.00221 0.01059
O15 0.00739 -0.00434 0.00833
O16 0.00436 -0.00213 -0.00287
O17 0.00474 0.01852 0.01030
O18 -0.00185 -0.00311 0.01423
O19 0.00366 -0.00542 0.00716
O20 -0.00040 -0.01932 -0.00027
O21 -0.00248 0.00257 0.00312
O22 0.00080 0.00646 -0.00319
O23 0.01073 -0.03162 -0.00155
O24 0.01028 0.00231 0.01412
O25 -0.00443 0.00174 0.00114
O26 0.00075 0.00136 0.00232
O27 -0.00467 -0.00341 0.00535
Ti1 -0.01075 -0.01392 -0.00974
Ti2 -0.00311 0.01746 -0.03672
Ti3 -0.02540 -0.00447 -0.01739
Ti4 -0.01738 -0.03031 0.00114
Ti5 -0.01638 0.02147 -0.05287
Ti6 0.01404 0.01125 -0.04009
Ti7 -0.00771 -0.02317 0.02281
Ti8 0.00268 -0.02897 -0.01226
Ti9 -0.00747 -0.01478 -0.01262
Sr1 0.00046 0.00264 0.00779
Sr2 -0.00223 0.01190 0.01150
Sr3 0.00116 -0.00538 -0.00260
Sr4 0.00498 -0.02590 -0.00275
Sr5 -0.00059 -0.02273 -0.00410
Hg1 0.00413 -0.00080 0.00170
Hg2 -0.00361 0.00921 0.00652
Hg3 0.00063 0.00089 0.00191
Pb1 0.01917 0.07979 0.00993

Pb1 moved by 0.00003 0.00018 0.01500
O1 -0.00013 -0.00802 0.00006
O2 -0.00306 -0.00059 0.01167
O3 0.00898 0.00734 0.01419
O4 0.00784 0.00504 -0.01142
O5 0.00046 -0.00722 -0.00299
O6 -0.00207 0.00798 0.00105
O7 0.01959 0.00605 -0.01303
O8 0.00215 -0.00316 -0.00048
O9 0.00306 0.00751 0.00023
O10 0.00528 0.00033 -0.00288
O11 0.00034 0.00075 -0.00343
O12 -0.01401 0.00570 -0.01063
O13 0.00554 0.00462 0.00050
O14 0.00150 -0.01115 -0.00083
O15 -0.00277 0.00147 -0.01014
O16 0.00160 -0.00393 0.01860
O17 0.00283 -0.00015 0.01482
O18 0.00915 -0.00831 0.01375
O19 0.00094 0.00247 0.01861
O20 0.00265 0.00543 0.00688
O21 -0.00284 0.00179 0.00504
O22 -0.00824 0.00140 0.01924
O23 -0.00516 0.00746 0.02595
O24 0.00695 -0.00738 0.02954
O25 -0.00416 0.00312 0.00302
O26 0.00184 0.02526 0.00185
O27 0.00495 -0.00054 -0.00387
Ti1 -0.01036 -0.01894 0.01843
Ti2 -0.01615 0.01949 0.04136
Ti3 0.00889 0.01364 -0.06561
Ti4 -0.01691 -0.03582 -0.03837
Ti5 0.00540 0.03054 -0.06491
Ti6 0.00141 0.00293 0.02798
Ti7 -0.01266 -0.02492 -0.01353
Ti8 0.00451 -0.02333 -0.00166
Ti9 -0.00818 -0.00697 -0.00078
Sr1 0.00020 0.00092 0.01629
Sr2 0.00353 -0.00524 0.01258
Sr3 0.00260 0.00123 0.00829
Sr4 0.00291 0.00400 -0.00587
Sr5 -0.00239 0.00438 -0.00398
Hg1 0.00445 0.00548 0.01058
Hg2 -0.00312 -0.00523 0.00650
Hg3 0.00135 -0.00131 0.01038
Pb1 -0.00868 -0.00414 -0.08293

Pb1 moved by -0.00003 -0.00018 -0.01500
O1 0.01089 0.00142 0.00357
O2 -0.00049 -0.00676 -0.00252
O3 -0.00211 0.00048 -0.00822
O4 -0.00366 0.00226 0.01391
O5 0.00007 0.00520 0.00956
O6 -0.00522 0.00406 0.00794
O7 0.00459 0.00458 0.01482
O8 0.00197 0.00170 0.01312
O9 0.01135 0.00499 0.01723
O10 0.00011 -0.00208 0.01179
O11 -0.00143 0.00628 0.00939
O12 -0.00166 0.00083 0.01560
O13 -0.00432 -0.00506 0.01029
O14 0.00007 0.00648 0.01445
O15 0.01306 -0.00059 0.01754
O16 0.01688 -0.00017 -0.02192
O17 0.00481 -0.00069 -0.00190
O18 -0.01173 0.00811 0.00103
O19 0.01059 0.00403 -0.01166
O20 0.00183 -0.01736 0.00686
O21 0.00469 -0.00616 0.01292
O22 0.01746 0.00074 -0.01565
O23 0.00790 -0.01073 -0.01509
O24 -0.00735 -0.00281 -0.00578
O25 0.00050 -0.00524 0.00967
O26 0.00272 0.00909 0.01808
O27 -0.01267 0.00800 0.00219
Ti1 -0.00911 -0.01469 -0.02908
Ti2 -0.00898 -0.02377 -0.06146
Ti3 -0.01929 -0.00717 0.03901
Ti4 -0.01568 0.04639 -0.02463
Ti5 -0.00863 0.00421 0.01411
Ti6 0.00816 -0.02017 -0.06807
Ti7 -0.01937 0.03401 -0.00862
Ti8 0.00085 -0.02677 -0.03008
Ti9 -0.00757 -0.01110 -0.03319
Sr1 0.00046 0.00315 -0.00437
Sr2 0.00033 0.00903 -0.00306
Sr3 0.00167 -0.00380 -0.00596
Sr4 0.00473 -0.00921 0.00801
Sr5 0.00011 -0.00744 0.00739
Hg1 0.00435 -0.00161 -0.00261
Hg2 0.00112 0.00935 -0.00511
Hg3 0.00033 0.00218 -0.00765
Pb1 0.00770 0.00678 0.08812
```

### The modes' shifts

Each relaxed mode's eigenvector was applied to the two cells' dynamical matrices, which gives its frequency in each to first order and keeps the modes paired. The bulk modulus from the two cells is 3.6144/0.02400 = 150.6 GPa. For the highest mode the slope is (837.55 − 819.29)/3.6144 = 5.05 cm⁻¹ per GPa, and its Grüneisen parameter, the modulus times the slope over the frequency, is 150.6 × 5.05/827.6 = 0.92. An error bar is half the difference between the slopes from squeezing and from stretching, so it holds both the noise and the curvature.

| cm⁻¹ | Symmetry | Squeezed | Stretched | Slope (cm⁻¹ per GPa) | Grüneisen parameter | Kinetic energy and motion |
| --- | --- | --- | --- | --- | --- | --- |
| 37.41 | A | 42.69 | 47.14 | -1.23 ± 4.33 | -4.96 | Pb 68%, O 16% |
| 50.81 | A | 51.95 | 56.71 | -1.32 ± 2.11 | -3.90 | Pb 78% |
| 57.29 | A | 59.45 | 61.18 | -0.48 ± 1.75 | -1.26 | Pb 66%, Hg 18% |
| 58.48 | A | 59.74 | 60.07 | -0.09 ± 0.82 | -0.23 | Hg 91% |
| 62.30 | A | 64.08 | 63.27 | 0.22 ± 0.76 | 0.54 | Hg 77% |
| 64.39 | A | 65.81 | 63.71 | 0.58 ± 0.15 | 1.36 | Hg 94% |
| 65.76 | A | 68.77 | 66.85 | 0.53 ± 1.09 | 1.22 | Hg 58%, Sr 17%, O 15% |
| 69.49 | A | 70.87 | 68.96 | 0.53 ± 0.19 | 1.15 | Hg 96% |
| 72.55 | A | 74.25 | 72.74 | 0.42 ± 0.49 | 0.86 | Hg 62% |
| 80.19 | A | 81.98 | 80.54 | 0.40 ± 0.57 | 0.75 | Hg 67% |
| 86.83 | A | 89.98 | 89.93 | 0.02 ± 1.75 | 0.03 | Hg 48%, Sr 19%, O 16% |
| 91.57 | A | 93.74 | 90.87 | 0.79 ± 0.33 | 1.31 | Hg 57%, Sr 19% |
| 94.91 | A | 91.75 | 109.98 | -5.04 ± 3.85 | -8.00 | Sr 31%, O 30%, Ti 18% |
| 98.56 | A | 102.29 | 100.15 | 0.59 ± 1.43 | 0.91 | Sr 54%, O 21% |
| 102.96 | A | 105.28 | 103.26 | 0.56 ± 0.68 | 0.82 | Sr 65%, O 20% |
| 105.76 | A | 107.35 | 106.19 | 0.32 ± 0.53 | 0.46 | Sr 51%, O 33% |
| 108.12 | A | 109.89 | 108.93 | 0.27 ± 0.70 | 0.37 | Sr 74% |
| 110.26 | A | 113.72 | 110.65 | 0.85 ± 0.99 | 1.16 | Sr 64%, Ti 17%, O 15% |
| 118.24 | A | 122.36 | 115.73 | 1.84 ± 0.26 | 2.34 | Sr 74%, O 15% |
| 119.86 | A | 122.72 | 120.45 | 0.63 ± 0.91 | 0.79 | Sr 71% |
| 123.02 | A | 126.09 | 122.21 | 1.07 ± 0.53 | 1.32 | Sr 63%, O 23% |
| 124.49 | A | 126.80 | 127.75 | -0.26 ± 1.59 | -0.32 | Sr 54%, O 30% |
| 125.49 | A | 128.50 | 124.30 | 1.16 ± 0.39 | 1.39 | Sr 65% |
| 129.40 | A | 131.45 | 130.34 | 0.31 ± 0.81 | 0.36 | Sr 54%, O 24%, Ti 18% |
| 132.67 | A | 134.62 | 135.31 | -0.19 ± 1.31 | -0.22 | Sr 63%, O 20% |
| 135.00 | A | 138.53 | 133.34 | 1.44 ± 0.38 | 1.60 | Sr 75% |
| 138.41 | A | 140.18 | 140.37 | -0.05 ± 1.05 | -0.06 | O 39%, Sr 34%, Ti 25% |
| 140.02 | A | 140.94 | 140.97 | -0.01 ± 0.53 | -0.01 | Sr 47%, O 41% |
| 147.98 | A | 149.70 | 149.09 | 0.17 ± 0.78 | 0.17 | O 61%, Sr 23% |
| 151.24 | A | 154.05 | 150.10 | 1.09 ± 0.36 | 1.09 | O 63%, Sr 22% |
| 153.52 | A | 155.98 | 153.32 | 0.74 ± 0.56 | 0.72 | O 66%, Sr 22% |
| 157.63 | A | 160.50 | 157.90 | 0.72 ± 0.81 | 0.69 | O 58%, Ti 27% |
| 162.91 | A | 166.36 | 161.13 | 1.45 ± 0.32 | 1.34 | Sr 33%, Ti 32%, O 31% |
| 167.34 | A | 170.15 | 167.96 | 0.61 ± 0.90 | 0.54 | O 55%, Ti 23%, Sr 20% |
| 171.21 | A | 173.83 | 173.76 | 0.02 ± 1.45 | 0.02 | Ti 58%, O 36% |
| 171.82 | A | 175.07 | 170.53 | 1.25 ± 0.43 | 1.10 | O 62%, Sr 19%, Ti 18% |
| 176.04 | A | 175.45 | 182.33 | -1.90 ± 1.79 | -1.63 | O 45%, Ti 40% |
| 177.53 | A | 177.65 | 181.11 | -0.96 ± 1.14 | -0.81 | O 56%, Ti 26%, Sr 17% |
| 184.39 | A | 187.06 | 183.01 | 1.12 ± 0.25 | 0.91 | O 75%, Ti 16% |
| 185.01 | A | 188.23 | 184.54 | 1.02 ± 0.67 | 0.83 | O 68%, Ti 26% |
| 187.56 | A | 192.31 | 185.67 | 1.84 ± 0.62 | 1.48 | O 56%, Ti 27%, Sr 17% |
| 193.81 | A | 199.11 | 191.71 | 2.05 ± 0.69 | 1.59 | O 60%, Ti 24% |
| 196.49 | A | 199.58 | 197.05 | 0.70 ± 0.95 | 0.54 | Ti 47%, O 39% |
| 199.07 | A | 203.43 | 196.56 | 1.90 ± 0.32 | 1.44 | O 70%, Ti 15% |
| 204.33 | A | 206.87 | 203.37 | 0.97 ± 0.35 | 0.71 | Ti 45%, O 42% |
| 205.52 | A | 208.57 | 204.52 | 1.12 ± 0.46 | 0.82 | O 65%, Ti 28% |
| 206.88 | A | 210.55 | 204.91 | 1.56 ± 0.32 | 1.14 | O 72%, Ti 20% |
| 208.53 | A | 208.73 | 212.75 | -1.11 ± 1.36 | -0.80 | O 54%, Ti 37% |
| 213.27 | A | 213.33 | 215.15 | -0.50 ± 0.60 | -0.36 | O 50%, Ti 39% |
| 224.01 | A | 226.37 | 222.39 | 1.10 ± 0.10 | 0.74 | O 60%, Ti 24% |
| 225.71 | A | 227.56 | 226.63 | 0.26 ± 0.76 | 0.17 | O 52%, Ti 35% |
| 233.34 | A | 233.58 | 235.40 | -0.50 ± 0.70 | -0.32 | O 75%, Ti 21% |
| 237.01 | A | 242.32 | 233.53 | 2.43 ± 0.27 | 1.55 | O 83% |
| 239.16 | A | 244.25 | 235.87 | 2.32 ± 0.27 | 1.46 | O 67%, Ti 27% |
| 244.07 | A | 248.02 | 243.08 | 1.37 ± 0.69 | 0.84 | O 65%, Ti 29% |
| 249.65 | A | 251.84 | 249.12 | 0.75 ± 0.39 | 0.45 | O 82% |
| 255.28 | A | 254.45 | 258.81 | -1.21 ± 0.89 | -0.71 | O 65%, Ti 31% |
| 256.60 | A | 260.63 | 255.38 | 1.45 ± 0.64 | 0.85 | O 78%, Ti 19% |
| 258.31 | A | 262.79 | 255.56 | 2.00 ± 0.28 | 1.17 | O 85% |
| 262.65 | A | 266.00 | 261.61 | 1.22 ± 0.52 | 0.70 | O 72%, Ti 26% |
| 267.15 | A | 271.72 | 264.80 | 1.91 ± 0.43 | 1.08 | O 70%, Ti 28% |
| 273.61 | A | 277.51 | 272.50 | 1.39 ± 0.64 | 0.76 | O 60%, Ti 38% |
| 275.53 | A | 277.45 | 275.89 | 0.43 ± 0.60 | 0.24 | O 78%, Ti 19% |
| 275.97 | A | 278.37 | 275.42 | 0.82 ± 0.44 | 0.44 | O 79%, Ti 19% |
| 282.63 | A | 284.73 | 283.03 | 0.47 ± 0.66 | 0.25 | O 66%, Ti 30% |
| 284.34 | A | 291.29 | 279.91 | 3.15 ± 0.39 | 1.67 | O 60%, Ti 37% |
| 292.02 | A | 294.85 | 292.92 | 0.53 ± 0.99 | 0.28 | O 57%, Ti 39% |
| 299.14 | A | 300.26 | 300.24 | 0.00 ± 0.63 | 0.00 | Ti 53%, O 46% |
| 303.89 | A | 308.16 | 302.87 | 1.47 ± 0.76 | 0.73 | O 50%, Ti 46% |
| 307.33 | A | 314.59 | 302.87 | 3.24 ± 0.45 | 1.59 | O 52%, Ti 45% |
| 314.77 | A | 318.54 | 312.96 | 1.54 ± 0.40 | 0.74 | O 67%, Ti 30% |
| 317.32 | A | 320.26 | 316.49 | 1.04 ± 0.49 | 0.49 | O 61%, Ti 36% |
| 319.60 | A | 323.68 | 318.72 | 1.37 ± 0.76 | 0.65 | O 65%, Ti 34% |
| 325.28 | A | 329.21 | 323.43 | 1.60 ± 0.42 | 0.74 | O 71%, Ti 27% |
| 331.81 | A | 336.19 | 329.38 | 1.88 ± 0.35 | 0.85 | O 60%, Ti 37% |
| 336.02 | A | 345.38 | 328.76 | 4.60 ± 0.12 | 2.06 | O 54%, Ti 45% |
| 340.17 | A | 344.63 | 337.62 | 1.94 ± 0.34 | 0.86 | O 63%, Ti 36% |
| 346.01 | A | 350.38 | 343.32 | 1.95 ± 0.27 | 0.85 | O 70%, Ti 29% |
| 347.92 | A | 353.52 | 343.87 | 2.67 ± 0.16 | 1.16 | O 76%, Ti 23% |
| 355.03 | A | 365.35 | 346.64 | 5.18 ± 0.01 | 2.20 | O 59%, Ti 39% |
| 359.68 | A | 367.08 | 353.54 | 3.75 ± 0.04 | 1.57 | O 54%, Ti 45% |
| 362.27 | A | 368.24 | 357.37 | 3.01 ± 0.01 | 1.25 | O 66%, Ti 33% |
| 363.49 | A | 368.81 | 358.82 | 2.76 ± 0.11 | 1.15 | O 83%, Ti 16% |
| 365.92 | A | 370.07 | 363.14 | 1.92 ± 0.19 | 0.79 | O 62%, Ti 37% |
| 369.91 | A | 377.30 | 364.69 | 3.49 ± 0.25 | 1.42 | O 51%, Ti 47% |
| 372.04 | A | 378.39 | 367.40 | 3.04 ± 0.17 | 1.23 | O 58%, Ti 40% |
| 375.41 | A | 387.61 | 365.43 | 6.14 ± 0.02 | 2.46 | O 54%, Ti 44% |
| 383.26 | A | 392.31 | 375.81 | 4.57 ± 0.02 | 1.79 | O 61%, Ti 37% |
| 392.24 | A | 396.63 | 389.32 | 2.02 ± 0.21 | 0.78 | O 65%, Ti 33% |
| 398.84 | A | 404.96 | 394.00 | 3.03 ± 0.05 | 1.15 | O 78%, Ti 21% |
| 402.07 | A | 405.66 | 399.17 | 1.80 ± 0.01 | 0.67 | O 83%, Ti 16% |
| 408.97 | A | 414.05 | 404.81 | 2.56 ± 0.01 | 0.94 | O 91% |
| 418.60 | A | 428.77 | 410.49 | 5.06 ± 0.06 | 1.82 | O 83%, Ti 16% |
| 422.18 | A | 426.33 | 418.81 | 2.08 ± 0.01 | 0.74 | O 84%, Ti 15% |
| 425.68 | A | 431.78 | 421.02 | 2.98 ± 0.10 | 1.05 | O 74%, Ti 25% |
| 428.31 | A | 434.22 | 423.80 | 2.88 ± 0.10 | 1.01 | O 80%, Ti 18% |
| 437.77 | A | 445.41 | 431.13 | 3.95 ± 0.13 | 1.36 | O 82%, Ti 17% |
| 439.51 | A | 444.36 | 436.07 | 2.30 ± 0.16 | 0.79 | O 93% |
| 448.96 | A | 455.50 | 444.21 | 3.12 ± 0.19 | 1.05 | O 91% |
| 456.46 | A | 460.23 | 455.41 | 1.33 ± 0.63 | 0.44 | O 87%; stretches Ti–O |
| 457.58 | A | 464.44 | 452.44 | 3.32 ± 0.14 | 1.09 | O 90% |
| 464.30 | A | 471.87 | 459.16 | 3.52 ± 0.32 | 1.14 | O 90%; stretches Ti–O |
| 467.05 | A | 472.55 | 463.91 | 2.39 ± 0.42 | 0.77 | O 88%; stretches Ti–O |
| 468.71 | A | 475.56 | 463.64 | 3.30 ± 0.16 | 1.06 | O 91%; stretches Ti–O |
| 477.72 | A | 480.91 | 477.53 | 0.93 ± 0.75 | 0.29 | O 87%; stretches Ti–O |
| 481.37 | A | 485.52 | 480.71 | 1.33 ± 0.84 | 0.42 | O 89%; stretches Ti–O |
| 484.33 | A | 489.71 | 481.38 | 2.30 ± 0.45 | 0.72 | O 85%; stretches Ti–O |
| 486.38 | A | 490.15 | 486.05 | 1.13 ± 0.85 | 0.35 | O 91%; stretches Ti–O |
| 492.92 | A | 500.61 | 488.69 | 3.30 ± 0.63 | 1.01 | O 87%; stretches Ti–O |
| 496.72 | A | 502.50 | 493.55 | 2.48 ± 0.48 | 0.75 | O 90%; stretches Ti–O |
| 502.16 | A | 511.94 | 495.66 | 4.50 ± 0.46 | 1.35 | O 93%; stretches Ti–O |
| 506.83 | A | 517.47 | 498.44 | 5.26 ± 0.09 | 1.56 | O 94%; stretches Ti–O |
| 516.45 | A | 519.92 | 517.94 | 0.55 ± 1.34 | 0.16 | O 91%; stretches Ti–O |
| 519.29 | A | 525.29 | 515.08 | 2.82 ± 0.22 | 0.82 | O 90%; stretches Ti–O |
| 524.26 | A | 531.64 | 519.08 | 3.48 ± 0.26 | 1.00 | O 83%, Ti 17%; stretches Ti–O |
| 533.18 | A | 539.39 | 529.17 | 2.83 ± 0.33 | 0.80 | O 95%; stretches Ti–O |
| 534.65 | A | 536.31 | 535.67 | 0.18 ± 0.73 | 0.05 | O 86%; stretches Ti–O |
| 539.04 | A | 543.83 | 537.12 | 1.86 ± 0.62 | 0.52 | O 93%; stretches Ti–O |
| 541.89 | A | 543.36 | 544.02 | -0.18 ± 1.03 | -0.05 | O 90%; stretches Ti–O |
| 544.79 | A | 538.91 | 553.64 | -4.07 ± 1.26 | -1.13 | O 82%, Ti 17%; stretches Ti–O |
| 550.08 | A | 548.80 | 553.22 | -1.22 ± 0.65 | -0.33 | O 78%, Ti 22%; stretches Ti–O |
| 555.90 | A | 550.35 | 564.04 | -3.79 ± 1.12 | -1.03 | O 85%; stretches Ti–O |
| 561.38 | A | 557.21 | 567.90 | -2.96 ± 0.97 | -0.79 | O 79%, Ti 21%; stretches Ti–O |
| 565.24 | A | 559.05 | 573.79 | -4.08 ± 1.08 | -1.09 | O 80%, Ti 20%; stretches Ti–O |
| 728.08 | A | 737.66 | 721.87 | 4.37 ± 0.50 | 0.90 | O 92%; stretches Ti–O |
| 758.59 | A | 767.56 | 751.32 | 4.49 ± 0.01 | 0.89 | O 93%; stretches Ti–O |
| 766.54 | A | 774.01 | 761.12 | 3.57 ± 0.21 | 0.70 | O 94%; stretches Ti–O |
| 776.25 | A | 782.34 | 772.83 | 2.63 ± 0.48 | 0.51 | O 92%; stretches Ti–O |
| 789.16 | A | 798.49 | 782.62 | 4.39 ± 0.33 | 0.84 | O 94%; stretches Ti–O |
| 805.98 | A | 814.85 | 799.60 | 4.22 ± 0.27 | 0.79 | O 94%; stretches Ti–O |
| 816.96 | A | 827.54 | 809.16 | 5.09 ± 0.26 | 0.94 | O 96%; stretches Ti–O |
| 827.60 | A | 837.55 | 819.29 | 5.05 ± 0.07 | 0.92 | O 96%; stretches Ti–O |

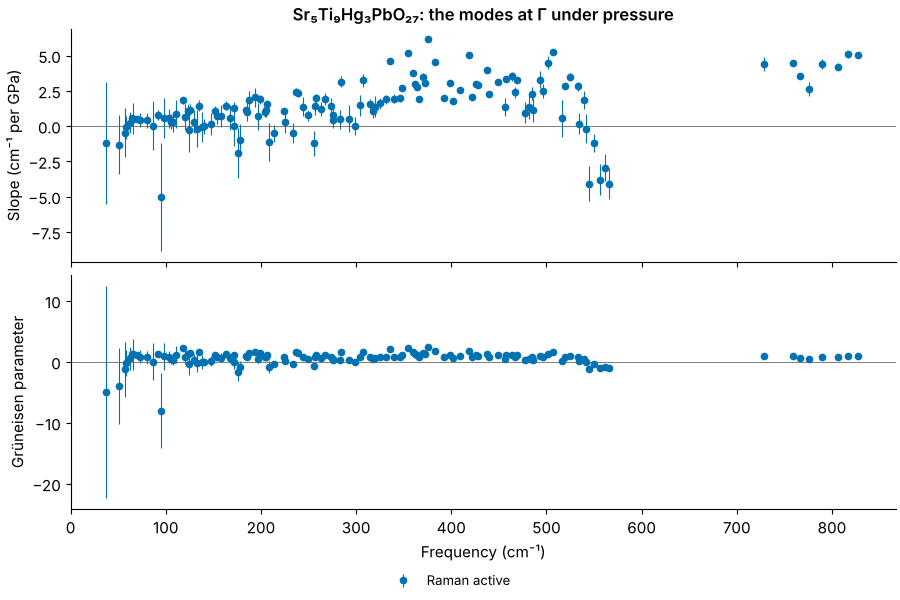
The slope with pressure (top) and the Grüneisen parameter (bottom) of each mode at Γ of ordering F3-13 (P1). An error bar is half the difference between the slopes from squeezing and from stretching.

The error bars are numerical, and rounded up. They leave out the functional's own error, which is usually the larger, and all effects of temperature.


```
Our DFT code, r²SCAN+rVV10, the forces in the squeezed cell: 45 atoms (P1 at rest), 5×3×2 k-points, 500 eV, 4 s (median of 271 runs) on one NVIDIA H100 GPU
Our DFT code, r²SCAN+rVV10, the forces in the stretched cell: 45 atoms (P1 at rest), 5×3×2 k-points, 500 eV, 4 s (median of 271 runs) on one NVIDIA H100 GPU
```

## Optical properties of Sr5Ti9Hg3PbO27 in polymorph F3

Values are weighted means over 2 orderings of this polymorph, ordering F3-13 (P1) (53%) and ordering F3-1 (P1) (42%), which together stand for 95% of its weight at 300 K. Each one's share includes the orderings that it stands for, which have no DFT of their own.

### Ordering F3-13 (P1)

#### Set-up

The cell has 45 atoms, and these vectors in Å, which fix the axes x, y and z and all fractional coordinates: a₁ = (5.4984, 0.0000, -0.0031); a₂ = (2.7423, 8.1991, -0.0119); a₃ = (0.0197, 0.1544, 11.7423). The ground state is that of r²SCAN+rVV10 in VASP, at 600 eV on a 3×2×2 mesh, with 396 valence electrons.

```
       N       E                     dE             d eps       ncg     rms          rms(c)
DAV:   1    -0.722471666200E+03   -0.72247E+03   -0.11635E+01  6968   0.235E+01    0.211E+01
DAV:   2    -0.722256788319E+03    0.21488E+00   -0.15487E+00  7040   0.122E+01    0.128E+01
DAV:   3    -0.722251623212E+03    0.51651E-02   -0.47042E-01  7168   0.641E+00    0.163E+00
DAV:   4    -0.722228650802E+03    0.22972E-01   -0.19759E-01  7272   0.327E+00    0.106E+00
DAV:   5    -0.722227430888E+03    0.12199E-02   -0.32823E-02  7224   0.110E+00    0.944E-01
DAV:   6    -0.722226993724E+03    0.43716E-03   -0.43360E-03  7360   0.396E-01    0.661E-01
DAV:   7    -0.722225858200E+03    0.11355E-02   -0.61746E-03  6968   0.383E-01    0.187E-01
DAV:   8    -0.722225853673E+03    0.45274E-05   -0.98385E-04  7128   0.241E-01    0.966E-02
DAV:   9    -0.722225871471E+03   -0.17798E-04   -0.28939E-04  6232   0.953E-02    0.565E-02
DAV:  10    -0.722225876231E+03   -0.47597E-05   -0.17270E-05  3072   0.463E-02
   1 F= -.72222588E+03 E0= -.72222588E+03  d E =-.176661E-38
```

Its density was then held while many empty bands were found on other meshes. ε₂ is the sum of the squared dipoles of all the vertical transitions at each energy, integrated by tetrahedra, and ε₁ follows from it by the Kramers–Kronig relation. This treats electrons and holes as independent, so it has no excitons, no local fields and no transitions that need a phonon. These are the optical run's main settings.

```
ENCUT = 600
NBANDS = 356
ISMEAR = -5
SIGMA = 0.03
METAGGA = R2SCAN
LUSE_VDW = True
BPARAM = 11.95
CPARAM = 0.0093
ICHARG = 11
LOPTICS = True
OMEGAMAX = 120
NEDOS = 12001
CSHIFT = 1e-06
```

#### Convergence

On the 3×2×2 mesh VASP's real part begins with the static tensor:

```
  frequency dependent      REAL DIELECTRIC FUNCTION (independent particle, no local field effects) density-density
     E(ev)        X           Y           Z          XY          YZ          ZX
    0.000000    5.982484    6.326556    5.874563    0.008001   -0.015894   -0.025031
```

On the 4×3×2 mesh VASP's real part begins with the static tensor:

```
  frequency dependent      REAL DIELECTRIC FUNCTION (independent particle, no local field effects) density-density
     E(ev)        X           Y           Z          XY          YZ          ZX
    0.000000    5.968424    6.320999    5.893238    0.002803   -0.014478   -0.023937
```

| Mesh | Distinct points | Bands | Complete to (eV) | Least direct gap (eV) | ε₁(0) along x | Along y | Along z | Mean |
| --- | --- | --- | --- | --- | --- | --- | --- | --- |
| 3×2×2 | 8 | 360 | 22.06 | 2.588 | 5.982 | 6.327 | 5.875 | 6.061 |
| 4×3×2 | 14 | 368 | 22.73 | 2.588 | 5.968 | 6.321 | 5.893 | 6.061 |

A run is complete up to its top band's lowest level, measured from the valence top. VASP rounds the number of bands up to suit its processors, so two meshes can have unlike numbers. The finer mesh is the one used from here on. As a check, the static limit was also summed directly from the dipoles at the mesh's points, as ε = 1 + (8π e²/V) Σ w r²/ΔE, where r² is the squared dipole as a mean over x, y and z, with e² = 14.400 eV Å, V = 529.37 Å³ and w each point's weight with its spins. That gives 6.069, against 6.061 from VASP. Up to 20 eV, where both runs are complete, this sum is 5.728 on the coarser mesh and 5.706 on the finer. The table shows how this sum and the oscillator strengths build up with the transitions' energy.

| Up to (eV) | ε₁(0) so far | Electrons' worth of strength |
| --- | --- | --- |
| 3 | 1.045 | 0.14 |
| 4 | 1.892 | 4.38 |
| 5 | 3.041 | 13.27 |
| 6 | 3.603 | 19.72 |
| 7 | 4.080 | 27.47 |
| 8 | 4.447 | 35.34 |
| 9 | 4.767 | 44.20 |
| 10 | 5.013 | 52.68 |
| 12 | 5.317 | 66.53 |
| 14 | 5.466 | 76.06 |
| 16 | 5.540 | 82.42 |
| 18 | 5.616 | 90.91 |
| 20 | 5.706 | 103.46 |
| 22 | 5.807 | 120.59 |
| 24 | 5.906 | 140.80 |
| 26 | 5.983 | 158.80 |
| 28 | 5.999 | 163.08 |
| 30 | 6.003 | 164.31 |
| all | 6.069 | 202.75 |

A complete set of bands would give about the cell's 396 electrons, so 193 are missing, all in transitions above 22.73 eV. One electron's strength at the energy ΔE adds (4π e² ħ²/mV)/ΔE² = 2.60 eV²/ΔE² to the static permittivity. So the permittivity here is too low, by at most 193 × 2.60/22.73² = 0.97, and by less as far as those transitions lie higher.

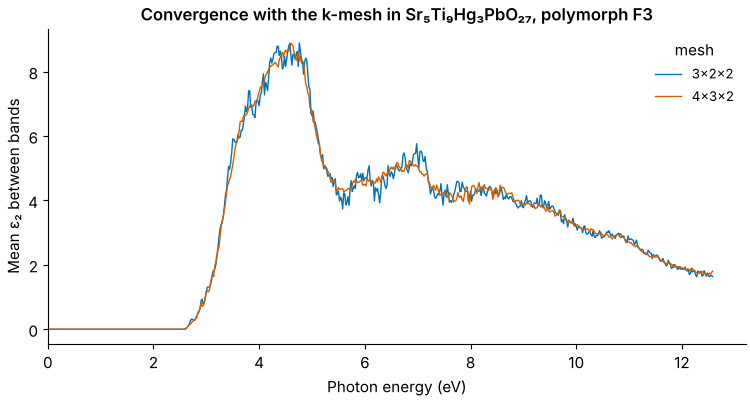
Ordering F3-13 (P1). The mean ε₂ of transitions between bands on each k-mesh, as calculated, with no shift and no further smoothing.

#### The gap

The band edges were sought on the finer mesh and in a further run at the held density, at Γ and at the band edges' own points. These are VASP's levels in eV round the gap, where the edges and the least direct gap lie.

```
 k-point     2 :       0.4000    0.3333    0.0000
  band No.  band energies     occupation
    197       5.1216      2.00000
    198       5.2129      2.00000
    199       7.9347      0.00000
    200       8.1381      0.00000
 k-point     1 :       0.0000    0.0000    0.5000
  band No.  band energies     occupation
    197       4.9617      2.00000
    198       4.9972      2.00000
    199       7.5857      0.00000
    200       7.8800      0.00000
```

So r²SCAN+rVV10 has the valence top at (0.4, 0.333, 0) and the conduction bottom at (0, 0, 0.5), and its gap is 7.5857 − 5.2129 = 2.373 eV. The least direct gap is 2.588 eV, at (0, 0, 0.5).

A semilocal functional tends to make gaps too narrow, so the levels were calculated again in the hybrid HSE06. A gap needs fewer k-points than a spectrum does. It was run at 500 eV on a 3×2×2 mesh, with the band edges' own points added at no weight where the mesh lacks them. r²SCAN was run first with the same settings and no rVV10, to give the starting orbitals and a gap to compare with.

```
 k-point     9 :       0.4000    0.3333    0.0000
  band No.  band energies     occupation
    197       5.1364      2.00000
    198       5.2272      2.00000
    199       7.9532      0.00000
    200       8.1586      0.00000
 k-point     5 :       0.0000    0.0000    0.5000
  band No.  band energies     occupation
    197       4.9781      2.00000
    198       5.0143      2.00000
    199       7.6153      0.00000
    200       7.8986      0.00000
```

Its gap is 7.6153 − 5.2272 = 2.388 eV, and its least direct gap among these few points 2.601 eV. The hybrid then took these settings and cycles.

```
ENCUT = 500
NBANDS = 240
GGA = PE
LHFCALC = True
HFSCREEN = 0.20787
PRECFOCK = Fast
```

```
       N       E                     dE             d eps       ncg     rms          rms(c)
DAV:   1    -0.457684711202E+03   -0.45768E+03   -0.94145E+00  7120   0.268E+01    0.767E+00
DAV:   2    -0.457534972544E+03    0.14974E+00   -0.73952E-01  8096   0.642E+00    0.881E+00
DAV:   3    -0.457425506566E+03    0.10947E+00   -0.26830E-01  7824   0.437E+00    0.882E+00
DAV:   4    -0.457414235049E+03    0.11272E-01   -0.77258E-02  8416   0.217E+00    0.743E+00
DAV:   5    -0.457405824089E+03    0.84110E-02   -0.21854E-02  7200   0.999E-01    0.583E+00
DAV:   6    -0.457403249968E+03    0.25741E-02   -0.87866E-03  6544   0.585E-01    0.446E+00
DAV:   7    -0.457402453696E+03    0.79627E-03   -0.14581E-03  3456   0.342E-01    0.336E+00
DAV:   8    -0.457402047347E+03    0.40635E-03   -0.13384E-03  3360   0.277E-01
   1 F= -.45740205E+03 E0= -.45740205E+03  d E =-.212082E-33
```

These are its levels at every point that was run.

```
 k-point     1 :       0.0000    0.0000    0.0000
  band No.  band energies     occupation
    197       4.2857      2.00000
    198       4.3761      2.00000
    199       8.0006      0.00000
    200       8.1812      0.00000
 k-point     2 :       0.3333    0.0000    0.0000
  band No.  band energies     occupation
    197       4.4298      2.00000
    198       4.5670      2.00000
    199       8.2971      0.00000
    200       8.4859      0.00000
 k-point     3 :       0.0000    0.5000    0.0000
  band No.  band energies     occupation
    197       4.4309      2.00000
    198       4.4551      2.00000
    199       8.2552      0.00000
    200       8.3920      0.00000
 k-point     4 :       0.3333    0.5000    0.0000
  band No.  band energies     occupation
    197       4.4613      2.00000
    198       4.6184      2.00000
    199       8.4015      0.00000
    200       8.5729      0.00000
 k-point     5 :       0.0000    0.0000    0.5000
  band No.  band energies     occupation
    197       4.3037      2.00000
    198       4.3778      2.00000
    199       7.9821      0.00000
    200       8.3422      0.00000
 k-point     6 :       0.3333    0.0000    0.5000
  band No.  band energies     occupation
    197       4.3998      2.00000
    198       4.5289      2.00000
    199       8.2378      0.00000
    200       8.5127      0.00000
 k-point     7 :       0.0000    0.5000    0.5000
  band No.  band energies     occupation
    197       4.4565      2.00000
    198       4.4835      2.00000
    199       8.2917      0.00000
    200       8.3823      0.00000
 k-point     8 :       0.3333    0.5000    0.5000
  band No.  band energies     occupation
    197       4.4057      2.00000
    198       4.6015      2.00000
    199       8.4355      0.00000
    200       8.5841      0.00000
 k-point     9 :       0.4000    0.3333    0.0000
  band No.  band energies     occupation
    197       4.4757      2.00000
    198       4.6876      2.00000
    199       8.3987      0.00000
    200       8.6146      0.00000
```

The valence top lies at (0.4, 0.333, 0) and the conduction bottom at (0, 0, 0.5), so the gap is 7.9821 − 4.6876 = 3.295 eV. Among these points the least direct gap is 3.604 eV, at (0, 0, 0.5). At the same settings the hybrid thus changes the gap by +0.906 eV. Those settings, with no rVV10, a lower cutoff and fewer points, take the gap from r²SCAN+rVV10's 2.373 to 2.388 eV, which no error bar here covers. Against the gap of the spectrum's own bands, HSE06's lies 3.2945 − 2.3728 = 0.9217 eV higher. Moving all their empty levels up by that puts their least direct gap at 2.588 + 0.922 = 3.51 eV.

For an error bar both were run again on a 2×2×1 mesh. First r²SCAN, then HSE06:

```
 k-point     4 :       0.5000    0.5000    0.0000
  band No.  band energies     occupation
    197       5.1524      2.00000
    198       5.2517      2.00000
    199       7.8994      0.00000
    200       8.2068      0.00000
 k-point     6 :       0.0000    0.0000    0.5000
  band No.  band energies     occupation
    197       4.9820      2.00000
    198       5.0200      2.00000
    199       7.6139      0.00000
    200       7.8984      0.00000
```

```
 k-point     4 :       0.5000    0.5000    0.0000
  band No.  band energies     occupation
    197       4.4857      2.00000
    198       4.7155      2.00000
    199       8.3422      0.00000
    200       8.6676      0.00000
 k-point     6 :       0.0000    0.0000    0.5000
  band No.  band energies     occupation
    197       4.3055      2.00000
    198       4.3814      2.00000
    199       7.9828      0.00000
    200       8.3454      0.00000
```

Here the gaps are 7.6139 − 5.2517 = 2.362 eV and 7.9828 − 4.7155 = 3.267 eV, so the hybrid's change is +0.905 eV. HSE06's gaps on the two meshes differ by |3.2945 − 3.2673| = 0.0272 eV.

Spin–orbit coupling was left out, since no p, d or f shell of arsenic or a heavier element makes up 5% of either band edge.

#### Which transitions are allowed

A transition's oscillator strength along an axis is f = ΔE |r|² / (ħ²/2m), with r the dipole between its two states, read from VASP's file WAVEDER. It is added up over degenerate levels, for one spin. ħ²/2m is 3.810 eV Å². Here and below, physical constants are CODATA's. V1 is the highest filled band and C1 the lowest empty one. Here a transition counts as allowed if f reaches 0.05 along some axis, as forbidden if it stays under 0.001, and as weak in between. These are the lowest at the points of the further run, among those from at most the 11 highest filled bands to at most the 7 lowest empty ones, with r²SCAN+rVV10's own energies.

At (0, 0, 0.5):

| ΔE (eV) | From | To | r² along x, y, z (Å²) | f along x | f along y | f along z | Kind |
| --- | --- | --- | --- | --- | --- | --- | --- |
| 2.588 | V1 (O p 88%) | C1 (Ti d 37%, Hg s 26% and O p 23%) | 0.0079, 0.0004, 0.0406 | 0.0054 | 0.0003 | 0.0276 | weak |
| 2.624 | V2 (O p 87%) | C1 (Ti d 37%, Hg s 26% and O p 23%) | 0.0390, 0.0149, 0.0070 | 0.0269 | 0.0103 | 0.0048 | weak |
| 2.697 | V3 (O p 86%) | C1 (Ti d 37%, Hg s 26% and O p 23%) | 0.0006, 0.0000, 0.0023 | 0.0004 | 0.0000 | 0.0016 | weak |
| 2.740 | V4 (O p 92%) | C1 (Ti d 37%, Hg s 26% and O p 23%) | 0.0007, 0.0025, 0.0008 | 0.0005 | 0.0018 | 0.0006 | weak |
| 2.775 | V5 (O p 88%) | C1 (Ti d 37%, Hg s 26% and O p 23%) | 0.1358, 0.0096, 0.0620 | 0.0989 | 0.0070 | 0.0452 | allowed |
| 2.838 | V6 (O p 89%) | C1 (Ti d 37%, Hg s 26% and O p 23%) | 0.0238, 0.0252, 0.0392 | 0.0178 | 0.0188 | 0.0292 | weak |
| 2.883 | V1 (O p 88%) | C2 (Ti d 92%) | 0.0225, 0.0103, 0.0283 | 0.0170 | 0.0078 | 0.0214 | weak |
| 2.884 | V7 (O p 90%) | C1 (Ti d 37%, Hg s 26% and O p 23%) | 0.0000, 0.0016, 0.0708 | 0.0000 | 0.0012 | 0.0536 | allowed |
| 2.918 | V2 (O p 87%) | C2 (Ti d 92%) | 0.0361, 0.0386, 0.0892 | 0.0276 | 0.0296 | 0.0684 | allowed |
| 2.946 | V1 (O p 88%) | C3 (Ti d 86%) | 0.0026, 0.0045, 0.0050 | 0.0020 | 0.0035 | 0.0039 | weak |
| 2.950 | V8 (O p 87%) | C1 (Ti d 37%, Hg s 26% and O p 23%) | 0.0085, 0.0104, 0.0869 | 0.0066 | 0.0081 | 0.0673 | allowed |
| 2.981 | V2 (O p 87%) | C3 (Ti d 86%) | 0.0056, 0.0004, 0.0645 | 0.0044 | 0.0003 | 0.0504 | allowed |

At (0.4, 0.333, 0):

| ΔE (eV) | From | To | r² along x, y, z (Å²) | f along x | f along y | f along z | Kind |
| --- | --- | --- | --- | --- | --- | --- | --- |
| 2.722 | V1 (O p 77% and Pb s 14%) | C1 (Ti d 90%) | 0.0094, 0.0017, 0.0010 | 0.0067 | 0.0012 | 0.0007 | weak |
| 2.813 | V2 (O p 85%) | C1 (Ti d 90%) | 0.0335, 0.0687, 0.0116 | 0.0248 | 0.0507 | 0.0085 | allowed |
| 2.925 | V1 (O p 77% and Pb s 14%) | C2 (Ti d 72%, O p 12% and Hg s 11%) | 0.0064, 0.0100, 0.0085 | 0.0049 | 0.0076 | 0.0065 | weak |
| 2.969 | V1 (O p 77% and Pb s 14%) | C3 (Ti d 83%) | 0.0180, 0.0007, 0.0228 | 0.0140 | 0.0006 | 0.0177 | weak |
| 3.013 | V3 (O p 80%) | C1 (Ti d 90%) | 0.0342, 0.0316, 0.0370 | 0.0270 | 0.0250 | 0.0292 | weak |
| 3.016 | V2 (O p 85%) | C2 (Ti d 72%, O p 12% and Hg s 11%) | 0.0180, 0.0027, 0.0058 | 0.0142 | 0.0022 | 0.0046 | weak |
| 3.027 | V1 (O p 77% and Pb s 14%) | C4 (Ti d 75%, O p 12% and Hg s 10%) | 0.0062, 0.0170, 0.0070 | 0.0049 | 0.0135 | 0.0056 | weak |
| 3.061 | V2 (O p 85%) | C3 (Ti d 83%) | 0.0028, 0.0125, 0.0024 | 0.0022 | 0.0100 | 0.0019 | weak |
| 3.064 | V4 (O p 88%) | C1 (Ti d 90%) | 0.0029, 0.0122, 0.0063 | 0.0023 | 0.0098 | 0.0051 | weak |
| 3.119 | V2 (O p 85%) | C4 (Ti d 75%, O p 12% and Hg s 10%) | 0.0053, 0.0020, 0.0203 | 0.0043 | 0.0016 | 0.0166 | weak |
| 3.185 | V1 (O p 77% and Pb s 14%) | C5 (Ti d 66%, O p 16% and Hg s 13%) | 0.0023, 0.0220, 0.0045 | 0.0020 | 0.0184 | 0.0038 | weak |
| 3.196 | V5 (O p 90%) | C1 (Ti d 90%) | 0.0039, 0.0252, 0.0071 | 0.0032 | 0.0211 | 0.0060 | weak |

At Γ:

| ΔE (eV) | From | To | r² along x, y, z (Å²) | f along x | f along y | f along z | Kind |
| --- | --- | --- | --- | --- | --- | --- | --- |
| 2.606 | V1 (O p 90%) | C1 (Hg s 31%, O p 27% and Ti d 25%) | 0.0078, 0.0000, 0.0099 | 0.0053 | 0.0000 | 0.0068 | weak |
| 2.680 | V2 (O p 82%) | C1 (Hg s 31%, O p 27% and Ti d 25%) | 0.0540, 0.0158, 0.0241 | 0.0380 | 0.0111 | 0.0170 | weak |
| 2.713 | V3 (O p 90%) | C1 (Hg s 31%, O p 27% and Ti d 25%) | 0.0183, 0.0228, 0.0047 | 0.0131 | 0.0163 | 0.0034 | weak |
| 2.726 | V4 (O p 92%) | C1 (Hg s 31%, O p 27% and Ti d 25%) | 0.1062, 0.0000, 0.0102 | 0.0760 | 0.0000 | 0.0073 | allowed |
| 2.736 | V1 (O p 90%) | C2 (Ti d 93%) | 0.0050, 0.0003, 0.0011 | 0.0036 | 0.0002 | 0.0008 | weak |
| 2.779 | V5 (O p 93%) | C1 (Hg s 31%, O p 27% and Ti d 25%) | 0.0024, 0.0039, 0.0087 | 0.0017 | 0.0028 | 0.0063 | weak |
| 2.810 | V2 (O p 82%) | C2 (Ti d 93%) | 0.0046, 0.0007, 0.0059 | 0.0034 | 0.0005 | 0.0043 | weak |
| 2.817 | V1 (O p 90%) | C3 (Ti d 91%) | 0.0000, 0.0001, 0.0032 | 0.0000 | 0.0001 | 0.0024 | weak |
| 2.821 | V6 (O p 93%) | C1 (Hg s 31%, O p 27% and Ti d 25%) | 0.0211, 0.0017, 0.0439 | 0.0157 | 0.0013 | 0.0325 | weak |
| 2.844 | V3 (O p 90%) | C2 (Ti d 93%) | 0.0136, 0.0380, 0.0004 | 0.0101 | 0.0283 | 0.0003 | weak |
| 2.857 | V4 (O p 92%) | C2 (Ti d 93%) | 0.0016, 0.1022, 0.0053 | 0.0012 | 0.0766 | 0.0040 | allowed |
| 2.872 | V7 (O p 88%) | C1 (Hg s 31%, O p 27% and Ti d 25%) | 0.0018, 0.0557, 0.0000 | 0.0014 | 0.0420 | 0.0000 | weak |

The lowest transition, at (0, 0, 0.5), goes from O p 88% to Ti d 37%, Hg s 26% and O p 23%. It is weak, with f = 0.028 along z. The lowest allowed one at the points listed lies 0.138 eV higher, at Γ.

#### The spectrum

These are rows of VASP's imaginary part, every 0.1 eV and then every 0.5, on the 4×3×2 mesh, from just under the gap, before any shift.

```
  frequency dependent IMAGINARY DIELECTRIC FUNCTION (independent particle, no local field effects) density-density
     E(ev)      X         Y         Z        XY        YZ        ZX
    2.300000    0.000000    0.000000    0.000000    0.000000    0.000000    0.000000
    2.400000    0.000000    0.000000    0.000000    0.000000    0.000000    0.000000
    2.500000    0.000000    0.000000    0.000000    0.000000    0.000000    0.000000
    2.600000    0.004644    0.002570    0.008740   -0.000784    0.000651    0.001808
    2.700000    0.181131    0.158589    0.152478   -0.026433   -0.002825   -0.008345
    2.800000    0.374651    0.296009    0.297903   -0.033610   -0.000250   -0.063253
    2.900000    0.830079    0.773698    1.085730   -0.003269   -0.133204   -0.242120
    3.000000    0.996179    1.146200    1.262923   -0.068879   -0.182951    0.042119
    3.100000    1.606889    1.647300    1.621463    0.010162    0.046045   -0.268238
    3.200000    2.409578    2.623566    1.939062    0.028730    0.049402   -0.350477
    3.300000    3.428306    3.518965    3.108887   -0.078955    0.409376   -0.468745
    3.400000    4.578627    4.562137    4.231373    0.488448    0.388160   -0.640808
    3.500000    5.191869    5.338917    4.781559    0.397260    0.336824   -0.697103
    3.600000    5.954429    6.034410    5.694482   -0.005989    0.203788   -0.377724
    3.700000    6.307165    6.897032    6.671234   -0.083756    0.241172   -0.369886
    3.800000    6.395062    7.321540    6.774622   -0.052760    0.028701   -0.032251
    3.900000    6.245654    7.760753    6.791189    0.173939    0.131930    0.072545
    4.000000    6.647509    8.205549    7.141293    0.224166   -0.030243    0.034868
    4.100000    7.230690    8.590994    7.359257   -0.082603   -0.078492   -0.056481
    4.200000    7.784166    9.123596    7.454043   -0.095502    0.286724   -0.236868
    4.300000    7.877929    9.424927    7.701846   -0.053557    0.379480   -0.055057
    4.400000    7.712250    9.764088    7.849585    0.144360    0.077868   -0.019399
    4.500000    7.707458   10.331595    7.998325    0.159469   -0.079493    0.039082
    4.600000    7.974765   10.403148    8.269078   -0.062396   -0.261994    0.197958
    4.700000    7.959113    9.729706    7.214926   -0.190606   -0.399496    0.326932
    4.800000    7.850647    9.279718    7.351560   -0.116665    0.019778    0.071919
    4.900000    7.629661    7.998571    7.041016   -0.174056   -0.330534    0.301876
    5.000000    7.255218    6.844417    6.161967   -0.208458   -0.568795    0.342900
    5.100000    6.224887    6.163873    5.240941    0.018745   -0.451108    0.468219
    5.200000    5.619360    5.497125    4.583096   -0.184771   -0.423598    0.057426
    5.300000    4.940062    5.271277    4.399570   -0.165253   -0.305263    0.214680
    5.400000    4.868546    4.866167    4.081053    0.002890   -0.253098   -0.033646
    5.500000    4.823102    4.544651    3.892096   -0.183674   -0.301847   -0.048770
    5.600000    5.183697    4.016782    3.584355   -0.076085   -0.455509   -0.218712
    5.700000    4.734202    4.240454    4.187460   -0.145742   -0.200903   -0.163455
    5.800000    4.861409    4.478550    4.275961   -0.121162   -0.315472   -0.248936
    5.900000    4.628735    4.681364    4.475887   -0.059731   -0.222743   -0.093956
    6.000000    4.309247    4.628674    4.505188    0.048877   -0.290073   -0.089660
    6.100000    4.643911    5.000556    4.604139    0.159304   -0.387730   -0.054514
    6.200000    4.637419    4.642191    4.200533    0.236064   -0.218319    0.111968
    6.300000    4.608332    4.966886    4.026064    0.067412   -0.352273   -0.004844
    6.400000    4.691698    5.333953    4.149380   -0.263989   -0.302142   -0.090735
    6.500000    4.568997    6.110764    4.512875   -0.325418   -0.308944   -0.092161
    6.600000    4.780046    6.226830    4.518189   -0.329009    0.015550    0.069102
    6.700000    4.671266    5.571910    4.449799   -0.226359    0.233747    0.262799
    6.800000    4.846201    5.516801    4.951514   -0.089529    0.227009    0.384719
    6.900000    4.729175    5.472395    5.225128    0.084260    0.226687    0.335609
    7.000000    4.802110    5.473677    4.861729    0.065161    0.203255    0.334064
    7.100000    4.122308    5.192073    5.033336    0.002403   -0.057074    0.263063
    7.200000    4.036040    5.116361    4.602080    0.065848   -0.154900    0.248473
    7.300000    3.891811    5.061579    4.448661    0.242795   -0.030635    0.059879
    7.400000    4.099301    4.627412    4.049403    0.188930    0.052393    0.005473
    7.500000    3.951311    4.733764    4.063348    0.100657    0.081483    0.090497
    7.600000    4.051551    4.526120    4.245935    0.036579   -0.205735    0.158074
    7.700000    3.799266    4.309053    3.961853    0.177398    0.040456    0.079406
    7.800000    4.034223    4.408261    3.782163    0.041037    0.066490    0.161387
    7.900000    4.071826    4.565546    4.286257    0.223541    0.043546    0.087847
    8.000000    4.026419    4.365860    4.049585    0.110449    0.050565    0.139419
    8.100000    4.012961    4.536675    4.490325    0.035020    0.050934    0.055983
    8.200000    4.217052    4.844861    4.384155   -0.036701   -0.105891    0.255936
    8.300000    4.299319    4.534988    4.275289    0.129063   -0.002776   -0.008513
    8.400000    4.629741    4.411920    4.174447    0.161821    0.162011    0.075190
    8.500000    4.398777    4.120765    4.191359    0.059565    0.144140    0.234523
    8.600000    4.650722    4.396654    4.223679   -0.054898   -0.009276    0.266354
    8.700000    4.337332    4.073718    4.187762    0.002304    0.004409    0.262562
    8.800000    4.163921    3.788713    4.377238   -0.018445    0.055552    0.072516
    8.900000    4.014654    3.767216    4.301627   -0.048632   -0.000983    0.063272
    9.000000    3.886873    3.512904    4.291170    0.223120   -0.102129    0.079980
    9.100000    3.809095    3.725277    4.159658    0.019255    0.025436    0.110412
    9.200000    3.690942    3.797107    4.081529   -0.018490    0.009081    0.027986
    9.300000    3.850683    3.812753    4.092921   -0.095206    0.024621   -0.083791
    9.400000    3.801327    3.670850    3.788892   -0.090051   -0.019410    0.025976
    9.500000    3.617545    3.385113    3.866756    0.120171   -0.049473   -0.107417
    9.600000    3.435669    3.309272    3.743225    0.148804    0.024618   -0.105330
    9.700000    3.766944    3.549841    3.842149    0.121316    0.227231   -0.083223
    9.800000    3.470587    3.315726    3.548487    0.016681    0.036441    0.018259
    9.900000    3.622522    3.041159    3.298920   -0.076453    0.069237   -0.105588
   10.000000    3.302430    3.147117    3.275078   -0.057571    0.050940   -0.049390
   10.100000    3.138306    2.877313    3.270772   -0.046824    0.009244   -0.034543
   10.200000    3.089127    2.976081    3.259714   -0.141231    0.053588   -0.014382
   10.300000    3.021616    2.998699    3.210237    0.019848    0.159516    0.057527
   10.400000    3.001122    2.785247    3.108716   -0.070467    0.015292    0.032391
   10.500000    3.030224    2.679938    3.112046   -0.014668   -0.000742   -0.012668
   10.600000    2.927560    2.673589    3.192156    0.064104   -0.058788   -0.138765
   10.700000    2.901712    2.602364    3.072979    0.033977    0.145819   -0.165851
   10.800000    2.909349    2.741138    3.297092    0.053426    0.373729   -0.056315
   10.900000    2.820257    2.771702    2.995477   -0.057672    0.208808   -0.064668
   11.000000    2.751446    2.650854    2.783366   -0.011098    0.195785   -0.062660
   11.100000    2.583157    2.512206    2.630492    0.076337    0.148134   -0.072333
   11.200000    2.594132    2.492243    2.512252    0.002450    0.103242   -0.017066
   11.300000    2.417069    2.330370    2.403325    0.013187    0.107557   -0.035133
   11.400000    2.199938    2.250307    2.231659   -0.020209    0.000150   -0.033413
   11.500000    2.178177    2.411466    2.188110   -0.086233    0.072664   -0.045048
   11.600000    2.164921    2.223937    2.010252   -0.020342    0.048851   -0.030132
   11.700000    2.028328    2.054837    1.945512   -0.045701    0.045799    0.008042
   11.800000    2.134732    1.940695    1.987762   -0.028329   -0.034727    0.005509
   11.900000    1.953796    1.908051    1.878055   -0.003281   -0.077927   -0.025951
   12.000000    1.881343    1.852425    1.794114   -0.041688   -0.063984    0.016656
   12.100000    1.926249    1.908552    1.817110    0.017764   -0.049907   -0.000853
   12.200000    1.992888    1.878122    1.775819    0.075073    0.011634   -0.037325
   12.300000    1.823231    1.775057    1.556774   -0.013906   -0.046090    0.004442
   12.400000    1.904235    1.721548    1.691100   -0.051079    0.061404    0.051391
   12.500000    1.781183    1.678655    1.612747    0.004550    0.002347    0.005953
   13.000000    1.752183    1.438725    1.457856   -0.024953   -0.011364   -0.040775
   13.500000    1.301095    1.226729    1.213767   -0.031011   -0.022499    0.048534
   14.000000    0.939471    0.930934    0.957954    0.013715    0.010142    0.007896
   14.500000    0.810256    0.804706    0.901410   -0.010200    0.023540   -0.017953
   15.000000    0.793550    0.818802    0.838678   -0.013797    0.036789    0.001392
   15.500000    0.919981    0.801969    0.892257   -0.011725    0.013946    0.015105
   16.000000    0.919345    0.846397    0.914365   -0.025322    0.014871   -0.013677
   16.500000    1.013441    0.872791    1.062671    0.028082   -0.032750   -0.009263
   17.000000    1.039475    0.891138    1.014555   -0.026076   -0.008996    0.030677
   17.500000    1.101118    1.049801    1.044078    0.036884    0.053755    0.015360
   18.000000    1.187558    1.068397    1.123026   -0.055525    0.030373    0.020215
   18.500000    1.166164    1.255091    1.183185   -0.058060    0.010577   -0.017082
   19.000000    1.296496    1.373619    1.379014    0.014738    0.033136   -0.010896
   19.500000    1.439511    1.443644    1.517653    0.033082    0.009049   -0.038909
   20.000000    1.451778    1.521002    1.496121   -0.036228   -0.015408   -0.008410
   20.500000    1.565528    1.517790    1.536599    0.053886    0.015050   -0.036616
   21.000000    1.791308    1.646559    1.713699    0.054059   -0.017228   -0.049503
   21.500000    1.980516    1.764733    1.957477   -0.043431   -0.018498    0.017103
   22.000000    1.750334    1.597682    1.612695    0.066149   -0.043739   -0.071231
   22.500000    1.600398    1.817034    1.537151   -0.035710    0.063244    0.024740
```

Every transition under 30 eV was moved up by the 0.922 eV that brings the gap to HSE06's, with its dipole kept, and ε₁ was found again. That takes the mean static permittivity from 6.06 to 5.39, with principal values from 5.25 to 5.61.

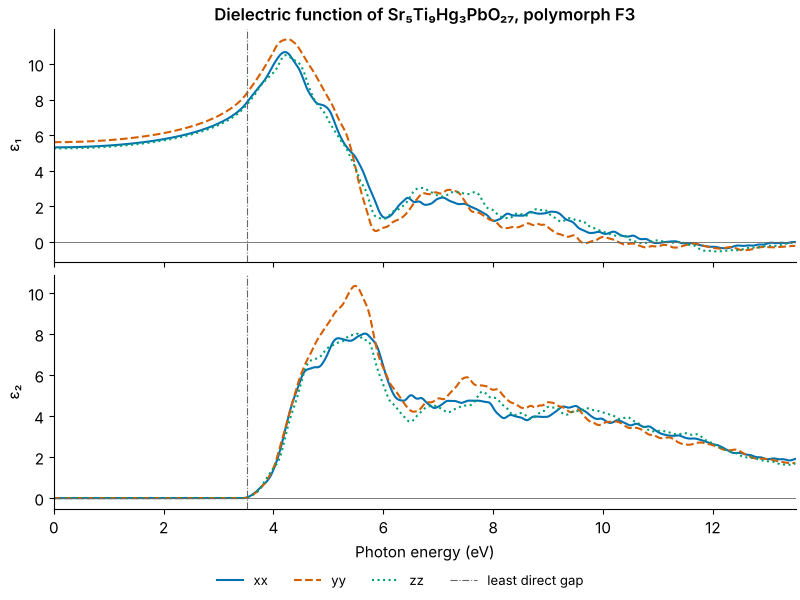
Ordering F3-13 (P1). The real (top) and imaginary (bottom) diagonal parts of the dielectric tensor from independent transitions in r²SCAN+rVV10, moved up by 0.92 eV to HSE06's gap, smoothed by 0.05 eV.

The table gives the tensor that results, in the axes above, each value as a mean over 0.02 eV. The complex index is n + ik = √ε, the absorption coefficient is α = 4πk/λ, and the reflectance face on is |(√ε − 1)/(√ε + 1)|². In the table n, k and α are those of the mean of the tensor's diagonal, and R is the mean over its three principal polarisations.

| Energy (eV) | ε₁ xx | ε₁ yy | ε₁ zz | ε₁ xy | ε₁ xz | ε₁ yz | ε₂ xx | ε₂ yy | ε₂ zz | ε₂ xy | ε₂ xz | ε₂ yz | n | k | α (1/µm) | R (%) |
| --- | --- | --- | --- | --- | --- | --- | --- | --- | --- | --- | --- | --- | --- | --- | --- | --- |
| 0.0 | 5.31 | 5.61 | 5.25 | 0.00 | -0.02 | -0.01 | 0.00 | 0.00 | 0.00 | 0.00 | 0.00 | 0.00 | 2.322 | 0.000 | 0.00 | 15.8 |
| 0.5 | 5.34 | 5.63 | 5.28 | 0.00 | -0.02 | -0.01 | 0.00 | 0.00 | 0.00 | 0.00 | 0.00 | 0.00 | 2.327 | 0.000 | 0.00 | 15.9 |
| 1.0 | 5.42 | 5.72 | 5.35 | 0.00 | -0.02 | -0.01 | 0.00 | 0.00 | 0.00 | 0.00 | 0.00 | 0.00 | 2.344 | 0.000 | 0.00 | 16.2 |
| 1.5 | 5.56 | 5.87 | 5.49 | 0.00 | -0.02 | -0.01 | 0.00 | 0.00 | 0.00 | 0.00 | 0.00 | 0.00 | 2.375 | 0.000 | 0.00 | 16.6 |
| 2.0 | 5.77 | 6.11 | 5.70 | 0.00 | -0.03 | -0.01 | 0.00 | 0.00 | 0.00 | 0.00 | 0.00 | 0.00 | 2.421 | 0.000 | 0.00 | 17.3 |
| 2.5 | 6.11 | 6.49 | 6.03 | 0.00 | -0.04 | -0.01 | 0.00 | 0.00 | 0.00 | 0.00 | 0.00 | 0.00 | 2.492 | 0.000 | 0.00 | 18.3 |
| 2.6 | 6.20 | 6.58 | 6.12 | 0.00 | -0.04 | -0.01 | 0.00 | 0.00 | 0.00 | 0.00 | 0.00 | 0.00 | 2.510 | 0.000 | 0.00 | 18.5 |
| 2.7 | 6.30 | 6.69 | 6.21 | 0.01 | -0.04 | -0.01 | 0.00 | 0.00 | 0.00 | 0.00 | 0.00 | 0.00 | 2.530 | 0.000 | 0.00 | 18.8 |
| 2.8 | 6.41 | 6.81 | 6.32 | 0.01 | -0.04 | -0.01 | 0.00 | 0.00 | 0.00 | 0.00 | 0.00 | 0.00 | 2.552 | 0.000 | 0.00 | 19.1 |
| 2.9 | 6.53 | 6.94 | 6.44 | 0.01 | -0.05 | -0.01 | 0.00 | 0.00 | 0.00 | 0.00 | 0.00 | 0.00 | 2.576 | 0.000 | 0.00 | 19.4 |
| 3.0 | 6.66 | 7.09 | 6.57 | 0.01 | -0.05 | -0.01 | 0.00 | 0.00 | 0.00 | 0.00 | 0.00 | 0.00 | 2.602 | 0.000 | 0.00 | 19.8 |
| 3.1 | 6.81 | 7.26 | 6.72 | 0.01 | -0.06 | -0.01 | 0.00 | 0.00 | 0.00 | 0.00 | 0.00 | 0.00 | 2.632 | 0.000 | 0.00 | 20.2 |
| 3.2 | 6.99 | 7.45 | 6.89 | 0.01 | -0.07 | -0.01 | 0.00 | 0.00 | 0.00 | 0.00 | 0.00 | 0.00 | 2.666 | 0.000 | 0.00 | 20.6 |
| 3.3 | 7.19 | 7.67 | 7.09 | 0.01 | -0.08 | -0.01 | 0.00 | 0.00 | 0.00 | 0.00 | 0.00 | 0.00 | 2.705 | 0.000 | 0.00 | 21.2 |
| 3.4 | 7.44 | 7.93 | 7.33 | 0.01 | -0.09 | -0.01 | 0.00 | 0.00 | 0.00 | 0.00 | 0.00 | 0.00 | 2.751 | 0.000 | 0.00 | 21.8 |
| 3.5 | 7.76 | 8.27 | 7.65 | 0.00 | -0.10 | -0.01 | 0.00 | 0.00 | 0.00 | 0.00 | 0.00 | 0.00 | 2.810 | 0.000 | 0.00 | 22.6 |
| 3.6 | 8.19 | 8.73 | 8.02 | 0.00 | -0.15 | -0.02 | 0.15 | 0.12 | 0.14 | -0.03 | 0.00 | 0.01 | 2.883 | 0.024 | 0.86 | 23.5 |
| 3.7 | 8.56 | 9.13 | 8.45 | 0.01 | -0.18 | -0.03 | 0.33 | 0.28 | 0.26 | -0.03 | -0.04 | 0.01 | 2.952 | 0.049 | 1.85 | 24.4 |
| 3.8 | 8.96 | 9.64 | 9.03 | 0.13 | -0.26 | -0.03 | 0.63 | 0.59 | 0.68 | -0.05 | -0.10 | -0.11 | 3.037 | 0.104 | 4.02 | 25.5 |
| 3.9 | 9.45 | 10.26 | 9.32 | 0.02 | -0.10 | 0.07 | 0.89 | 0.97 | 1.12 | -0.01 | -0.04 | -0.17 | 3.115 | 0.160 | 6.30 | 26.5 |
| 4.0 | 10.05 | 10.75 | 9.57 | 0.08 | -0.40 | 0.27 | 1.38 | 1.38 | 1.48 | 0.03 | -0.21 | -0.02 | 3.189 | 0.221 | 8.97 | 27.5 |
| 4.1 | 10.50 | 11.25 | 9.99 | 0.11 | -0.26 | 0.17 | 2.09 | 2.37 | 1.77 | 0.07 | -0.32 | 0.08 | 3.268 | 0.318 | 13.23 | 28.6 |
| 4.2 | 10.74 | 11.42 | 10.60 | 0.12 | -0.25 | 0.36 | 3.22 | 3.38 | 2.92 | -0.11 | -0.42 | 0.31 | 3.339 | 0.475 | 20.23 | 29.9 |
| 4.3 | 10.57 | 11.49 | 10.50 | 0.30 | -0.08 | 0.02 | 4.34 | 4.27 | 3.95 | 0.40 | -0.63 | 0.37 | 3.353 | 0.624 | 27.21 | 30.7 |
| 4.4 | 10.05 | 11.19 | 10.21 | -0.24 | 0.10 | -0.05 | 5.06 | 5.08 | 4.60 | 0.51 | -0.66 | 0.31 | 3.321 | 0.740 | 33.01 | 30.9 |
| 4.5 | 9.52 | 10.60 | 9.91 | -0.40 | 0.36 | -0.28 | 5.85 | 6.05 | 5.55 | 0.07 | -0.38 | 0.29 | 3.285 | 0.885 | 40.38 | 31.4 |
| 4.6 | 8.61 | 10.19 | 9.09 | -0.15 | 0.41 | -0.18 | 6.21 | 6.63 | 6.51 | -0.11 | -0.41 | 0.16 | 3.211 | 1.004 | 46.83 | 31.5 |
| 4.7 | 8.17 | 9.80 | 8.23 | -0.03 | 0.60 | -0.27 | 6.30 | 7.14 | 6.76 | -0.05 | -0.09 | 0.09 | 3.143 | 1.071 | 51.02 | 31.3 |
| 4.8 | 7.65 | 9.13 | 7.72 | 0.17 | 0.40 | -0.05 | 6.28 | 7.69 | 6.82 | 0.06 | 0.05 | -0.03 | 3.072 | 1.128 | 54.87 | 31.1 |
| 4.9 | 7.74 | 8.70 | 7.50 | -0.05 | 0.16 | -0.35 | 6.58 | 8.19 | 6.99 | 0.15 | 0.11 | 0.06 | 3.063 | 1.184 | 58.82 | 31.5 |
| 5.0 | 7.55 | 8.11 | 6.82 | -0.26 | 0.12 | 0.00 | 7.05 | 8.47 | 7.33 | -0.01 | -0.01 | -0.20 | 3.015 | 1.264 | 64.03 | 31.9 |
| 5.1 | 6.83 | 7.55 | 6.31 | -0.06 | 0.17 | -0.06 | 7.73 | 9.03 | 7.47 | -0.11 | -0.19 | 0.29 | 2.959 | 1.365 | 70.55 | 32.5 |
| 5.2 | 6.02 | 6.84 | 5.81 | 0.01 | 0.28 | -0.29 | 7.76 | 9.28 | 7.69 | -0.03 | -0.02 | 0.34 | 2.877 | 1.433 | 75.52 | 32.6 |
| 5.3 | 5.50 | 6.41 | 5.54 | 0.02 | 0.35 | -0.47 | 7.77 | 9.58 | 7.70 | 0.16 | 0.03 | 0.12 | 2.827 | 1.476 | 79.29 | 32.7 |
| 5.4 | 5.11 | 5.48 | 4.78 | -0.12 | 0.41 | -0.56 | 7.68 | 10.04 | 8.08 | 0.19 | 0.02 | -0.03 | 2.751 | 1.563 | 85.55 | 33.3 |
| 5.5 | 4.84 | 4.08 | 4.36 | -0.26 | 0.30 | -0.45 | 7.87 | 10.41 | 7.97 | -0.04 | 0.20 | -0.21 | 2.668 | 1.640 | 91.40 | 33.8 |
| 5.6 | 4.22 | 2.68 | 3.06 | -0.25 | 0.26 | -0.14 | 7.97 | 10.06 | 7.57 | -0.10 | 0.26 | -0.39 | 2.498 | 1.708 | 96.96 | 34.0 |
| 5.7 | 3.40 | 1.89 | 2.69 | -0.15 | 0.00 | -0.23 | 8.20 | 9.42 | 7.79 | -0.13 | 0.19 | 0.09 | 2.402 | 1.763 | 101.87 | 34.6 |
| 5.8 | 2.64 | 0.66 | 1.50 | -0.06 | 0.05 | -0.50 | 7.71 | 8.14 | 7.14 | -0.10 | 0.40 | -0.23 | 2.171 | 1.765 | 103.73 | 34.2 |
| 5.9 | 1.86 | 0.62 | 1.49 | -0.06 | 0.18 | -0.46 | 7.36 | 6.99 | 6.24 | -0.24 | 0.20 | -0.47 | 2.039 | 1.683 | 100.62 | 32.5 |
| 6.0 | 1.30 | 0.82 | 1.22 | -0.10 | 0.07 | -0.09 | 6.36 | 6.39 | 5.48 | 0.05 | 0.37 | -0.53 | 1.909 | 1.591 | 96.76 | 30.5 |
| 6.1 | 1.41 | 0.84 | 1.34 | -0.18 | -0.36 | -0.11 | 5.53 | 5.64 | 4.61 | -0.07 | 0.29 | -0.34 | 1.815 | 1.449 | 89.56 | 27.5 |
| 6.2 | 1.79 | 1.21 | 1.72 | 0.13 | -0.13 | 0.05 | 4.90 | 5.42 | 4.64 | -0.26 | 0.23 | -0.35 | 1.845 | 1.352 | 84.96 | 25.6 |
| 6.3 | 2.25 | 1.33 | 1.91 | 0.00 | -0.35 | -0.09 | 4.74 | 4.96 | 4.12 | 0.00 | 0.11 | -0.20 | 1.842 | 1.250 | 79.81 | 23.6 |
| 6.4 | 2.52 | 1.58 | 2.09 | -0.10 | -0.20 | -0.08 | 4.58 | 4.39 | 3.86 | -0.14 | -0.04 | -0.29 | 1.846 | 1.159 | 75.20 | 21.9 |
| 6.5 | 2.43 | 1.83 | 2.55 | 0.08 | -0.18 | 0.05 | 5.14 | 4.21 | 3.75 | -0.12 | -0.16 | -0.49 | 1.896 | 1.152 | 75.88 | 21.8 |
| 6.6 | 2.22 | 2.35 | 3.05 | -0.04 | -0.05 | 0.18 | 4.71 | 4.31 | 4.05 | -0.13 | -0.17 | -0.22 | 1.947 | 1.119 | 74.86 | 21.7 |
| 6.7 | 2.16 | 2.83 | 3.10 | 0.14 | 0.03 | 0.05 | 5.10 | 4.44 | 4.22 | -0.20 | -0.28 | -0.28 | 2.003 | 1.146 | 77.79 | 22.5 |
| 6.8 | 2.17 | 2.66 | 2.91 | 0.10 | 0.15 | 0.12 | 4.54 | 4.72 | 4.43 | -0.06 | -0.11 | -0.24 | 1.977 | 1.154 | 79.53 | 22.5 |
| 6.9 | 2.17 | 2.77 | 2.75 | 0.15 | 0.13 | 0.09 | 4.30 | 4.67 | 4.52 | 0.01 | -0.09 | -0.29 | 1.967 | 1.143 | 79.95 | 22.2 |
| 7.0 | 2.45 | 2.75 | 2.58 | 0.08 | 0.17 | 0.00 | 4.42 | 4.91 | 4.45 | 0.16 | -0.04 | -0.24 | 1.984 | 1.158 | 82.18 | 22.5 |
| 7.1 | 2.56 | 2.74 | 2.56 | -0.06 | 0.21 | 0.22 | 4.66 | 4.70 | 4.27 | 0.28 | 0.04 | -0.26 | 1.983 | 1.146 | 82.45 | 22.3 |
| 7.2 | 2.21 | 2.86 | 2.68 | -0.23 | 0.01 | 0.13 | 4.79 | 5.18 | 4.05 | 0.08 | 0.08 | -0.29 | 1.991 | 1.174 | 85.67 | 22.9 |
| 7.3 | 2.18 | 2.83 | 2.63 | -0.21 | 0.12 | 0.34 | 4.77 | 5.33 | 4.32 | -0.30 | -0.13 | -0.36 | 1.999 | 1.203 | 89.02 | 23.4 |
| 7.4 | 2.07 | 2.88 | 2.76 | -0.03 | 0.23 | 0.45 | 4.56 | 5.93 | 4.43 | -0.40 | -0.12 | -0.33 | 2.021 | 1.231 | 92.32 | 24.0 |
| 7.5 | 2.18 | 2.38 | 2.70 | 0.09 | 0.40 | 0.66 | 4.69 | 5.80 | 4.41 | -0.28 | 0.00 | -0.03 | 1.993 | 1.245 | 94.67 | 24.3 |
| 7.6 | 1.92 | 1.63 | 2.66 | 0.20 | 0.43 | 0.38 | 4.74 | 5.70 | 4.50 | -0.20 | 0.19 | 0.27 | 1.932 | 1.289 | 99.31 | 24.8 |
| 7.7 | 1.86 | 1.71 | 2.82 | 0.36 | 0.25 | 0.23 | 4.80 | 5.53 | 4.94 | -0.18 | 0.36 | 0.30 | 1.955 | 1.301 | 101.55 | 25.1 |
| 7.8 | 1.64 | 1.50 | 2.28 | 0.24 | 0.18 | 0.14 | 4.74 | 5.50 | 5.26 | 0.09 | 0.28 | 0.21 | 1.908 | 1.354 | 107.07 | 25.9 |
| 7.9 | 1.57 | 1.32 | 1.79 | 0.12 | 0.04 | -0.05 | 4.69 | 5.54 | 4.99 | 0.08 | 0.33 | 0.26 | 1.852 | 1.369 | 109.62 | 25.9 |
| 8.0 | 1.00 | 1.23 | 1.92 | 0.17 | -0.08 | -0.12 | 4.39 | 5.17 | 4.92 | 0.00 | 0.28 | -0.01 | 1.790 | 1.348 | 109.34 | 25.5 |
| 8.1 | 1.27 | 0.85 | 1.42 | 0.26 | -0.14 | 0.00 | 4.17 | 5.50 | 4.86 | -0.03 | 0.30 | -0.11 | 1.756 | 1.379 | 113.24 | 25.9 |
| 8.2 | 1.52 | 0.88 | 1.44 | 0.26 | -0.20 | 0.12 | 3.78 | 5.02 | 4.43 | 0.13 | 0.13 | 0.00 | 1.713 | 1.287 | 106.97 | 24.0 |
| 8.3 | 1.55 | 0.77 | 1.15 | 0.06 | -0.06 | 0.11 | 4.16 | 4.73 | 4.24 | 0.21 | -0.03 | 0.04 | 1.686 | 1.298 | 109.20 | 24.3 |
| 8.4 | 1.49 | 0.89 | 1.60 | -0.06 | -0.01 | 0.03 | 3.89 | 4.64 | 4.03 | 0.18 | 0.10 | 0.06 | 1.691 | 1.237 | 105.33 | 22.9 |
| 8.5 | 1.53 | 0.95 | 1.59 | 0.01 | 0.05 | 0.08 | 3.86 | 4.25 | 4.10 | 0.06 | 0.10 | -0.20 | 1.680 | 1.211 | 104.33 | 22.4 |
| 8.6 | 1.52 | 0.97 | 1.39 | 0.04 | 0.09 | 0.28 | 3.66 | 4.27 | 3.97 | 0.16 | 0.04 | 0.02 | 1.653 | 1.200 | 104.57 | 22.1 |
| 8.7 | 1.72 | 0.79 | 1.64 | -0.01 | -0.07 | 0.04 | 3.93 | 4.66 | 3.81 | 0.05 | 0.26 | 0.19 | 1.695 | 1.219 | 107.51 | 22.6 |
| 8.8 | 1.70 | 1.20 | 2.04 | 0.08 | -0.07 | 0.11 | 3.93 | 4.38 | 4.04 | 0.15 | 0.08 | 0.03 | 1.744 | 1.180 | 105.26 | 21.9 |
| 8.9 | 1.65 | 0.93 | 1.77 | -0.07 | -0.07 | 0.11 | 3.75 | 4.19 | 3.78 | 0.08 | 0.13 | 0.02 | 1.676 | 1.165 | 105.12 | 21.4 |
| 9.0 | 1.67 | 0.62 | 1.54 | -0.02 | 0.04 | -0.07 | 3.84 | 4.84 | 4.54 | -0.03 | -0.06 | 0.23 | 1.713 | 1.287 | 117.35 | 24.1 |
| 9.1 | 1.64 | 0.53 | 1.33 | 0.05 | -0.07 | 0.02 | 4.07 | 4.70 | 4.35 | -0.10 | 0.24 | -0.05 | 1.687 | 1.296 | 119.53 | 24.3 |
| 9.2 | 1.57 | 0.50 | 1.07 | 0.08 | -0.10 | 0.13 | 4.34 | 4.40 | 4.43 | 0.05 | -0.01 | -0.04 | 1.667 | 1.317 | 122.81 | 24.8 |
| 9.3 | 1.29 | 0.28 | 1.23 | 0.00 | 0.02 | 0.15 | 4.58 | 4.50 | 4.08 | 0.14 | -0.01 | 0.12 | 1.646 | 1.332 | 125.60 | 25.1 |
| 9.4 | 1.19 | 0.27 | 1.33 | -0.11 | -0.01 | 0.02 | 4.60 | 4.26 | 4.33 | 0.07 | 0.31 | 0.12 | 1.647 | 1.335 | 127.15 | 25.2 |
| 9.5 | 0.98 | 0.40 | 1.14 | -0.12 | 0.06 | 0.00 | 4.62 | 4.37 | 4.22 | -0.05 | 0.13 | -0.01 | 1.631 | 1.349 | 129.91 | 25.5 |
| 9.6 | 0.76 | -0.10 | 1.18 | -0.04 | -0.14 | 0.09 | 4.26 | 4.19 | 4.18 | 0.03 | 0.23 | 0.00 | 1.560 | 1.349 | 131.30 | 25.8 |
| 9.7 | 0.55 | -0.09 | 0.95 | -0.01 | -0.18 | 0.04 | 4.25 | 3.94 | 4.52 | -0.02 | 0.07 | 0.09 | 1.538 | 1.377 | 135.38 | 26.5 |
| 9.8 | 0.53 | 0.12 | 0.81 | 0.03 | -0.19 | 0.01 | 3.95 | 3.72 | 4.31 | -0.06 | 0.10 | 0.07 | 1.501 | 1.330 | 132.10 | 25.3 |
| 9.9 | 0.64 | 0.12 | 0.72 | 0.11 | -0.21 | 0.04 | 3.79 | 3.49 | 4.28 | 0.15 | 0.12 | -0.09 | 1.480 | 1.303 | 130.71 | 24.7 |
| 10.0 | 0.42 | 0.33 | 0.59 | -0.13 | -0.12 | 0.11 | 3.93 | 3.69 | 4.15 | 0.06 | 0.04 | 0.01 | 1.482 | 1.323 | 134.07 | 25.1 |
| 10.1 | 0.50 | 0.22 | 0.45 | -0.10 | -0.19 | 0.09 | 3.69 | 3.78 | 4.11 | -0.01 | -0.02 | 0.01 | 1.462 | 1.321 | 135.27 | 25.1 |
| 10.2 | 0.68 | 0.16 | 0.42 | -0.11 | -0.19 | 0.07 | 3.74 | 3.76 | 4.14 | -0.04 | -0.13 | 0.04 | 1.470 | 1.320 | 136.44 | 25.1 |
| 10.3 | 0.39 | -0.04 | 0.34 | 0.05 | -0.14 | 0.13 | 3.82 | 3.69 | 3.87 | -0.09 | 0.07 | 0.01 | 1.419 | 1.336 | 139.49 | 25.7 |
| 10.4 | 0.27 | -0.27 | 0.31 | 0.18 | -0.14 | 0.03 | 3.67 | 3.49 | 3.89 | 0.03 | -0.13 | 0.02 | 1.377 | 1.337 | 140.96 | 26.2 |
| 10.5 | 0.32 | -0.14 | -0.02 | 0.02 | -0.06 | 0.10 | 3.51 | 3.44 | 3.89 | 0.17 | -0.15 | 0.08 | 1.355 | 1.335 | 142.05 | 26.1 |
| 10.6 | 0.33 | -0.11 | 0.11 | -0.05 | -0.05 | 0.16 | 3.73 | 3.51 | 3.78 | 0.10 | -0.07 | 0.19 | 1.376 | 1.335 | 143.44 | 26.0 |
| 10.7 | 0.13 | -0.27 | -0.04 | -0.12 | -0.02 | 0.07 | 3.52 | 3.40 | 3.46 | 0.01 | 0.02 | 0.06 | 1.304 | 1.327 | 143.89 | 26.3 |
| 10.8 | 0.26 | -0.35 | -0.09 | -0.17 | -0.11 | 0.04 | 3.48 | 3.11 | 3.41 | 0.01 | -0.06 | 0.08 | 1.279 | 1.302 | 142.56 | 26.0 |
| 10.9 | -0.09 | -0.19 | 0.08 | -0.07 | -0.03 | -0.01 | 3.34 | 3.05 | 3.19 | -0.05 | -0.05 | 0.11 | 1.251 | 1.277 | 141.06 | 25.3 |
| 11.0 | -0.12 | -0.29 | 0.07 | -0.01 | 0.04 | 0.06 | 3.21 | 2.92 | 3.32 | -0.08 | -0.06 | 0.00 | 1.234 | 1.278 | 142.52 | 25.6 |
| 11.1 | -0.01 | -0.13 | 0.02 | -0.03 | -0.03 | 0.06 | 3.11 | 2.92 | 3.30 | -0.11 | 0.01 | 0.08 | 1.239 | 1.255 | 141.20 | 24.8 |
| 11.2 | 0.06 | -0.13 | 0.00 | 0.05 | -0.03 | 0.08 | 3.06 | 3.00 | 3.27 | -0.01 | 0.07 | 0.16 | 1.242 | 1.252 | 142.08 | 24.7 |
| 11.3 | 0.03 | -0.34 | -0.01 | 0.02 | -0.09 | -0.04 | 3.00 | 2.79 | 3.13 | -0.08 | 0.05 | 0.05 | 1.198 | 1.242 | 142.20 | 24.9 |
| 11.4 | -0.09 | -0.29 | -0.03 | 0.07 | -0.13 | 0.05 | 3.12 | 2.66 | 3.13 | 0.01 | 0.01 | 0.00 | 1.190 | 1.246 | 144.02 | 25.2 |
| 11.5 | -0.08 | -0.18 | -0.09 | 0.03 | -0.16 | 0.02 | 2.97 | 2.64 | 3.24 | 0.09 | -0.11 | 0.02 | 1.190 | 1.239 | 144.40 | 24.9 |
| 11.6 | -0.05 | -0.10 | -0.17 | -0.01 | -0.04 | 0.22 | 2.86 | 2.58 | 2.99 | 0.02 | -0.16 | 0.08 | 1.163 | 1.209 | 142.09 | 24.3 |
| 11.7 | -0.15 | -0.09 | -0.23 | -0.03 | 0.01 | 0.21 | 2.91 | 2.73 | 3.18 | 0.04 | -0.10 | 0.27 | 1.180 | 1.246 | 147.81 | 25.2 |
| 11.8 | -0.21 | -0.16 | -0.46 | -0.05 | 0.00 | -0.06 | 2.84 | 2.72 | 2.99 | -0.05 | -0.07 | 0.23 | 1.137 | 1.253 | 149.81 | 25.8 |
| 11.9 | -0.25 | -0.25 | -0.45 | 0.04 | -0.02 | -0.03 | 2.76 | 2.65 | 2.76 | -0.01 | -0.03 | 0.18 | 1.101 | 1.237 | 149.14 | 25.9 |
| 12.0 | -0.27 | -0.37 | -0.53 | 0.01 | 0.00 | -0.08 | 2.61 | 2.57 | 2.65 | 0.07 | -0.07 | 0.16 | 1.060 | 1.231 | 149.70 | 26.4 |
| 12.1 | -0.31 | -0.38 | -0.54 | -0.07 | 0.03 | -0.13 | 2.59 | 2.49 | 2.50 | 0.05 | 0.00 | 0.13 | 1.036 | 1.219 | 149.54 | 26.4 |
| 12.2 | -0.33 | -0.35 | -0.48 | -0.08 | 0.01 | -0.09 | 2.40 | 2.32 | 2.41 | 0.03 | -0.04 | 0.10 | 1.006 | 1.183 | 146.22 | 25.8 |
| 12.3 | -0.38 | -0.32 | -0.48 | -0.09 | 0.02 | -0.11 | 2.24 | 2.31 | 2.25 | 0.00 | -0.06 | -0.01 | 0.977 | 1.160 | 144.67 | 25.7 |
| 12.4 | -0.22 | -0.32 | -0.48 | -0.06 | 0.03 | -0.07 | 2.19 | 2.41 | 2.23 | -0.07 | -0.05 | 0.08 | 0.991 | 1.150 | 144.47 | 25.0 |
| 12.5 | -0.22 | -0.48 | -0.48 | 0.00 | 0.04 | -0.11 | 2.22 | 2.29 | 2.06 | -0.02 | -0.04 | 0.06 | 0.956 | 1.145 | 145.02 | 25.6 |
| 12.6 | -0.25 | -0.48 | -0.37 | -0.04 | 0.01 | -0.08 | 2.08 | 2.12 | 2.00 | -0.03 | 0.02 | 0.02 | 0.930 | 1.110 | 141.81 | 25.0 |
| 12.7 | -0.21 | -0.45 | -0.29 | 0.02 | 0.01 | -0.14 | 2.10 | 1.98 | 1.97 | -0.05 | 0.01 | -0.02 | 0.930 | 1.085 | 139.70 | 24.2 |
| 12.8 | -0.14 | -0.32 | -0.32 | 0.01 | 0.01 | -0.08 | 1.96 | 1.97 | 1.91 | 0.01 | -0.02 | -0.09 | 0.923 | 1.054 | 136.78 | 23.3 |
| 12.9 | -0.22 | -0.30 | -0.27 | -0.02 | 0.02 | -0.06 | 2.00 | 1.93 | 1.85 | -0.01 | 0.01 | -0.05 | 0.915 | 1.051 | 137.40 | 23.3 |
| 13.0 | -0.06 | -0.30 | -0.22 | 0.04 | 0.00 | 0.04 | 1.84 | 1.91 | 1.78 | 0.00 | 0.01 | -0.08 | 0.911 | 1.012 | 133.36 | 22.1 |
| 13.1 | -0.01 | -0.28 | -0.19 | -0.01 | 0.00 | 0.01 | 1.98 | 1.88 | 1.82 | 0.06 | -0.04 | 0.00 | 0.932 | 1.015 | 134.81 | 21.8 |
| 13.2 | -0.07 | -0.26 | -0.26 | -0.06 | 0.04 | 0.01 | 1.88 | 1.78 | 1.65 | -0.01 | -0.01 | -0.06 | 0.889 | 0.995 | 133.06 | 22.1 |
| 13.3 | -0.06 | -0.26 | -0.09 | 0.02 | 0.03 | 0.03 | 1.95 | 1.74 | 1.68 | -0.07 | 0.02 | 0.07 | 0.911 | 0.984 | 132.59 | 21.2 |
| 13.4 | -0.03 | -0.24 | -0.05 | 0.03 | -0.05 | -0.04 | 1.76 | 1.66 | 1.61 | -0.02 | 0.02 | 0.02 | 0.887 | 0.946 | 128.54 | 20.4 |
| 13.5 | -0.03 | -0.24 | -0.04 | -0.01 | -0.03 | 0.04 | 1.95 | 1.73 | 1.72 | 0.05 | 0.02 | -0.02 | 0.922 | 0.977 | 133.70 | 20.8 |
| 14.0 | -0.18 | -0.16 | -0.03 | -0.05 | -0.07 | 0.01 | 1.70 | 1.36 | 1.43 | -0.08 | -0.03 | 0.00 | 0.830 | 0.900 | 127.68 | 20.2 |
| 14.5 | -0.23 | -0.23 | 0.02 | 0.04 | 0.04 | 0.08 | 1.22 | 1.11 | 1.29 | -0.03 | 0.03 | 0.02 | 0.732 | 0.825 | 121.26 | 20.8 |
| 15.0 | 0.05 | 0.02 | 0.16 | -0.01 | -0.01 | 0.00 | 0.93 | 0.88 | 0.92 | -0.02 | 0.05 | -0.03 | 0.704 | 0.646 | 98.27 | 15.3 |
| 15.5 | 0.40 | 0.34 | 0.42 | 0.00 | -0.02 | 0.01 | 0.81 | 0.79 | 0.83 | -0.02 | -0.03 | 0.02 | 0.800 | 0.504 | 79.23 | 8.5 |
| 16.0 | 0.65 | 0.53 | 0.69 | 0.02 | -0.05 | -0.01 | 0.80 | 0.78 | 0.89 | -0.02 | -0.02 | 0.04 | 0.910 | 0.452 | 73.33 | 5.6 |
| 16.5 | 0.78 | 0.68 | 0.85 | 0.02 | -0.06 | -0.01 | 0.89 | 0.80 | 0.98 | 0.02 | -0.03 | 0.00 | 0.987 | 0.451 | 75.36 | 5.0 |
| 17.0 | 0.85 | 0.75 | 0.88 | 0.01 | 0.00 | -0.03 | 0.92 | 0.91 | 0.93 | -0.01 | -0.01 | 0.02 | 1.015 | 0.455 | 78.34 | 4.9 |
| 17.5 | 0.95 | 0.95 | 0.86 | -0.01 | 0.03 | -0.02 | 1.14 | 0.92 | 1.14 | 0.00 | -0.04 | -0.02 | 1.078 | 0.494 | 87.68 | 5.5 |
| 18.0 | 0.91 | 1.06 | 0.95 | 0.04 | -0.02 | 0.03 | 1.03 | 0.94 | 1.04 | -0.03 | 0.02 | 0.03 | 1.088 | 0.462 | 84.29 | 4.9 |
| 18.5 | 1.04 | 1.06 | 1.08 | -0.03 | -0.01 | -0.01 | 1.05 | 1.02 | 1.06 | 0.02 | -0.01 | 0.02 | 1.129 | 0.462 | 86.60 | 4.9 |
| 19.0 | 1.08 | 1.18 | 1.10 | 0.03 | -0.03 | 0.00 | 1.19 | 1.11 | 1.13 | 0.00 | 0.00 | 0.03 | 1.167 | 0.490 | 94.35 | 5.4 |
| 19.5 | 1.07 | 1.15 | 1.12 | 0.07 | -0.02 | -0.03 | 1.34 | 1.32 | 1.24 | -0.02 | 0.02 | -0.04 | 1.189 | 0.546 | 107.94 | 6.6 |
| 20.0 | 1.18 | 1.12 | 1.16 | 0.00 | -0.01 | -0.03 | 1.41 | 1.48 | 1.39 | 0.01 | 0.03 | 0.03 | 1.223 | 0.583 | 118.18 | 7.4 |
| 20.5 | 1.04 | 1.02 | 1.10 | -0.02 | 0.00 | -0.03 | 1.43 | 1.49 | 1.55 | 0.01 | -0.02 | 0.04 | 1.200 | 0.620 | 128.83 | 8.1 |
| 21.0 | 1.04 | 0.94 | 1.01 | 0.04 | 0.00 | -0.03 | 1.47 | 1.54 | 1.51 | 0.00 | -0.02 | -0.01 | 1.184 | 0.636 | 135.37 | 8.5 |
| 21.5 | 0.98 | 0.87 | 0.97 | -0.02 | 0.04 | -0.05 | 1.56 | 1.54 | 1.57 | 0.05 | -0.04 | -0.03 | 1.174 | 0.664 | 144.69 | 9.1 |
| 22.0 | 0.92 | 0.70 | 0.94 | -0.01 | 0.04 | -0.02 | 1.74 | 1.63 | 1.71 | 0.02 | -0.06 | -0.03 | 1.173 | 0.722 | 161.08 | 10.6 |
| 22.5 | 0.70 | 0.70 | 0.76 | -0.04 | 0.07 | -0.03 | 1.97 | 1.78 | 2.08 | -0.04 | -0.03 | -0.03 | 1.182 | 0.822 | 187.40 | 13.0 |
| 23.0 | 0.52 | 0.46 | 0.57 | -0.08 | 0.03 | 0.00 | 1.76 | 1.72 | 1.64 | 0.03 | -0.09 | -0.04 | 1.072 | 0.796 | 185.62 | 13.0 |
| 23.5 | 0.70 | 0.50 | 0.72 | 0.01 | 0.02 | -0.04 | 1.59 | 1.35 | 1.49 | 0.00 | 0.08 | -0.01 | 1.061 | 0.696 | 165.81 | 10.4 |

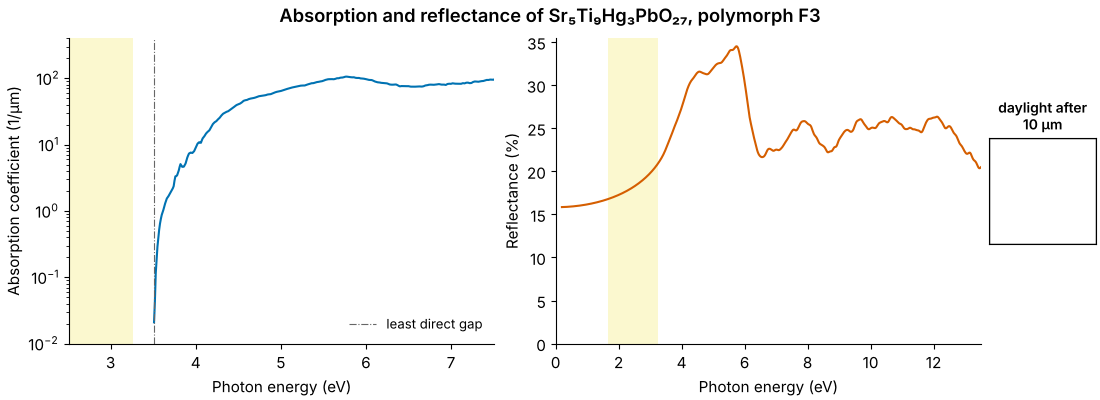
Ordering F3-13 (P1). The absorption coefficient of the mean permittivity (left), and the reflectance face on as a mean over polarisations, smoothed by 0.05 eV (middle), moved up by 0.92 eV to HSE06's gap. Yellow marks the visible range. The square is the colour of daylight after 10 µm of the crystal, with no loss to reflection.

Daylight that has passed 10 µm of the crystal has the CIELAB coordinates L* 100, a* 0, b* 0, which is colourless. With no shift it has L* 99, a* -27, b* 85, which is yellow. Daylight and the eye are the CIE's standards, D65 and the observer of 1931. Excitons, which are left out, absorb below the gap, and so could colour it.

These are the most prominent peaks of the mean ε₂ between bands below 14 eV, after smoothing by 0.1 eV. The shares are those of the transitions within 0.25 eV of each, by the shells on which they start and end.

| Energy (eV) | ε₂ | Largest shares |
| --- | --- | --- |
| 5.50 | 8.63 | O p → Ti d 67% and O p → O p 12% |
| 7.78 | 5.08 | O p → Ti d 54% and O p → O p 13% |

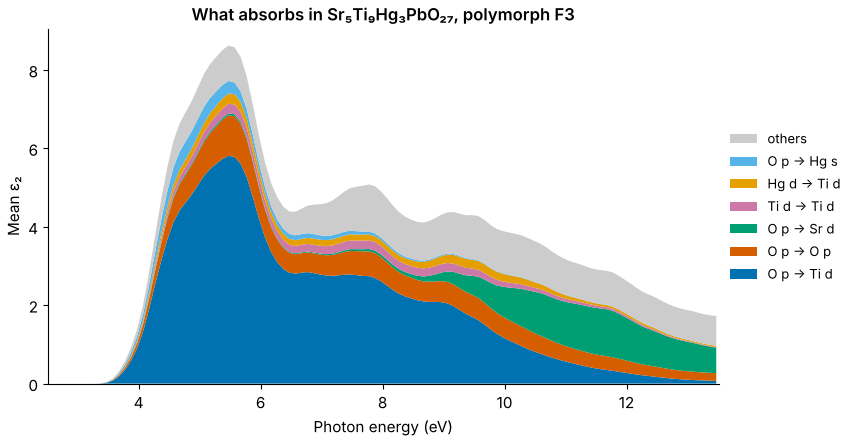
Ordering F3-13 (P1). The mean ε₂, moved up by 0.92 eV to HSE06's gap, smoothed by 0.1 eV and split by the shells on which its transitions start and end. The shares are those at the coarser mesh's points, by the states' weights in the atoms' spheres.

#### Energy loss and films

A fast electron loses energy in proportion to −Im(1/ε), which peaks at a plasmon, where ε₁ passes through zero. A peak at which ε₁ stays far from zero comes from transitions between bands, and the main plasmon can lie above the range shown. Local fields, which are left out, move such peaks, and transitions above 30 eV count here only by their static part.

A free-standing film of thickness d passes the share |(1 − r²) e^(iδ) / (1 − r² e^(2iδ))|² of the light, with r = (√ε − 1)/(√ε + 1) and δ = 2π √ε d/λ. The table gives it in %, for the mean permittivity.

| Wavelength (nm) | 50 nm | 200 nm | 1000 nm |
| --- | --- | --- | --- |
| 193 | 1.9 | 0.0 | 0.0 |
| 248 | 2.2 | 0.0 | 0.0 |
| 355 | 64.0 | 74.1 | 66.2 |
| 405 | 49.9 | 46.3 | 95.7 |
| 486 | 47.6 | 96.4 | 58.9 |
| 589 | 51.3 | 55.4 | 64.1 |
| 656 | 54.6 | 50.4 | 56.2 |
| 1064 | 72.4 | 89.5 | 53.3 |
| 1550 | 84.1 | 55.0 | 99.8 |
| 2500 | 93.0 | 56.7 | 86.3 |

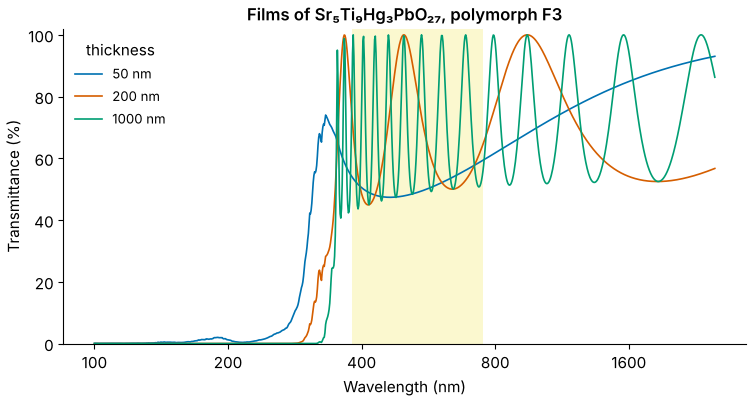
Ordering F3-13 (P1). The transmittance of free-standing films of fine grains, with their interference fringes, moved up by 0.92 eV to HSE06's gap. Yellow marks the visible range.

#### Refractive index

Under the gap the principal indices are the roots of the tensor's eigenvalues, and the birefringence is the greatest less the least. The lattice's part, which lowers the index in the infrared, is left out.

| Wavelength (nm) | Least | Middle | Greatest | Mean | Birefringence |
| --- | --- | --- | --- | --- | --- |
| 405 | 2.575 | 2.603 | 2.681 | 2.620 | 0.106 |
| 486 | 2.462 | 2.484 | 2.556 | 2.501 | 0.094 |
| 589 | 2.398 | 2.417 | 2.486 | 2.434 | 0.088 |
| 656 | 2.375 | 2.393 | 2.460 | 2.409 | 0.085 |
| 1064 | 2.320 | 2.337 | 2.400 | 2.352 | 0.080 |
| 1550 | 2.305 | 2.320 | 2.383 | 2.336 | 0.078 |
| 2500 | 2.296 | 2.312 | 2.373 | 2.327 | 0.077 |
| 5000 | 2.292 | 2.308 | 2.369 | 2.323 | 0.077 |

The Abbe number is (n₅₈₉ − 1)/(n₄₈₆ − n₆₅₆) = 1.4337/0.09168 = 16. Infrared phonons and excitons, which are missing, would both lower it.

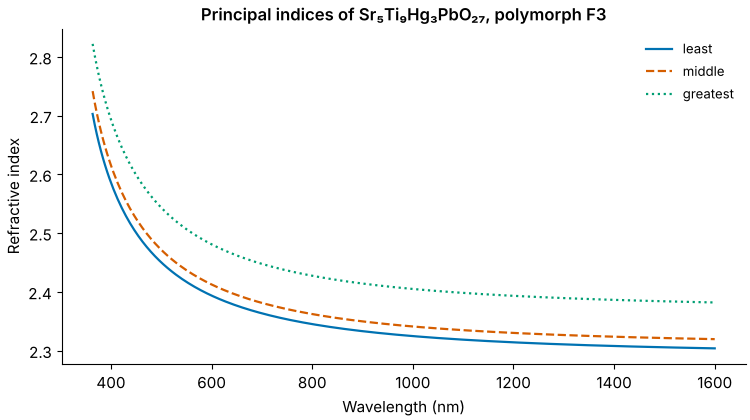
Ordering F3-13 (P1). The three principal refractive indices where the crystal doesn't absorb by direct transitions, moved up by 0.92 eV to HSE06's gap. The lattice's part is left out.

Up to 2.63 eV the mean permittivity fits Sellmeier's form n² = 2.7190 + 2.6725 λ²/(λ² − 0.05770), with λ in µm, and misses by 3.8e-04 as a root mean square. From it come the group index, n − λ dn/dλ, and the dispersion of the group velocity, λ³/(2πc²) d²n/dλ². The lattice's part, which turns the dispersion negative in the infrared, is left out.

| Wavelength (nm) | Index | Group index | Dispersion (fs²/mm) |
| --- | --- | --- | --- |
| 486 | 2.501 | 2.958 | 1617 |
| 589 | 2.434 | 2.697 | 1011 |
| 656 | 2.409 | 2.608 | 815 |
| 1064 | 2.353 | 2.417 | 386 |
| 1550 | 2.336 | 2.365 | 244 |
| 2500 | 2.327 | 2.338 | 145 |

#### Excitons

The gap is indirect, so this is the exciton between the two band edges, and not the one that light makes directly. The band structure's run gave the edges' curvatures along x, y and z, as inverse masses in units of the free electron's: 0.362, 0.294, 0.042 for holes and 1.428, 0.556, 0.073 for electrons. Their means are 0.233 and 0.686, so the reduced mass is μ = 1/(0.233 + 0.686) = 1.089. With the electronic permittivity ε = 5.39, the hydrogen model binds an exciton by 13.606 eV × μ/ε² = 510 meV, at a radius of 0.529 Å × ε/μ = 2.6 Å. That radius is under 8 Å, the least at which the model is trusted here, so the number only says that the exciton is tightly bound.

#### As a solar absorber

A film of thickness d with a mirror behind it absorbs the share 1 − exp(−2αd) of each energy in the standard spectrum AM1.5G (ASTM G173, 1000 W/m²), which gives its short-circuit current J. Its dark current is taken as the emission of a perfect absorber with its gap of 3.2945 eV, without spin–orbit coupling, at 300 K: J₀ = 2πq (kT)³ (x² + 2x + 2) exp(−x)/(h³c²) = 2.04e-49 mA/cm², with q the electron's charge and x the gap over kT. So a weak edge lowers the current, and isn't allowed to raise the open-circuit voltage, V = kT ln(J/J₀ + 1)/q. The efficiency is the greatest power on the diode's curve, J × V × the fill factor, over the sunlight's. All the sunlight above the gap would give 0.8 mA/cm² and 2.3%, which is Shockley and Queisser's limit. Defects, reflection and transport are left out.

| Thickness (nm) | J (mA/cm²) | Share of the light above the gap (%) | V (V) | Fill factor | Efficiency (%) |
| --- | --- | --- | --- | --- | --- |
| 50 | 0.08 | 9 | 2.833 | 0.948 | 0.2 |
| 100 | 0.13 | 16 | 2.846 | 0.949 | 0.4 |
| 200 | 0.20 | 24 | 2.857 | 0.949 | 0.5 |
| 500 | 0.29 | 35 | 2.866 | 0.949 | 0.8 |
| 1000 | 0.34 | 41 | 2.871 | 0.949 | 0.9 |
| 2000 | 0.37 | 45 | 2.873 | 0.949 | 1.0 |
| 5000 | 0.40 | 48 | 2.874 | 0.949 | 1.1 |

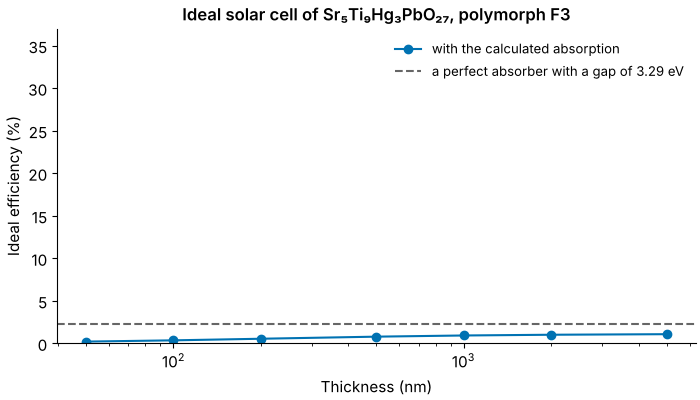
Ordering F3-13 (P1). An ideal solar cell's efficiency against the film's thickness, with two passes of the light and a perfect absorber's dark current.

#### Error bars

Each value was found again from the coarser mesh's spectrum, and with the gap raised by its own error bar. Its error bar is the root of the sum of the two changes' squares. That covers the sampling of the Brillouin zone alone, and not along a₃, where both meshes have the same count. The last column has each value with r²SCAN+rVV10's own gap, and so shows how much it hangs on the functional. Neither covers excitons, local fields or the lattice's motion.

|  | Finer mesh | Coarser mesh | Gap raised by its error bar | ± | With no shift |
| --- | --- | --- | --- | --- | --- |
| Mean electronic permittivity after the shift | 5.391 | 5.408 | 5.374 | 0.024 | 6.061 |
| Least principal permittivity | 5.248 | 5.252 | 5.232 | 0.016 | 5.886 |
| Greatest principal permittivity | 5.606 | 5.628 | 5.589 | 0.028 | 6.322 |
| Mean index at 589 nm | 2.4337 | 2.4382 | 2.4284 | 0.0070 | 2.6706 |
| Birefringence at 589 nm without local fields | 0.0878 | 0.0925 | 0.0873 | 0.0047 | 0.1091 |
| Abbe number | 15.6 | 15.5 | 15.9 | 0.3 | – |
| Energy at which absorption first reaches 1 per µm (eV) | 3.616 | 3.597 | 3.642 | 0.032 | 2.724 |
| Absorption 0.5 eV above the least direct gap (1/µm) | 9.62 | 9.25 | 9.69 | 0.38 | 7.31 |
| Absorption 1 eV above the least direct gap (1/µm) | 40.85 | 42.12 | 41.11 | 1.29 | 32.18 |
| Ideal solar efficiency of a 500 nm film (%) | 0.79 | 0.83 | 0.71 | 0.09 | 7.46 |
| Ideal solar efficiency of a 2 µm film (%) | 1.02 | 1.02 | 0.92 | 0.09 | 8.93 |
| Solar limit of a perfect absorber with the same gap (%) | 2.29 | 2.29 | 2.15 | 0.14 | 15.02 |
| Reflectance at 589 nm (%) | 17.43 | 17.50 | 17.36 | 0.10 | 20.71 |

The error bar of HSE06's gaps is the 0.0272 eV between its two meshes, and covers the mesh alone.

### Ordering F3-1 (P1)

#### Set-up

The cell has 45 atoms, and these vectors in Å, which fix the axes x, y and z and all fractional coordinates: a₁ = (5.4981, -0.0012, 0.0000); a₂ = (-2.7490, 8.2015, 0.0134); a₃ = (-0.0021, -0.1753, 11.7450). The ground state is that of r²SCAN+rVV10 in VASP, at 600 eV on a 3×2×2 mesh, with 396 valence electrons.

```
       N       E                     dE             d eps       ncg     rms          rms(c)
DAV:   1    -0.722620434964E+03   -0.72262E+03   -0.11852E+01  6832   0.237E+01    0.218E+01
DAV:   2    -0.722295027895E+03    0.32541E+00   -0.18298E+00  7064   0.133E+01    0.129E+01
DAV:   3    -0.722299851397E+03   -0.48235E-02   -0.44206E-01  7224   0.681E+00    0.155E+00
DAV:   4    -0.722269500659E+03    0.30351E-01   -0.17988E-01  7304   0.334E+00    0.969E-01
DAV:   5    -0.722269470129E+03    0.30529E-04   -0.30584E-02  7344   0.115E+00    0.865E-01
DAV:   6    -0.722268557747E+03    0.91238E-03   -0.52623E-03  7512   0.426E-01    0.616E-01
DAV:   7    -0.722267981547E+03    0.57620E-03   -0.37383E-03  6976   0.278E-01    0.126E-01
DAV:   8    -0.722268034143E+03   -0.52596E-04   -0.64617E-04  6944   0.172E-01    0.620E-02
DAV:   9    -0.722268047810E+03   -0.13667E-04   -0.13496E-04  5224   0.594E-02    0.491E-02
DAV:  10    -0.722268056272E+03   -0.84613E-05   -0.13775E-05  3072   0.419E-02
   1 F= -.72226806E+03 E0= -.72226806E+03  d E =-.947156-137
```

Its density was then held while many empty bands were found on other meshes. ε₂ is the sum of the squared dipoles of all the vertical transitions at each energy, integrated by tetrahedra, and ε₁ follows from it by the Kramers–Kronig relation. This treats electrons and holes as independent, so it has no excitons, no local fields and no transitions that need a phonon. These are the optical run's main settings.

```
ENCUT = 600
NBANDS = 356
ISMEAR = -5
SIGMA = 0.03
METAGGA = R2SCAN
LUSE_VDW = True
BPARAM = 11.95
CPARAM = 0.0093
ICHARG = 11
LOPTICS = True
OMEGAMAX = 120
NEDOS = 12001
CSHIFT = 1e-06
```

#### Convergence

On the 3×2×2 mesh VASP's real part begins with the static tensor:

```
  frequency dependent      REAL DIELECTRIC FUNCTION (independent particle, no local field effects) density-density
     E(ev)        X           Y           Z          XY          YZ          ZX
    0.000000    5.989637    6.319563    5.841787   -0.013409    0.024037    0.027508
```

On the 4×3×2 mesh VASP's real part begins with the static tensor:

```
  frequency dependent      REAL DIELECTRIC FUNCTION (independent particle, no local field effects) density-density
     E(ev)        X           Y           Z          XY          YZ          ZX
    0.000000    5.967437    6.331329    5.860146   -0.015317    0.024050    0.030328
```

| Mesh | Distinct points | Bands | Complete to (eV) | Least direct gap (eV) | ε₁(0) along x | Along y | Along z | Mean |
| --- | --- | --- | --- | --- | --- | --- | --- | --- |
| 3×2×2 | 8 | 360 | 22 | 2.527 | 5.990 | 6.320 | 5.842 | 6.050 |
| 4×3×2 | 14 | 368 | 22.71 | 2.527 | 5.967 | 6.331 | 5.860 | 6.053 |

A run is complete up to its top band's lowest level, measured from the valence top. VASP rounds the number of bands up to suit its processors, so two meshes can have unlike numbers. The finer mesh is the one used from here on. As a check, the static limit was also summed directly from the dipoles at the mesh's points, as ε = 1 + (8π e²/V) Σ w r²/ΔE, where r² is the squared dipole as a mean over x, y and z, with e² = 14.400 eV Å, V = 529.58 Å³ and w each point's weight with its spins. That gives 6.060, against 6.053 from VASP. Up to 20 eV, where both runs are complete, this sum is 5.714 on the coarser mesh and 5.698 on the finer. The table shows how this sum and the oscillator strengths build up with the transitions' energy.

| Up to (eV) | ε₁(0) so far | Electrons' worth of strength |
| --- | --- | --- |
| 3 | 1.062 | 0.19 |
| 4 | 1.906 | 4.42 |
| 5 | 3.030 | 13.14 |
| 6 | 3.594 | 19.62 |
| 7 | 4.067 | 27.31 |
| 8 | 4.433 | 35.18 |
| 9 | 4.757 | 44.13 |
| 10 | 5.004 | 52.68 |
| 12 | 5.309 | 66.56 |
| 14 | 5.457 | 76.01 |
| 16 | 5.530 | 82.31 |
| 18 | 5.608 | 91.00 |
| 20 | 5.698 | 103.47 |
| 22 | 5.798 | 120.50 |
| 24 | 5.898 | 140.91 |
| 26 | 5.975 | 159.01 |
| 28 | 5.991 | 163.27 |
| 30 | 5.994 | 164.52 |
| all | 6.060 | 202.78 |

A complete set of bands would give about the cell's 396 electrons, so 193 are missing, all in transitions above 22.71 eV. One electron's strength at the energy ΔE adds (4π e² ħ²/mV)/ΔE² = 2.60 eV²/ΔE² to the static permittivity. So the permittivity here is too low, by at most 193 × 2.60/22.71² = 0.98, and by less as far as those transitions lie higher.

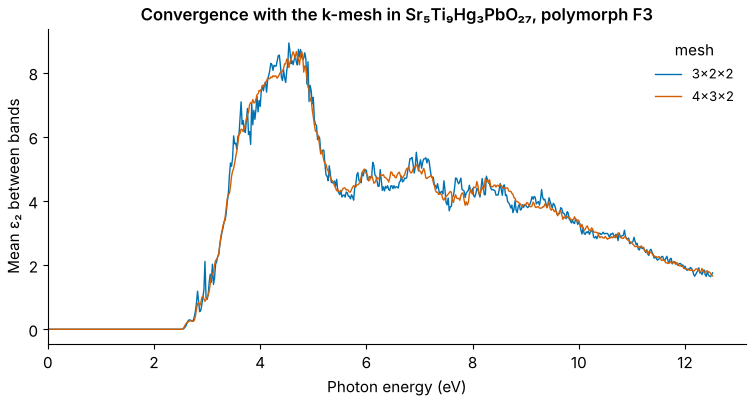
Ordering F3-1 (P1). The mean ε₂ of transitions between bands on each k-mesh, as calculated, with no shift and no further smoothing.

#### The gap

The band edges were sought on the finer mesh and in a further run at the held density, at Γ and at the band edges' own points. These are VASP's levels in eV round the gap, where the edges and the least direct gap lie.

```
 k-point    13 :       0.5000    0.3333    0.5000
  band No.  band energies     occupation
    197       5.1258      2.00000
    198       5.3234      2.00000
    199       7.9606      0.00000
    200       8.1089      0.00000
 k-point     1 :       0.0000    0.0000    0.5000
  band No.  band energies     occupation
    197       4.9433      2.00000
    198       5.0271      2.00000
    199       7.5537      0.00000
    200       7.8666      0.00000
```

So r²SCAN+rVV10 has the valence top at (0.5, 0.333, 0.5) and the conduction bottom at (0, 0, 0.5), and its gap is 7.5537 − 5.3234 = 2.230 eV. The least direct gap is 2.527 eV, at (0, 0, 0.5).

A semilocal functional tends to make gaps too narrow, so the levels were calculated again in the hybrid HSE06. A gap needs fewer k-points than a spectrum does. It was run at 500 eV on a 3×2×2 mesh, with the band edges' own points added at no weight where the mesh lacks them. r²SCAN was run first with the same settings and no rVV10, to give the starting orbitals and a gap to compare with.

```
 k-point     9 :      -0.4000    0.3333    0.5000
  band No.  band energies     occupation
    197       5.1284      2.00000
    198       5.3095      2.00000
    199       7.8447      0.00000
    200       8.1060      0.00000
 k-point     5 :       0.0000    0.0000    0.5000
  band No.  band energies     occupation
    197       4.9596      2.00000
    198       5.0427      2.00000
    199       7.5829      0.00000
    200       7.8856      0.00000
```

Its gap is 7.5829 − 5.3095 = 2.273 eV, and its least direct gap among these few points 2.535 eV. The hybrid then took these settings and cycles.

```
ENCUT = 500
NBANDS = 240
GGA = PE
LHFCALC = True
HFSCREEN = 0.20787
PRECFOCK = Fast
```

```
       N       E                     dE             d eps       ncg     rms          rms(c)
DAV:   1    -0.457731374960E+03   -0.45773E+03   -0.93821E+00  7216   0.268E+01    0.767E+00
DAV:   2    -0.457580005820E+03    0.15137E+00   -0.73508E-01  8112   0.631E+00    0.874E+00
DAV:   3    -0.457471621582E+03    0.10838E+00   -0.26665E-01  7872   0.427E+00    0.869E+00
DAV:   4    -0.457460329258E+03    0.11292E-01   -0.75080E-02  8320   0.211E+00    0.729E+00
DAV:   5    -0.457451897668E+03    0.84316E-02   -0.21974E-02  7216   0.983E-01    0.572E+00
DAV:   6    -0.457449392741E+03    0.25049E-02   -0.90136E-03  6656   0.574E-01    0.438E+00
DAV:   7    -0.457448609553E+03    0.78319E-03   -0.12746E-03  3360   0.329E-01    0.329E+00
DAV:   8    -0.457448178367E+03    0.43119E-03   -0.10281E-03  3184   0.274E-01
   1 F= -.45744818E+03 E0= -.45744818E+03  d E =-.125678-132
```

These are its levels at every point that was run.

```
 k-point     1 :       0.0000    0.0000    0.0000
  band No.  band energies     occupation
    197       4.2848      2.00000
    198       4.4229      2.00000
    199       7.9728      0.00000
    200       8.1702      0.00000
 k-point     2 :       0.3333    0.0000    0.0000
  band No.  band energies     occupation
    197       4.4315      2.00000
    198       4.6728      2.00000
    199       8.3956      0.00000
    200       8.5089      0.00000
 k-point     3 :       0.0000    0.5000    0.0000
  band No.  band energies     occupation
    197       4.4553      2.00000
    198       4.5582      2.00000
    199       8.2366      0.00000
    200       8.3582      0.00000
 k-point     4 :       0.3333    0.5000    0.0000
  band No.  band energies     occupation
    197       4.4498      2.00000
    198       4.7434      2.00000
    199       8.3099      0.00000
    200       8.5370      0.00000
 k-point     5 :       0.0000    0.0000    0.5000
  band No.  band energies     occupation
    197       4.2809      2.00000
    198       4.4669      2.00000
    199       7.9538      0.00000
    200       8.3285      0.00000
 k-point     6 :       0.3333    0.0000    0.5000
  band No.  band energies     occupation
    197       4.4131      2.00000
    198       4.6972      2.00000
    199       8.3465      0.00000
    200       8.4951      0.00000
 k-point     7 :       0.0000    0.5000    0.5000
  band No.  band energies     occupation
    197       4.4795      2.00000
    198       4.5742      2.00000
    199       8.2835      0.00000
    200       8.3341      0.00000
 k-point     8 :       0.3333    0.5000    0.5000
  band No.  band energies     occupation
    197       4.4286      2.00000
    198       4.7532      2.00000
    199       8.3638      0.00000
    200       8.5236      0.00000
 k-point     9 :      -0.4000    0.3333    0.5000
  band No.  band energies     occupation
    197       4.4615      2.00000
    198       4.8024      2.00000
    199       8.2825      0.00000
    200       8.5618      0.00000
```

The valence top lies at (-0.4, 0.333, 0.5) and the conduction bottom at (0, 0, 0.5), so the gap is 7.9538 − 4.8024 = 3.151 eV. Among these points the least direct gap is 3.480 eV, at (-0.4, 0.333, 0.5). At the same settings the hybrid thus changes the gap by +0.878 eV. Those settings, with no rVV10, a lower cutoff and fewer points, take the gap from r²SCAN+rVV10's 2.230 to 2.273 eV, which no error bar here covers. Against the gap of the spectrum's own bands, HSE06's lies 3.1514 − 2.2303 = 0.9211 eV higher. Moving all their empty levels up by that puts their least direct gap at 2.527 + 0.921 = 3.45 eV.

For an error bar both were run again on a 2×2×1 mesh. First r²SCAN, then HSE06:

```
 k-point     4 :       0.5000    0.5000    0.0000
  band No.  band energies     occupation
    197       5.1108      2.00000
    198       5.3499      2.00000
    199       7.7809      0.00000
    200       8.1701      0.00000
 k-point     6 :       0.0000    0.0000    0.5000
  band No.  band energies     occupation
    197       4.9648      2.00000
    198       5.0464      2.00000
    199       7.5812      0.00000
    200       7.8843      0.00000
```

```
 k-point     4 :       0.5000    0.5000    0.0000
  band No.  band energies     occupation
    197       4.4454      2.00000
    198       4.8391      2.00000
    199       8.2175      0.00000
    200       8.6358      0.00000
 k-point     6 :       0.0000    0.0000    0.5000
  band No.  band energies     occupation
    197       4.2829      2.00000
    198       4.4706      2.00000
    199       7.9548      0.00000
    200       8.3313      0.00000
```

Here the gaps are 7.5812 − 5.3499 = 2.231 eV and 7.9548 − 4.8391 = 3.116 eV, so the hybrid's change is +0.884 eV. HSE06's gaps on the two meshes differ by |3.1514 − 3.1157| = 0.0357 eV.

Spin–orbit coupling was left out, since no p, d or f shell of arsenic or a heavier element makes up 5% of either band edge.

#### Which transitions are allowed

A transition's oscillator strength along an axis is f = ΔE |r|² / (ħ²/2m), with r the dipole between its two states, read from VASP's file WAVEDER. It is added up over degenerate levels, for one spin. ħ²/2m is 3.810 eV Å². Here and below, physical constants are CODATA's. V1 is the highest filled band and C1 the lowest empty one. Here a transition counts as allowed if f reaches 0.05 along some axis, as forbidden if it stays under 0.001, and as weak in between. These are the lowest at the points of the further run, among those from at most the 11 highest filled bands to at most the 7 lowest empty ones, with r²SCAN+rVV10's own energies.

At (0, 0, 0.5):

| ΔE (eV) | From | To | r² along x, y, z (Å²) | f along x | f along y | f along z | Kind |
| --- | --- | --- | --- | --- | --- | --- | --- |
| 2.527 | V1 (O p 80% and Pb s 11%) | C1 (Ti d 43%, Hg s 24% and O p 20%) | 0.0059, 0.0503, 0.0144 | 0.0039 | 0.0334 | 0.0095 | weak |
| 2.610 | V2 (O p 87%) | C1 (Ti d 43%, Hg s 24% and O p 20%) | 0.0204, 0.0083, 0.0000 | 0.0140 | 0.0057 | 0.0000 | weak |
| 2.644 | V3 (O p 88%) | C1 (Ti d 43%, Hg s 24% and O p 20%) | 0.0726, 0.0003, 0.0023 | 0.0504 | 0.0002 | 0.0016 | allowed |
| 2.673 | V4 (O p 89%) | C1 (Ti d 43%, Hg s 24% and O p 20%) | 0.0239, 0.0004, 0.0018 | 0.0168 | 0.0003 | 0.0012 | weak |
| 2.722 | V5 (O p 91%) | C1 (Ti d 43%, Hg s 24% and O p 20%) | 0.0447, 0.0268, 0.0079 | 0.0319 | 0.0191 | 0.0056 | weak |
| 2.784 | V6 (O p 91%) | C1 (Ti d 43%, Hg s 24% and O p 20%) | 0.0518, 0.0000, 0.0000 | 0.0379 | 0.0000 | 0.0000 | weak |
| 2.835 | V7 (O p 92%) | C1 (Ti d 43%, Hg s 24% and O p 20%) | 0.0021, 0.0072, 0.0094 | 0.0016 | 0.0054 | 0.0070 | weak |
| 2.840 | V1 (O p 80% and Pb s 11%) | C2 (Ti d 92%) | 0.0027, 0.0000, 0.0055 | 0.0020 | 0.0000 | 0.0041 | weak |
| 2.906 | V1 (O p 80% and Pb s 11%) | C3 (Ti d 84%) | 0.0038, 0.0003, 0.0246 | 0.0029 | 0.0003 | 0.0187 | weak |
| 2.923 | V2 (O p 87%) | C2 (Ti d 92%) | 0.0001, 0.0512, 0.0895 | 0.0001 | 0.0393 | 0.0687 | allowed |
| 2.929 | V8 (O p 88%) | C1 (Ti d 43%, Hg s 24% and O p 20%) | 0.0001, 0.0016, 0.0010 | 0.0001 | 0.0012 | 0.0008 | weak |
| 2.957 | V3 (O p 88%) | C2 (Ti d 92%) | 0.0672, 0.0009, 0.0023 | 0.0521 | 0.0007 | 0.0018 | allowed |

At (-0.4, 0.333, 0.5):

| ΔE (eV) | From | To | r² along x, y, z (Å²) | f along x | f along y | f along z | Kind |
| --- | --- | --- | --- | --- | --- | --- | --- |
| 2.529 | V1 (O p 71% and Pb s 19%) | C1 (Ti d 92%) | 0.0143, 0.0429, 0.0194 | 0.0095 | 0.0285 | 0.0129 | weak |
| 2.712 | V2 (O p 87%) | C1 (Ti d 92%) | 0.0002, 0.0050, 0.0001 | 0.0002 | 0.0035 | 0.0001 | weak |
| 2.791 | V1 (O p 71% and Pb s 19%) | C2 (Ti d 83%) | 0.0015, 0.0457, 0.0003 | 0.0011 | 0.0335 | 0.0002 | weak |
| 2.886 | V1 (O p 71% and Pb s 19%) | C3 (Ti d 75% and O p 11%) | 0.0140, 0.0569, 0.0030 | 0.0106 | 0.0431 | 0.0023 | weak |
| 2.918 | V3 (O p 87%) | C1 (Ti d 92%) | 0.0009, 0.0171, 0.0007 | 0.0007 | 0.0131 | 0.0005 | weak |
| 2.969 | V1 (O p 71% and Pb s 19%) | C4 (Ti d 64%, Hg s 16% and O p 15%) | 0.0415, 0.0208, 0.0060 | 0.0323 | 0.0162 | 0.0047 | weak |
| 2.972 | V4 (O p 91%) | C1 (Ti d 92%) | 0.0064, 0.0148, 0.0035 | 0.0050 | 0.0116 | 0.0027 | weak |
| 2.973 | V2 (O p 87%) | C2 (Ti d 83%) | 0.0099, 0.0299, 0.0032 | 0.0077 | 0.0233 | 0.0025 | weak |
| 3.045 | V5 (O p 81%) | C1 (Ti d 92%) | 0.0422, 0.0115, 0.0425 | 0.0337 | 0.0092 | 0.0340 | weak |
| 3.068 | V2 (O p 87%) | C3 (Ti d 75% and O p 11%) | 0.0053, 0.0001, 0.0003 | 0.0043 | 0.0001 | 0.0002 | weak |
| 3.083 | V1 (O p 71% and Pb s 19%) | C5 (Ti d 74% and O p 12%) | 0.0502, 0.0006, 0.0223 | 0.0407 | 0.0005 | 0.0181 | weak |
| 3.135 | V6 (O p 86%) | C1 (Ti d 92%) | 0.0200, 0.0032, 0.0035 | 0.0164 | 0.0027 | 0.0029 | weak |

At Γ:

| ΔE (eV) | From | To | r² along x, y, z (Å²) | f along x | f along y | f along z | Kind |
| --- | --- | --- | --- | --- | --- | --- | --- |
| 2.594 | V1 (O p 77% and Pb s 12%) | C1 (Ti d 34%, Hg s 27% and O p 23%) | 0.0005, 0.0014, 0.0009 | 0.0003 | 0.0010 | 0.0006 | forbidden |
| 2.624 | V2 (O p 90%) | C1 (Ti d 34%, Hg s 27% and O p 23%) | 0.0248, 0.0038, 0.0006 | 0.0170 | 0.0026 | 0.0004 | weak |
| 2.664 | V3 (O p 94%) | C1 (Ti d 34%, Hg s 27% and O p 23%) | 0.0471, 0.0144, 0.0017 | 0.0329 | 0.0100 | 0.0012 | weak |
| 2.712 | V4 (O p 90%) | C1 (Ti d 34%, Hg s 27% and O p 23%) | 0.0035, 0.0313, 0.0004 | 0.0025 | 0.0223 | 0.0003 | weak |
| 2.748 | V1 (O p 77% and Pb s 12%) | C2 (Ti d 87%) | 0.0086, 0.0397, 0.0119 | 0.0062 | 0.0286 | 0.0086 | weak |
| 2.772 | V5 (O p 93%) | C1 (Ti d 34%, Hg s 27% and O p 23%) | 0.0549, 0.0020, 0.0280 | 0.0400 | 0.0015 | 0.0204 | weak |
| 2.779 | V2 (O p 90%) | C2 (Ti d 87%) | 0.0024, 0.0014, 0.0004 | 0.0018 | 0.0010 | 0.0003 | weak |
| 2.788 | V6 (O p 88%) | C1 (Ti d 34%, Hg s 27% and O p 23%) | 0.0531, 0.0341, 0.0030 | 0.0389 | 0.0250 | 0.0022 | weak |
| 2.807 | V7 (O p 92%) | C1 (Ti d 34%, Hg s 27% and O p 23%) | 0.0238, 0.0000, 0.0409 | 0.0175 | 0.0000 | 0.0301 | weak |
| 2.819 | V3 (O p 94%) | C2 (Ti d 87%) | 0.0137, 0.0409, 0.0005 | 0.0101 | 0.0303 | 0.0004 | weak |
| 2.834 | V1 (O p 77% and Pb s 12%) | C3 (Ti d 91%) | 0.0286, 0.0011, 0.0077 | 0.0213 | 0.0008 | 0.0057 | weak |
| 2.865 | V2 (O p 90%) | C3 (Ti d 91%) | 0.0073, 0.0182, 0.0281 | 0.0055 | 0.0137 | 0.0211 | weak |

The lowest transition, at (0, 0, 0.5), goes from O p 80% and Pb s 11% to Ti d 43%, Hg s 24% and O p 20%. It is weak, with f = 0.033 along y. The lowest allowed one at the points listed lies 0.117 eV higher, at (0, 0, 0.5).

#### The spectrum

These are rows of VASP's imaginary part, every 0.1 eV and then every 0.5, on the 4×3×2 mesh, from just under the gap, before any shift.

```
  frequency dependent IMAGINARY DIELECTRIC FUNCTION (independent particle, no local field effects) density-density
     E(ev)      X         Y         Z        XY        YZ        ZX
    2.300000    0.000000    0.000000    0.000000    0.000000    0.000000    0.000000
    2.400000    0.000000    0.000000    0.000000    0.000000    0.000000    0.000000
    2.500000    0.000000    0.000000    0.000000    0.000000    0.000000    0.000000
    2.600000    0.154129    0.243523    0.129527   -0.041205    0.062174    0.060547
    2.700000    0.338113    0.354428    0.095276   -0.146689    0.004703    0.026338
    2.800000    0.705836    0.785765    0.408539   -0.037757    0.083084   -0.022377
    2.900000    1.125447    1.253565    0.617923   -0.023490    0.177166   -0.174127
    3.000000    0.994550    1.033481    0.930416   -0.131101    0.039275    0.026049
    3.100000    1.849153    1.847068    1.512683   -0.125535    0.073742    0.447621
    3.200000    2.457473    2.323280    1.989731    0.101213   -0.039422    0.502048
    3.300000    3.585666    3.321888    2.872174   -0.023790   -0.443213    0.669113
    3.400000    4.255223    4.708856    3.867773    0.094974   -0.385308    0.620739
    3.500000    5.186670    5.122944    4.723765    0.239766   -0.096198    0.481876
    3.600000    6.132547    6.369602    5.932625    0.482697    0.011527    0.383969
    3.700000    6.270784    6.576823    5.991475    0.291454    0.009592    0.001151
    3.800000    6.775064    7.362015    6.909495    0.126315   -0.054500    0.009545
    3.900000    6.504707    7.792417    6.840541   -0.155654    0.030413    0.102028
    4.000000    6.597122    8.323596    7.370685   -0.258305    0.004208   -0.016091
    4.100000    7.058331    8.816382    7.230870   -0.165516   -0.099869   -0.101519
    4.200000    7.349598    9.216020    7.116251   -0.065793    0.122221    0.012958
    4.300000    7.355354    9.112753    7.257593   -0.140241   -0.038919   -0.034776
    4.400000    7.516829    9.135829    7.353523    0.185451   -0.033246   -0.016758
    4.500000    7.663080   10.095962    7.615689    0.083819    0.126666   -0.149800
    4.600000    7.708424   10.146547    7.689461   -0.116512   -0.000246    0.082977
    4.700000    7.834264    9.775433    8.029818   -0.172119    0.276481   -0.173320
    4.800000    8.442353    9.230480    8.467514   -0.298661   -0.007202   -0.148750
    4.900000    7.635367    7.950593    6.748402    0.000576    0.243193   -0.388191
    5.000000    7.019979    7.260301    5.826027   -0.177843    0.385901   -0.270885
    5.100000    6.181697    6.303037    5.398408   -0.206778    0.675779   -0.358766
    5.200000    5.408376    5.908371    4.519191   -0.026282    0.430868   -0.059763
    5.300000    4.767297    5.336412    4.343740   -0.135728    0.217369   -0.079184
    5.400000    4.596126    4.967027    3.857055   -0.169988    0.200216    0.042607
    5.500000    4.639163    4.457082    3.675480   -0.291436    0.163676    0.066231
    5.600000    4.962779    4.466429    3.839203   -0.076404    0.258293    0.116899
    5.700000    4.277698    4.515063    3.925587    0.002295    0.264794    0.134174
    5.800000    4.449668    4.571086    4.299855   -0.067027    0.355593   -0.036848
    5.900000    4.562959    4.693803    4.812498    0.014509    0.275709   -0.008885
    6.000000    4.761858    4.768092    4.982950    0.001174    0.244869    0.010016
    6.100000    4.735000    4.819665    4.896833   -0.179187    0.369958    0.101234
    6.200000    4.565707    4.925983    4.673905   -0.317234    0.455798   -0.144549
    6.300000    4.845936    4.886004    4.693431   -0.211067    0.474719    0.056708
    6.400000    4.531732    5.010343    4.547093   -0.397339    0.445526    0.022338
    6.500000    4.542894    5.226017    4.595845   -0.415431    0.205528   -0.037196
    6.600000    4.889802    5.289904    4.456722   -0.195372    0.070189    0.053376
    6.700000    4.730167    5.133235    4.498157    0.099487   -0.050911   -0.126974
    6.800000    4.974137    5.622558    4.760021    0.284286   -0.211067    0.018035
    6.900000    4.524476    6.062571    4.650774    0.445127   -0.380169    0.103870
    7.000000    4.407183    5.768843    4.617719    0.449338   -0.512263   -0.158669
    7.100000    4.559071    5.599207    4.654254    0.316203   -0.508990   -0.158342
    7.200000    4.209140    5.541144    4.557774    0.289757   -0.240000   -0.166856
    7.300000    4.024685    4.786961    4.186483    0.291578   -0.055638   -0.141745
    7.400000    3.932276    4.680296    4.022003   -0.047321   -0.138741   -0.176355
    7.500000    4.095405    4.435699    3.974230   -0.003231   -0.099182    0.052482
    7.600000    4.206670    4.597171    4.090545    0.003053   -0.109360   -0.144050
    7.700000    3.868190    4.254101    4.092010    0.343460    0.168167   -0.004227
    7.800000    3.735398    4.999782    4.003167   -0.003872   -0.099919    0.016383
    7.900000    3.835922    3.986658    3.713891   -0.064840    0.005902    0.051457
    8.000000    3.807397    4.649382    4.035369   -0.017359   -0.022779    0.073846
    8.100000    4.072386    4.503442    5.004507    0.081525   -0.120358    0.050558
    8.200000    4.124836    4.427319    4.338482    0.235377    0.010368    0.129173
    8.300000    4.755089    4.400607    4.414732    0.179377    0.058215    0.084625
    8.400000    4.621827    4.313747    4.509218    0.130277   -0.203951   -0.190283
    8.500000    4.463422    4.571936    4.282985    0.108607    0.077566   -0.092842
    8.600000    4.399672    4.149260    4.649877   -0.065439    0.016999   -0.070474
    8.700000    4.223444    4.060963    4.561929   -0.028168   -0.075902    0.079856
    8.800000    4.034685    3.795029    4.452005   -0.002376   -0.094836    0.000565
    8.900000    3.852718    3.658706    4.240808    0.113904   -0.104683   -0.116998
    9.000000    3.728099    3.547614    4.290358   -0.000359   -0.038510   -0.040390
    9.100000    3.754866    3.605865    4.089973    0.098986   -0.127048   -0.090784
    9.200000    3.824010    3.610610    3.899879    0.013962    0.127039   -0.165547
    9.300000    3.813952    3.665091    3.822244    0.001324    0.151430   -0.128219
    9.400000    3.661255    3.582358    4.191667    0.069578    0.216654   -0.041732
    9.500000    3.696295    3.596229    4.001465   -0.051485   -0.171519   -0.034720
    9.600000    3.568891    3.435018    3.531893   -0.076737    0.115118   -0.095020
    9.700000    3.633047    3.374747    3.274405    0.007177    0.046893   -0.038312
    9.800000    3.542346    3.369533    3.445006    0.126976    0.110013    0.013789
    9.900000    3.624355    3.245985    3.323060    0.125599    0.105095   -0.008905
   10.000000    3.622280    3.184635    3.410345    0.138298    0.082060   -0.014153
   10.100000    3.341550    2.726263    3.191510    0.022154    0.079564   -0.066660
   10.200000    3.322028    2.824773    3.128324   -0.046310    0.046034   -0.061829
   10.300000    3.170678    2.787426    3.127467    0.020561    0.077045   -0.021395
   10.400000    2.934875    2.646710    2.941879   -0.029031   -0.006379   -0.076418
   10.500000    2.994053    2.716951    3.018466   -0.030919    0.001866   -0.044365
   10.600000    2.979177    2.669282    2.897284   -0.016834   -0.053794    0.017801
   10.700000    2.917723    2.696552    2.917029   -0.042232   -0.100376   -0.012119
   10.800000    2.975476    2.639070    2.994963   -0.078272   -0.120811   -0.009089
   10.900000    2.885069    2.582175    2.978445   -0.053459   -0.173382    0.094983
   11.000000    2.663727    2.643132    2.777135   -0.109098   -0.157373    0.027453
   11.100000    2.699901    2.597207    2.464452   -0.114307   -0.210565    0.050315
   11.200000    2.591575    2.513894    2.499443   -0.053612   -0.172517   -0.018467
   11.300000    2.239918    2.345159    2.341827   -0.033121   -0.130702   -0.075841
   11.400000    2.163762    2.367715    2.363304   -0.009931   -0.155131   -0.030433
   11.500000    2.243793    2.312281    2.215409   -0.047510   -0.170118   -0.027732
   11.600000    2.118141    2.155029    2.186447   -0.068103   -0.122668   -0.053919
   11.700000    2.109536    2.111586    1.989861   -0.113875   -0.022510   -0.098820
   11.800000    2.161963    2.198980    1.997618    0.007540    0.096545    0.080999
   11.900000    1.988393    2.057325    1.900285   -0.045156   -0.006959   -0.012067
   12.000000    1.926168    1.927041    1.839543   -0.024563    0.106870   -0.042593
   12.100000    1.838707    1.841897    1.804780   -0.107134   -0.011705   -0.036906
   12.200000    1.994728    1.905688    1.765637   -0.042674    0.001058   -0.026072
   12.300000    1.886543    1.810968    1.644706   -0.059163   -0.012365    0.015875
   12.400000    1.853414    1.873312    1.705716   -0.043653   -0.017562    0.011443
   12.500000    1.762830    1.699648    1.631981   -0.017207    0.022242    0.065002
   13.000000    1.709766    1.505850    1.525063    0.043633    0.017772    0.094453
   13.500000    1.321469    1.149028    1.219785   -0.128107   -0.037116    0.031861
   14.000000    0.934848    0.909444    1.011720    0.009424   -0.020896    0.015334
   14.500000    0.884149    0.828422    0.911954   -0.044587    0.024605    0.003108
   15.000000    0.818227    0.772713    0.873355   -0.042232   -0.044318    0.027531
   15.500000    0.859715    0.786995    0.843247   -0.029345   -0.002169    0.014700
   16.000000    0.879960    0.766882    0.950539    0.039006    0.012695    0.008256
   16.500000    1.162936    0.874687    1.215068    0.060722    0.025953    0.061884
   17.000000    1.032215    0.926114    1.088233    0.000036   -0.024989   -0.052897
   17.500000    1.118058    1.069830    1.120421    0.002600   -0.011981   -0.016147
   18.000000    1.124588    1.132502    1.102231    0.029783   -0.009276   -0.033925
   18.500000    1.154379    1.190399    1.235490    0.002661   -0.034416    0.012560
   19.000000    1.386952    1.408635    1.449206    0.010757   -0.039479   -0.027196
   19.500000    1.454076    1.436525    1.463831   -0.010931   -0.011093    0.048730
   20.000000    1.416058    1.498977    1.505608   -0.005231   -0.056231    0.050316
   20.500000    1.571281    1.579923    1.497352    0.010016   -0.024212   -0.037330
   21.000000    1.575087    1.576741    1.677848    0.001061    0.027998    0.045790
   21.500000    1.817538    1.679545    1.816810   -0.004052    0.040981    0.010609
   22.000000    1.731553    1.526042    1.640282   -0.012371    0.047135   -0.011487
   22.500000    1.514190    1.455646    1.458118   -0.002983   -0.011007   -0.028014
```

Every transition under 30 eV was moved up by the 0.921 eV that brings the gap to HSE06's, with its dipole kept, and ε₁ was found again. That takes the mean static permittivity from 6.05 to 5.38, with principal values from 5.22 to 5.61.

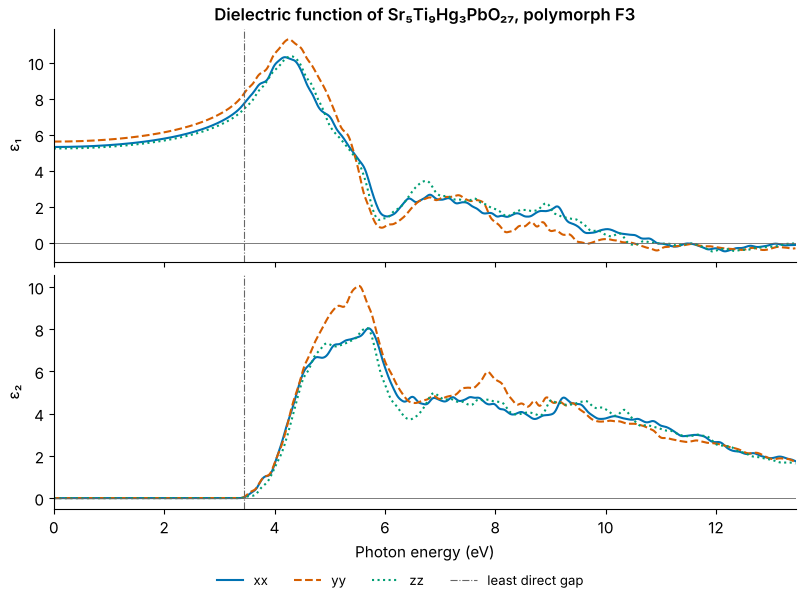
Ordering F3-1 (P1). The real (top) and imaginary (bottom) diagonal parts of the dielectric tensor from independent transitions in r²SCAN+rVV10, moved up by 0.92 eV to HSE06's gap, smoothed by 0.05 eV.

The table gives the tensor that results, in the axes above, each value as a mean over 0.02 eV. The complex index is n + ik = √ε, the absorption coefficient is α = 4πk/λ, and the reflectance face on is |(√ε − 1)/(√ε + 1)|². In the table n, k and α are those of the mean of the tensor's diagonal, and R is the mean over its three principal polarisations.

| Energy (eV) | ε₁ xx | ε₁ yy | ε₁ zz | ε₁ xy | ε₁ xz | ε₁ yz | ε₂ xx | ε₂ yy | ε₂ zz | ε₂ xy | ε₂ xz | ε₂ yz | n | k | α (1/µm) | R (%) |
| --- | --- | --- | --- | --- | --- | --- | --- | --- | --- | --- | --- | --- | --- | --- | --- | --- |
| 0.0 | 5.31 | 5.61 | 5.23 | -0.01 | 0.02 | 0.02 | 0.00 | 0.00 | 0.00 | 0.00 | 0.00 | 0.00 | 2.320 | 0.000 | 0.00 | 15.8 |
| 0.5 | 5.34 | 5.64 | 5.25 | -0.01 | 0.02 | 0.02 | 0.00 | 0.00 | 0.00 | 0.00 | 0.00 | 0.00 | 2.326 | 0.000 | 0.00 | 15.9 |
| 1.0 | 5.42 | 5.73 | 5.33 | -0.01 | 0.02 | 0.02 | 0.00 | 0.00 | 0.00 | 0.00 | 0.00 | 0.00 | 2.343 | 0.000 | 0.00 | 16.1 |
| 1.5 | 5.56 | 5.88 | 5.46 | -0.01 | 0.03 | 0.02 | 0.00 | 0.00 | 0.00 | 0.00 | 0.00 | 0.00 | 2.373 | 0.000 | 0.00 | 16.6 |
| 2.0 | 5.78 | 6.13 | 5.67 | -0.02 | 0.03 | 0.02 | 0.00 | 0.00 | 0.00 | 0.00 | 0.00 | 0.00 | 2.420 | 0.000 | 0.00 | 17.2 |
| 2.5 | 6.12 | 6.51 | 5.99 | -0.02 | 0.04 | 0.02 | 0.00 | 0.00 | 0.00 | 0.00 | 0.00 | 0.00 | 2.491 | 0.000 | 0.00 | 18.2 |
| 2.6 | 6.21 | 6.61 | 6.08 | -0.02 | 0.04 | 0.02 | 0.00 | 0.00 | 0.00 | 0.00 | 0.00 | 0.00 | 2.510 | 0.000 | 0.00 | 18.5 |
| 2.7 | 6.31 | 6.72 | 6.17 | -0.02 | 0.05 | 0.03 | 0.00 | 0.00 | 0.00 | 0.00 | 0.00 | 0.00 | 2.530 | 0.000 | 0.00 | 18.8 |
| 2.8 | 6.42 | 6.84 | 6.28 | -0.02 | 0.05 | 0.03 | 0.00 | 0.00 | 0.00 | 0.00 | 0.00 | 0.00 | 2.552 | 0.000 | 0.00 | 19.1 |
| 2.9 | 6.54 | 6.97 | 6.39 | -0.02 | 0.06 | 0.03 | 0.00 | 0.00 | 0.00 | 0.00 | 0.00 | 0.00 | 2.576 | 0.000 | 0.00 | 19.4 |
| 3.0 | 6.68 | 7.13 | 6.52 | -0.03 | 0.06 | 0.03 | 0.00 | 0.00 | 0.00 | 0.00 | 0.00 | 0.00 | 2.603 | 0.000 | 0.00 | 19.8 |
| 3.1 | 6.84 | 7.30 | 6.67 | -0.03 | 0.07 | 0.03 | 0.00 | 0.00 | 0.00 | 0.00 | 0.00 | 0.00 | 2.634 | 0.000 | 0.00 | 20.2 |
| 3.2 | 7.03 | 7.51 | 6.83 | -0.03 | 0.08 | 0.03 | 0.00 | 0.00 | 0.00 | 0.00 | 0.00 | 0.00 | 2.669 | 0.000 | 0.00 | 20.7 |
| 3.3 | 7.25 | 7.75 | 7.03 | -0.04 | 0.09 | 0.03 | 0.00 | 0.00 | 0.00 | 0.00 | 0.00 | 0.00 | 2.710 | 0.000 | 0.00 | 21.2 |
| 3.4 | 7.53 | 8.06 | 7.27 | -0.06 | 0.10 | 0.04 | 0.00 | 0.00 | 0.00 | 0.00 | 0.00 | 0.00 | 2.761 | 0.000 | 0.00 | 21.9 |
| 3.5 | 7.96 | 8.56 | 7.61 | -0.11 | 0.14 | 0.06 | 0.08 | 0.15 | 0.08 | -0.01 | 0.04 | 0.05 | 2.836 | 0.018 | 0.65 | 22.9 |
| 3.6 | 8.26 | 8.75 | 7.86 | -0.06 | 0.09 | 0.02 | 0.32 | 0.36 | 0.10 | -0.14 | 0.03 | 0.01 | 2.879 | 0.045 | 1.66 | 23.5 |
| 3.7 | 8.82 | 9.43 | 8.48 | 0.00 | 0.11 | 0.07 | 0.48 | 0.50 | 0.23 | -0.04 | 0.00 | 0.04 | 2.985 | 0.068 | 2.54 | 24.8 |
| 3.8 | 8.94 | 9.63 | 8.67 | 0.14 | 0.09 | 0.07 | 0.93 | 0.93 | 0.53 | -0.14 | -0.09 | 0.12 | 3.016 | 0.132 | 5.09 | 25.3 |
| 3.9 | 9.13 | 9.84 | 9.17 | 0.10 | 0.46 | -0.11 | 0.98 | 0.99 | 0.80 | -0.17 | -0.05 | 0.06 | 3.066 | 0.150 | 5.95 | 25.9 |
| 4.0 | 9.96 | 10.53 | 9.57 | 0.15 | 0.55 | -0.04 | 1.66 | 1.73 | 1.51 | -0.09 | 0.32 | 0.04 | 3.176 | 0.258 | 10.44 | 27.4 |
| 4.1 | 10.11 | 10.73 | 9.80 | 0.12 | 0.33 | -0.27 | 2.34 | 2.25 | 1.91 | 0.13 | 0.47 | 0.03 | 3.213 | 0.338 | 14.03 | 28.0 |
| 4.2 | 10.37 | 11.20 | 10.22 | 0.14 | 0.12 | -0.23 | 3.29 | 3.13 | 2.71 | -0.04 | 0.64 | -0.37 | 3.288 | 0.463 | 19.72 | 29.3 |
| 4.3 | 10.20 | 11.37 | 10.41 | 0.17 | -0.22 | 0.15 | 4.10 | 4.36 | 3.70 | 0.12 | 0.71 | -0.42 | 3.321 | 0.610 | 26.59 | 30.3 |
| 4.4 | 10.06 | 10.95 | 10.16 | 0.18 | -0.32 | 0.37 | 4.99 | 5.08 | 4.68 | 0.19 | 0.47 | -0.16 | 3.308 | 0.743 | 33.16 | 30.8 |
| 4.5 | 9.55 | 10.88 | 9.84 | 0.10 | -0.42 | 0.20 | 5.78 | 5.94 | 5.64 | 0.42 | 0.41 | 0.08 | 3.295 | 0.878 | 40.06 | 31.4 |
| 4.6 | 8.62 | 10.06 | 9.02 | -0.32 | -0.54 | 0.11 | 6.22 | 6.46 | 5.83 | 0.37 | 0.08 | 0.07 | 3.189 | 0.968 | 45.11 | 31.0 |
| 4.7 | 8.28 | 9.75 | 8.71 | -0.32 | -0.29 | 0.02 | 6.50 | 7.19 | 6.61 | 0.10 | -0.04 | 0.06 | 3.171 | 1.067 | 50.84 | 31.6 |
| 4.8 | 7.36 | 9.13 | 7.80 | -0.40 | -0.18 | 0.25 | 6.65 | 7.66 | 6.90 | -0.06 | 0.04 | -0.07 | 3.070 | 1.152 | 56.02 | 31.3 |
| 4.9 | 7.16 | 8.63 | 7.26 | -0.24 | -0.29 | 0.06 | 6.67 | 8.26 | 7.40 | -0.19 | 0.06 | 0.01 | 3.032 | 1.228 | 60.97 | 31.7 |
| 5.0 | 7.08 | 7.97 | 6.42 | -0.04 | -0.20 | 0.13 | 6.93 | 8.65 | 7.23 | -0.20 | -0.07 | -0.10 | 2.966 | 1.281 | 64.93 | 31.6 |
| 5.1 | 6.37 | 7.30 | 6.04 | -0.03 | -0.20 | 0.24 | 7.36 | 8.96 | 7.12 | -0.04 | 0.03 | 0.10 | 2.896 | 1.349 | 69.72 | 31.8 |
| 5.2 | 6.02 | 6.35 | 5.74 | 0.04 | -0.21 | 0.09 | 7.28 | 9.16 | 7.27 | -0.16 | 0.01 | -0.03 | 2.827 | 1.398 | 73.66 | 31.8 |
| 5.3 | 5.57 | 6.14 | 5.39 | 0.07 | -0.15 | 0.23 | 7.54 | 9.10 | 7.39 | 0.09 | -0.06 | -0.09 | 2.786 | 1.438 | 77.22 | 32.0 |
| 5.4 | 5.16 | 5.46 | 5.03 | -0.22 | -0.25 | 0.30 | 7.49 | 9.88 | 7.45 | 0.12 | -0.12 | 0.10 | 2.738 | 1.510 | 82.66 | 32.5 |
| 5.5 | 4.76 | 4.47 | 4.73 | -0.31 | -0.03 | 0.09 | 7.68 | 10.03 | 7.55 | -0.08 | 0.00 | 0.05 | 2.672 | 1.576 | 87.85 | 33.0 |
| 5.6 | 4.41 | 2.89 | 3.95 | -0.10 | -0.28 | 0.39 | 7.77 | 10.05 | 8.12 | -0.19 | -0.03 | 0.03 | 2.566 | 1.685 | 95.62 | 34.0 |
| 5.7 | 3.58 | 2.17 | 2.88 | -0.18 | -0.25 | 0.23 | 8.31 | 9.36 | 8.28 | -0.18 | -0.22 | -0.08 | 2.449 | 1.766 | 102.03 | 34.8 |
| 5.8 | 2.47 | 1.06 | 1.44 | 0.04 | -0.24 | 0.48 | 7.90 | 8.45 | 7.28 | -0.04 | -0.37 | 0.13 | 2.203 | 1.788 | 105.08 | 34.6 |
| 5.9 | 1.64 | 0.80 | 1.06 | -0.13 | -0.01 | 0.33 | 7.18 | 7.47 | 5.93 | -0.13 | -0.23 | 0.33 | 2.016 | 1.702 | 101.76 | 32.7 |
| 6.0 | 1.53 | 0.84 | 1.40 | -0.02 | -0.01 | 0.36 | 6.30 | 6.43 | 5.51 | -0.21 | -0.35 | 0.57 | 1.932 | 1.573 | 95.69 | 30.2 |
| 6.1 | 1.49 | 0.94 | 1.52 | 0.08 | 0.12 | -0.18 | 5.44 | 6.22 | 4.63 | -0.13 | -0.12 | 0.61 | 1.858 | 1.461 | 90.35 | 27.7 |
| 6.2 | 1.61 | 1.11 | 1.83 | 0.03 | 0.12 | -0.19 | 4.91 | 5.48 | 4.41 | -0.14 | -0.08 | 0.32 | 1.827 | 1.351 | 84.89 | 25.5 |
| 6.3 | 2.02 | 1.31 | 1.97 | 0.00 | 0.15 | -0.09 | 4.71 | 4.97 | 4.04 | -0.14 | 0.06 | 0.21 | 1.826 | 1.252 | 79.96 | 23.6 |
| 6.4 | 2.49 | 1.53 | 2.40 | 0.07 | 0.15 | -0.06 | 4.54 | 4.61 | 3.78 | -0.31 | 0.01 | 0.17 | 1.864 | 1.156 | 74.98 | 21.9 |
| 6.5 | 2.41 | 1.95 | 2.90 | 0.22 | -0.02 | 0.06 | 4.94 | 4.53 | 3.75 | -0.10 | 0.18 | 0.16 | 1.929 | 1.142 | 75.22 | 22.0 |
| 6.6 | 2.19 | 2.29 | 3.17 | 0.10 | 0.04 | 0.07 | 4.49 | 4.44 | 3.90 | 0.06 | 0.07 | 0.21 | 1.940 | 1.102 | 73.74 | 21.4 |
| 6.7 | 2.39 | 2.36 | 3.39 | 0.05 | -0.13 | -0.07 | 4.47 | 4.63 | 4.23 | -0.06 | 0.01 | 0.35 | 1.990 | 1.117 | 75.87 | 22.0 |
| 6.8 | 2.78 | 2.55 | 3.44 | 0.06 | -0.08 | -0.06 | 4.44 | 4.64 | 4.69 | -0.03 | -0.03 | 0.28 | 2.045 | 1.122 | 77.35 | 22.4 |
| 6.9 | 2.44 | 2.26 | 2.84 | 0.02 | -0.01 | -0.05 | 4.79 | 4.97 | 5.00 | -0.01 | -0.03 | 0.25 | 2.005 | 1.227 | 85.84 | 23.9 |
| 7.0 | 2.44 | 2.54 | 2.67 | -0.15 | -0.02 | -0.05 | 4.65 | 4.66 | 4.82 | -0.11 | 0.08 | 0.38 | 1.988 | 1.184 | 84.02 | 23.0 |
| 7.1 | 2.46 | 2.64 | 2.69 | -0.01 | -0.17 | -0.14 | 4.54 | 4.81 | 4.59 | -0.33 | -0.08 | 0.40 | 1.990 | 1.167 | 84.01 | 22.7 |
| 7.2 | 2.43 | 2.55 | 2.44 | 0.02 | 0.08 | -0.23 | 4.83 | 4.88 | 4.73 | -0.22 | -0.10 | 0.46 | 1.986 | 1.212 | 88.43 | 23.5 |
| 7.3 | 2.04 | 2.65 | 2.36 | 0.02 | -0.03 | -0.40 | 4.64 | 4.88 | 4.58 | -0.40 | 0.01 | 0.35 | 1.950 | 1.204 | 89.11 | 23.2 |
| 7.4 | 2.20 | 2.50 | 2.32 | 0.30 | -0.10 | -0.55 | 4.66 | 5.30 | 4.72 | -0.46 | 0.01 | 0.25 | 1.970 | 1.242 | 93.13 | 24.1 |
| 7.5 | 2.31 | 2.42 | 2.34 | 0.53 | -0.06 | -0.56 | 4.75 | 5.24 | 4.45 | -0.22 | 0.12 | 0.08 | 1.965 | 1.225 | 93.10 | 23.8 |
| 7.6 | 1.96 | 2.29 | 2.52 | 0.61 | -0.11 | -0.53 | 4.76 | 5.08 | 4.32 | 0.04 | -0.02 | 0.00 | 1.935 | 1.220 | 93.98 | 23.7 |
| 7.7 | 1.89 | 2.36 | 2.22 | 0.55 | 0.00 | -0.59 | 4.84 | 5.44 | 4.77 | 0.19 | -0.02 | -0.12 | 1.952 | 1.285 | 100.31 | 24.9 |
| 7.8 | 1.62 | 2.35 | 2.21 | 0.40 | -0.12 | -0.47 | 4.55 | 5.81 | 4.64 | 0.38 | 0.13 | -0.35 | 1.933 | 1.293 | 102.22 | 24.8 |
| 7.9 | 1.65 | 1.26 | 1.93 | 0.17 | -0.24 | -0.30 | 4.37 | 6.00 | 4.61 | 0.45 | -0.10 | -0.51 | 1.853 | 1.348 | 107.93 | 25.4 |
| 8.0 | 1.47 | 1.17 | 1.90 | 0.01 | -0.06 | -0.08 | 4.71 | 5.65 | 4.68 | 0.32 | -0.23 | -0.50 | 1.837 | 1.364 | 110.58 | 25.7 |
| 8.1 | 1.57 | 0.95 | 1.72 | -0.01 | 0.00 | 0.24 | 4.19 | 5.47 | 4.59 | 0.30 | -0.16 | -0.36 | 1.785 | 1.330 | 109.21 | 25.0 |
| 8.2 | 1.35 | 0.44 | 1.38 | -0.10 | 0.05 | 0.10 | 4.16 | 4.97 | 4.33 | 0.31 | -0.16 | -0.06 | 1.683 | 1.332 | 110.74 | 25.0 |
| 8.3 | 1.55 | 0.64 | 1.65 | -0.19 | 0.07 | -0.02 | 3.93 | 4.76 | 4.00 | 0.01 | -0.16 | -0.15 | 1.688 | 1.253 | 105.38 | 23.3 |
| 8.4 | 1.68 | 0.94 | 1.78 | -0.05 | 0.10 | 0.04 | 4.04 | 4.25 | 3.97 | 0.06 | 0.06 | -0.05 | 1.704 | 1.199 | 102.10 | 22.2 |
| 8.5 | 1.52 | 0.85 | 1.82 | 0.06 | 0.00 | 0.10 | 4.16 | 4.62 | 4.11 | 0.00 | -0.13 | -0.13 | 1.720 | 1.249 | 107.63 | 23.3 |
| 8.6 | 1.46 | 1.09 | 1.81 | 0.09 | 0.20 | 0.09 | 4.04 | 4.35 | 4.17 | 0.42 | -0.08 | 0.15 | 1.715 | 1.220 | 106.38 | 22.6 |
| 8.7 | 1.60 | 1.26 | 1.83 | -0.14 | 0.02 | -0.17 | 3.70 | 4.88 | 3.92 | 0.01 | 0.04 | 0.00 | 1.734 | 1.201 | 105.92 | 22.2 |
| 8.8 | 1.80 | 0.92 | 1.82 | -0.03 | 0.00 | -0.17 | 3.91 | 4.18 | 3.81 | -0.07 | 0.10 | 0.06 | 1.697 | 1.169 | 104.28 | 21.6 |
| 8.9 | 1.66 | 0.98 | 2.14 | 0.07 | 0.11 | 0.03 | 3.97 | 4.82 | 4.05 | -0.02 | 0.03 | -0.14 | 1.755 | 1.219 | 109.98 | 22.8 |
| 9.0 | 1.84 | 0.54 | 1.99 | 0.04 | 0.08 | 0.03 | 4.07 | 4.64 | 5.09 | 0.12 | 0.01 | -0.11 | 1.771 | 1.298 | 118.39 | 24.6 |
| 9.1 | 2.05 | 0.74 | 1.54 | 0.12 | 0.03 | 0.04 | 4.08 | 4.67 | 4.56 | 0.21 | 0.12 | 0.04 | 1.747 | 1.269 | 117.08 | 23.9 |
| 9.2 | 1.79 | 0.44 | 1.39 | -0.02 | -0.23 | -0.07 | 4.81 | 4.54 | 4.59 | 0.18 | 0.09 | 0.13 | 1.733 | 1.341 | 125.03 | 25.5 |
| 9.3 | 1.16 | 0.50 | 1.46 | -0.16 | -0.25 | -0.11 | 4.65 | 4.27 | 4.41 | 0.20 | -0.09 | -0.13 | 1.674 | 1.327 | 125.05 | 25.0 |
| 9.4 | 1.07 | 0.38 | 1.24 | -0.06 | -0.05 | 0.08 | 4.50 | 4.55 | 4.42 | 0.05 | -0.16 | 0.02 | 1.655 | 1.357 | 129.24 | 25.6 |
| 9.5 | 0.90 | -0.01 | 1.30 | -0.23 | 0.09 | -0.03 | 4.42 | 4.20 | 4.58 | -0.05 | -0.17 | 0.02 | 1.611 | 1.366 | 131.52 | 26.2 |
| 9.6 | 0.50 | -0.02 | 1.08 | -0.09 | -0.01 | -0.07 | 4.31 | 4.15 | 4.50 | 0.00 | 0.12 | -0.08 | 1.561 | 1.384 | 134.68 | 26.6 |
| 9.7 | 0.55 | -0.08 | 0.62 | -0.03 | -0.06 | -0.04 | 3.99 | 3.81 | 4.51 | 0.02 | -0.03 | -0.11 | 1.497 | 1.370 | 134.72 | 26.4 |
| 9.8 | 0.55 | 0.07 | 0.63 | 0.00 | -0.08 | 0.04 | 3.88 | 3.66 | 4.25 | 0.08 | -0.11 | -0.13 | 1.477 | 1.330 | 132.06 | 25.3 |
| 9.9 | 0.70 | 0.15 | 0.68 | -0.10 | -0.02 | 0.03 | 3.77 | 3.58 | 4.32 | 0.04 | -0.05 | -0.02 | 1.489 | 1.306 | 131.09 | 24.7 |
| 10.0 | 0.76 | 0.19 | 0.38 | 0.00 | -0.08 | 0.12 | 3.74 | 3.60 | 4.15 | 0.07 | -0.06 | -0.15 | 1.466 | 1.307 | 132.42 | 24.7 |
| 10.1 | 0.69 | 0.11 | 0.26 | -0.14 | -0.07 | 0.22 | 3.81 | 3.67 | 3.96 | 0.05 | -0.15 | 0.06 | 1.446 | 1.318 | 134.96 | 25.2 |
| 10.2 | 0.54 | 0.16 | 0.48 | -0.06 | 0.09 | 0.06 | 3.87 | 3.62 | 3.84 | -0.02 | -0.17 | 0.11 | 1.448 | 1.305 | 134.94 | 24.8 |
| 10.3 | 0.42 | -0.03 | 0.45 | -0.04 | 0.04 | -0.05 | 3.77 | 3.64 | 4.21 | 0.00 | 0.02 | 0.15 | 1.443 | 1.341 | 140.02 | 25.8 |
| 10.4 | 0.43 | 0.08 | -0.08 | -0.06 | 0.07 | -0.13 | 3.70 | 3.48 | 3.97 | -0.06 | -0.07 | -0.05 | 1.389 | 1.338 | 140.99 | 25.9 |
| 10.5 | 0.38 | -0.05 | -0.19 | -0.08 | -0.01 | 0.09 | 3.72 | 3.52 | 3.76 | -0.03 | -0.08 | 0.04 | 1.362 | 1.345 | 143.09 | 26.3 |
| 10.6 | 0.20 | -0.21 | -0.18 | 0.02 | 0.09 | 0.07 | 3.86 | 3.41 | 3.46 | -0.02 | -0.10 | 0.02 | 1.325 | 1.349 | 144.93 | 26.7 |
| 10.7 | 0.18 | -0.26 | 0.12 | 0.03 | 0.03 | 0.02 | 3.65 | 3.38 | 3.51 | 0.10 | -0.02 | 0.10 | 1.328 | 1.323 | 143.49 | 26.0 |
| 10.8 | 0.28 | -0.27 | -0.02 | 0.04 | 0.04 | -0.05 | 3.59 | 3.24 | 3.41 | 0.04 | -0.04 | 0.09 | 1.306 | 1.307 | 143.10 | 25.8 |
| 10.9 | 0.01 | -0.42 | 0.02 | -0.07 | 0.01 | -0.01 | 3.67 | 3.18 | 3.38 | 0.09 | 0.01 | 0.04 | 1.281 | 1.330 | 146.96 | 26.6 |
| 11.0 | -0.10 | -0.41 | -0.13 | -0.15 | 0.03 | -0.10 | 3.37 | 2.82 | 3.26 | 0.03 | -0.10 | 0.07 | 1.214 | 1.298 | 144.73 | 26.4 |
| 11.1 | -0.16 | -0.29 | -0.09 | -0.14 | 0.02 | -0.08 | 3.37 | 2.89 | 3.17 | -0.02 | -0.08 | 0.03 | 1.218 | 1.290 | 145.14 | 26.1 |
| 11.2 | -0.24 | -0.22 | -0.15 | -0.11 | 0.07 | -0.10 | 3.21 | 2.75 | 3.15 | 0.02 | -0.05 | 0.06 | 1.191 | 1.274 | 144.64 | 25.8 |
| 11.3 | -0.29 | -0.23 | -0.20 | -0.08 | 0.09 | -0.15 | 3.03 | 2.68 | 3.01 | -0.06 | -0.06 | 0.02 | 1.157 | 1.257 | 143.92 | 25.8 |
| 11.4 | -0.06 | -0.15 | -0.07 | -0.07 | 0.09 | -0.16 | 2.90 | 2.67 | 2.98 | -0.03 | -0.02 | 0.02 | 1.174 | 1.213 | 140.19 | 24.3 |
| 11.5 | -0.03 | -0.07 | -0.07 | -0.06 | 0.06 | -0.13 | 2.98 | 2.63 | 2.92 | -0.04 | 0.04 | -0.08 | 1.181 | 1.204 | 140.39 | 23.9 |
| 11.6 | -0.13 | -0.07 | -0.08 | -0.14 | 0.08 | -0.18 | 3.02 | 2.69 | 2.98 | -0.01 | -0.02 | -0.08 | 1.184 | 1.222 | 143.72 | 24.5 |
| 11.7 | -0.21 | -0.24 | -0.24 | -0.10 | 0.04 | -0.11 | 2.95 | 2.65 | 3.01 | -0.06 | 0.01 | -0.13 | 1.151 | 1.247 | 147.85 | 25.6 |
| 11.8 | -0.33 | -0.27 | -0.24 | -0.08 | 0.06 | -0.11 | 2.96 | 2.68 | 2.99 | -0.04 | 0.08 | -0.16 | 1.143 | 1.259 | 150.60 | 26.1 |
| 11.9 | -0.38 | -0.18 | -0.49 | -0.09 | -0.01 | -0.07 | 2.67 | 2.65 | 2.83 | -0.09 | 0.03 | -0.15 | 1.092 | 1.243 | 149.92 | 26.3 |
| 12.0 | -0.27 | -0.23 | -0.48 | -0.04 | 0.00 | -0.02 | 2.65 | 2.59 | 2.51 | -0.10 | 0.04 | -0.20 | 1.067 | 1.210 | 147.21 | 25.7 |
| 12.1 | -0.44 | -0.29 | -0.34 | -0.01 | -0.08 | 0.00 | 2.70 | 2.56 | 2.53 | -0.03 | 0.00 | -0.17 | 1.064 | 1.220 | 149.58 | 26.0 |
| 12.2 | -0.49 | -0.35 | -0.38 | 0.03 | -0.04 | 0.03 | 2.37 | 2.47 | 2.50 | -0.03 | -0.06 | -0.12 | 1.019 | 1.202 | 148.58 | 26.2 |
| 12.3 | -0.39 | -0.36 | -0.49 | -0.02 | 0.00 | 0.06 | 2.24 | 2.39 | 2.48 | 0.00 | -0.03 | -0.19 | 0.997 | 1.188 | 148.04 | 26.1 |
| 12.4 | -0.28 | -0.38 | -0.41 | -0.08 | 0.01 | 0.09 | 2.20 | 2.31 | 2.19 | 0.00 | -0.02 | -0.19 | 0.976 | 1.144 | 143.82 | 25.1 |
| 12.5 | -0.27 | -0.41 | -0.37 | -0.01 | 0.01 | 0.14 | 2.09 | 2.18 | 2.21 | -0.08 | -0.06 | -0.12 | 0.959 | 1.126 | 142.68 | 24.8 |
| 12.6 | -0.15 | -0.32 | -0.40 | -0.03 | 0.05 | 0.19 | 2.07 | 2.08 | 2.01 | -0.09 | -0.10 | -0.04 | 0.944 | 1.087 | 138.82 | 23.9 |
| 12.7 | -0.22 | -0.28 | -0.27 | 0.02 | 0.09 | 0.16 | 2.18 | 2.18 | 1.96 | -0.02 | 0.04 | 0.05 | 0.966 | 1.091 | 140.46 | 23.7 |
| 12.8 | -0.25 | -0.43 | -0.30 | -0.01 | 0.03 | 0.06 | 1.98 | 2.08 | 1.92 | -0.05 | -0.02 | 0.03 | 0.920 | 1.083 | 140.53 | 24.3 |
| 12.9 | -0.20 | -0.45 | -0.26 | -0.03 | 0.02 | 0.08 | 1.94 | 1.95 | 1.82 | 0.00 | -0.01 | 0.10 | 0.901 | 1.056 | 138.11 | 23.9 |
| 13.0 | -0.10 | -0.33 | -0.23 | -0.04 | 0.04 | -0.01 | 1.88 | 1.87 | 1.85 | -0.09 | -0.02 | 0.00 | 0.911 | 1.025 | 135.03 | 22.5 |
| 13.1 | -0.04 | -0.18 | -0.19 | 0.02 | 0.10 | 0.01 | 1.94 | 1.84 | 1.71 | -0.06 | -0.05 | 0.01 | 0.922 | 0.992 | 131.74 | 21.2 |
| 13.2 | -0.16 | -0.29 | -0.10 | 0.02 | 0.05 | 0.02 | 1.95 | 1.82 | 1.63 | -0.07 | 0.04 | -0.02 | 0.901 | 0.998 | 133.48 | 21.8 |
| 13.3 | -0.13 | -0.25 | -0.05 | 0.01 | 0.09 | 0.06 | 1.84 | 1.82 | 1.68 | -0.04 | 0.01 | -0.02 | 0.906 | 0.983 | 132.53 | 21.2 |
| 13.4 | -0.19 | -0.36 | -0.08 | 0.02 | 0.07 | 0.05 | 1.84 | 1.74 | 1.68 | -0.04 | 0.05 | 0.00 | 0.883 | 0.994 | 134.97 | 22.1 |
| 13.5 | -0.09 | -0.26 | 0.03 | -0.03 | 0.04 | 0.02 | 1.85 | 1.73 | 1.67 | -0.08 | 0.03 | 0.02 | 0.907 | 0.965 | 131.98 | 20.6 |
| 14.0 | -0.29 | -0.30 | -0.06 | -0.02 | 0.00 | 0.02 | 1.65 | 1.43 | 1.50 | -0.04 | 0.01 | 0.02 | 0.814 | 0.937 | 133.00 | 22.0 |
| 14.5 | -0.25 | -0.16 | -0.09 | 0.04 | 0.00 | -0.06 | 1.23 | 1.11 | 1.23 | -0.09 | 0.02 | -0.05 | 0.718 | 0.827 | 121.47 | 21.1 |
| 15.0 | 0.10 | 0.12 | 0.20 | 0.03 | -0.01 | 0.01 | 0.91 | 0.92 | 0.96 | 0.04 | 0.04 | 0.00 | 0.735 | 0.632 | 96.06 | 13.8 |
| 15.5 | 0.38 | 0.31 | 0.45 | 0.03 | 0.01 | -0.05 | 0.87 | 0.80 | 0.91 | -0.03 | 0.01 | 0.00 | 0.812 | 0.530 | 83.26 | 9.0 |
| 16.0 | 0.67 | 0.55 | 0.68 | 0.04 | 0.00 | -0.01 | 0.84 | 0.77 | 0.86 | -0.06 | 0.02 | -0.07 | 0.916 | 0.451 | 73.10 | 5.5 |
| 16.5 | 0.76 | 0.67 | 0.79 | 0.04 | -0.01 | 0.00 | 0.93 | 0.80 | 0.93 | -0.03 | 0.04 | -0.02 | 0.972 | 0.456 | 76.32 | 5.1 |
| 17.0 | 0.99 | 0.86 | 0.93 | -0.02 | -0.04 | 0.03 | 0.99 | 0.82 | 1.00 | -0.01 | -0.02 | 0.03 | 1.059 | 0.442 | 76.10 | 4.5 |
| 17.5 | 0.89 | 0.96 | 0.82 | 0.03 | -0.05 | 0.01 | 1.00 | 0.92 | 1.13 | 0.09 | 0.00 | 0.03 | 1.059 | 0.480 | 85.20 | 5.3 |
| 18.0 | 1.04 | 1.11 | 0.89 | -0.02 | 0.03 | 0.01 | 1.08 | 0.98 | 1.06 | 0.00 | -0.05 | 0.05 | 1.110 | 0.467 | 85.22 | 5.0 |
| 18.5 | 1.03 | 1.14 | 1.00 | 0.04 | 0.03 | 0.02 | 1.15 | 1.10 | 1.14 | 0.04 | 0.01 | -0.03 | 1.139 | 0.495 | 92.87 | 5.5 |
| 19.0 | 1.05 | 1.13 | 1.10 | -0.01 | 0.02 | -0.01 | 1.16 | 1.18 | 1.13 | 0.00 | 0.00 | -0.01 | 1.159 | 0.500 | 96.25 | 5.6 |
| 19.5 | 1.14 | 1.16 | 1.14 | -0.02 | -0.04 | -0.01 | 1.18 | 1.21 | 1.21 | 0.00 | -0.05 | -0.03 | 1.184 | 0.506 | 100.00 | 5.8 |
| 20.0 | 1.10 | 1.07 | 1.14 | 0.04 | 0.00 | -0.04 | 1.38 | 1.42 | 1.43 | 0.02 | -0.05 | -0.09 | 1.204 | 0.586 | 118.76 | 7.4 |
| 20.5 | 1.05 | 1.01 | 0.97 | 0.01 | -0.01 | 0.00 | 1.46 | 1.43 | 1.42 | 0.02 | 0.00 | -0.02 | 1.176 | 0.609 | 126.62 | 7.9 |
| 21.0 | 1.00 | 0.96 | 1.01 | 0.01 | -0.01 | 0.07 | 1.43 | 1.48 | 1.51 | 0.05 | 0.02 | -0.02 | 1.177 | 0.627 | 133.43 | 8.3 |
| 21.5 | 1.08 | 0.89 | 1.05 | -0.02 | 0.05 | 0.06 | 1.56 | 1.55 | 1.52 | -0.01 | -0.02 | -0.01 | 1.193 | 0.645 | 140.55 | 8.7 |
| 22.0 | 1.08 | 0.87 | 0.97 | -0.02 | 0.00 | 0.07 | 1.69 | 1.64 | 1.71 | -0.02 | 0.02 | 0.08 | 1.208 | 0.696 | 155.22 | 9.9 |
| 22.5 | 0.76 | 0.66 | 0.80 | 0.02 | -0.07 | 0.03 | 1.91 | 1.70 | 2.02 | -0.02 | -0.02 | 0.04 | 1.175 | 0.800 | 182.49 | 12.5 |
| 23.0 | 0.40 | 0.56 | 0.51 | 0.07 | 0.06 | -0.04 | 1.76 | 1.63 | 1.69 | 0.01 | 0.00 | 0.08 | 1.060 | 0.797 | 185.88 | 13.1 |
| 23.5 | 0.67 | 0.47 | 0.62 | 0.07 | 0.00 | 0.04 | 1.49 | 1.45 | 1.46 | -0.01 | -0.02 | 0.02 | 1.042 | 0.705 | 168.02 | 10.8 |

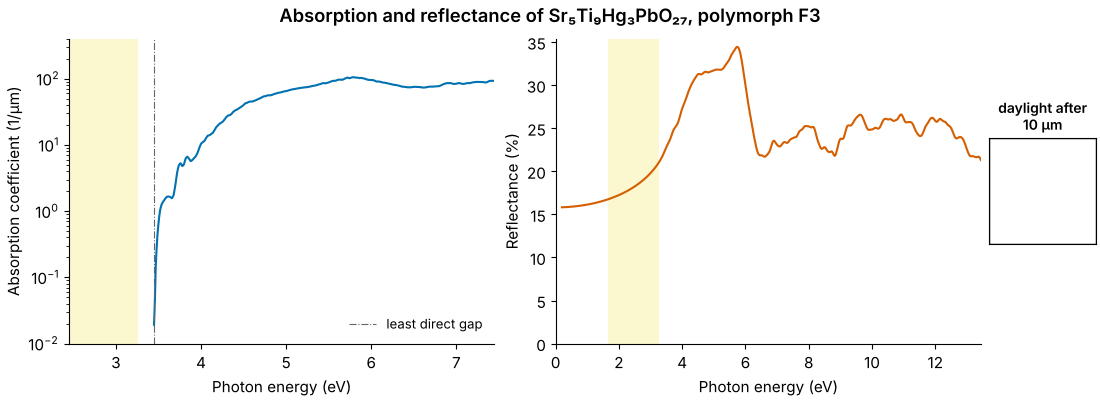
Ordering F3-1 (P1). The absorption coefficient of the mean permittivity (left), and the reflectance face on as a mean over polarisations, smoothed by 0.05 eV (middle), moved up by 0.92 eV to HSE06's gap. Yellow marks the visible range. The square is the colour of daylight after 10 µm of the crystal, with no loss to reflection.

Daylight that has passed 10 µm of the crystal has the CIELAB coordinates L* 100, a* 0, b* 0, which is colourless. With no shift it has L* 98, a* -26, b* 108, which is yellow. Daylight and the eye are the CIE's standards, D65 and the observer of 1931. Excitons, which are left out, absorb below the gap, and so could colour it.

These are the most prominent peaks of the mean ε₂ between bands below 13 eV, after smoothing by 0.1 eV. The shares are those of the transitions within 0.25 eV of each, by the shells on which they start and end.

| Energy (eV) | ε₂ | Largest shares |
| --- | --- | --- |
| 5.58 | 8.44 | O p → Ti d 67% and O p → O p 12% |

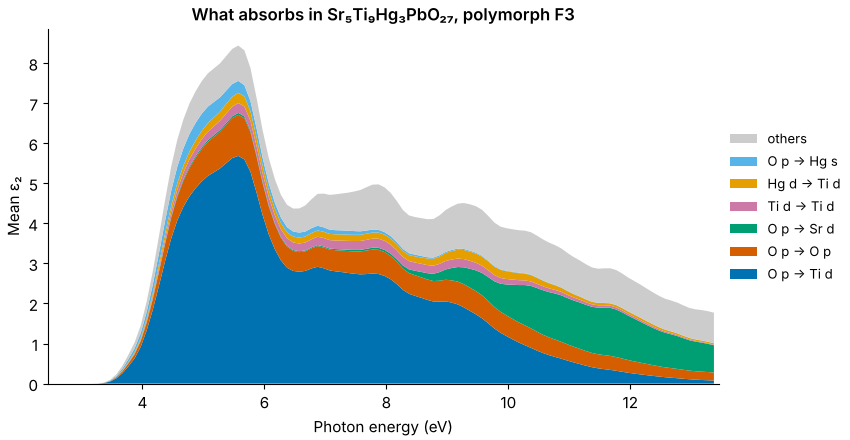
Ordering F3-1 (P1). The mean ε₂, moved up by 0.92 eV to HSE06's gap, smoothed by 0.1 eV and split by the shells on which its transitions start and end. The shares are those at the coarser mesh's points, by the states' weights in the atoms' spheres.

#### Energy loss and films

A fast electron loses energy in proportion to −Im(1/ε), which peaks at a plasmon, where ε₁ passes through zero. A peak at which ε₁ stays far from zero comes from transitions between bands, and the main plasmon can lie above the range shown. Local fields, which are left out, move such peaks, and transitions above 30 eV count here only by their static part.

A free-standing film of thickness d passes the share |(1 − r²) e^(iδ) / (1 − r² e^(2iδ))|² of the light, with r = (√ε − 1)/(√ε + 1) and δ = 2π √ε d/λ. The table gives it in %, for the mean permittivity.

| Wavelength (nm) | 50 nm | 200 nm | 1000 nm |
| --- | --- | --- | --- |
| 193 | 2.1 | 0.0 | 0.0 |
| 248 | 2.1 | 0.0 | 0.0 |
| 355 | 63.4 | 60.2 | 46.5 |
| 405 | 49.9 | 46.3 | 96.6 |
| 486 | 47.6 | 96.5 | 59.2 |
| 589 | 51.3 | 55.4 | 64.7 |
| 656 | 54.7 | 50.4 | 56.6 |
| 1064 | 72.5 | 89.5 | 53.5 |
| 1550 | 84.1 | 55.0 | 99.9 |
| 2500 | 93.1 | 56.8 | 86.1 |

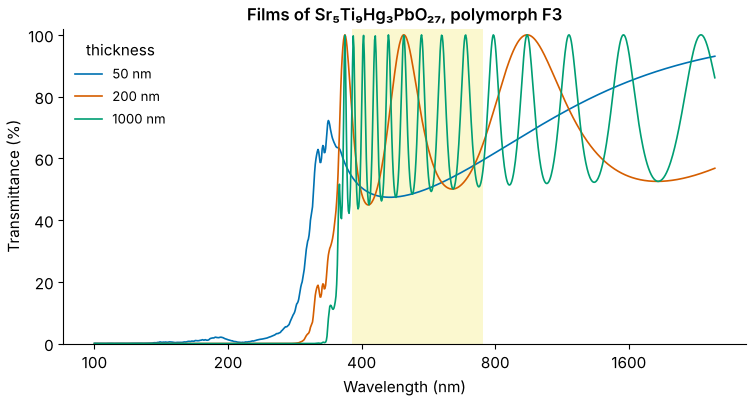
Ordering F3-1 (P1). The transmittance of free-standing films of fine grains, with their interference fringes, moved up by 0.92 eV to HSE06's gap. Yellow marks the visible range.

#### Refractive index

Under the gap the principal indices are the roots of the tensor's eigenvalues, and the birefringence is the greatest less the least. The lattice's part, which lowers the index in the infrared, is left out.

| Wavelength (nm) | Least | Middle | Greatest | Mean | Birefringence |
| --- | --- | --- | --- | --- | --- |
| 405 | 2.566 | 2.608 | 2.690 | 2.621 | 0.124 |
| 486 | 2.454 | 2.486 | 2.561 | 2.500 | 0.107 |
| 589 | 2.391 | 2.418 | 2.489 | 2.433 | 0.098 |
| 656 | 2.368 | 2.393 | 2.463 | 2.408 | 0.095 |
| 1064 | 2.314 | 2.337 | 2.402 | 2.351 | 0.088 |
| 1550 | 2.298 | 2.320 | 2.385 | 2.334 | 0.086 |
| 2500 | 2.290 | 2.311 | 2.375 | 2.326 | 0.085 |
| 5000 | 2.286 | 2.307 | 2.371 | 2.321 | 0.085 |

The Abbe number is (n₅₈₉ − 1)/(n₄₈₆ − n₆₅₆) = 1.4325/0.09229 = 16. Infrared phonons and excitons, which are missing, would both lower it.

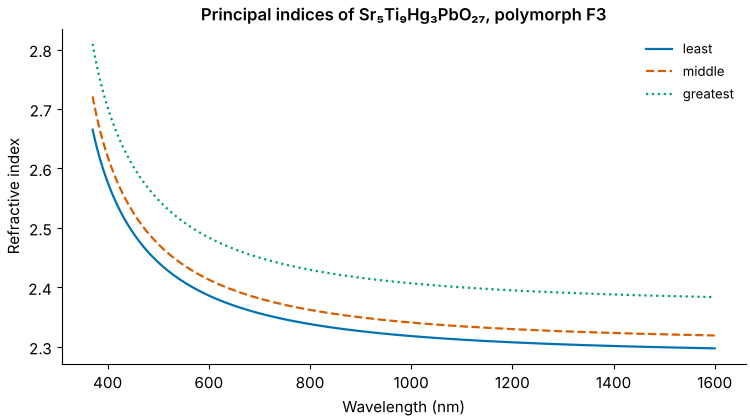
Ordering F3-1 (P1). The three principal refractive indices where the crystal doesn't absorb by direct transitions, moved up by 0.92 eV to HSE06's gap. The lattice's part is left out.

Up to 2.59 eV the mean permittivity fits Sellmeier's form n² = 2.7353 + 2.6493 λ²/(λ² − 0.05825), with λ in µm, and misses by 3.6e-04 as a root mean square. From it come the group index, n − λ dn/dλ, and the dispersion of the group velocity, λ³/(2πc²) d²n/dλ². The lattice's part, which turns the dispersion negative in the infrared, is left out.

| Wavelength (nm) | Index | Group index | Dispersion (fs²/mm) |
| --- | --- | --- | --- |
| 486 | 2.500 | 2.961 | 1635 |
| 589 | 2.433 | 2.697 | 1019 |
| 656 | 2.408 | 2.607 | 820 |
| 1064 | 2.351 | 2.416 | 387 |
| 1550 | 2.335 | 2.364 | 245 |
| 2500 | 2.326 | 2.337 | 145 |

#### Excitons

The gap is indirect, so this is the exciton between the two band edges, and not the one that light makes directly. The band structure's run gave the edges' curvatures along x, y and z, as inverse masses in units of the free electron's: 0.556, 0.226, 0.010 for holes and 1.417, 0.798, 0.084 for electrons. Their means are 0.264 and 0.766, so the reduced mass is μ = 1/(0.264 + 0.766) = 0.971. With the electronic permittivity ε = 5.38, the hydrogen model binds an exciton by 13.606 eV × μ/ε² = 456 meV, at a radius of 0.529 Å × ε/μ = 2.9 Å. That radius is under 8 Å, the least at which the model is trusted here, so the number only says that the exciton is tightly bound.

#### As a solar absorber

A film of thickness d with a mirror behind it absorbs the share 1 − exp(−2αd) of each energy in the standard spectrum AM1.5G (ASTM G173, 1000 W/m²), which gives its short-circuit current J. Its dark current is taken as the emission of a perfect absorber with its gap of 3.1514 eV, without spin–orbit coupling, at 300 K: J₀ = 2πq (kT)³ (x² + 2x + 2) exp(−x)/(h³c²) = 4.73e-47 mA/cm², with q the electron's charge and x the gap over kT. So a weak edge lowers the current, and isn't allowed to raise the open-circuit voltage, V = kT ln(J/J₀ + 1)/q. The efficiency is the greatest power on the diode's curve, J × V × the fill factor, over the sunlight's. All the sunlight above the gap would give 1.2 mA/cm² and 3.1%, which is Shockley and Queisser's limit. Defects, reflection and transport are left out.

| Thickness (nm) | J (mA/cm²) | Share of the light above the gap (%) | V (V) | Fill factor | Efficiency (%) |
| --- | --- | --- | --- | --- | --- |
| 50 | 0.11 | 9 | 2.701 | 0.946 | 0.3 |
| 100 | 0.19 | 16 | 2.714 | 0.947 | 0.5 |
| 200 | 0.28 | 23 | 2.724 | 0.947 | 0.7 |
| 500 | 0.39 | 33 | 2.733 | 0.947 | 1.0 |
| 1000 | 0.45 | 38 | 2.737 | 0.947 | 1.2 |
| 2000 | 0.48 | 40 | 2.739 | 0.947 | 1.2 |
| 5000 | 0.50 | 42 | 2.740 | 0.947 | 1.3 |

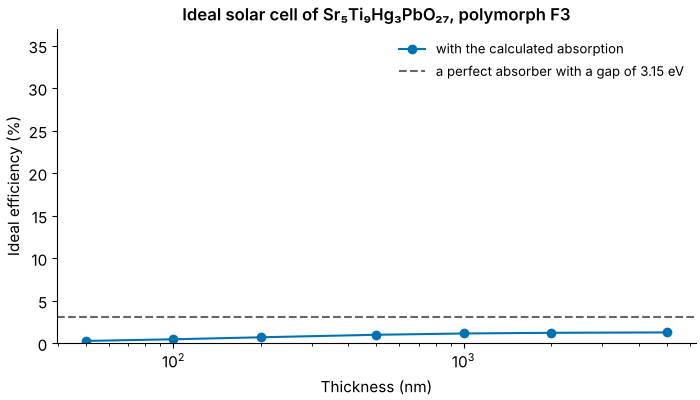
Ordering F3-1 (P1). An ideal solar cell's efficiency against the film's thickness, with two passes of the light and a perfect absorber's dark current.

#### Error bars

Each value was found again from the coarser mesh's spectrum, and with the gap raised by its own error bar. Its error bar is the root of the sum of the two changes' squares. That covers the sampling of the Brillouin zone alone, and not along a₃, where both meshes have the same count. The last column has each value with r²SCAN+rVV10's own gap, and so shows how much it hangs on the functional. Neither covers excitons, local fields or the lattice's motion.

|  | Finer mesh | Coarser mesh | Gap raised by its error bar | ± | With no shift |
| --- | --- | --- | --- | --- | --- |
| Mean electronic permittivity after the shift | 5.384 | 5.400 | 5.362 | 0.027 | 6.053 |
| Least principal permittivity | 5.221 | 5.227 | 5.200 | 0.021 | 5.851 |
| Greatest principal permittivity | 5.614 | 5.622 | 5.591 | 0.025 | 6.333 |
| Mean index at 589 nm | 2.4325 | 2.4366 | 2.4256 | 0.0081 | 2.6713 |
| Birefringence at 589 nm without local fields | 0.0981 | 0.0987 | 0.0974 | 0.0009 | 0.1264 |
| Abbe number | 15.5 | 15.4 | 15.8 | 0.3 | – |
| Energy at which absorption first reaches 1 per µm (eV) | 3.517 | 3.536 | 3.553 | 0.041 | 2.631 |
| Absorption 0.5 eV above the least direct gap (1/µm) | 7.12 | 7.76 | 7.19 | 0.65 | 5.37 |
| Absorption 1 eV above the least direct gap (1/µm) | 35.89 | 40.08 | 36.17 | 4.20 | 28.16 |
| Ideal solar efficiency of a 500 nm film (%) | 1.01 | 0.98 | 0.89 | 0.12 | 8.16 |
| Ideal solar efficiency of a 2 µm film (%) | 1.24 | 1.19 | 1.11 | 0.14 | 9.70 |
| Solar limit of a perfect absorber with the same gap (%) | 3.12 | 3.12 | 2.89 | 0.23 | 17.95 |
| Reflectance at 589 nm (%) | 17.41 | 17.47 | 17.32 | 0.11 | 20.72 |

The error bar of HSE06's gaps is the 0.0357 eV between its two meshes, and covers the mesh alone.

### Means over the orderings

The weights are scaled to add to one: 0.558 and 0.442. The spread is the weighted standard deviation, and the error bar is the weighted mean of the orderings' own.

|  | F3-13 (P1) | F3-1 (P1) | Weighted mean | Spread |
| --- | --- | --- | --- | --- |
| Gap in r²SCAN+rVV10 (eV) | 2.37 | 2.23 | 2.31 | 0.07 |
| Least direct gap in r²SCAN+rVV10 (eV) | 2.59 | 2.53 | 2.56 | 0.03 |
| Gap in HSE06 (eV) | 3.29 | 3.15 | 3.23 ± 0.03 | 0.07 |
| Least direct gap after the shift (eV) | 3.51 | 3.45 | 3.48 ± 0.03 | 0.03 |
| Mean electronic permittivity after the shift | 5.39 | 5.38 | 5.39 ± 0.03 | 0.00 |
| Most that the missing bands could add to it, by the sum rule | 0.97 | 0.98 | 0.97 | 0.00 |
| Least principal permittivity | 5.25 | 5.22 | 5.24 ± 0.02 | 0.01 |
| Greatest principal permittivity | 5.61 | 5.61 | 5.61 ± 0.03 | 0.00 |
| Mean permittivity with no shift | 6.06 | 6.05 | 6.06 | 0.00 |
| Mean index at 589 nm | 2.434 | 2.433 | 2.433 ± 0.007 | 0.001 |
| Birefringence at 589 nm without local fields | 0.088 | 0.098 | 0.092 ± 0.003 | 0.005 |
| Abbe number | 16 | 16 | 16 ± 1 | 0 |
| Energy at which absorption first reaches 1 per µm (eV) | 3.62 | 3.52 | 3.57 ± 0.04 | 0.05 |
| Absorption 0.5 eV above the least direct gap (1/µm) | 9.6 | 7.1 | 8.5 ± 0.5 | 1.2 |
| Absorption 1 eV above the least direct gap (1/µm) | 40.9 | 35.9 | 38.7 ± 2.6 | 2.5 |
| Exciton's radius in the hydrogen model (Å) | 2.6 | 2.9 | 2.8 | 0.2 |
| Ideal solar efficiency of a 500 nm film (%) | 0.8 | 1.0 | 0.9 ± 0.1 | 0.1 |
| Ideal solar efficiency of a 2 µm film (%) | 1.0 | 1.2 | 1.1 ± 0.1 | 0.1 |
| Solar limit of a perfect absorber with the same gap (%) | 2.3 | 3.1 | 2.7 ± 0.2 | 0.4 |
| Reflectance at 589 nm (%) | 17.4 | 17.4 | 17.4 ± 0.1 | 0.0 |

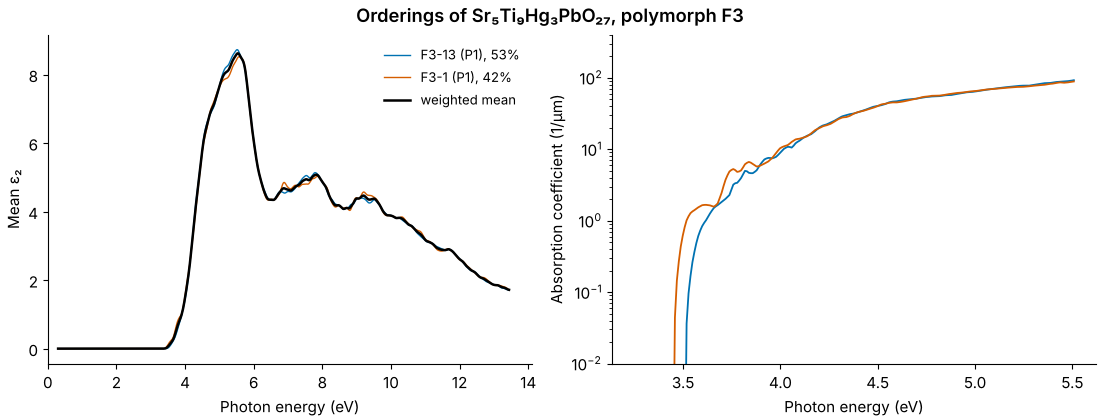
The mean ε₂ of each ordering, with the weight that it stands for at 300 K, and their weighted mean, smoothed by 0.05 eV (left), and each one's absorption near its edge (right). Any shift is each ordering's own.

### Limits

The least gap is 0.22 eV under the least direct one, and absorption between the two, which needs a phonon, is left out.

The shift rests on HSE06. Another hybrid can give another gap, which the error bars don't cover.

The exciton's radius is too small for the hydrogen model, so its binding is only a rough size.

Local fields differ between the axes, so they can change the birefringence by far more than its error bar here. A self-consistent response to a field includes them, and this spectrum doesn't.



Further known sources of error: the limited number of empty bands.

## Carrier masses, polarons and mobility

The bands are VASP's, in r²SCAN, with a Hubbard U where the polymorph has one.

### Carrier masses, polarons and mobility of Sr5Ti9Hg3PbO27 (F3)

The values are means over the orderings F3-1 (42%) and F3-13 (53%), by the shares that they stand for at 300 K. The other 5% of the polymorph is left out, and may differ. Each is treated as a perfect crystal, so the scattering by disorder among them is left out.

### Ordering F3-1

#### The bands

The cell, in Å, is the one relaxed in r²SCAN+rVV10, with 45 atoms. Tensors below are in its Cartesian frame, directions in square brackets are the nearest short multiples of its vectors, within 8°, and k-points are fractions of its reciprocal vectors.

```
    5.4981    -0.0012     0.0000
   -2.7490     8.2015     0.0134
   -0.0021    -0.1753    11.7450
```

The density was found in r²SCAN without spin–orbit coupling, in VASP, with plane waves to 500 eV on a 5×3×3 mesh. rVV10, which serves the forces, is left out.

VASP printed these iterations, with the energy, its change and the residuals:

```
       N       E                     dE             d eps       ncg     rms          rms(c)
DAV:   1    -0.732394497046E+03   -0.73239E+03   -0.10998E+01 18852   0.203E+01    0.170E+01
DAV:   2    -0.732067341340E+03    0.32716E+00   -0.14477E+00 19644   0.116E+01    0.101E+01
DAV:   3    -0.732092830772E+03   -0.25489E-01   -0.43894E-01 20156   0.543E+00    0.178E+00
DAV:   4    -0.732065389995E+03    0.27441E-01   -0.11794E-01 20548   0.281E+00    0.992E-01
DAV:   5    -0.732065816470E+03   -0.42648E-03   -0.22580E-02 20028   0.902E-01    0.795E-01
DAV:   6    -0.732065955001E+03   -0.13853E-03   -0.45380E-03 19620   0.466E-01    0.285E-01
DAV:   7    -0.732065722954E+03    0.23205E-03   -0.14614E-03 17108   0.275E-01    0.707E-02
DAV:   8    -0.732065737225E+03   -0.14271E-04   -0.20673E-04  8964   0.134E-01    0.467E-02
DAV:   9    -0.732065756290E+03   -0.19064E-04   -0.12502E-04  8740   0.118E-01    0.174E-02
DAV:  10    -0.732065764847E+03   -0.85571E-05   -0.83632E-05  8740   0.851E-02
   1 F= -.73206576E+03 E0= -.73206576E+03  d E =-.669536E-85
```

Transport needs the bands' slopes within a few kT of each edge, which a uniform mesh smooths over where a valley is narrow. So the levels were found on an 8×6×4 mesh, and its spacing was then halved, up to three times, wherever a band bends sharply near an edge. That gave 160 distinct k-points, 100 of them on the uniform mesh. 22 valence and 12 conduction bands come within 1.2 eV of the edges, and BoltzTraP2 fitted each by a Fourier series that reaches 91 Å in real space.

These are the levels in eV that VASP returned at those k-points, beginning with the nearest to either edge. V1 is the highest valence level and C1 the lowest conduction level.

| k | V3 | V2 | V1 | C1 | C2 | C3 |
| --- | --- | --- | --- | --- | --- | --- |
| (0.5, 0.5, 0.5) | 4.9009 | 5.1638 | 5.3542 | 7.9267 | 8.0577 | 8.2313 |
| (0, 0, 0.5) | 4.9255 | 4.9592 | 5.0426 | 7.5829 | 7.8854 | 7.9527 |
| (0, 0, 0.375) | 4.9217 | 4.9621 | 5.0370 | 7.5843 | 7.8832 | 7.9249 |
| (0.5, 0.5, 0.25) | 4.9531 | 5.1424 | 5.3517 | 7.8364 | 8.1367 | 8.2281 |
| (0.5, 0.5, 0) | 5.0044 | 5.1090 | 5.3488 | 7.7825 | 8.1717 | 8.2272 |
| (0, 0, 0.25) | 4.9200 | 4.9661 | 5.0223 | 7.5898 | 7.8263 | 7.9059 |
| (0, 0.083, 0.375) | 4.9456 | 4.9882 | 5.0460 | 7.5948 | 7.8871 | 7.9124 |
| (0, 0.083, 0.5) | 4.9357 | 4.9840 | 5.0495 | 7.5951 | 7.8901 | 7.9619 |
| (0, 0.083, −0.375) | 4.9189 | 4.9743 | 5.0432 | 7.5990 | 7.9022 | 7.9486 |
| (0, 0, 0.125) | 4.9243 | 4.9672 | 5.0053 | 7.5995 | 7.7727 | 7.8558 |
| (0.5, 0.333, 0.5) | 4.9533 | 5.1401 | 5.3372 | 7.9791 | 8.1272 | 8.2222 |
| (0, 0.083, 0.25) | 4.9460 | 4.9831 | 5.0349 | 7.6000 | 7.8328 | 7.9098 |
| (0.5, 0.333, −0.25) | 4.9450 | 5.1300 | 5.3362 | 7.8817 | 8.1945 | 8.2675 |
| (0.5, 0.333, 0.25) | 4.9860 | 5.1090 | 5.3352 | 7.9734 | 8.1128 | 8.1797 |
| (0.5, 0.333, 0) | 4.9772 | 5.0963 | 5.3338 | 7.8786 | 8.1612 | 8.2307 |
| (0, 0, 0) | 4.9274 | 4.9666 | 4.9974 | 7.6056 | 7.7511 | 7.8354 |
| (0.062, −0.083, 0.375) | 4.8971 | 4.9652 | 5.0538 | 7.6061 | 7.9149 | 7.9605 |
| (0, 0.083, −0.25) | 4.9144 | 4.9686 | 5.0284 | 7.6067 | 7.8622 | 7.8967 |
| (0.062, −0.083, 0.25) | 4.9037 | 4.9626 | 5.0432 | 7.6070 | 7.8855 | 7.9167 |
| (0.062, 0, 0.25) | 4.9247 | 4.9580 | 5.0429 | 7.6072 | 7.8708 | 7.9202 |
| (0.062, 0, 0.375) | 4.9230 | 4.9545 | 5.0534 | 7.6083 | 7.9109 | 7.9412 |
| (0.062, −0.083, 0.5) | 4.9125 | 4.9731 | 5.0537 | 7.6099 | 7.8901 | 7.9345 |
| (0, 0.083, 0.125) | 4.9404 | 4.9720 | 5.0206 | 7.6116 | 7.7847 | 7.8719 |
| (0.062, 0, 0.125) | 4.9243 | 4.9637 | 5.0246 | 7.6140 | 7.8231 | 7.8761 |
| (0.062, 0, 0.5) | 4.9208 | 4.9536 | 5.0518 | 7.6141 | 7.9006 | 7.9525 |
| (0.062, −0.083, 0.125) | 4.9158 | 4.9663 | 5.0270 | 7.6144 | 7.8341 | 7.8714 |
| (0, 0.083, −0.125) | 4.9231 | 4.9693 | 5.0120 | 7.6169 | 7.8046 | 7.8495 |
| (0.062, −0.083, −0.375) | 4.9259 | 4.9763 | 5.0450 | 7.6176 | 7.8334 | 7.9237 |
| (0.5, 0.167, 0.5) | 5.0107 | 5.1096 | 5.3168 | 8.0528 | 8.1227 | 8.2385 |
| (0, 0.083, 0) | 4.9328 | 4.9689 | 5.0090 | 7.6210 | 7.7719 | 7.8434 |
| (0.5, 0, 0.5) | 4.9821 | 5.1247 | 5.3152 | 8.0181 | 8.1298 | 8.2005 |
| (0.5, 0.167, −0.25) | 5.0069 | 5.0949 | 5.3145 | 8.0344 | 8.1035 | 8.2109 |
| (0.062, 0, −0.375) | 4.9160 | 4.9543 | 5.0400 | 7.6227 | 7.8590 | 7.9371 |
| (0, 0.167, 0.375) | 4.9858 | 5.0299 | 5.0705 | 7.6266 | 7.8892 | 7.9372 |
| (0.062, −0.083, 0) | 4.9251 | 4.9680 | 5.0182 | 7.6273 | 7.7809 | 7.8675 |
| (0.062, 0, 0) | 4.9203 | 4.9659 | 5.0102 | 7.6280 | 7.7810 | 7.8611 |
| (0.062, −0.083, −0.25) | 4.9290 | 4.9703 | 5.0343 | 7.6291 | 7.7789 | 7.9391 |
| (0.5, 0.167, 0.25) | 4.9889 | 5.1089 | 5.3076 | 7.9788 | 8.1805 | 8.2461 |
| (0.062, −0.167, 0.375) | 4.9272 | 5.0004 | 5.0668 | 7.6298 | 7.9328 | 7.9746 |
| (0.062, −0.167, 0.5) | 4.9476 | 5.0107 | 5.0727 | 7.6298 | 7.9040 | 7.9332 |
| (0, 0.167, 0.5) | 4.9764 | 5.0294 | 5.0708 | 7.6300 | 7.8973 | 7.9820 |
| (0.062, 0.083, 0.25) | 4.9448 | 5.0034 | 5.0499 | 7.6313 | 7.8900 | 7.9387 |
| (0, 0.167, 0.25) | 4.9847 | 5.0173 | 5.0634 | 7.6314 | 7.8779 | 7.9080 |
| (0.5, 0.167, 0) | 4.9813 | 5.0952 | 5.3054 | 7.9742 | 8.1255 | 8.2304 |
| (0.062, 0, −0.25) | 4.9129 | 4.9572 | 5.0242 | 7.6330 | 7.7996 | 7.9340 |
| (0.062, 0.083, 0.375) | 4.9451 | 5.0006 | 5.0611 | 7.6331 | 7.9181 | 7.9358 |
| (0.5, 0, 0.25) | 4.9987 | 5.1156 | 5.3038 | 7.9486 | 8.1739 | 8.2131 |
| (0.062, −0.083, −0.125) | 4.9274 | 4.9652 | 5.0242 | 7.6360 | 7.7564 | 7.9007 |
| (0.062, −0.167, −0.375) | 4.9591 | 5.0082 | 5.0730 | 7.6361 | 7.8498 | 7.9143 |
| (0.375, 0.5, 0.5) | 4.9537 | 5.1237 | 5.3001 | 7.9121 | 8.0991 | 8.1719 |
| (0.062, 0, −0.125) | 4.9154 | 4.9616 | 5.0118 | 7.6380 | 7.7683 | 7.8839 |
| (0, 0.167, −0.375) | 4.9606 | 5.0154 | 5.0636 | 7.6389 | 7.9170 | 7.9616 |
| (0.375, 0.5, −0.25) | 5.0002 | 5.0882 | 5.2979 | 7.9281 | 8.0921 | 8.2120 |
| (0.375, 0.5, 0.25) | 4.9351 | 5.1404 | 5.2976 | 7.8294 | 8.0934 | 8.1928 |
| (0.062, 0.083, 0.5) | 4.9363 | 4.9938 | 5.0621 | 7.6406 | 7.9140 | 7.9768 |
| (0.375, 0.5, 0) | 4.9625 | 5.1164 | 5.2954 | 7.8387 | 8.1031 | 8.2168 |
| (0.375, −0.333, 0.25) | 4.8810 | 5.1367 | 5.2947 | 7.7817 | 8.0904 | 8.1969 |
| (0.375, −0.333, 0.5) | 4.9303 | 5.1168 | 5.2934 | 7.8208 | 8.0967 | 8.1865 |
| (0.375, −0.333, 0) | 4.8849 | 5.1141 | 5.2918 | 7.8423 | 8.0732 | 8.2200 |
| (0.5, 0, 0) | 5.0235 | 5.1033 | 5.2914 | 7.9053 | 8.1885 | 8.2195 |
| (0, 0.167, 0.125) | 4.9767 | 4.9961 | 5.0503 | 7.6458 | 7.8395 | 7.9000 |
| (0.375, −0.333, −0.25) | 4.9577 | 5.0829 | 5.2908 | 7.9046 | 8.0663 | 8.1755 |
| (0.062, −0.167, −0.25) | 4.9586 | 4.9951 | 5.0682 | 7.6494 | 7.8024 | 7.9292 |
| (0.062, 0.083, −0.375) | 4.9259 | 4.9803 | 5.0540 | 7.6511 | 7.9143 | 7.9567 |
| (0, 0.167, −0.25) | 4.9458 | 4.9954 | 5.0499 | 7.6517 | 7.8747 | 7.9413 |
| (0.375, 0.333, −0.25) | 5.0245 | 5.0683 | 5.2841 | 8.0507 | 8.1362 | 8.1695 |
| (0.375, 0.333, 0.5) | 5.0134 | 5.0866 | 5.2830 | 8.1023 | 8.1710 | 8.1828 |
| (0.062, −0.167, −0.125) | 4.9533 | 4.9841 | 5.0562 | 7.6616 | 7.7852 | 7.9239 |
| (0.375, 0.333, 0) | 5.0292 | 5.0805 | 5.2753 | 7.9974 | 8.1070 | 8.1682 |
| (0, 0.167, 0) | 4.9592 | 4.9849 | 5.0364 | 7.6619 | 7.8222 | 7.8779 |
| (0.375, 0.333, 0.25) | 5.0163 | 5.0972 | 5.2734 | 8.0297 | 8.1310 | 8.1881 |
| (0.375, 0.167, 0.5) | 4.9692 | 5.0859 | 5.2699 | 8.0316 | 8.1498 | 8.1846 |
| (0.375, 0.167, −0.25) | 4.9730 | 5.0905 | 5.2689 | 7.9592 | 8.1269 | 8.2107 |
| (0.125, −0.167, 0.25) | 4.9045 | 4.9866 | 5.0809 | 7.6685 | 7.9393 | 7.9779 |
| (0.375, −0.167, 0.25) | 4.9444 | 5.0879 | 5.2658 | 7.9189 | 8.0754 | 8.1869 |
| (0.062, −0.25, 0.5) | 5.0050 | 5.0438 | 5.1064 | 7.6717 | 7.9240 | 7.9591 |
| (0.062, 0.167, 0.25) | 4.9765 | 5.0518 | 5.0722 | 7.6726 | 7.9093 | 7.9648 |
| (0.062, −0.25, −0.375) | 5.0043 | 5.0448 | 5.1096 | 7.6742 | 7.8997 | 7.9158 |
| (0.062, 0.167, 0.375) | 4.9845 | 5.0597 | 5.0749 | 7.6748 | 7.9105 | 7.9588 |
| (0, 0.25, 0.375) | 5.0306 | 5.0682 | 5.1077 | 7.6749 | 7.8833 | 7.9835 |
| (0.375, −0.167, 0.5) | 4.9585 | 5.0963 | 5.2615 | 7.9059 | 7.9912 | 8.2265 |
| (0.375, −0.167, 0) | 4.9534 | 5.0740 | 5.2596 | 8.0087 | 8.0615 | 8.1343 |
| (0, 0.25, 0.25) | 5.0244 | 5.0591 | 5.1005 | 7.6777 | 7.8891 | 7.9635 |
| (0.125, −0.167, 0) | 4.9210 | 5.0046 | 5.0663 | 7.6801 | 7.8682 | 7.9577 |
| (0.125, −0.167, 0.5) | 4.8990 | 5.0011 | 5.0843 | 7.6801 | 7.8563 | 7.9883 |
| (0.125, 0, 0.25) | 4.9282 | 4.9664 | 5.0715 | 7.6812 | 7.8842 | 8.0081 |
| (0.375, −0.167, −0.25) | 4.9650 | 5.0806 | 5.2555 | 7.9650 | 8.0043 | 8.2030 |
| (0.375, 0, 0.5) | 4.9527 | 5.1008 | 5.2553 | 7.9414 | 8.0894 | 8.2168 |
| (0.062, 0.167, 0.125) | 4.9552 | 5.0339 | 5.0712 | 7.6817 | 7.8984 | 7.9528 |
| (0, 0.25, 0.5) | 5.0281 | 5.0667 | 5.1081 | 7.6833 | 7.9021 | 7.9887 |
| (0.062, 0.167, 0.5) | 4.9793 | 5.0518 | 5.0798 | 7.6847 | 7.9205 | 7.9790 |
| (0.062, −0.25, −0.25) | 4.9918 | 5.0393 | 5.1042 | 7.6872 | 7.8693 | 7.9187 |
| (0.375, 0.167, 0.25) | 5.0040 | 5.0855 | 5.2487 | 8.0331 | 8.1352 | 8.2216 |
| (0.375, 0.167, 0) | 5.0020 | 5.0917 | 5.2485 | 7.9590 | 8.1290 | 8.2313 |
| (0.125, 0, 0) | 4.9219 | 4.9906 | 5.0416 | 7.6911 | 7.8529 | 7.9422 |
| (0.125, −0.083, −0.375) | 4.8933 | 4.9707 | 5.0597 | 7.6911 | 7.8113 | 7.9861 |
| (0, 0.25, 0.125) | 5.0135 | 5.0419 | 5.0876 | 7.6927 | 7.8998 | 7.9489 |
| (0.375, 0, −0.25) | 4.9467 | 5.1149 | 5.2440 | 7.8996 | 8.0883 | 8.2142 |
| (0.125, −0.167, −0.375) | 4.9111 | 5.0042 | 5.0798 | 7.6937 | 7.8045 | 7.9804 |
| (0.375, 0, 0.25) | 4.9977 | 5.0784 | 5.2425 | 8.0068 | 8.1044 | 8.1875 |
| (0.125, −0.167, −0.125) | 4.9195 | 5.0014 | 5.0704 | 7.6960 | 7.8094 | 7.9945 |
| (0.125, −0.083, −0.25) | 4.8993 | 4.9730 | 5.0481 | 7.6986 | 7.7817 | 8.0096 |
| (0.125, 0, 0.5) | 4.9180 | 4.9492 | 5.0751 | 7.6992 | 7.9142 | 7.9557 |
| (0.062, −0.25, −0.125) | 4.9746 | 5.0323 | 5.0889 | 7.7050 | 7.8539 | 7.9404 |
| (0.125, −0.167, −0.25) | 4.9164 | 5.0004 | 5.0758 | 7.7057 | 7.7813 | 7.9987 |
| (0.375, 0, 0) | 4.9772 | 5.1032 | 5.2302 | 7.9417 | 8.1111 | 8.2059 |
| (0.125, 0, −0.25) | 4.9034 | 4.9583 | 5.0509 | 7.7198 | 7.8158 | 8.0040 |
| (0.25, 0.333, −0.25) | 5.0339 | 5.0832 | 5.2135 | 8.0115 | 8.0308 | 8.1857 |
| (0.25, 0.5, −0.25) | 5.0139 | 5.0908 | 5.2113 | 7.9869 | 8.0494 | 8.1409 |
| (0.25, 0.5, 0.5) | 5.0292 | 5.0770 | 5.2068 | 7.9305 | 8.0362 | 8.1438 |
| (0.25, 0.5, 0) | 5.0187 | 5.1098 | 5.2058 | 7.9260 | 8.0372 | 8.1678 |
| (0, 0.333, 0.25) | 5.0481 | 5.1033 | 5.1368 | 7.7329 | 7.8826 | 8.0204 |
| (0.25, 0.333, 0) | 5.0458 | 5.0945 | 5.2019 | 8.0085 | 8.0669 | 8.1586 |
| (0.25, 0.333, 0.5) | 5.0346 | 5.0794 | 5.2019 | 8.0187 | 8.0620 | 8.1486 |
| (0.25, 0.5, 0.25) | 5.0281 | 5.1066 | 5.1991 | 7.8810 | 8.0357 | 8.1352 |
| (0.125, −0.25, −0.125) | 4.9335 | 5.0345 | 5.1052 | 7.7389 | 7.8430 | 8.0065 |
| (0.188, −0.167, −0.25) | 4.8973 | 5.0191 | 5.0969 | 7.7393 | 7.8677 | 8.0914 |
| (0.188, −0.167, −0.375) | 4.8944 | 5.0110 | 5.1025 | 7.7407 | 7.8549 | 8.0462 |
| (0.125, −0.25, −0.25) | 4.9400 | 5.0341 | 5.1129 | 7.7426 | 7.8155 | 7.9845 |
| (0.25, −0.333, 0.25) | 4.9209 | 5.0897 | 5.1934 | 7.7778 | 7.9586 | 8.1275 |
| (0.25, −0.333, 0.5) | 4.9564 | 5.0601 | 5.1901 | 7.7816 | 7.9639 | 8.1482 |
| (0.25, −0.333, 0) | 4.8882 | 5.1007 | 5.1897 | 7.8111 | 8.0406 | 8.1171 |
| (0.25, 0.167, −0.25) | 4.9284 | 5.0684 | 5.1886 | 7.9069 | 8.0166 | 8.1517 |
| (0, 0.333, 0.5) | 5.0576 | 5.1076 | 5.1455 | 7.7491 | 7.9057 | 7.9823 |
| (0.25, −0.333, −0.25) | 4.9070 | 5.0798 | 5.1871 | 7.8240 | 8.0059 | 8.1570 |
| (0.125, −0.333, 0.5) | 5.0150 | 5.0638 | 5.1400 | 7.7504 | 7.9499 | 7.9972 |
| (0.25, 0.333, 0.25) | 5.0445 | 5.1069 | 5.1824 | 8.0066 | 8.0939 | 8.1405 |
| (0.125, −0.333, 0.25) | 4.9995 | 5.0532 | 5.1202 | 7.7563 | 7.9576 | 8.0406 |
| (0.188, −0.25, −0.125) | 4.9009 | 5.0543 | 5.1270 | 7.7567 | 7.9269 | 8.1011 |
| (0, 0.5, 0.5) | 5.0743 | 5.1546 | 5.1773 | 7.8547 | 7.9011 | 7.9739 |
| (0.25, 0.167, 0.5) | 4.9443 | 5.0705 | 5.1772 | 7.9225 | 8.0454 | 8.1603 |
| (0.125, 0.167, 0.25) | 4.9456 | 5.0755 | 5.0969 | 7.7613 | 7.9395 | 8.0229 |
| (0, 0.333, 0) | 5.0331 | 5.0780 | 5.1176 | 7.7618 | 7.9218 | 7.9726 |
| (0.188, −0.25, −0.25) | 4.9050 | 5.0465 | 5.1276 | 7.7626 | 7.8774 | 8.0873 |
| (0.125, 0.333, 0) | 5.0090 | 5.0991 | 5.1737 | 7.8613 | 8.0040 | 8.0556 |
| (0.125, 0.5, −0.25) | 5.0550 | 5.1239 | 5.1731 | 7.8658 | 7.9823 | 8.0706 |
| (0.25, 0.167, 0) | 4.9271 | 5.0892 | 5.1722 | 7.9430 | 8.0264 | 8.1771 |
| (0.125, 0.5, 0.5) | 5.0689 | 5.1222 | 5.1713 | 7.8761 | 7.9751 | 8.0407 |
| (0, 0.5, 0.25) | 5.0605 | 5.1444 | 5.1704 | 7.8203 | 7.9032 | 8.0103 |
| (0.25, −0.167, 0.25) | 4.8762 | 5.0358 | 5.1679 | 7.8196 | 7.9615 | 7.9972 |
| (0.125, 0.333, −0.25) | 5.0272 | 5.1122 | 5.1660 | 7.8865 | 7.9514 | 8.0379 |
| (0.125, 0.5, 0.25) | 5.0634 | 5.1091 | 5.1649 | 7.8862 | 7.9547 | 8.0388 |
| (0.125, 0.333, 0.25) | 5.0270 | 5.1095 | 5.1647 | 7.8534 | 7.9768 | 8.0541 |
| (0.125, 0.5, 0) | 5.0560 | 5.1136 | 5.1647 | 7.8770 | 8.0148 | 8.0603 |
| (0, 0.5, 0) | 5.0503 | 5.1281 | 5.1641 | 7.8060 | 7.9257 | 8.0651 |
| (0.125, 0.167, 0) | 4.9048 | 5.0467 | 5.1111 | 7.7759 | 7.9270 | 8.0208 |
| (0.125, 0.167, 0.5) | 4.9669 | 5.0637 | 5.1044 | 7.7763 | 7.9593 | 7.9881 |
| (0.25, −0.167, 0.5) | 4.9040 | 5.0253 | 5.1560 | 7.7792 | 7.9579 | 7.9907 |
| (0.25, −0.167, 0) | 4.9093 | 5.0447 | 5.1551 | 7.8253 | 8.0308 | 8.1035 |
| (0.125, 0.333, 0.5) | 5.0463 | 5.1249 | 5.1550 | 7.8749 | 7.9784 | 8.0025 |
| (0.125, −0.333, −0.25) | 4.9869 | 5.0706 | 5.1432 | 7.7872 | 7.8989 | 7.9750 |
| (0.125, −0.333, 0) | 4.9740 | 5.0729 | 5.1188 | 7.7887 | 7.9216 | 8.0395 |
| (0.25, 0, 0.5) | 4.9449 | 5.0223 | 5.1471 | 7.8674 | 7.9634 | 8.0365 |
| (0.25, 0.167, 0.25) | 4.9327 | 5.1088 | 5.1468 | 7.9605 | 8.0640 | 8.1674 |
| (0.25, −0.167, −0.25) | 4.9231 | 5.0352 | 5.1426 | 7.7919 | 7.9844 | 8.0771 |
| (0.25, 0, 0.25) | 4.9632 | 5.0236 | 5.1421 | 7.8834 | 8.0155 | 8.0973 |
| (0, 0.333, −0.25) | 5.0385 | 5.0889 | 5.1282 | 7.7966 | 7.8610 | 7.9794 |
| (0.125, 0.167, −0.25) | 4.9556 | 5.0345 | 5.1106 | 7.7966 | 7.9395 | 8.0229 |
| (0.25, 0, −0.25) | 4.9130 | 5.0526 | 5.1329 | 7.8920 | 7.9243 | 8.0663 |
| (0.25, 0, 0) | 4.9318 | 5.0654 | 5.1239 | 7.8881 | 8.0114 | 8.1266 |

BoltzTraP2 returned 5.3541 eV for the valence band's top and 7.5829 eV for the conduction band's bottom. Their difference is a gap of 2.229 eV, against 2.258 eV in the run that relaxed the cell, which had rVV10 and other settings. A semilocal gap is too narrow, and a hybrid functional widens it by mixing in exact exchange. In separate runs in our DFT code, the dielectric-dependent hybrid of r²SCAN made this state's gap 1.198 eV wider than r²SCAN did, so for transport the two sides were moved that much further apart. That matters only for carriers that heat excites across it, and leaves the masses as they are.

A series can swing between its points, so 40 further k-points beside the edges were calculated and kept out of the fit:

| k | V1 calculated | V1 fitted | C1 calculated | C1 fitted |
| --- | --- | --- | --- | --- |
| (−0.004, 0.007, 0.018) | 4.9978 | 4.9977 | 7.6057 | 7.6057 |
| (0.02, −0.019, 0.013) | 4.9994 | 4.9994 | 7.6070 | 7.6070 |
| (0.012, 0.047, −0.048) | 5.0016 | 5.0018 | 7.6139 | 7.6138 |
| (0.051, −0.038, −0.088) | 5.0088 | 5.0089 | 7.6242 | 7.6243 |
| (−0.004, 0.007, 0.268) | 5.0244 | 5.0244 | 7.5894 | 7.5893 |
| (0.02, −0.019, 0.263) | 5.0285 | 5.0282 | 7.5881 | 7.5882 |
| (0.012, 0.047, 0.202) | 5.0234 | 5.0236 | 7.5959 | 7.5960 |
| (0.051, −0.038, 0.162) | 5.0248 | 5.0245 | 7.6021 | 7.6021 |
| (−0.004, 0.007, −0.482) | 5.0425 | 5.0426 | 7.5830 | 7.5830 |
| (0.02, −0.019, −0.487) | 5.0432 | 5.0432 | 7.5857 | 7.5855 |
| (0.012, 0.047, 0.452) | 5.0457 | 5.0457 | 7.5890 | 7.5891 |
| (0.051, −0.038, 0.412) | 5.0499 | 5.0496 | 7.5973 | 7.5972 |
| (−0.004, 0.174, 0.268) | 5.0679 | 5.0677 | 7.6329 | 7.6328 |
| (0.02, 0.148, 0.263) | 5.0573 | 5.0581 | 7.6281 | 7.6283 |
| (0.012, 0.214, 0.202) | 5.0810 | 5.0806 | 7.6645 | 7.6645 |
| (0.051, 0.129, 0.162) | 5.0480 | 5.0517 | 7.6467 | 7.6469 |
| (−0.004, 0.174, −0.482) | 5.0727 | 5.0727 | 7.6333 | 7.6333 |
| (0.02, 0.148, −0.487) | 5.0658 | 5.0660 | 7.6322 | 7.6320 |
| (0.012, 0.214, 0.452) | 5.0917 | 5.0916 | 7.6619 | 7.6618 |
| (0.051, 0.129, 0.412) | 5.0664 | 5.0658 | 7.6437 | 7.6436 |
| (0.496, 0.341, −0.482) | 5.3381 | 5.3381 | 7.9719 | 7.9744 |
| (−0.48, 0.315, −0.487) | 5.3344 | 5.3342 | 7.9537 | 7.9610 |
| (−0.488, 0.381, 0.452) | 5.3450 | 5.3448 | 7.9573 | 7.9489 |
| (−0.449, 0.295, 0.412) | 5.3249 | 5.3244 | 7.9620 | 7.9580 |
| (0.496, 0.341, −0.232) | 5.3367 | 5.3367 | 7.8764 | 7.8746 |
| (−0.48, 0.315, −0.237) | 5.3337 | 5.3336 | 7.8712 | 7.8725 |
| (−0.488, 0.381, −0.298) | 5.3439 | 5.3437 | 7.8522 | 7.8483 |
| (−0.449, 0.295, −0.338) | 5.3260 | 5.3259 | 7.8671 | 7.8774 |
| (0.496, −0.493, 0.018) | 5.3488 | 5.3488 | 7.7826 | 7.7823 |
| (−0.48, 0.481, 0.013) | 5.3474 | 5.3474 | 7.7847 | 7.7846 |
| (−0.488, −0.453, −0.048) | 5.3464 | 5.3465 | 7.7974 | 7.8004 |
| (−0.449, 0.462, −0.088) | 5.3399 | 5.3399 | 7.7818 | 7.7747 |
| (0.496, −0.493, 0.268) | 5.3519 | 5.3519 | 7.8397 | 7.8394 |
| (−0.48, 0.481, 0.263) | 5.3505 | 5.3505 | 7.8579 | 7.8584 |
| (−0.488, −0.453, 0.202) | 5.3483 | 5.3481 | 7.8232 | 7.8163 |
| (−0.449, 0.462, 0.162) | 5.3409 | 5.3408 | 7.8366 | 7.8392 |
| (0.496, −0.493, −0.482) | 5.3541 | 5.3541 | 7.9265 | 7.9262 |
| (−0.48, 0.481, −0.487) | 5.3527 | 5.3527 | 7.9184 | 7.9202 |
| (−0.488, −0.453, 0.452) | 5.3514 | 5.3513 | 7.9259 | 7.9241 |
| (−0.449, 0.462, 0.412) | 5.3443 | 5.3442 | 7.9225 | 7.9085 |

Over all the bands, weighted by how near each level is to its edge, the root mean square miss is 1.5 meV. The series doesn't overshoot the calculated edges.

#### Valleys and band edges

A valley is a minimum of a band's distance from the gap. Minima with a barrier of under 15 meV between them count as one valley, which is placed at a point of symmetry if it holds one, and its depth is that of its lowest point. These lie within 0.3 eV of their edge. Copies are those that symmetry makes, less any that are joined in that way, and more copies or bands hold more carriers at the same energy.

| Carriers | k | Depth (eV) | Copies | Bands |
| --- | --- | --- | --- | --- |
| holes | (0.5, 0.5, 0.5) | 0.000 | 1 | 1 |
| holes | (0.5, 0.5, 0.5) | 0.190 | 1 | 1 |
| holes | (0, 0.5, 0.5) | 0.200 | 1 | 1 |
| holes | (0, 0.5, 0.5) | 0.280 | 1 | 1 |
| electrons | (0, 0, 0.5) | 0.000 | 1 | 1 |
| electrons | (0, 0, 0) | 0.168 | 1 | 1 |
| electrons | (0, 0, 0) | 0.253 | 1 | 1 |

The highest valence band is 0.36 eV wide among the calculated points, and the lowest conduction band 0.52 eV.

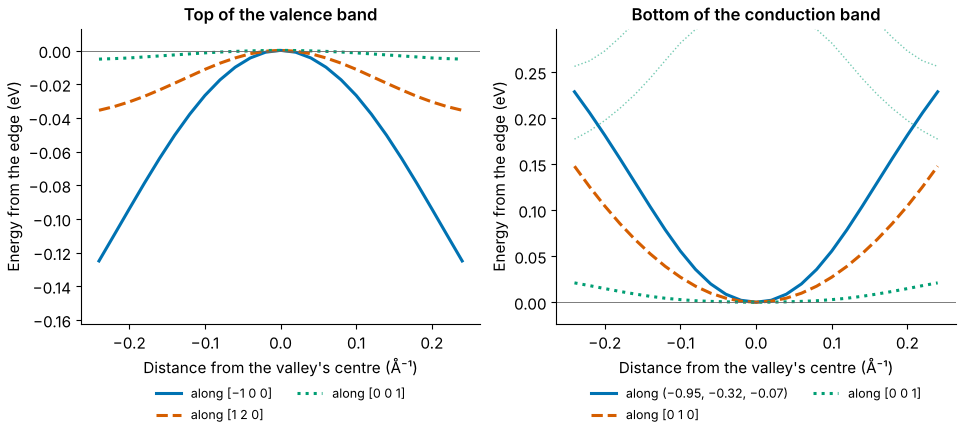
The interpolated bands of ordering F3-1 of Sr5Ti9Hg3PbO27 (F3) near each edge, in r²SCAN, along the three principal axes of that side's conductivity. Thick lines are the band at the edge, and thin ones any of the next three that come into view. The two panels have their own scales.

The band at the holes' edge, in eV from that edge, through k = (0.5, 0.5, 0.5):

| Distance (Å⁻¹) | Along [−1 0 0] | Along [1 2 0] | Along [0 0 1] |
| --- | --- | --- | --- |
| −0.24 | −0.1250 | −0.0355 | −0.0051 |
| −0.22 | −0.1096 | −0.0333 | −0.0048 |
| −0.20 | −0.0941 | −0.0305 | −0.0044 |
| −0.18 | −0.0788 | −0.0272 | −0.0038 |
| −0.16 | −0.0641 | −0.0234 | −0.0032 |
| −0.14 | −0.0503 | −0.0194 | −0.0026 |
| −0.12 | −0.0378 | −0.0153 | −0.0020 |
| −0.10 | −0.0267 | −0.0112 | −0.0014 |
| −0.08 | −0.0174 | −0.0075 | −0.0009 |
| −0.06 | −0.0099 | −0.0044 | −0.0005 |
| −0.04 | −0.0044 | −0.0019 | −0.0002 |
| −0.02 | −0.0010 | −0.0004 | 0.0000 |
| 0.00 | 0.0001 | 0.0001 | 0.0001 |
| 0.02 | −0.0010 | −0.0004 | 0.0000 |
| 0.04 | −0.0044 | −0.0019 | −0.0002 |
| 0.06 | −0.0099 | −0.0044 | −0.0005 |
| 0.08 | −0.0174 | −0.0075 | −0.0009 |
| 0.10 | −0.0267 | −0.0112 | −0.0014 |
| 0.12 | −0.0378 | −0.0153 | −0.0020 |
| 0.14 | −0.0503 | −0.0194 | −0.0026 |
| 0.16 | −0.0641 | −0.0234 | −0.0032 |
| 0.18 | −0.0788 | −0.0272 | −0.0038 |
| 0.20 | −0.0941 | −0.0305 | −0.0044 |
| 0.22 | −0.1096 | −0.0333 | −0.0048 |
| 0.24 | −0.1250 | −0.0355 | −0.0051 |

Its rise is its mean move away from the gap at ±0.04 Å⁻¹, and a parabola has m/mₑ = 3.81 eV Å² × k² over that rise. These masses are the fitted series' at this one point, and the next section's average over all the warm carriers. A rise that is smaller than the fit's miss of 1.5 meV gives only a rough one.

| Along | Rise (meV) | Mass (mₑ) |
| --- | --- | --- |
| [−1 0 0] | 4.50 | 1.4 |
| [1 2 0] | 2.00 | 3.0 |
| [0 0 1] | 0.30 | 20 |

The band at the electrons' edge, in eV from that edge, through k = (0, 0, 0.5):

| Distance (Å⁻¹) | Along (−0.95, −0.32, −0.07) | Along [0 1 0] | Along [0 0 1] |
| --- | --- | --- | --- |
| −0.24 | 0.2285 | 0.1477 | 0.0210 |
| −0.22 | 0.2057 | 0.1253 | 0.0180 |
| −0.20 | 0.1814 | 0.1045 | 0.0148 |
| −0.18 | 0.1560 | 0.0854 | 0.0117 |
| −0.16 | 0.1299 | 0.0681 | 0.0089 |
| −0.14 | 0.1038 | 0.0526 | 0.0064 |
| −0.12 | 0.0786 | 0.0389 | 0.0043 |
| −0.10 | 0.0555 | 0.0272 | 0.0028 |
| −0.08 | 0.0356 | 0.0174 | 0.0016 |
| −0.06 | 0.0199 | 0.0098 | 0.0009 |
| −0.04 | 0.0087 | 0.0044 | 0.0004 |
| −0.02 | 0.0021 | 0.0011 | 0.0001 |
| 0.00 | 0.0000 | 0.0000 | 0.0000 |
| 0.02 | 0.0021 | 0.0011 | 0.0001 |
| 0.04 | 0.0087 | 0.0044 | 0.0004 |
| 0.06 | 0.0199 | 0.0098 | 0.0009 |
| 0.08 | 0.0356 | 0.0174 | 0.0016 |
| 0.10 | 0.0555 | 0.0272 | 0.0028 |
| 0.12 | 0.0786 | 0.0389 | 0.0043 |
| 0.14 | 0.1038 | 0.0526 | 0.0064 |
| 0.16 | 0.1299 | 0.0681 | 0.0089 |
| 0.18 | 0.1560 | 0.0854 | 0.0117 |
| 0.20 | 0.1814 | 0.1045 | 0.0148 |
| 0.22 | 0.2057 | 0.1253 | 0.0180 |
| 0.24 | 0.2285 | 0.1477 | 0.0210 |

Its rises and masses are found in the same way. A rise that is smaller than the fit's miss gives only a rough mass.

| Along | Rise (meV) | Mass (mₑ) |
| --- | --- | --- |
| (−0.95, −0.32, −0.07) | 8.70 | 0.70 |
| [0 1 0] | 4.40 | 1.4 |
| [0 0 1] | 0.40 | 15 |

#### Effective masses

The mass that counts for conduction averages over every valley and band that the carriers occupy. With one time τ between collisions, σ = ne²τ/m, so the calculated σ/τ and n give the tensor 1/m without any knowledge of τ.

For holes at 300 K, BoltzTraP2 returned these densities and conductivities, with σ/τ in 10¹⁶ S/(m s):

| Fermi level into the band (eV) | Holes per cm³ | xx | xy | xz | yy | yz | zz |
| --- | --- | --- | --- | --- | --- | --- | --- |
| −0.260 | 1.02×10¹⁶ | 0.0178 | −0.0003 | 0.0000 | 0.0032 | −0.0001 | 0.0002 |
| −0.240 | 2.21×10¹⁶ | 0.0386 | −0.0007 | 0.0001 | 0.0070 | −0.0001 | 0.0005 |
| −0.220 | 4.78×10¹⁶ | 0.0837 | −0.0015 | 0.0002 | 0.0153 | −0.0002 | 0.0012 |
| −0.200 | 1.04×10¹⁷ | 0.1814 | −0.0032 | 0.0003 | 0.0331 | −0.0005 | 0.0025 |
| −0.180 | 2.25×10¹⁷ | 0.3932 | −0.0069 | 0.0007 | 0.0717 | −0.0011 | 0.0055 |
| −0.160 | 4.87×10¹⁷ | 0.8519 | −0.0150 | 0.0015 | 0.1553 | −0.0025 | 0.0118 |
| −0.140 | 1.05×10¹⁸ | 1.8447 | −0.0325 | 0.0033 | 0.3361 | −0.0053 | 0.0256 |
| −0.120 | 2.28×10¹⁸ | 3.9895 | −0.0703 | 0.0072 | 0.7262 | −0.0115 | 0.0554 |
| −0.100 | 4.92×10¹⁸ | 8.6058 | −0.1523 | 0.0157 | 1.5626 | −0.0249 | 0.1196 |
| −0.080 | 1.06×10¹⁹ | 18.4602 | −0.3295 | 0.0340 | 3.3347 | −0.0539 | 0.2572 |
| −0.060 | 2.24×10¹⁹ | 39.1425 | −0.7107 | 0.0734 | 6.9943 | −0.1163 | 0.5484 |
| −0.040 | 4.67×10¹⁹ | 81.0964 | −1.5225 | 0.1580 | 14.1720 | −0.2492 | 1.1487 |
| −0.020 | 9.34×10¹⁹ | 160.9790 | −3.2035 | 0.3364 | 26.9466 | −0.5259 | 2.3299 |

Between those rows, the 1.0×10¹⁷ holes per cm³ of a net doping of 10¹⁷ have this σ/τ, in the same unit:

```
    0.175032    -0.003075     0.000317
   -0.003075     0.031922    -0.000504
    0.000317    -0.000504     0.002428
```

Dividing by ne²/mₑ = 0.2818, also in that unit, gives 1/m in 1/mₑ:

```
    0.62113    -0.01091     0.00112
   -0.01091     0.11328    -0.00179
    0.00112    -0.00179     0.00861
```

Its principal masses are 1.6 along [1 0 0], 8.8 along [1 2 0] and over 30 along [0 0 1]. The conductivity mass of grains side by side is their harmonic mean, 4.04 mₑ. The Fermi level lies 0.201 eV from the edge, inside the gap, where one parabolic band of free electrons would hold 1.06×10¹⁶ per cm³. The density-of-states mass is therefore (1.00×10¹⁷/1.06×10¹⁶)^(2/3) = 4.47 mₑ.

With four different tenths of the k-points left out of the fit, though never the two at the edges, the conductivity mass is 4.042, 4.039, 4.066 and 4.026. Its largest change, 0.029 mₑ, is taken as the error from the sampling.

For electrons at 300 K, BoltzTraP2 returned these densities and conductivities, with σ/τ in 10¹⁶ S/(m s):

| Fermi level into the band (eV) | Electrons per cm³ | xx | xy | xz | yy | yz | zz |
| --- | --- | --- | --- | --- | --- | --- | --- |
| −0.220 | 1.41×10¹⁶ | 0.0473 | 0.0062 | 0.0030 | 0.0310 | 0.0009 | 0.0029 |
| −0.200 | 3.07×10¹⁶ | 0.1026 | 0.0135 | 0.0065 | 0.0672 | 0.0021 | 0.0064 |
| −0.180 | 6.64×10¹⁶ | 0.2224 | 0.0292 | 0.0141 | 0.1457 | 0.0044 | 0.0138 |
| −0.160 | 1.44×10¹⁷ | 0.4818 | 0.0633 | 0.0306 | 0.3157 | 0.0096 | 0.0299 |
| −0.140 | 3.12×10¹⁷ | 1.0432 | 0.1370 | 0.0662 | 0.6836 | 0.0209 | 0.0648 |
| −0.120 | 6.74×10¹⁷ | 2.2563 | 0.2964 | 0.1430 | 1.4786 | 0.0451 | 0.1401 |
| −0.100 | 1.46×10¹⁸ | 4.8672 | 0.6394 | 0.3079 | 3.1904 | 0.0971 | 0.3019 |
| −0.080 | 3.13×10¹⁸ | 10.4416 | 1.3720 | 0.6580 | 6.8483 | 0.2078 | 0.6463 |
| −0.060 | 6.64×10¹⁸ | 22.1444 | 2.9106 | 1.3843 | 14.5418 | 0.4385 | 1.3650 |
| −0.040 | 1.38×10¹⁹ | 45.8979 | 6.0374 | 2.8228 | 30.2168 | 0.8995 | 2.8055 |
| −0.020 | 2.77×10¹⁹ | 91.1827 | 12.0179 | 5.4377 | 60.3286 | 1.7532 | 5.4868 |
| 0.000 | 5.21×10¹⁹ | 169.1180 | 22.3982 | 9.5741 | 112.8990 | 3.1539 | 9.9232 |
| +0.020 | 9.03×10¹⁹ | 285.8020 | 38.2657 | 15.0215 | 193.5870 | 5.1164 | 16.2472 |

Between those rows, the 1.0×10¹⁷ electrons per cm³ of a net doping of 10¹⁷ have this σ/τ, in the same unit:

```
    0.3347     0.0440     0.0212
    0.0440     0.2193     0.0067
    0.0212     0.0067     0.0208
```

Dividing by ne²/mₑ = 0.2818, also in that unit, gives 1/m in 1/mₑ:

```
    1.188     0.156     0.075
    0.156     0.778     0.024
    0.075     0.024     0.074
```

Its principal masses are 0.80 along (0.95, 0.32, 0.07), 1.4 along [0 1 0] and 15 along [0 0 1]. The conductivity mass of grains side by side is their harmonic mean, 1.47 mₑ. The Fermi level lies 0.169 eV from the edge, inside the gap, where one parabolic band of free electrons would hold 3.57×10¹⁶ per cm³. The density-of-states mass is therefore (1.00×10¹⁷/3.57×10¹⁶)^(2/3) = 1.99 mₑ.

With four different tenths of the k-points left out of the fit, though never the two at the edges, the conductivity mass is 1.478, 1.472, 1.468 and 1.471. Its largest change, 0.0073 mₑ, is taken as the error from the sampling. BoltzTraP2's four fits and sums, for both carriers, took 25 s on 4 CPUs (AMD EPYC).

Hotter carriers reach further from the edge, where a band is no longer a parabola and other valleys begin:

| Carriers | T (K) | Lightest | Middle | Heaviest | Conductivity mass | Density-of-states mass |
| --- | --- | --- | --- | --- | --- | --- |
| holes | 300 | 1.61 | 8.84 | over 30 | 4.04 | 4.47 |
| holes | 600 | 2.16 | 12.6 | over 30 | 5.43 | 4.02 |
| holes | 900 | 3.14 | 12.3 | over 30 | 7.26 | 3.93 |
| electrons | 300 | 0.803 | 1.38 | 14.6 | 1.47 | 1.99 |
| electrons | 600 | 1.01 | 1.60 | 13.2 | 1.78 | 1.91 |
| electrons | 900 | 1.32 | 1.97 | 10.9 | 2.21 | 2.03 |

#### Polarons

A carrier in a polar crystal polarises the ions round it, and drags that cloud along. The coupling comes from the gap between the electronic permittivity ε∞ and the static one ε₀, which were calculated with the infrared response:

```
    6.126    -0.010     0.053
   -0.010     6.512     0.001
    0.053     0.001     6.014
```

```
  161.066    -2.755    69.852
   -2.755   115.852   -19.687
   69.852   -19.687   187.046
```

For long waves along x, y and z the longitudinal modes are the zeros of ε(ω), and each contributes a part of 1/ε∞ − 1/ε₀, here divided by three for the mean over the directions. The strongest are:

| Wave along | Energy (meV) | Frequency (THz) | Part of 1/ε∞ − 1/ε₀ |
| --- | --- | --- | --- |
| x | 89.4 | 21.62 | 0.0313 |
| y | 91.4 | 22.09 | 0.0216 |
| z | 95.8 | 23.17 | 0.0146 |
| z | 85.6 | 20.71 | 0.0144 |
| y | 89.3 | 21.59 | 0.0067 |
| y | 98.8 | 23.89 | 0.0053 |
| y | 97.8 | 23.65 | 0.0053 |
| x | 96.0 | 23.22 | 0.0047 |
| z | 98.9 | 23.91 | 0.0045 |
| z | 57.8 | 13.99 | 0.0038 |
| z | 93.9 | 22.70 | 0.0029 |
| z | 95.3 | 23.05 | 0.0029 |
| x | 58.8 | 14.21 | 0.0029 |
| x | 56.4 | 13.63 | 0.0019 |
| x | 94.5 | 22.86 | 0.0018 |
| y | 58.2 | 14.07 | 0.0017 |
| y | 58.8 | 14.23 | 0.0015 |
| x | 59.9 | 14.49 | 0.0015 |
| x | 56.8 | 13.74 | 0.0015 |
| z | 55.7 | 13.47 | 0.0015 |
| z | 57.2 | 13.83 | 0.0014 |
| y | 61.6 | 14.89 | 0.0013 |
| x | 102.1 | 24.68 | 0.0009 |
| z | 60.5 | 14.63 | 0.0008 |
| x | 58.4 | 14.13 | 0.0007 |

All of them add up to 0.1543. They are replaced by the one phonon that a slow carrier would absorb as often, which is 73.9 meV at 300 K.

For holes, with their conductivity mass at 300 K, Fröhlich's coupling is α = (1/ε∞ − 1/ε₀) √(m Ry/ħω) = 0.1543 × √(4.04 × 13.606/0.0739) = 4.21. Feynman's model ties the carrier by a spring to a second particle that stands for the cloud, and chooses its two frequencies v and w, in units of ω, to make the energy least. At 0 K they are 3.73 and 2.32, which binds the polaron by 332 meV. At 300 K the free energy is least for 4.73 and 2.21. The length √(ħ/mω) is 5.1 Å, so the radius is 5.1 × √(3v/(2(v² − w²))) = 3.2 Å. That is under 5 Å, no more than a few bonds, so the continuum fails: its binding isn't to be believed, and its mass and mobility aren't given. Such a carrier is likely to trap itself on one site and move by hopping.

For electrons, with their conductivity mass at 300 K, Fröhlich's coupling is α = (1/ε∞ − 1/ε₀) √(m Ry/ħω) = 0.1543 × √(1.47 × 13.606/0.0739) = 2.54. Feynman's model ties the carrier by a spring to a second particle that stands for the cloud, and chooses its two frequencies v and w, in units of ω, to make the energy least. At 0 K they are 3.33 and 2.64, which binds the polaron by 194 meV. At 300 K the free energy is least for 3.82 and 2.60. The length √(ħ/mω) is 8.4 Å, so the radius is 8.4 × √(3v/(2(v² − w²))) = 7.2 Å. That is only a few atoms, so the continuum is marginal. The mass rises by a factor of about (v/w)² = 2.16, and Hellwarth and Biaggio's formula gives a mobility of 8.2 cm²/(V s).

| Carriers | T (K) | Phonon (meV) | α | v | w | Radius (Å) | Mobility (cm²/(V s)) |
| --- | --- | --- | --- | --- | --- | --- | --- |
| holes | 300 | 73.9 | 4.21 | 4.73 | 2.21 | 3.2 | none |
| holes | 600 | 77.3 | 4.11 | 6.75 | 3.68 | 2.8 | none |
| holes | 900 | 77.9 | 4.10 | 9.00 | 5.45 | 2.5 | none |
| electrons | 300 | 73.9 | 2.54 | 3.82 | 2.60 | 7.2 | 8.2 |
| electrons | 600 | 77.3 | 2.48 | 5.76 | 4.17 | 6.0 | 3.0 |
| electrons | 900 | 77.9 | 2.47 | 7.92 | 6.02 | 5.5 | 2.2 |

The model takes one round, parabolic band, with its mass at 300 K in every row, and one phonon, and leaves out the short-range pull of the lattice, which can trap a carrier even where the radius is large.

#### Deformation potentials

A sound wave scatters a carrier by moving its level. So the cell was stretched and sheared by 1% in each of the six ways, which takes 6 distinct runs, and every level was followed on a 4×3×3 mesh, without spin–orbit coupling. The atoms shift with each strain, as they would in a sound wave, by the linear response of the potential PET-MAD, at most 0.030 Å here. Without rVV10 the cell isn't quite at rest, so a strain can lower the energy. A periodic cell has no vacuum to measure from, so levels are measured from the mean electrostatic potential at the atoms' cores. The table has the highest valence and lowest conduction levels on that mesh.

For the unstrained cell VASP printed:

```
       N       E                     dE             d eps       ncg     rms          rms(c)
DAV:   1    -0.732379066881E+03   -0.73238E+03   -0.10962E+01 15524   0.203E+01    0.170E+01
DAV:   2    -0.732067093653E+03    0.31197E+00   -0.14144E+00 16220   0.114E+01    0.102E+01
DAV:   3    -0.732092782344E+03   -0.25689E-01   -0.43638E-01 16516   0.541E+00    0.173E+00
DAV:   4    -0.732065294806E+03    0.27488E-01   -0.11986E-01 16988   0.282E+00    0.100E+00
DAV:   5    -0.732065718788E+03   -0.42398E-03   -0.22300E-02 16716   0.900E-01    0.811E-01
DAV:   6    -0.732065813908E+03   -0.95120E-04   -0.46907E-03 16172   0.472E-01    0.307E-01
DAV:   7    -0.732065562692E+03    0.25122E-03   -0.15563E-03 14260   0.278E-01    0.770E-02
DAV:   8    -0.732065577739E+03   -0.15048E-04   -0.21350E-04  7428   0.135E-01    0.539E-02
DAV:   9    -0.732065598048E+03   -0.20308E-04   -0.12810E-04  7220   0.120E-01    0.189E-02
DAV:  10    -0.732065606338E+03   -0.82904E-05   -0.85503E-05  7220   0.855E-02
   1 F= -.73206561E+03 E0= -.73206561E+03  d E =-.136259E-60
```

Its potentials at the cores, in eV, are O −117.1790, O −117.1800, O −117.2185, O −116.9823, O −116.9326, O −117.0276, O −117.0190, O −116.9868, O −117.0247, O −116.9914, O −116.8883, O −117.0144, O −117.1024, O −117.0965, O −117.1487, O −117.3945, O −117.3807, O −117.3474, O −117.4468, O −117.2667, O −117.4281, O −117.3953, O −117.2406, O −117.4744, O −117.0232, O −116.9917, O −117.0843, Ti −103.6210, Ti −103.7896, Ti −103.9496, Ti −103.8868, Ti −103.8133, Ti −103.6523, Ti −103.7850, Ti −103.6047, Ti −103.6981, Sr −57.8359, Sr −57.7790, Sr −57.6365, Sr −57.8053, Sr −57.7280, Hg −93.8071, Hg −93.6516, Hg −93.8331 and Pb −54.2708. A shift in the table is the change in a level less the change in their mean.

| Strain | Energy change (meV) | Core potential (eV) | Valence top (eV) | Conduction bottom (eV) | Top's shift (meV) | Bottom's shift (meV) |
| --- | --- | --- | --- | --- | --- | --- |
| none | 0.0 | −104.9203 | 5.3371 | 7.5857 | 0.0 | 0.0 |
| +xx | −9.3 | −105.0327 | 5.2103 | 7.4665 | −14.4 | −6.9 |
| +yy | −4.0 | −105.0308 | 5.2121 | 7.4186 | −14.5 | −56.6 |
| +zz | −2.9 | −105.0311 | 5.2202 | 7.4831 | −6.1 | +8.2 |
| +yz | 15.5 | −104.9199 | 5.3357 | 7.5712 | −1.8 | −14.9 |
| +xz | 12.4 | −104.9202 | 5.3285 | 7.5878 | −8.7 | +2.0 |
| +xy | 18.7 | −104.9202 | 5.3307 | 7.5793 | −6.5 | −6.5 |

A deformation potential is the size of a level's shift over the strain. AMSET takes each level's own. To sum them up, each level counts by exp(−ΔE/30 meV), where ΔE is its distance from the edge. These levels have 99% of the weight at the holes' edge, with their potentials in eV:

| Level | k | ΔE (meV) | Weight | xx | yy | zz | yz | xz | xy |
| --- | --- | --- | --- | --- | --- | --- | --- | --- | --- |
| V1 | (0.5, 0.333, −0.333) | 0 | 0.145 | 1.56 | 1.45 | 0.61 | 0.18 | 0.87 | 0.65 |
| V1 | (0.5, −0.333, 0.333) | 0 | 0.145 | 1.56 | 1.45 | 0.61 | 0.18 | 0.87 | 0.65 |
| V1 | (0.5, 0.333, 0.333) | 1 | 0.141 | 1.35 | 1.51 | 0.52 | 0.11 | 0.86 | 0.62 |
| V1 | (0.5, −0.333, −0.333) | 1 | 0.141 | 1.35 | 1.51 | 0.52 | 0.11 | 0.86 | 0.62 |
| V1 | (0.5, 0.333, 0) | 3 | 0.131 | 1.55 | 1.41 | 0.47 | 0.15 | 0.71 | 0.56 |
| V1 | (0.5, −0.333, 0) | 3 | 0.131 | 1.55 | 1.41 | 0.47 | 0.15 | 0.71 | 0.56 |
| V1 | (0.5, 0, 0.333) | 27 | 0.058 | 1.26 | 2.44 | 0.71 | 0.27 | 0.21 | 0.29 |
| V1 | (0.5, 0, −0.333) | 27 | 0.058 | 1.26 | 2.44 | 0.71 | 0.27 | 0.21 | 0.29 |
| V1 | (0.5, 0, 0) | 46 | 0.032 | 1.42 | 2.47 | 0.75 | 0.29 | 0.25 | 0.38 |
| V1 | (0.25, 0.333, −0.333) | 125 | 0.002 | 0.48 | 1.88 | 0.12 | 0.59 | 0.40 | 0.37 |
| V1 | (−0.25, −0.333, 0.333) | 125 | 0.002 | 0.48 | 1.88 | 0.12 | 0.59 | 0.40 | 0.37 |
| V1 | (0.25, 0.333, 0) | 135 | 0.002 | 0.59 | 1.93 | 0.13 | 0.74 | 0.51 | 0.39 |
| V1 | (−0.25, −0.333, 0) | 135 | 0.002 | 0.59 | 1.93 | 0.13 | 0.74 | 0.51 | 0.39 |
| V1 | (0.25, −0.333, 0.333) | 144 | 0.001 | 0.15 | 2.11 | 0.91 | 0.51 | 0.92 | 0.49 |
| V1 | (−0.25, 0.333, −0.333) | 144 | 0.001 | 0.15 | 2.11 | 0.91 | 0.51 | 0.92 | 0.49 |
| V1 | (0.25, −0.333, 0) | 147 | 0.001 | 0.10 | 2.33 | 0.67 | 0.57 | 0.53 | 0.44 |

The mean over all the levels is:

```
    1.43     0.56     0.72
    0.56     1.61     0.17
    0.72     0.17     0.56
```

These levels have 99% of the weight at the electrons' edge, with their potentials in eV:

| Level | k | ΔE (meV) | Weight | xx | yy | zz | yz | xz | xy |
| --- | --- | --- | --- | --- | --- | --- | --- | --- | --- |
| C1 | (0, 0, 0.333) | 0 | 0.393 | 0.69 | 5.66 | 0.82 | 1.49 | 0.20 | 0.65 |
| C1 | (0, 0, −0.333) | 0 | 0.393 | 0.69 | 5.66 | 0.82 | 1.49 | 0.20 | 0.65 |
| C1 | (0, 0, 0) | 20 | 0.201 | 0.92 | 5.97 | 0.75 | 1.78 | 0.66 | 0.85 |
| C1 | (0, 0.333, 0.333) | 147 | 0.003 | 0.92 | 3.10 | 0.09 | 0.02 | 0.22 | 0.01 |
| C1 | (0, −0.333, −0.333) | 147 | 0.003 | 0.92 | 3.10 | 0.09 | 0.02 | 0.22 | 0.01 |

The mean over all the levels is:

```
    0.74     0.68     0.30
    0.68     5.69     1.53
    0.30     1.53     0.81
```

#### The undoped crystal, and its dopants

A band holds carriers as N = 2(m kT/2πħ²)^(3/2) levels at its edge would, with m the density-of-states mass above. Heat then excites nᵢ = √(N_c N_v) exp(−E_g/2kT) of each kind. The gap is 2.229 + 1.198 = 3.427 eV, with the correction from the dielectric-dependent hybrid of r²SCAN, and is kept at its value for atoms at rest. Hybrids differ in how much exact exchange they mix in, and so in the gap. In the calculation of this polymorph's optics, HSE06 widens it by 3.231 − 2.310 = 0.921 eV. That would multiply nᵢ at 300 K by exp((1.198 − 0.921) eV/2kT), which is about 210, and shows how uncertain nᵢ is.

| T (K) | N_c (per cm³) | N_v (per cm³) | E_g/2kT | nᵢ (per cm³) | Fermi level above the valence top (eV) |
| --- | --- | --- | --- | --- | --- |
| 300 | 7.02×10¹⁹ | 2.37×10²⁰ | 66.28 | 2.12×10⁻⁹ | 1.729 |
| 600 | 1.87×10²⁰ | 5.71×10²⁰ | 33.14 | 1.32×10⁶ | 1.742 |
| 900 | 3.77×10²⁰ | 1.02×10²¹ | 22.09 | 1.57×10¹¹ | 1.752 |

A singly charged acceptor that kept the band's shape would hold one of its holes as a hydrogen atom does. With the mean static permittivity of 154.7, it is bound by 13.606 eV × 4.04/154.7² = 2.30 meV, at a radius of 0.529 Å × 154.7/4.04 = 20 Å. The band is far from round, and a carrier that can't spread along one axis is bound more tightly, so this is rough.

A singly charged donor that kept the band's shape would hold one of its electrons as a hydrogen atom does. With the mean static permittivity of 154.7, it is bound by 13.606 eV × 1.47/154.7² = 0.837 meV, at a radius of 0.529 Å × 154.7/1.47 = 56 Å. The band is far from round, and a carrier that can't spread along one axis is bound more tightly, so this is rough.

Doping fills the band, which moves the absorption edge up once the Fermi level is inside it, and the free carriers reflect light below their plasma energy ħ√((σ/τ)/(ε_vac ε∞)), where ε_vac is the vacuum's permittivity. Carriers with a mass over 3 are left out. With a mean ε∞ of 6.22, at 300 K:

| Carriers | Per cm³ | Fermi level into the band (eV) | Mean σ/τ (10¹⁶ S/(m s)) | Plasma energy (eV) |
| --- | --- | --- | --- | --- |
| electrons | 10¹⁸ | −0.110 | 1.91 | 0.0123 |
| electrons | 10¹⁹ | −0.049 | 19.1 | 0.0387 |
| electrons | 10²⁰ | +0.024 | 182 | 0.120 |
| electrons | 10²¹ | +0.191 | 1250 | 0.314 |

#### The Hall effect

With one kind of carrier alone, a Hall measurement gives n/r in place of the carriers' density n. With one time between collisions, the factor r is 1 for a single parabolic band, and departs from it where bands are warped or where light and heavy carriers conduct together. The sums were taken on a mesh of 99×63×45. For each carrier, S is the sum of v²(−∂f/∂E) along an axis, in 1/mₑ, and A is that of the slopes times the band's curvature in the plane of two axes, in 1/mₑ². For a field along axis 3, r₃ = A₁₂/(S₁S₂), and likewise for the others. None is given where the carriers would have to move along an axis with a mass over 3, since they would hop. A time that changes with energy would raise r.

For electrons, axes 1, 2 and 3 lie along (−0.95, −0.32, −0.07), [0 1 0] and [0 0 1].

| T (K) | Per cm³ | S₁ | S₂ | S₃ | A₂₃ | A₁₃ | A₁₂ | r₃ |
| --- | --- | --- | --- | --- | --- | --- | --- | --- |
| 300 | 10¹⁷ | 1.246 | 0.7256 | 0.06846 | 0.03854 | 0.07101 | 0.8878 | 0.98 |
| 300 | 10¹⁹ | 1.239 | 0.7238 | 0.06745 | 0.03740 | 0.06905 | 0.8800 | 0.98 |
| 300 | 10²⁰ | 1.173 | 0.7040 | 0.05983 | 0.02856 | 0.05398 | 0.8033 | 0.97 |
| 600 | 10¹⁷ | 0.9812 | 0.6294 | 0.07601 | 0.03860 | 0.05431 | 0.5935 | 0.96 |
| 600 | 10¹⁹ | 0.9760 | 0.6275 | 0.07617 | 0.03861 | 0.05399 | 0.5876 | 0.96 |
| 600 | 10²⁰ | 0.9288 | 0.6100 | 0.07827 | 0.03933 | 0.05187 | 0.5353 | 0.95 |
| 900 | 10¹⁷ | 0.7487 | 0.5142 | 0.09333 | 0.04775 | 0.05261 | 0.3700 | 0.97 |
| 900 | 10¹⁹ | 0.7456 | 0.5127 | 0.09356 | 0.04787 | 0.05257 | 0.3669 | 0.97 |
| 900 | 10²⁰ | 0.7185 | 0.5002 | 0.09564 | 0.04901 | 0.05234 | 0.3399 | 0.95 |

### Ordering F3-13

#### The bands

The cell, in Å, is the one relaxed in r²SCAN+rVV10, with 45 atoms. Tensors below are in its Cartesian frame, directions in square brackets are the nearest short multiples of its vectors, within 8°, and k-points are fractions of its reciprocal vectors.

```
    5.4984     0.0000    -0.0031
    2.7423     8.1991    -0.0119
    0.0197     0.1544    11.7423
```

The density was found in r²SCAN without spin–orbit coupling, in VASP, with plane waves to 500 eV on a 5×3×3 mesh. rVV10, which serves the forces, is left out.

VASP printed these iterations, with the energy, its change and the residuals:

```
       N       E                     dE             d eps       ncg     rms          rms(c)
DAV:   1    -0.732312851692E+03   -0.73231E+03   -0.10882E+01 18764   0.201E+01    0.171E+01
DAV:   2    -0.732023981410E+03    0.28887E+00   -0.13779E+00 19636   0.112E+01    0.103E+01
DAV:   3    -0.732047757102E+03   -0.23776E-01   -0.42248E-01 19820   0.536E+00    0.169E+00
DAV:   4    -0.732020707893E+03    0.27049E-01   -0.12220E-01 20484   0.280E+00    0.101E+00
DAV:   5    -0.732021024232E+03   -0.31634E-03   -0.22182E-02 20292   0.924E-01    0.817E-01
DAV:   6    -0.732021032527E+03   -0.82952E-05   -0.51895E-03 19884   0.483E-01    0.340E-01
DAV:   7    -0.732020760456E+03    0.27207E-03   -0.16151E-03 17340   0.286E-01    0.817E-02
DAV:   8    -0.732020772699E+03   -0.12242E-04   -0.22091E-04  8964   0.134E-01    0.619E-02
DAV:   9    -0.732020791075E+03   -0.18376E-04   -0.12806E-04  8740   0.120E-01    0.227E-02
DAV:  10    -0.732020798163E+03   -0.70878E-05   -0.83969E-05  8740   0.859E-02
   1 F= -.73202080E+03 E0= -.73202080E+03  d E =-.240639E-89
```

Transport needs the bands' slopes within a few kT of each edge, which a uniform mesh smooths over where a valley is narrow. So the levels were found on an 8×6×4 mesh, and its spacing was then halved, up to three times, wherever a band bends sharply near an edge. That gave 181 distinct k-points, 100 of them on the uniform mesh. 23 valence and 13 conduction bands come within 1.2 eV of the edges, and BoltzTraP2 fitted each by a Fourier series that reaches 91 Å in real space.

These are the levels in eV that VASP returned at the 160 k-points that come nearest to either edge, with the nearest first. V1 is the highest valence level and C1 the lowest conduction level.

| k | V3 | V2 | V1 | C1 | C2 | C3 |
| --- | --- | --- | --- | --- | --- | --- |
| (0.5, 0.5, 0.5) | 4.9743 | 5.1462 | 5.2587 | 8.0312 | 8.1216 | 8.2256 |
| (0, 0, 0.5) | 4.9041 | 4.9775 | 5.0130 | 7.6153 | 7.8989 | 7.9626 |
| (0, 0, 0.375) | 4.9029 | 4.9709 | 5.0143 | 7.6165 | 7.9002 | 7.9319 |
| (0.5, 0.5, 0.25) | 4.9782 | 5.1495 | 5.2531 | 7.9492 | 8.1841 | 8.2299 |
| (0, 0, 0.25) | 4.9035 | 4.9575 | 5.0166 | 7.6216 | 7.8377 | 7.9161 |
| (0, 0.083, −0.375) | 4.9235 | 4.9895 | 5.0253 | 7.6220 | 7.9072 | 7.9251 |
| (0, 0.083, 0.5) | 4.9193 | 4.9938 | 5.0177 | 7.6238 | 7.9036 | 7.9786 |
| (0, 0.083, −0.25) | 4.9226 | 4.9744 | 5.0304 | 7.6261 | 7.8516 | 7.9225 |
| (0.5, 0.5, 0) | 4.9783 | 5.1514 | 5.2458 | 7.9019 | 8.2074 | 8.2344 |
| (0, 0.083, 0.375) | 4.9122 | 4.9805 | 5.0150 | 7.6291 | 7.9209 | 7.9579 |
| (0, 0, 0.125) | 4.9077 | 4.9472 | 5.0176 | 7.6317 | 7.7810 | 7.8597 |
| (0, 0.083, 0.25) | 4.9106 | 4.9591 | 5.0157 | 7.6377 | 7.8722 | 7.9051 |
| (0, 0.083, −0.125) | 4.9191 | 4.9561 | 5.0290 | 7.6380 | 7.8001 | 7.8747 |
| (0, 0, 0) | 4.9102 | 4.9430 | 5.0176 | 7.6388 | 7.7572 | 7.8388 |
| (0.062, 0.083, −0.25) | 4.8949 | 4.9831 | 5.0234 | 7.6404 | 7.8781 | 7.9327 |
| (0.062, 0, −0.375) | 4.9017 | 4.9710 | 5.0099 | 7.6410 | 7.9222 | 7.9686 |
| (0.062, 0.083, −0.375) | 4.9026 | 4.9861 | 5.0175 | 7.6411 | 7.9153 | 7.9534 |
| (0.062, 0, 0.5) | 4.9068 | 4.9754 | 5.0118 | 7.6429 | 7.9020 | 7.9423 |
| (0.062, 0, −0.25) | 4.9029 | 4.9656 | 5.0113 | 7.6429 | 7.8811 | 7.9349 |
| (0.062, 0.083, 0.5) | 4.9062 | 4.9829 | 5.0142 | 7.6463 | 7.9097 | 7.9671 |
| (0, 0.167, −0.375) | 4.9526 | 5.0191 | 5.0540 | 7.6469 | 7.9030 | 7.9670 |
| (0.062, 0.083, −0.125) | 4.9061 | 4.9795 | 5.0258 | 7.6474 | 7.8346 | 7.8825 |
| (0.062, 0, 0.375) | 4.9098 | 4.9706 | 5.0155 | 7.6483 | 7.8452 | 7.9378 |
| (0, 0.083, 0.125) | 4.9126 | 4.9420 | 5.0184 | 7.6484 | 7.8098 | 7.8562 |
| (0.062, 0, −0.125) | 4.9140 | 4.9635 | 5.0149 | 7.6506 | 7.8284 | 7.8788 |
| (0.5, 0.333, −0.25) | 5.0122 | 5.1296 | 5.2232 | 8.0372 | 8.1076 | 8.2092 |
| (0, 0.083, 0) | 4.9155 | 4.9396 | 5.0234 | 7.6508 | 7.7808 | 7.8475 |
| (0, 0.167, −0.25) | 4.9520 | 5.0022 | 5.0580 | 7.6510 | 7.8985 | 7.9358 |
| (0, 0.167, 0.5) | 4.9483 | 5.0255 | 5.0407 | 7.6517 | 7.9110 | 8.0097 |
| (0.375, 0.5, 0.25) | 4.9147 | 5.1136 | 5.2220 | 7.9243 | 8.1371 | 8.2037 |
| (0.5, 0.333, 0) | 4.9872 | 5.1227 | 5.2220 | 7.9697 | 8.1230 | 8.2589 |
| (0.5, 0.333, 0.5) | 5.0097 | 5.1343 | 5.2220 | 8.0582 | 8.1301 | 8.2401 |
| (0.5, 0.333, 0.25) | 4.9919 | 5.1328 | 5.2201 | 7.9756 | 8.1921 | 8.2545 |
| (0.062, 0.083, 0.375) | 4.9048 | 4.9692 | 5.0145 | 7.6541 | 7.8744 | 7.9526 |
| (0.375, 0.333, 0) | 4.9268 | 5.1303 | 5.2196 | 7.9551 | 8.1287 | 8.2040 |
| (0.062, −0.083, 0.5) | 4.9272 | 4.9933 | 5.0253 | 7.6550 | 7.9192 | 7.9408 |
| (0.062, −0.083, −0.375) | 4.9224 | 4.9785 | 5.0208 | 7.6578 | 7.9545 | 7.9750 |
| (0.062, 0.167, −0.25) | 4.9271 | 4.9892 | 5.0615 | 7.6581 | 7.9031 | 7.9498 |
| (0.062, −0.083, 0.375) | 4.9291 | 4.9962 | 5.0304 | 7.6582 | 7.8616 | 7.9298 |
| (0.375, 0.333, 0.25) | 4.9584 | 5.1175 | 5.2157 | 7.8982 | 8.0978 | 8.2112 |
| (0.062, 0, 0.25) | 4.9095 | 4.9602 | 5.0186 | 7.6585 | 7.7894 | 7.9580 |
| (0.062, 0.167, −0.375) | 4.9335 | 5.0018 | 5.0515 | 7.6593 | 7.9222 | 7.9465 |
| (0.375, 0.333, −0.25) | 4.9547 | 5.1022 | 5.2145 | 8.0185 | 8.0894 | 8.1648 |
| (0.375, 0.5, 0) | 4.9024 | 5.1288 | 5.2145 | 7.9368 | 8.1468 | 8.2166 |
| (0.062, 0.083, 0) | 4.9163 | 4.9698 | 5.0232 | 7.6612 | 7.7942 | 7.8658 |
| (0.375, 0.5, 0.5) | 4.9423 | 5.0814 | 5.2125 | 7.9953 | 8.1566 | 8.1754 |
| (0, 0.167, 0.375) | 4.9390 | 5.0159 | 5.0280 | 7.6625 | 7.9398 | 7.9687 |
| (0.062, 0, 0) | 4.9191 | 4.9605 | 5.0178 | 7.6632 | 7.7790 | 7.8668 |
| (0.062, 0.083, 0.25) | 4.9074 | 4.9511 | 5.0163 | 7.6638 | 7.8164 | 7.9428 |
| (0.375, 0.333, 0.5) | 4.9904 | 5.0798 | 5.2094 | 7.9340 | 8.0658 | 8.2320 |
| (0, 0.167, −0.125) | 4.9507 | 4.9767 | 5.0514 | 7.6658 | 7.8618 | 7.9080 |
| (0.375, 0.5, −0.25) | 4.9610 | 5.0948 | 5.2073 | 8.0182 | 8.1439 | 8.2006 |
| (0.062, 0.167, 0.5) | 4.9317 | 5.0088 | 5.0354 | 7.6667 | 7.9209 | 7.9876 |
| (0.062, 0, 0.125) | 4.9109 | 4.9569 | 5.0192 | 7.6687 | 7.7610 | 7.8988 |
| (0.062, 0.083, 0.125) | 4.9145 | 4.9511 | 5.0193 | 7.6699 | 7.7840 | 7.8862 |
| (0.062, −0.083, 0.25) | 4.9230 | 4.9900 | 5.0324 | 7.6700 | 7.8108 | 7.9546 |
| (0, 0.167, 0.25) | 4.9294 | 4.9899 | 5.0251 | 7.6769 | 7.8873 | 7.9485 |
| (0.062, 0.167, 0.375) | 4.9224 | 4.9993 | 5.0248 | 7.6774 | 7.9303 | 7.9810 |
| (0.438, 0.083, −0.25) | 5.0133 | 5.0783 | 5.1904 | 7.8112 | 8.1583 | 8.2270 |
| (0.375, 0.167, −0.25) | 4.9850 | 5.0737 | 5.1895 | 7.8768 | 8.0946 | 8.2049 |
| (0, 0.167, 0) | 4.9406 | 4.9535 | 5.0381 | 7.6847 | 7.8374 | 7.8832 |
| (0.062, −0.167, 0.5) | 4.9487 | 5.0255 | 5.0545 | 7.6859 | 7.9399 | 7.9727 |
| (0.062, −0.083, 0.125) | 4.9108 | 4.9803 | 5.0294 | 7.6860 | 7.7859 | 7.9250 |
| (0.375, 0.167, 0) | 4.9845 | 5.0934 | 5.1878 | 7.9673 | 8.0965 | 8.1473 |
| (0.062, −0.167, 0.375) | 4.9468 | 5.0298 | 5.0605 | 7.6868 | 7.9116 | 7.9309 |
| (0.5, 0, 0.5) | 5.0355 | 5.0674 | 5.1867 | 7.9341 | 8.0433 | 8.2274 |
| (0.438, 0.083, −0.125) | 5.0102 | 5.0870 | 5.1862 | 7.8088 | 8.1652 | 8.2225 |
| (0.5, 0.167, −0.25) | 5.0456 | 5.0812 | 5.1857 | 7.8876 | 8.1883 | 8.2529 |
| (0.25, 0.5, 0) | 4.9545 | 5.0529 | 5.1854 | 7.9859 | 8.0287 | 8.2093 |
| (0.438, 0, −0.375) | 5.0117 | 5.0589 | 5.1848 | 7.8386 | 8.1125 | 8.2136 |
| (0.438, 0, −0.25) | 5.0016 | 5.0726 | 5.1844 | 7.7983 | 8.1309 | 8.2185 |
| (0, 0.25, −0.375) | 4.9718 | 5.0542 | 5.0919 | 7.6925 | 7.8987 | 8.0009 |
| (0.5, 0.167, 0.5) | 5.0531 | 5.0881 | 5.1796 | 7.9887 | 8.1142 | 8.2208 |
| (0.5, 0.167, 0) | 5.0374 | 5.0825 | 5.1793 | 7.8786 | 8.1553 | 8.2306 |
| (0.375, 0.083, −0.25) | 4.9776 | 5.0607 | 5.1791 | 7.8067 | 8.1060 | 8.1866 |
| (0.375, 0.083, −0.125) | 4.9748 | 5.0757 | 5.1784 | 7.8325 | 8.1120 | 8.1981 |
| (0, 0.25, −0.25) | 4.9726 | 5.0390 | 5.0921 | 7.6957 | 7.9076 | 7.9788 |
| (0.25, 0.333, 0) | 4.8872 | 5.0563 | 5.1769 | 7.9037 | 8.0368 | 8.1423 |
| (0.062, 0.25, −0.25) | 4.9655 | 5.0016 | 5.1023 | 7.6971 | 7.9266 | 7.9631 |
| (0.062, 0.25, −0.375) | 4.9673 | 5.0223 | 5.0941 | 7.6980 | 7.9191 | 7.9674 |
| (0.062, −0.167, 0.25) | 4.9415 | 5.0228 | 5.0593 | 7.6994 | 7.8734 | 7.9434 |
| (0.5, 0, 0.25) | 5.0358 | 5.0859 | 5.1745 | 7.8400 | 8.1241 | 8.2254 |
| (0.375, 0, −0.25) | 4.9616 | 5.0462 | 5.1732 | 7.7814 | 8.0842 | 8.2019 |
| (0, 0.25, 0.5) | 4.9706 | 5.0574 | 5.0823 | 7.7010 | 7.9186 | 8.0119 |
| (0.25, 0.5, 0.25) | 4.9554 | 5.0356 | 5.1699 | 7.9413 | 8.0343 | 8.1697 |
| (0.375, 0, −0.125) | 4.9627 | 5.0652 | 5.1686 | 7.7951 | 8.0818 | 8.2117 |
| (0.5, 0.167, 0.25) | 5.0404 | 5.1079 | 5.1673 | 7.9713 | 8.1099 | 8.1769 |
| (0.062, 0.25, −0.125) | 4.9576 | 4.9825 | 5.0988 | 7.7068 | 7.9180 | 7.9781 |
| (0.5, 0.083, 0) | 5.0512 | 5.0820 | 5.1668 | 7.8089 | 8.1759 | 8.2183 |
| (0.062, 0.25, 0.5) | 4.9652 | 5.0336 | 5.0770 | 7.7073 | 7.9300 | 7.9900 |
| (0.25, 0.5, −0.25) | 4.9366 | 5.0459 | 5.1661 | 8.0053 | 8.0748 | 8.1654 |
| (0.5, 0, 0.125) | 5.0481 | 5.0866 | 5.1661 | 7.7992 | 8.1515 | 8.2257 |
| (0.375, 0, −0.375) | 4.9781 | 5.0277 | 5.1658 | 7.7962 | 8.0881 | 8.1934 |
| (0.375, −0.083, −0.25) | 4.9544 | 5.0330 | 5.1658 | 7.8040 | 8.0824 | 8.1996 |
| (0.375, 0.167, 0.5) | 5.0270 | 5.0568 | 5.1649 | 7.8848 | 8.0084 | 8.2408 |
| (0.438, −0.083, −0.125) | 5.0065 | 5.0826 | 5.1640 | 7.8072 | 8.1407 | 8.2139 |
| (0.125, 0, −0.25) | 4.9113 | 4.9607 | 5.0268 | 7.7105 | 7.9054 | 7.9940 |
| (0.375, −0.333, 0.25) | 4.9535 | 5.0906 | 5.1633 | 8.0602 | 8.1145 | 8.1965 |
| (0.5, 0.083, 0.125) | 5.0488 | 5.0916 | 5.1633 | 7.8353 | 8.1602 | 8.2061 |
| (0, 0.25, −0.125) | 4.9786 | 5.0134 | 5.0809 | 7.7109 | 7.9201 | 7.9688 |
| (0.5, 0, 0) | 5.0566 | 5.0829 | 5.1630 | 7.7847 | 8.1598 | 8.2262 |
| (0.125, 0.5, −0.25) | 4.9819 | 5.0551 | 5.1612 | 7.8832 | 7.9982 | 8.0565 |
| (0.438, 0, 0) | 5.0271 | 5.0886 | 5.1612 | 7.7982 | 8.1328 | 8.2279 |
| (0.375, 0.167, 0.25) | 5.0183 | 5.0923 | 5.1604 | 7.9779 | 8.0117 | 8.1734 |
| (0.375, −0.333, 0) | 4.9649 | 5.0967 | 5.1603 | 8.0307 | 8.0795 | 8.1905 |
| (0.375, −0.083, −0.375) | 4.9701 | 5.0137 | 5.1599 | 7.8312 | 8.0863 | 8.1918 |
| (0.125, 0, 0.5) | 4.9186 | 4.9621 | 5.0201 | 7.7158 | 7.8627 | 7.9782 |
| (0.125, 0.167, −0.25) | 4.8988 | 4.9958 | 5.0644 | 7.7158 | 7.8934 | 8.0208 |
| (0.25, 0.333, 0.25) | 4.9274 | 5.0230 | 5.1567 | 7.8730 | 7.9927 | 8.1158 |
| (0.25, 0.333, −0.25) | 4.8680 | 5.0586 | 5.1567 | 7.9077 | 8.0633 | 8.1484 |
| (0.125, 0.5, 0) | 4.9796 | 5.0670 | 5.1559 | 7.8857 | 8.0359 | 8.0702 |
| (0.062, −0.167, 0.125) | 4.9335 | 5.0107 | 5.0488 | 7.7192 | 7.8535 | 7.9568 |
| (0, 0.5, 0.5) | 4.9848 | 5.1273 | 5.1538 | 7.8637 | 7.9426 | 8.0036 |
| (0.125, 0, 0) | 4.9317 | 4.9841 | 5.0309 | 7.7206 | 7.8475 | 7.9492 |
| (0.375, 0, 0) | 4.9815 | 5.0782 | 5.1527 | 7.8344 | 8.0766 | 8.2178 |
| (0.375, −0.167, −0.25) | 4.9557 | 5.0365 | 5.1522 | 7.8708 | 8.1083 | 8.1862 |
| (0.438, −0.083, 0) | 5.0221 | 5.0873 | 5.1511 | 7.8091 | 8.1431 | 8.2240 |
| (0.375, −0.333, 0.5) | 4.9700 | 5.0736 | 5.1501 | 8.1082 | 8.1652 | 8.2251 |
| (0.375, −0.333, −0.25) | 4.9672 | 5.0757 | 5.1500 | 8.0702 | 8.1158 | 8.2002 |
| (0.125, 0.167, 0) | 4.9179 | 4.9888 | 5.0674 | 7.7245 | 7.8799 | 7.9546 |
| (0.125, 0, 0.375) | 4.9173 | 4.9682 | 5.0222 | 7.7262 | 7.8082 | 7.9893 |
| (0.375, 0, 0.5) | 5.0052 | 5.0258 | 5.1471 | 7.8349 | 8.0902 | 8.1870 |
| (0.438, 0, 0.125) | 5.0506 | 5.0864 | 5.1470 | 7.8389 | 8.1133 | 8.2275 |
| (0.312, 0, −0.125) | 4.9343 | 5.0363 | 5.1458 | 7.8252 | 8.0186 | 8.1568 |
| (0.312, 0, −0.25) | 4.9351 | 5.0128 | 5.1454 | 7.7901 | 8.0187 | 8.1383 |
| (0.25, 0.5, 0.5) | 4.9567 | 5.0285 | 5.1450 | 7.9729 | 8.0502 | 8.1569 |
| (0.125, 0.167, 0.5) | 4.9154 | 4.9936 | 5.0317 | 7.7296 | 7.9293 | 7.9621 |
| (0.125, 0.083, 0.375) | 4.9164 | 4.9609 | 5.0149 | 7.7301 | 7.8258 | 7.9862 |
| (0, 0.5, 0.25) | 5.0007 | 5.1086 | 5.1436 | 7.8302 | 7.9413 | 8.0304 |
| (0.125, 0.333, −0.25) | 4.9548 | 5.0064 | 5.1425 | 7.7929 | 7.9589 | 8.0246 |
| (0.312, −0.083, −0.25) | 4.9374 | 4.9957 | 5.1423 | 7.7971 | 8.0203 | 8.1727 |
| (0.125, 0.5, 0.5) | 4.9871 | 5.0913 | 5.1420 | 7.9034 | 7.9938 | 8.0127 |
| (0.125, 0.333, 0) | 4.9350 | 5.0040 | 5.1378 | 7.8066 | 7.9387 | 8.0617 |
| (0.125, 0, 0.125) | 4.9260 | 4.9865 | 5.0264 | 7.7367 | 7.7938 | 7.9862 |
| (0.125, 0.5, 0.25) | 4.9938 | 5.0935 | 5.1345 | 7.8974 | 7.9751 | 8.0614 |
| (0.25, −0.333, 0) | 4.9687 | 5.0782 | 5.1343 | 8.0015 | 8.0692 | 8.1635 |
| (0.375, −0.167, 0) | 4.9668 | 5.0710 | 5.1338 | 7.8735 | 8.1193 | 8.2100 |
| (0.125, 0.083, 0.25) | 4.9223 | 4.9591 | 5.0200 | 7.7412 | 7.7892 | 8.0235 |
| (0.375, −0.167, 0.5) | 5.0010 | 5.0154 | 5.1324 | 7.9648 | 8.0956 | 8.1758 |
| (0.25, 0.333, 0.5) | 4.9252 | 5.0252 | 5.1312 | 7.8690 | 8.0331 | 8.1098 |
| (0, 0.5, 0) | 5.0216 | 5.0810 | 5.1287 | 7.8226 | 7.9529 | 8.0809 |
| (0.125, 0.167, 0.25) | 4.9272 | 4.9597 | 5.0370 | 7.7453 | 7.8547 | 8.0058 |
| (0.125, 0, 0.25) | 4.9166 | 4.9761 | 5.0245 | 7.7459 | 7.7714 | 8.0202 |
| (0.312, −0.083, −0.375) | 4.9503 | 4.9841 | 5.1279 | 7.8001 | 8.0322 | 8.1722 |
| (0.25, 0.167, 0) | 4.9359 | 5.0480 | 5.1260 | 7.9001 | 8.0003 | 8.1274 |
| (0.125, −0.333, 0.25) | 4.9775 | 5.0723 | 5.1256 | 7.8693 | 7.9921 | 8.0675 |
| (0.125, −0.167, 0.5) | 4.9456 | 5.0122 | 5.0665 | 7.7513 | 7.9432 | 8.0089 |
| (0, 0.333, −0.25) | 4.9861 | 5.0751 | 5.1226 | 7.7529 | 7.9028 | 8.0229 |
| (0.25, −0.167, 0) | 4.9534 | 5.0021 | 5.1225 | 7.8873 | 8.0417 | 8.1258 |
| (0, 0.333, 0.5) | 4.9808 | 5.0921 | 5.1199 | 7.7663 | 7.9276 | 8.0042 |
| (0.25, 0.167, −0.25) | 4.9035 | 5.0348 | 5.1177 | 7.8927 | 7.9586 | 8.0380 |
| (0.25, −0.333, 0.25) | 4.9374 | 5.0725 | 5.1156 | 8.0215 | 8.0980 | 8.1479 |
| (0.25, −0.333, −0.25) | 4.9647 | 5.0611 | 5.1151 | 7.9652 | 8.0651 | 8.1833 |
| (0.125, −0.083, 0.25) | 4.9125 | 4.9888 | 5.0508 | 7.7610 | 7.8015 | 8.0087 |
| (0.125, −0.333, 0) | 4.9949 | 5.0652 | 5.1125 | 7.8873 | 8.0025 | 8.0753 |
| (0.125, −0.167, −0.25) | 4.9731 | 4.9956 | 5.0428 | 7.7617 | 7.9736 | 8.0433 |
| (0.125, −0.333, 0.5) | 4.9578 | 5.0903 | 5.1114 | 7.8600 | 8.0197 | 8.0368 |
| (0.125, −0.083, 0.125) | 4.9065 | 4.9937 | 5.0488 | 7.7631 | 7.8200 | 8.0114 |
| (0.125, 0.333, 0.5) | 4.9733 | 5.0375 | 5.1096 | 7.7989 | 7.9696 | 7.9995 |
| (0.25, −0.167, −0.25) | 4.9711 | 4.9841 | 5.1071 | 7.8314 | 8.0059 | 8.1410 |

BoltzTraP2 returned 5.2586 eV for the valence band's top and 7.6153 eV for the conduction band's bottom. Their difference is a gap of 2.357 eV, against 2.373 eV in the run that relaxed the cell, which had rVV10 and other settings. A semilocal gap is too narrow, and a hybrid functional widens it by mixing in exact exchange. In separate runs in our DFT code, the dielectric-dependent hybrid of r²SCAN made this state's gap 1.253 eV wider than r²SCAN did, so for transport the two sides were moved that much further apart. That matters only for carriers that heat excites across it, and leaves the masses as they are.

A series can swing between its points, so 40 further k-points beside the edges were calculated and kept out of the fit:

| k | V1 calculated | V1 fitted | C1 calculated | C1 fitted |
| --- | --- | --- | --- | --- |
| (−0.004, 0.007, 0.018) | 5.0176 | 5.0176 | 7.6389 | 7.6389 |
| (0.02, −0.019, 0.013) | 5.0183 | 5.0183 | 7.6433 | 7.6432 |
| (0.012, 0.047, −0.048) | 5.0203 | 5.0202 | 7.6386 | 7.6388 |
| (0.051, −0.038, −0.088) | 5.0176 | 5.0162 | 7.6550 | 7.6554 |
| (−0.004, 0.007, 0.268) | 5.0155 | 5.0155 | 7.6209 | 7.6210 |
| (0.02, −0.019, 0.263) | 5.0197 | 5.0198 | 7.6258 | 7.6245 |
| (0.012, 0.047, 0.202) | 5.0159 | 5.0162 | 7.6334 | 7.6332 |
| (0.051, −0.038, 0.162) | 5.0231 | 5.0231 | 7.6595 | 7.6593 |
| (−0.004, 0.007, −0.482) | 5.0132 | 5.0131 | 7.6154 | 7.6155 |
| (0.02, −0.019, −0.487) | 5.0128 | 5.0128 | 7.6188 | 7.6186 |
| (0.012, 0.047, 0.452) | 5.0138 | 5.0136 | 7.6197 | 7.6196 |
| (0.051, −0.038, 0.412) | 5.0181 | 5.0181 | 7.6391 | 7.6383 |
| (−0.004, 0.174, −0.482) | 5.0466 | 5.0464 | 7.6547 | 7.6546 |
| (0.02, 0.148, −0.487) | 5.0328 | 5.0331 | 7.6423 | 7.6426 |
| (0.012, 0.214, 0.452) | 5.0559 | 5.0550 | 7.6801 | 7.6805 |
| (0.051, 0.129, 0.412) | 5.0193 | 5.0187 | 7.6539 | 7.6536 |
| (−0.004, 0.174, −0.232) | 5.0601 | 5.0600 | 7.6571 | 7.6567 |
| (0.02, 0.148, −0.237) | 5.0517 | 5.0521 | 7.6409 | 7.6418 |
| (0.012, 0.214, −0.298) | 5.0791 | 5.0789 | 7.6682 | 7.6685 |
| (0.051, 0.129, −0.338) | 5.0379 | 5.0380 | 7.6408 | 7.6412 |
| (0.371, −0.493, 0.268) | 5.2190 | 5.2188 | 7.9315 | 7.9348 |
| (0.395, 0.481, 0.263) | 5.2322 | 5.2327 | 7.9169 | 7.9118 |
| (0.387, −0.453, 0.202) | 5.2161 | 5.2160 | 7.9461 | 7.9606 |
| (0.426, 0.462, 0.162) | 5.2407 | 5.2420 | 7.9013 | 7.8909 |
| (0.496, 0.341, −0.232) | 5.2262 | 5.2261 | 8.0290 | 8.0321 |
| (−0.48, 0.315, −0.237) | 5.2101 | 5.2114 | 8.0347 | 8.0308 |
| (−0.488, 0.381, −0.298) | 5.2344 | 5.2337 | 8.0264 | 8.0419 |
| (−0.449, 0.295, −0.338) | 5.1878 | 5.1895 | 8.0552 | 8.0609 |
| (0.496, −0.493, 0.018) | 5.2457 | 5.2457 | 7.9024 | 7.9027 |
| (−0.48, 0.481, 0.013) | 5.2437 | 5.2436 | 7.9051 | 7.9065 |
| (−0.488, −0.453, −0.048) | 5.2450 | 5.2451 | 7.9046 | 7.9048 |
| (−0.449, 0.462, −0.088) | 5.2348 | 5.2363 | 7.9171 | 7.9246 |
| (0.496, −0.493, 0.268) | 5.2537 | 5.2537 | 7.9558 | 7.9580 |
| (−0.48, 0.481, 0.263) | 5.2508 | 5.2501 | 7.9614 | 7.9602 |
| (−0.488, −0.453, 0.202) | 5.2489 | 5.2486 | 7.9520 | 7.9636 |
| (−0.449, 0.462, 0.162) | 5.2359 | 5.2339 | 7.9471 | 7.9529 |
| (0.496, −0.493, −0.482) | 5.2585 | 5.2585 | 8.0306 | 8.0306 |
| (−0.48, 0.481, −0.487) | 5.2562 | 5.2560 | 8.0313 | 8.0315 |
| (−0.488, −0.453, 0.452) | 5.2559 | 5.2556 | 8.0343 | 8.0327 |
| (−0.449, 0.462, 0.412) | 5.2422 | 5.2409 | 8.0360 | 8.0297 |

Over all the bands, weighted by how near each level is to its edge, the root mean square miss is 1.9 meV. The series doesn't overshoot the calculated edges.

#### Valleys and band edges

A valley is a minimum of a band's distance from the gap. Minima with a barrier of under 15 meV between them count as one valley, which is placed at a point of symmetry if it holds one, and its depth is that of its lowest point. These lie within 0.3 eV of their edge. Copies are those that symmetry makes, less any that are joined in that way, and more copies or bands hold more carriers at the same energy.

| Carriers | k | Depth (eV) | Copies | Bands |
| --- | --- | --- | --- | --- |
| holes | (0.5, 0.5, 0.5) | 0.000 | 1 | 1 |
| holes | (0.5, 0.5, 0) | 0.104 | 1 | 1 |
| holes | (0, 0.5, 0.5) | 0.131 | 1 | 1 |
| holes | (0.5, 0, 0) | 0.199 | 1 | 1 |
| holes | (0, 0.5, 0) | 0.236 | 1 | 1 |
| holes | (0, 0.5, 0) | 0.292 | 1 | 1 |
| electrons | (0, 0, 0.5) | 0.000 | 1 | 1 |
| electrons | (0, 0, 0) | 0.142 | 1 | 1 |
| electrons | (0, 0, 0) | 0.224 | 1 | 1 |
| electrons | (0, 0, 0) | 0.285 | 1 | 1 |

The highest valence band is 0.25 eV wide among the calculated points, and the lowest conduction band 0.49 eV.

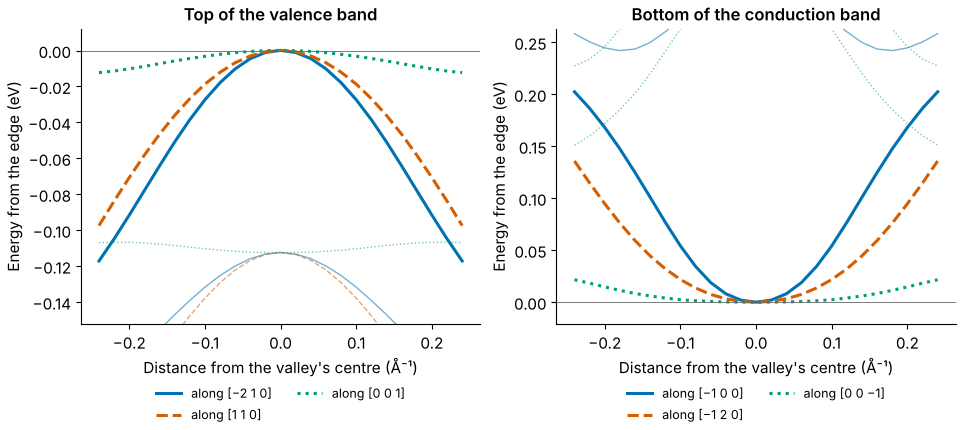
The interpolated bands of ordering F3-13 of Sr5Ti9Hg3PbO27 (F3) near each edge, in r²SCAN, along the three principal axes of that side's conductivity. Thick lines are the band at the edge, and thin ones any of the next three that come into view. The two panels have their own scales.

The band at the holes' edge, in eV from that edge, through k = (0.5, 0.5, 0.5):

| Distance (Å⁻¹) | Along [−2 1 0] | Along [1 1 0] | Along [0 0 1] |
| --- | --- | --- | --- |
| −0.24 | −0.1171 | −0.0974 | −0.0123 |
| −0.22 | −0.1048 | −0.0838 | −0.0114 |
| −0.20 | −0.0916 | −0.0707 | −0.0102 |
| −0.18 | −0.0779 | −0.0582 | −0.0088 |
| −0.16 | −0.0642 | −0.0466 | −0.0073 |
| −0.14 | −0.0509 | −0.0361 | −0.0058 |
| −0.12 | −0.0385 | −0.0268 | −0.0044 |
| −0.10 | −0.0274 | −0.0187 | −0.0032 |
| −0.08 | −0.0179 | −0.0121 | −0.0021 |
| −0.06 | −0.0102 | −0.0068 | −0.0012 |
| −0.04 | −0.0045 | −0.0030 | −0.0005 |
| −0.02 | −0.0011 | −0.0007 | −0.0001 |
| 0.00 | 0.0001 | 0.0001 | 0.0001 |
| 0.02 | −0.0011 | −0.0007 | −0.0001 |
| 0.04 | −0.0045 | −0.0030 | −0.0005 |
| 0.06 | −0.0102 | −0.0068 | −0.0012 |
| 0.08 | −0.0179 | −0.0121 | −0.0021 |
| 0.10 | −0.0274 | −0.0187 | −0.0032 |
| 0.12 | −0.0385 | −0.0268 | −0.0044 |
| 0.14 | −0.0509 | −0.0361 | −0.0058 |
| 0.16 | −0.0642 | −0.0466 | −0.0073 |
| 0.18 | −0.0779 | −0.0582 | −0.0088 |
| 0.20 | −0.0916 | −0.0707 | −0.0102 |
| 0.22 | −0.1048 | −0.0838 | −0.0114 |
| 0.24 | −0.1171 | −0.0974 | −0.0123 |

Its rise is its mean move away from the gap at ±0.04 Å⁻¹, and a parabola has m/mₑ = 3.81 eV Å² × k² over that rise. These masses are the fitted series' at this one point, and the next section's average over all the warm carriers. A rise that is smaller than the fit's miss of 1.9 meV gives only a rough one.

| Along | Rise (meV) | Mass (mₑ) |
| --- | --- | --- |
| [−2 1 0] | 4.60 | 1.3 |
| [1 1 0] | 3.10 | 2.0 |
| [0 0 1] | 0.60 | 10 |

The band at the electrons' edge, in eV from that edge, through k = (0, 0, 0.5):

| Distance (Å⁻¹) | Along [−1 0 0] | Along [−1 2 0] | Along [0 0 −1] |
| --- | --- | --- | --- |
| −0.24 | 0.2024 | 0.1358 | 0.0216 |
| −0.22 | 0.1865 | 0.1147 | 0.0183 |
| −0.20 | 0.1681 | 0.0947 | 0.0147 |
| −0.18 | 0.1475 | 0.0761 | 0.0114 |
| −0.16 | 0.1248 | 0.0593 | 0.0084 |
| −0.14 | 0.1010 | 0.0446 | 0.0060 |
| −0.12 | 0.0769 | 0.0321 | 0.0040 |
| −0.10 | 0.0542 | 0.0218 | 0.0024 |
| −0.08 | 0.0345 | 0.0137 | 0.0014 |
| −0.06 | 0.0189 | 0.0075 | 0.0007 |
| −0.04 | 0.0081 | 0.0033 | 0.0003 |
| −0.02 | 0.0020 | 0.0008 | 0.0001 |
| 0.00 | 0.0000 | 0.0000 | 0.0000 |
| 0.02 | 0.0020 | 0.0008 | 0.0001 |
| 0.04 | 0.0081 | 0.0033 | 0.0003 |
| 0.06 | 0.0189 | 0.0075 | 0.0007 |
| 0.08 | 0.0345 | 0.0137 | 0.0014 |
| 0.10 | 0.0542 | 0.0218 | 0.0024 |
| 0.12 | 0.0769 | 0.0321 | 0.0040 |
| 0.14 | 0.1010 | 0.0446 | 0.0060 |
| 0.16 | 0.1248 | 0.0593 | 0.0084 |
| 0.18 | 0.1475 | 0.0761 | 0.0114 |
| 0.20 | 0.1681 | 0.0947 | 0.0147 |
| 0.22 | 0.1865 | 0.1147 | 0.0183 |
| 0.24 | 0.2024 | 0.1358 | 0.0216 |

Its rises and masses are found in the same way. A rise that is smaller than the fit's miss gives only a rough mass.

| Along | Rise (meV) | Mass (mₑ) |
| --- | --- | --- |
| [−1 0 0] | 8.10 | 0.75 |
| [−1 2 0] | 3.30 | 1.8 |
| [0 0 −1] | 0.30 | 20 |

#### Effective masses

The mass that counts for conduction averages over every valley and band that the carriers occupy. With one time τ between collisions, σ = ne²τ/m, so the calculated σ/τ and n give the tensor 1/m without any knowledge of τ.

For holes at 300 K, BoltzTraP2 returned these densities and conductivities, with σ/τ in 10¹⁶ S/(m s):

| Fermi level into the band (eV) | Holes per cm³ | xx | xy | xz | yy | yz | zz |
| --- | --- | --- | --- | --- | --- | --- | --- |
| −0.250 | 1.29×10¹⁶ | 0.0122 | −0.0011 | −0.0002 | 0.0126 | −0.0002 | 0.0011 |
| −0.230 | 2.79×10¹⁶ | 0.0264 | −0.0023 | −0.0005 | 0.0272 | −0.0003 | 0.0025 |
| −0.210 | 6.05×10¹⁶ | 0.0572 | −0.0051 | −0.0010 | 0.0590 | −0.0008 | 0.0053 |
| −0.190 | 1.31×10¹⁷ | 0.1240 | −0.0110 | −0.0022 | 0.1279 | −0.0016 | 0.0116 |
| −0.170 | 2.84×10¹⁷ | 0.2687 | −0.0238 | −0.0048 | 0.2772 | −0.0036 | 0.0251 |
| −0.150 | 6.16×10¹⁷ | 0.5820 | −0.0514 | −0.0105 | 0.6005 | −0.0077 | 0.0543 |
| −0.130 | 1.33×10¹⁸ | 1.2598 | −0.1111 | −0.0226 | 1.2995 | −0.0167 | 0.1176 |
| −0.110 | 2.88×10¹⁸ | 2.7224 | −0.2389 | −0.0488 | 2.8071 | −0.0361 | 0.2545 |
| −0.090 | 6.22×10¹⁸ | 5.8627 | −0.5097 | −0.1045 | 6.0395 | −0.0782 | 0.5497 |
| −0.070 | 1.33×10¹⁹ | 12.5322 | −1.0674 | −0.2208 | 12.8849 | −0.1687 | 1.1825 |
| −0.050 | 2.82×10¹⁹ | 26.3875 | −2.1494 | −0.4538 | 27.0188 | −0.3620 | 2.5229 |
| −0.030 | 5.83×10¹⁹ | 53.9654 | −3.9858 | −0.8846 | 54.7985 | −0.7681 | 5.3037 |

Between those rows, the 1.0×10¹⁷ holes per cm³ of a net doping of 10¹⁷ have this σ/τ, in the same unit:

```
    0.094513    -0.008360    -0.001703
   -0.008360     0.097528    -0.001250
   -0.001703    -0.001250     0.008816
```

Dividing by ne²/mₑ = 0.2818, also in that unit, gives 1/m in 1/mₑ:

```
    0.33540    -0.02967    -0.00604
   -0.02967     0.34610    -0.00444
   -0.00604    -0.00444     0.03128
```

Its principal masses are 2.7 along [−2 1 0], 3.2 along [1 1 0] and over 30 along [0 0 1]. The conductivity mass of grains side by side is their harmonic mean, 4.21 mₑ. The Fermi level lies 0.197 eV from the edge, inside the gap, where one parabolic band of free electrons would hold 1.23×10¹⁶ per cm³. The density-of-states mass is therefore (1.00×10¹⁷/1.23×10¹⁶)^(2/3) = 4.04 mₑ.

With four different tenths of the k-points left out of the fit, though never the two at the edges, the conductivity mass is 4.234, 4.231, 4.195 and 4.237. Its largest change, 0.028 mₑ, is taken as the error from the sampling.

For electrons at 300 K, BoltzTraP2 returned these densities and conductivities, with σ/τ in 10¹⁶ S/(m s):

| Fermi level into the band (eV) | Electrons per cm³ | xx | xy | xz | yy | yz | zz |
| --- | --- | --- | --- | --- | --- | --- | --- |
| −0.230 | 1.07×10¹⁶ | 0.0374 | 0.0004 | −0.0020 | 0.0191 | −0.0009 | 0.0025 |
| −0.210 | 2.32×10¹⁶ | 0.0810 | 0.0010 | −0.0043 | 0.0415 | −0.0019 | 0.0054 |
| −0.190 | 5.04×10¹⁶ | 0.1755 | 0.0021 | −0.0092 | 0.0899 | −0.0041 | 0.0118 |
| −0.170 | 1.09×10¹⁷ | 0.3803 | 0.0045 | −0.0200 | 0.1948 | −0.0089 | 0.0256 |
| −0.150 | 2.36×10¹⁷ | 0.8237 | 0.0098 | −0.0433 | 0.4219 | −0.0193 | 0.0554 |
| −0.130 | 5.12×10¹⁷ | 1.7828 | 0.0211 | −0.0937 | 0.9133 | −0.0418 | 0.1199 |
| −0.110 | 1.11×10¹⁸ | 3.8514 | 0.0457 | −0.2023 | 1.9735 | −0.0902 | 0.2588 |
| −0.090 | 2.38×10¹⁸ | 8.2882 | 0.0981 | −0.4346 | 4.2498 | −0.1934 | 0.5563 |
| −0.070 | 5.09×10¹⁸ | 17.6916 | 0.2088 | −0.9243 | 9.0835 | −0.4096 | 1.1843 |
| −0.050 | 1.07×10¹⁹ | 37.1391 | 0.4362 | −1.9255 | 19.1218 | −0.8459 | 2.4727 |
| −0.030 | 2.19×10¹⁹ | 75.4932 | 0.8815 | −3.8552 | 39.0881 | −1.6647 | 4.9737 |
| −0.010 | 4.25×10¹⁹ | 145.0850 | 1.6994 | −7.2098 | 75.9233 | −3.0190 | 9.3872 |
| +0.010 | 7.66×10¹⁹ | 256.4860 | 3.1437 | −12.2207 | 136.7030 | −4.8706 | 16.1869 |

Between those rows, the 1.0×10¹⁷ electrons per cm³ of a net doping of 10¹⁷ have this σ/τ, in the same unit:

```
    0.3484     0.0041    -0.0183
    0.0041     0.1784    -0.0082
   -0.0183    -0.0082     0.0234
```

Dividing by ne²/mₑ = 0.2818, also in that unit, gives 1/m in 1/mₑ:

```
    1.236     0.015    -0.065
    0.015     0.633    -0.029
   -0.065    -0.029     0.083
```

Its principal masses are 0.81 along [1 0 0], 1.6 along [−1 2 0] and 13 along [0 0 1]. The conductivity mass of grains side by side is their harmonic mean, 1.54 mₑ. The Fermi level lies 0.172 eV from the edge, inside the gap, where one parabolic band of free electrons would hold 3.20×10¹⁶ per cm³. The density-of-states mass is therefore (1.00×10¹⁷/3.20×10¹⁶)^(2/3) = 2.14 mₑ.

With four different tenths of the k-points left out of the fit, though never the two at the edges, the conductivity mass is 1.536, 1.544, 1.531 and 1.540. Its largest change, 0.0078 mₑ, is taken as the error from the sampling. BoltzTraP2's four fits and sums, for both carriers, took 44 s on 4 CPUs (Intel Xeon).

Hotter carriers reach further from the edge, where a band is no longer a parabola and other valleys begin:

| Carriers | T (K) | Lightest | Middle | Heaviest | Conductivity mass | Density-of-states mass |
| --- | --- | --- | --- | --- | --- | --- |
| holes | 300 | 2.70 | 3.22 | over 30 | 4.21 | 4.04 |
| holes | 600 | 4.27 | 5.07 | 25.2 | 6.37 | 4.56 |
| holes | 900 | 5.80 | 7.65 | 26.8 | 8.81 | 4.90 |
| electrons | 300 | 0.806 | 1.58 | 12.8 | 1.54 | 2.14 |
| electrons | 600 | 1.07 | 1.71 | 10.6 | 1.86 | 2.06 |
| electrons | 900 | 1.46 | 2.04 | 8.95 | 2.33 | 2.22 |

#### Polarons

A carrier in a polar crystal polarises the ions round it, and drags that cloud along. The coupling comes from the gap between the electronic permittivity ε∞ and the static one ε₀, which were calculated with the infrared response:

```
    6.126     0.010    -0.040
    0.010     6.489    -0.002
   -0.040    -0.002     6.101
```

```
  279.408    20.698  -185.588
   20.698   151.275    24.726
 -185.588    24.726   370.316
```

For long waves along x, y and z the longitudinal modes are the zeros of ε(ω), and each contributes a part of 1/ε∞ − 1/ε₀, here divided by three for the mean over the directions. The strongest are:

| Wave along | Energy (meV) | Frequency (THz) | Part of 1/ε∞ − 1/ε₀ |
| --- | --- | --- | --- |
| x | 89.1 | 21.54 | 0.0295 |
| y | 92.0 | 22.25 | 0.0254 |
| z | 87.2 | 21.08 | 0.0151 |
| z | 94.1 | 22.76 | 0.0147 |
| y | 97.2 | 23.51 | 0.0066 |
| z | 95.4 | 23.06 | 0.0053 |
| y | 89.9 | 21.75 | 0.0049 |
| x | 95.7 | 23.13 | 0.0044 |
| x | 58.6 | 14.18 | 0.0039 |
| z | 96.5 | 23.32 | 0.0031 |
| z | 56.1 | 13.56 | 0.0030 |
| y | 58.7 | 14.20 | 0.0026 |
| x | 90.4 | 21.85 | 0.0026 |
| z | 57.4 | 13.89 | 0.0023 |
| x | 57.3 | 13.85 | 0.0017 |
| y | 97.9 | 23.68 | 0.0017 |
| z | 98.0 | 23.69 | 0.0015 |
| z | 58.5 | 14.14 | 0.0015 |
| x | 60.5 | 14.62 | 0.0014 |
| x | 56.4 | 13.64 | 0.0012 |
| x | 101.5 | 24.55 | 0.0010 |
| x | 94.3 | 22.80 | 0.0010 |
| z | 60.7 | 14.69 | 0.0009 |

All of them add up to 0.1561. They are replaced by the one phonon that a slow carrier would absorb as often, which is 70.4 meV at 300 K.

For holes, with their conductivity mass at 300 K, Fröhlich's coupling is α = (1/ε∞ − 1/ε₀) √(m Ry/ħω) = 0.1561 × √(4.21 × 13.606/0.0704) = 4.45. Feynman's model ties the carrier by a spring to a second particle that stands for the cloud, and chooses its two frequencies v and w, in units of ω, to make the energy least. At 0 K they are 3.81 and 2.27, which binds the polaron by 337 meV. At 300 K the free energy is least for 5.02 and 2.22. The length √(ħ/mω) is 5.1 Å, so the radius is 5.1 × √(3v/(2(v² − w²))) = 3.1 Å. That is under 5 Å, no more than a few bonds, so the continuum fails: its binding isn't to be believed, and its mass and mobility aren't given. Such a carrier is likely to trap itself on one site and move by hopping.

For electrons, with their conductivity mass at 300 K, Fröhlich's coupling is α = (1/ε∞ − 1/ε₀) √(m Ry/ħω) = 0.1561 × √(1.54 × 13.606/0.0704) = 2.69. Feynman's model ties the carrier by a spring to a second particle that stands for the cloud, and chooses its two frequencies v and w, in units of ω, to make the energy least. At 0 K they are 3.36 and 2.61, which binds the polaron by 197 meV. At 300 K the free energy is least for 3.98 and 2.64. The length √(ħ/mω) is 8.4 Å, so the radius is 8.4 × √(3v/(2(v² − w²))) = 6.9 Å. That is only a few atoms, so the continuum is marginal. The mass rises by a factor of about (v/w)² = 2.28, and Hellwarth and Biaggio's formula gives a mobility of 6.7 cm²/(V s).

| Carriers | T (K) | Phonon (meV) | α | v | w | Radius (Å) | Mobility (cm²/(V s)) |
| --- | --- | --- | --- | --- | --- | --- | --- |
| holes | 300 | 70.4 | 4.45 | 5.02 | 2.22 | 3.1 | none |
| holes | 600 | 74.6 | 4.33 | 7.08 | 3.73 | 2.7 | none |
| holes | 900 | 75.2 | 4.31 | 9.41 | 5.57 | 2.4 | none |
| electrons | 300 | 70.4 | 2.69 | 3.98 | 2.64 | 6.9 | 6.7 |
| electrons | 600 | 74.6 | 2.61 | 5.99 | 4.26 | 5.8 | 2.7 |
| electrons | 900 | 75.2 | 2.60 | 8.23 | 6.19 | 5.3 | 1.9 |

The model takes one round, parabolic band, with its mass at 300 K in every row, and one phonon, and leaves out the short-range pull of the lattice, which can trap a carrier even where the radius is large. Unlike the Boltzmann solver below, it allows for a collision that only deflects a carrier slightly, and doesn't follow hot carriers into other parts of the bands.

#### Deformation potentials

A sound wave scatters a carrier by moving its level. So the cell was stretched and sheared by 1% in each of the six ways, which takes 6 distinct runs, and every level was followed on a 4×3×3 mesh, without spin–orbit coupling. The atoms shift with each strain, as they would in a sound wave, by the linear response of the potential PET-MAD, at most 0.074 Å here. Without rVV10 the cell isn't quite at rest, so a strain can lower the energy. A periodic cell has no vacuum to measure from, so levels are measured from the mean electrostatic potential at the atoms' cores. The table has the highest valence and lowest conduction levels on that mesh.

For the unstrained cell VASP printed:

```
       N       E                     dE             d eps       ncg     rms          rms(c)
DAV:   1    -0.732317947803E+03   -0.73232E+03   -0.10859E+01 15460   0.201E+01    0.171E+01
DAV:   2    -0.732022292086E+03    0.29566E+00   -0.13813E+00 16244   0.112E+01    0.103E+01
DAV:   3    -0.732047154884E+03   -0.24863E-01   -0.42373E-01 16452   0.535E+00    0.171E+00
DAV:   4    -0.732020095154E+03    0.27060E-01   -0.11962E-01 16956   0.278E+00    0.101E+00
DAV:   5    -0.732020452002E+03   -0.35685E-03   -0.22091E-02 16692   0.923E-01    0.809E-01
DAV:   6    -0.732020525403E+03   -0.73400E-04   -0.51032E-03 16420   0.477E-01    0.317E-01
DAV:   7    -0.732020253300E+03    0.27210E-03   -0.15330E-03 14268   0.288E-01    0.764E-02
DAV:   8    -0.732020269993E+03   -0.16693E-04   -0.21043E-04  7404   0.129E-01    0.610E-02
DAV:   9    -0.732020287603E+03   -0.17611E-04   -0.11989E-04  7220   0.114E-01    0.220E-02
DAV:  10    -0.732020294138E+03   -0.65341E-05   -0.77701E-05  7220   0.830E-02
   1 F= -.73202029E+03 E0= -.73202029E+03  d E =-.155392-140
```

Its potentials at the cores, in eV, are O −117.1316, O −117.0930, O −117.1652, O −117.2652, O −117.3177, O −117.4387, O −117.0676, O −117.0900, O −117.1405, O −117.4023, O −117.1928, O −117.4124, O −117.0173, O −117.0058, O −117.0545, O −117.0422, O −116.9397, O −117.0366, O −117.0013, O −116.9673, O −117.0434, O −117.0695, O −117.0886, O −117.0756, O −117.3216, O −117.2736, O −117.4203, Ti −103.8189, Ti −103.6210, Ti −103.6423, Ti −103.6314, Ti −103.7652, Ti −103.9047, Ti −103.7870, Ti −103.9137, Ti −103.7490, Sr −57.6794, Sr −57.8294, Sr −57.7775, Sr −57.7619, Sr −57.6202, Hg −93.6097, Hg −93.8035, Hg −93.8240 and Pb −54.3696. A shift in the table is the change in a level less the change in their mean.

| Strain | Energy change (meV) | Core potential (eV) | Valence top (eV) | Conduction bottom (eV) | Top's shift (meV) | Bottom's shift (meV) |
| --- | --- | --- | --- | --- | --- | --- |
| none | 0.0 | −104.9152 | 5.2235 | 7.6178 | 0.0 | 0.0 |
| +xx | −7.3 | −105.0268 | 5.1069 | 7.4975 | −5.0 | −8.7 |
| +yy | 1.6 | −105.0238 | 5.1144 | 7.4506 | −0.4 | −58.5 |
| +zz | 1.0 | −105.0227 | 5.1078 | 7.5019 | −8.2 | −8.4 |
| +yz | 14.4 | −104.9151 | 5.2306 | 7.6310 | +7.1 | +13.2 |
| +xz | 15.0 | −104.9140 | 5.2348 | 7.6198 | +10.1 | +0.8 |
| +xy | 17.2 | −104.9144 | 5.2298 | 7.6183 | +5.5 | −0.3 |

A deformation potential is the size of a level's shift over the strain. AMSET takes each level's own. To sum them up, each level counts by exp(−ΔE/30 meV), where ΔE is its distance from the edge. These levels have 90% of the weight at the holes' edge, with their potentials in eV:

| Level | k | ΔE (meV) | Weight | xx | yy | zz | yz | xz | xy |
| --- | --- | --- | --- | --- | --- | --- | --- | --- | --- |
| V1 | (0.5, 0.333, −0.333) | 0 | 0.129 | 0.50 | 0.20 | 0.88 | 0.31 | 0.29 | 0.55 |
| V1 | (0.5, −0.333, 0.333) | 0 | 0.129 | 0.50 | 0.20 | 0.88 | 0.31 | 0.29 | 0.55 |
| V1 | (0.5, 0.333, 0) | 2 | 0.122 | 0.93 | 0.12 | 1.19 | 0.87 | 1.17 | 0.60 |
| V1 | (0.5, −0.333, 0) | 2 | 0.122 | 0.93 | 0.12 | 1.19 | 0.87 | 1.17 | 0.60 |
| V1 | (0.5, 0.333, 0.333) | 4 | 0.113 | 0.63 | 0.03 | 0.43 | 0.46 | 0.10 | 0.68 |
| V1 | (0.5, −0.333, −0.333) | 4 | 0.113 | 0.63 | 0.03 | 0.43 | 0.46 | 0.10 | 0.68 |
| V1 | (0.5, 0, 0.333) | 43 | 0.031 | 1.67 | 0.36 | 1.25 | 0.15 | 1.01 | 0.67 |
| V1 | (0.5, 0, −0.333) | 43 | 0.031 | 1.67 | 0.36 | 1.25 | 0.15 | 1.01 | 0.67 |
| V1 | (0.25, 0.333, 0) | 47 | 0.027 | 0.21 | 0.93 | 1.42 | 0.20 | 0.93 | 0.30 |
| V1 | (−0.25, −0.333, 0) | 47 | 0.027 | 0.21 | 0.93 | 1.42 | 0.20 | 0.93 | 0.30 |
| V1 | (0.5, 0, 0) | 61 | 0.017 | 1.75 | 0.34 | 1.59 | 0.83 | 0.42 | 0.57 |
| V1 | (0.25, 0.333, 0.333) | 78 | 0.009 | 0.41 | 0.30 | 0.88 | 0.18 | 0.28 | 0.04 |
| V1 | (−0.25, −0.333, −0.333) | 78 | 0.009 | 0.41 | 0.30 | 0.88 | 0.18 | 0.28 | 0.04 |
| V1 | (0.25, 0.333, −0.333) | 79 | 0.009 | 0.10 | 0.79 | 1.46 | 0.20 | 0.77 | 0.12 |
| V1 | (−0.25, −0.333, 0.333) | 79 | 0.009 | 0.10 | 0.79 | 1.46 | 0.20 | 0.77 | 0.12 |
| V2 | (0.5, 0.333, 0.333) | 87 | 0.007 | 1.47 | 0.88 | 1.87 | 0.63 | 1.15 | 0.43 |

The mean over all the levels is:

```
    0.73     0.55     0.61
    0.55     0.26     0.48
    0.61     0.48     0.93
```

These levels have 99% of the weight at the electrons' edge, with their potentials in eV:

| Level | k | ΔE (meV) | Weight | xx | yy | zz | yz | xz | xy |
| --- | --- | --- | --- | --- | --- | --- | --- | --- | --- |
| C1 | (0, 0, 0.333) | 0 | 0.391 | 0.87 | 5.85 | 0.84 | 1.32 | 0.08 | 0.03 |
| C1 | (0, 0, −0.333) | 0 | 0.391 | 0.87 | 5.85 | 0.84 | 1.32 | 0.08 | 0.03 |
| C1 | (0, 0, 0) | 21 | 0.193 | 1.25 | 6.51 | 1.71 | 1.65 | 0.74 | 0.35 |
| C1 | (0, 0.333, −0.333) | 134 | 0.004 | 0.79 | 3.50 | 0.17 | 0.54 | 0.35 | 0.24 |
| C1 | (0, −0.333, 0.333) | 134 | 0.004 | 0.79 | 3.50 | 0.17 | 0.54 | 0.35 | 0.24 |
| C2 | (0, 0, 0) | 139 | 0.004 | 3.59 | 5.60 | 9.36 | 0.39 | 1.08 | 1.26 |

The mean over all the levels is:

```
    0.96     0.10     0.23
    0.10     5.94     1.36
    0.23     1.36     1.09
```

#### Mobility from the Boltzmann equation

AMSET 0.6.0 sums each state's rate of scattering into all the others, weighted by the overlaps of their orbitals (from the strained runs' mesh, without spin–orbit coupling), and then solves the Boltzmann equation with each state's own time. It counts polar optical phonons, from the permittivities and the one effective phonon above; sound waves, from the deformation potentials and the elastic constants; their piezoelectric fields; and ionised dopants, screened by the carriers. The carriers aren't allowed to screen the phonons' fields. To shorten its table of energies, AMSET is given a gap of 25 kT at most, which shows in the Fermi levels that it prints and lets heat excite too many carriers. That can spoil the conductivity and the Seebeck coefficient of the lightest doping, of which only the mobility is used. The elastic constants from the calculation of the elasticity, in GPa, were:

```
  270.9   121.2    67.6     5.9   -14.3     7.3
  121.2   308.8    97.0   -18.0     3.1     1.2
   67.6    97.0   247.7     6.4    -1.2     2.0
    5.9   -18.0     6.4    92.8    -0.4    -0.6
  -14.3     3.1    -1.2    -0.4    63.3     8.9
    7.3     1.2     2.0    -0.6     8.9   103.0
```

The piezoelectric constants from the calculation of the infrared response, in C/m², with rows for x, y and z and columns for the strains xx, yy, zz, yz, xz and xy, were:

```
    3.891    -2.782    -3.356    -0.058     6.396    -1.405
    0.109     3.275     1.077     2.379    -0.198     0.492
    3.191     7.919    12.360     0.236    -1.125     0.074
```

For electrons at 300 K the rates were summed on a 21×13×9 mesh. Its first doping is so light that it stands for the pure crystal, and a negative one means electrons. AMSET printed:

```
DOS parameters:
  ├── emin: -0.25 eV
  ├── emax: 1.38 eV
  ├── dos weight: 2
  └── n points: 378
Generating tetrahedral DOS:
  └── time: 0.2762 s
Intrinsic DOS Fermi level: 0.3231 eV
Calculated Fermi levels:
  conc [cm⁻³]    temp [K]    E_fermi [eV]
-------------  ----------  --------------
    -1.00e+15         300          0.3620
    -3.00e+17         300          0.5055
    -1.00e+18         300          0.5367
    -3.00e+18         300          0.5654
    -1.00e+19         300          0.5975
    -3.00e+19         300          0.6285
    -1.00e+20         300          0.6693
    -3.00e+20         300          0.7258
    -1.00e+21         300          0.8232
Calculated Fermi–Dirac cut-offs:
  ├── min: -0.174 eV
  └── max: 1.125 eV
Scattering mechanisms to be calculated: ADP, IMP, PIE, POP
Initializing deformation potential interpolator
Inverse screening length (β) and impurity concentration (Nᵢᵢ):
  conc [cm⁻³]    temp [K]    β² [a₀⁻²]    Nᵢᵢ [cm⁻³]
-------------  ----------  -----------  ------------
    -1.00e+15         300     9.81e-09      1.00e+15
    -3.00e+17         300     2.20e-06      3.00e+17
    -1.00e+18         300     7.30e-06      1.00e+18
    -3.00e+18         300     2.17e-05      3.00e+18
    -1.00e+19         300     6.98e-05      1.00e+19
    -3.00e+19         300     1.90e-04      3.00e+19
    -1.00e+20         300     4.77e-04      1.00e+20
    -3.00e+20         300     8.52e-04      3.00e+20
    -1.00e+21         300     2.13e-03      1.00e+21
Initializing POP scattering
  ├── average N_po: 0.0703
  ├── ω_po: 107 2π THz
  └── ħω: 0.0704 eV
Forking 16 processes to calculate scattering
  └── time: 0.8335 s
Scattering information:
  └── # ir k-points: 1229
Calculating rates for spin-up band 1
  ├── # k-points within Fermi–Dirac cut-offs: 2276
  └── time: 86.0662 s
Calculating rates for spin-up band 2
  ├── # k-points within Fermi–Dirac cut-offs: 2457
  └── time: 183.2861 s
Calculating rates for spin-up band 3
  ├── # k-points within Fermi–Dirac cut-offs: 2249
  └── time: 234.5546 s
Calculating rates for spin-up band 4
  ├── # k-points within Fermi–Dirac cut-offs: 1307
  └── time: 155.3881 s
Calculating rates for spin-up band 5
  ├── # k-points within Fermi–Dirac cut-offs: 797
  └── time: 99.8805 s
Calculating rates for spin-up band 6
  ├── # k-points within Fermi–Dirac cut-offs: 327
  └── time: 42.2908 s
Calculating rates for spin-up band 7
  ├── # k-points within Fermi–Dirac cut-offs: 10
  └── time: 2.8586 s
Calculating rates for spin-up band 8
  ├── # k-points within Fermi–Dirac cut-offs: 0
  └── time: 0.0014 s
Interpolating missing scattering rates
  └── time: 0.1323 s
Filling scattering rates [s⁻¹] outside FD cutoffs with:
  conc [cm⁻³]    temp [K]       ADP       IMP       PIE       POP
-------------  ----------  --------  --------  --------  --------
    -1.00e+15         300  8.02e+12  3.57e+09  2.05e+12  2.87e+14
    -3.00e+17         300  8.02e+12  6.91e+10  2.05e+12  2.87e+14
    -1.00e+18         300  8.02e+12  1.25e+11  2.05e+12  2.87e+14
    -3.00e+18         300  8.02e+12  2.14e+11  2.05e+12  2.87e+14
    -1.00e+19         300  8.02e+12  3.86e+11  2.05e+12  2.87e+14
    -3.00e+19         300  8.02e+12  6.76e+11  2.05e+12  2.87e+14
    -1.00e+20         300  8.02e+12  1.35e+12  2.05e+12  2.86e+14
    -3.00e+20         300  8.02e+12  2.86e+12  2.05e+12  2.83e+14
    -1.00e+21         300  8.02e+12  5.26e+12  2.05e+12  2.68e+14
Calculating conductivity, Seebeck, and electronic thermal conductivity
  └── time: 0.3343 s
Calculating overall mobility
  └── time: 0.2499 s
Average conductivity (σ), Seebeck (S) and mobility (μ) results:
  conc [cm⁻³]    temp [K]    σ [S/m]    S [µV/K]    μ [cm²/Vs]
-------------  ----------  ---------  ----------  ------------
    -1.00e+15         300   4.45e-01   -9.96e+02          22.9
    -3.00e+17         300   1.10e+02   -6.11e+02          22.8
    -1.00e+18         300   3.64e+02   -5.08e+02          22.7
    -3.00e+18         300   1.08e+03   -4.13e+02          22.4
    -1.00e+19         300   3.45e+03   -3.10e+02          21.5
    -3.00e+19         300   9.33e+03   -2.18e+02          19.4
    -1.00e+20         300   2.25e+04   -1.22e+02          14.1
    -3.00e+20         300   3.48e+04   -8.28e+01           7.2
    -1.00e+21         300   8.53e+04   -6.73e+01           5.3
```

Without the dopants' scattering, the mobility that it returned for the pure crystal is, in cm²/(V s):

```
   45.42     1.20    -2.35
    1.20    20.60    -1.03
   -2.35    -1.03     2.71
```

Its mean is 22.9, and a coarser mesh of 17×11×7 gives 22.2. Single entries are less sure, and any that symmetry forbids come from the mesh. By how much the mobility falls as each cause's rates rise, the scattering is 81% by polar optical phonons, 12% by sound waves' deformation of the bands and 6% by sound waves' piezoelectric fields. With a mass of 1.54 mₑ the time between collisions is τ = μm/e = 20 fs. The thermal speed √(3kT/m) is 0.94 Å/fs, so the free path is 19 Å. AMSET's two meshes together took 1150 s on 16 CPUs (AMD EPYC).

| Electrons per cm³ | Fermi level into the band (eV) | μ xx | μ yy | μ zz | Mean μ | Mean without the dopants' scattering |
| --- | --- | --- | --- | --- | --- | --- |
| 3×10¹⁷ | −0.141 | 45.2 | 20.5 | 2.69 | 22.8 | 22.9 |
| 10¹⁸ | −0.110 | 45.0 | 20.4 | 2.67 | 22.7 | 22.8 |
| 3×10¹⁸ | −0.081 | 44.4 | 20.2 | 2.63 | 22.4 | 22.6 |
| 10¹⁹ | −0.049 | 42.6 | 19.5 | 2.50 | 21.5 | 21.8 |
| 3×10¹⁹ | −0.018 | 38.1 | 17.9 | 2.21 | 19.4 | 19.8 |
| 10²⁰ | +0.023 | 27.1 | 13.6 | 1.50 | 14.1 | 14.4 |
| 3×10²⁰ | +0.080 | 12.9 | 7.92 | 0.862 | 7.23 | 7.34 |
| 10²¹ | +0.177 | 6.85 | 7.09 | 2.03 | 5.32 | 5.53 |

For electrons at 600 K the rates were summed on a 19×11×9 mesh. Its first doping is so light that it stands for the pure crystal, and a negative one means electrons. AMSET printed:

```
Average conductivity (σ), Seebeck (S) and mobility (μ) results:
  conc [cm⁻³]    temp [K]    σ [S/m]    S [µV/K]    μ [cm²/Vs]
-------------  ----------  ---------  ----------  ------------
    -1.00e+15         600   1.14e-01   -8.70e+02           3.4
    -3.00e+17         600   1.63e+01   -7.29e+02           3.4
    -1.00e+18         600   5.42e+01   -6.25e+02           3.4
    -3.00e+18         600   1.62e+02   -5.31e+02           3.4
    -1.00e+19         600   5.30e+02   -4.28e+02           3.3
    -3.00e+19         600   1.52e+03   -3.37e+02           3.2
    -1.00e+20         600   4.46e+03   -2.45e+02           2.8
    -3.00e+20         600   1.03e+04   -1.78e+02           2.2
    -1.00e+21         600   2.53e+04   -1.15e+02           1.6
```

Without the dopants' scattering, the mobility that it returned for the pure crystal is, in cm²/(V s):

```
    6.12     0.15    -0.37
    0.15     3.50    -0.05
   -0.37    -0.05     0.55
```

Its mean is 3.39, and a coarser mesh of 15×9×7 gives 3.57. By how much the mobility falls as each cause's rates rise, the scattering is 92% by polar optical phonons, 6% by sound waves' deformation of the bands and 2% by sound waves' piezoelectric fields. With a mass of 1.86 mₑ the time between collisions is τ = μm/e = 3.6 fs. The thermal speed √(3kT/m) is 1.2 Å/fs, so the free path is 4.3 Å. That is only a few atomic spacings, so band transport is doubtful here. AMSET's two meshes together took 1396 s on 16 CPUs (AMD EPYC).

| Electrons per cm³ | Fermi level into the band (eV) | μ xx | μ yy | μ zz | Mean μ | Mean without the dopants' scattering |
| --- | --- | --- | --- | --- | --- | --- |
| 3×10¹⁷ | −0.335 | 6.11 | 3.49 | 0.554 | 3.39 | 3.39 |
| 10¹⁸ | −0.273 | 6.10 | 3.49 | 0.553 | 3.38 | 3.38 |
| 3×10¹⁸ | −0.216 | 6.07 | 3.47 | 0.551 | 3.36 | 3.37 |
| 10¹⁹ | −0.153 | 5.95 | 3.43 | 0.546 | 3.31 | 3.32 |
| 3×10¹⁹ | −0.095 | 5.66 | 3.32 | 0.534 | 3.17 | 3.19 |
| 10²⁰ | −0.026 | 4.84 | 3.00 | 0.507 | 2.78 | 2.80 |
| 3×10²⁰ | +0.047 | 3.46 | 2.49 | 0.502 | 2.15 | 2.17 |
| 10²¹ | +0.151 | 2.08 | 2.02 | 0.630 | 1.58 | 1.60 |

For electrons at 900 K the rates were summed on a 17×11×7 mesh. Its first doping is so light that it stands for the pure crystal, and a negative one means electrons. AMSET printed:

```
Average conductivity (σ), Seebeck (S) and mobility (μ) results:
  conc [cm⁻³]    temp [K]    σ [S/m]    S [µV/K]    μ [cm²/Vs]
-------------  ----------  ---------  ----------  ------------
    -1.00e+15         900   6.95e-02   -8.05e+02           1.2
    -3.00e+17         900   5.96e+00   -8.10e+02           1.2
    -1.00e+18         900   1.98e+01   -7.06e+02           1.2
    -3.00e+18         900   5.94e+01   -6.12e+02           1.2
    -1.00e+19         900   1.97e+02   -5.08e+02           1.2
    -3.00e+19         900   5.80e+02   -4.15e+02           1.2
    -1.00e+20         900   1.83e+03   -3.16e+02           1.1
    -3.00e+20         900   4.89e+03   -2.33e+02           1.0
    -1.00e+21         900   1.30e+04   -1.51e+02           0.8
```

Without the dopants' scattering, the mobility that it returned for the pure crystal is, in cm²/(V s):

```
    1.97     0.09    -0.17
    0.09     1.42     0.03
   -0.17     0.03     0.33
```

Its mean is 1.24, and a coarser mesh of 13×9×7 gives 1.41. By how much the mobility falls as each cause's rates rise, the scattering is 94% by polar optical phonons, 5% by sound waves' deformation of the bands and 1% by sound waves' piezoelectric fields. With a mass of 2.33 mₑ the time between collisions is τ = μm/e = 1.6 fs. The thermal speed √(3kT/m) is 1.3 Å/fs, so the free path is 2.2 Å. That is no more than an atomic spacing, so the Boltzmann equation has failed here, and the value shows only that the mobility is low. AMSET's two meshes together took 1095 s on 16 CPUs (AMD EPYC).

| Electrons per cm³ | Fermi level into the band (eV) | μ xx | μ yy | μ zz | Mean μ | Mean without the dopants' scattering |
| --- | --- | --- | --- | --- | --- | --- |
| 3×10¹⁷ | −0.562 | 1.97 | 1.42 | 0.328 | 1.24 | 1.24 |
| 10¹⁸ | −0.468 | 1.97 | 1.42 | 0.328 | 1.24 | 1.24 |
| 3×10¹⁸ | −0.383 | 1.96 | 1.42 | 0.328 | 1.24 | 1.24 |
| 10¹⁹ | −0.289 | 1.94 | 1.41 | 0.328 | 1.23 | 1.23 |
| 3×10¹⁹ | −0.203 | 1.90 | 1.39 | 0.327 | 1.21 | 1.21 |
| 10²⁰ | −0.106 | 1.77 | 1.34 | 0.326 | 1.14 | 1.15 |
| 3×10²⁰ | −0.011 | 1.50 | 1.22 | 0.328 | 1.02 | 1.02 |
| 10²¹ | +0.111 | 1.09 | 1.00 | 0.342 | 0.811 | 0.817 |

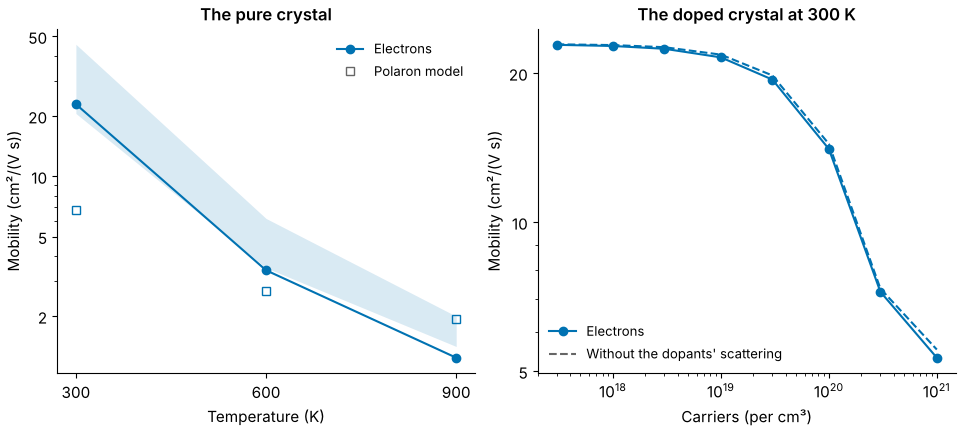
The mobility of electrons in ordering F3-13 of Sr5Ti9Hg3PbO27 (F3), from the Boltzmann equation with calculated scattering rates. Lines are means over the three directions, and the shading on the left runs from the worst direction to the best, leaving out any along which the mass is over 3 at 300 K. Open squares are the polaron model's values, which count polar phonons alone and keep the mass at 300 K. On the right each carrier comes from one singly charged dopant. The free path is too short for the Boltzmann equation for electrons at 900 K.

#### Rates of scattering

A carrier can emit a polar phonon only once it has that much energy, so that rate steps up there. Dopants scatter slow carriers most.

At 300 K AMSET returned these rates for electrons, per ps, averaged over the states in each range of energy. The dopants' are for 10¹⁹ per cm³.

| Energy from the edge (eV) | States | Deformation | Dopants | Piezoelectric | Polar phonons |
| --- | --- | --- | --- | --- | --- |
| 0.005 | 12 | 2.62 | 2.02 | 3.09 | 37.4 |
| 0.016 | 20 | 4.08 | 1.34 | 4.18 | 35.8 |
| 0.025 | 25 | 5.57 | 0.976 | 3.41 | 35.3 |
| 0.034 | 24 | 6.65 | 0.906 | 3.17 | 34.6 |
| 0.042 | 16 | 6.23 | 0.567 | 2.59 | 34.4 |
| 0.054 | 22 | 5.99 | 0.303 | 2.05 | 33.0 |
| 0.064 | 38 | 5.54 | 0.209 | 1.56 | 31.7 |
| 0.071 | 20 | 4.93 | 0.128 | 1.39 | 67.5 |
| 0.080 | 24 | 5.30 | 0.167 | 1.34 | 299 |
| 0.092 | 32 | 5.18 | 0.148 | 1.30 | 424 |
| 0.101 | 22 | 4.52 | 0.134 | 1.12 | 438 |
| 0.112 | 24 | 4.43 | 0.124 | 0.996 | 435 |
| 0.121 | 50 | 4.33 | 0.0931 | 0.827 | 403 |
| 0.131 | 22 | 4.82 | 0.0988 | 0.828 | 416 |
| 0.141 | 53 | 4.47 | 0.158 | 0.989 | 382 |
| 0.150 | 40 | 5.06 | 0.493 | 1.25 | 311 |
| 0.160 | 48 | 8.24 | 0.744 | 1.89 | 263 |
| 0.170 | 70 | 11.6 | 0.877 | 2.50 | 241 |
| 0.179 | 86 | 13.4 | 0.521 | 2.47 | 247 |
| 0.189 | 70 | 14.8 | 0.617 | 2.59 | 230 |
| 0.198 | 118 | 12.5 | 0.299 | 1.73 | 249 |
| 0.209 | 90 | 11.2 | 0.408 | 1.91 | 259 |
| 0.218 | 74 | 11.7 | 0.482 | 2.13 | 262 |
| 0.229 | 103 | 11.4 | 0.424 | 1.81 | 314 |

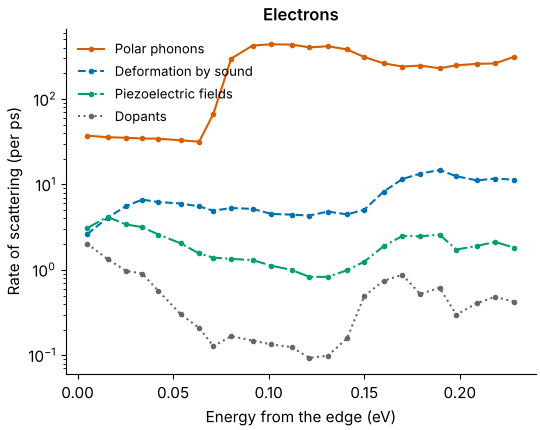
The rates at which electrons in ordering F3-13 of Sr5Ti9Hg3PbO27 (F3) are scattered at 300 K, by cause, averaged over the states at each energy. The dopants' rate is for the doping that the table gives.

#### The undoped crystal, and its dopants

A band holds carriers as N = 2(m kT/2πħ²)^(3/2) levels at its edge would, with m the density-of-states mass above. Heat then excites nᵢ = √(N_c N_v) exp(−E_g/2kT) of each kind. The gap is 2.357 + 1.253 = 3.610 eV, with the correction from the dielectric-dependent hybrid of r²SCAN, and is kept at its value for atoms at rest. Hybrids differ in how much exact exchange they mix in, and so in the gap. In the calculation of this polymorph's optics, HSE06 widens it by 3.231 − 2.310 = 0.921 eV. That would multiply nᵢ at 300 K by exp((1.253 − 0.921) eV/2kT), which is about 610, and shows how uncertain nᵢ is.

| T (K) | N_c (per cm³) | N_v (per cm³) | E_g/2kT | nᵢ (per cm³) | Fermi level above the valence top (eV) |
| --- | --- | --- | --- | --- | --- |
| 300 | 7.84×10¹⁹ | 2.04×10²⁰ | 69.81 | 6.05×10⁻¹¹ | 1.817 |
| 600 | 2.10×10²⁰ | 6.92×10²⁰ | 34.91 | 2.64×10⁵ | 1.836 |
| 900 | 4.32×10²⁰ | 1.41×10²¹ | 23.27 | 6.11×10¹⁰ | 1.851 |

A singly charged acceptor that kept the band's shape would hold one of its holes as a hydrogen atom does. With the mean static permittivity of 267.0, it is bound by 13.606 eV × 4.21/267.0² = 0.803 meV, at a radius of 0.529 Å × 267.0/4.21 = 34 Å. The band is far from round, and a carrier that can't spread along one axis is bound more tightly, so this is rough.

A singly charged donor that kept the band's shape would hold one of its electrons as a hydrogen atom does. With the mean static permittivity of 267.0, it is bound by 13.606 eV × 1.54/267.0² = 0.293 meV, at a radius of 0.529 Å × 267.0/1.54 = 92 Å. The band is far from round, and a carrier that can't spread along one axis is bound more tightly, so this is rough.

Doping fills the band, which moves the absorption edge up once the Fermi level is inside it, and the free carriers reflect light below their plasma energy ħ√((σ/τ)/(ε_vac ε∞)), where ε_vac is the vacuum's permittivity. Carriers with a mass over 3 are left out. With a mean ε∞ of 6.24, at 300 K:

| Carriers | Per cm³ | Fermi level into the band (eV) | Mean σ/τ (10¹⁶ S/(m s)) | Plasma energy (eV) |
| --- | --- | --- | --- | --- |
| electrons | 10¹⁸ | −0.113 | 1.83 | 0.0120 |
| electrons | 10¹⁹ | −0.052 | 18.3 | 0.0379 |
| electrons | 10²⁰ | +0.020 | 176 | 0.118 |
| electrons | 10²¹ | +0.175 | 1250 | 0.313 |

#### The Hall effect

With one kind of carrier alone, a Hall measurement gives n/r in place of the carriers' density n. With one time between collisions, the factor r is 1 for a single parabolic band, and departs from it where bands are warped or where light and heavy carriers conduct together. The sums were taken on a mesh of 99×63×45. For each carrier, S is the sum of v²(−∂f/∂E) along an axis, in 1/mₑ, and A is that of the slopes times the band's curvature in the plane of two axes, in 1/mₑ². For a field along axis 3, r₃ = A₁₂/(S₁S₂), and likewise for the others. None is given where the carriers would have to move along an axis with a mass over 3, since they would hop. A time that changes with energy would raise r.

For electrons, axes 1, 2 and 3 lie along [−1 0 0], [−1 2 0] and [0 0 −1].

| T (K) | Per cm³ | S₁ | S₂ | S₃ | A₂₃ | A₁₃ | A₁₂ | r₃ |
| --- | --- | --- | --- | --- | --- | --- | --- | --- |
| 300 | 10¹⁷ | 1.240 | 0.6342 | 0.07808 | 0.03974 | 0.08740 | 0.7695 | 0.98 |
| 300 | 10¹⁹ | 1.235 | 0.6343 | 0.07712 | 0.03911 | 0.08541 | 0.7657 | 0.98 |
| 300 | 10²⁰ | 1.174 | 0.6322 | 0.06973 | 0.03477 | 0.06822 | 0.7221 | 0.97 |
| 600 | 10¹⁷ | 0.9309 | 0.5850 | 0.09600 | 0.06584 | 0.05774 | 0.5292 | 0.97 |
| 600 | 10¹⁹ | 0.9255 | 0.5841 | 0.09632 | 0.06631 | 0.05722 | 0.5250 | 0.97 |
| 600 | 10²⁰ | 0.8765 | 0.5759 | 0.09986 | 0.07105 | 0.05326 | 0.4867 | 0.97 |
| 900 | 10¹⁷ | 0.6783 | 0.4919 | 0.1158 | 0.08074 | 0.04821 | 0.3337 | 1.00 |
| 900 | 10¹⁹ | 0.6754 | 0.4910 | 0.1160 | 0.08097 | 0.04808 | 0.3314 | 1.00 |
| 900 | 10²⁰ | 0.6497 | 0.4830 | 0.1182 | 0.08296 | 0.04698 | 0.3114 | 1.00 |

### The polymorph's means

Each ordering counts by the share that it stands for at 300 K, among those that have the value.

| Ordering | Share | Holes' mass | Electrons' mass | Electrons' mobility |
| --- | --- | --- | --- | --- |
| F3-1 | 0.421 | 4.04 | 1.47 | none |
| F3-13 | 0.532 | 4.21 | 1.54 | 22.9 |
| Mean | 0.954 | 4.13 | 1.51 | 22.9 |

#### Limits

A mass's error bar is its largest change when a tenth of the k-points is left out of the fit. An error bar on a value with calculated scattering is its change on a coarser mesh. That covers the sampling alone, and not the functional or the model. Along [0 0 1] the electrons' mass is over 3, so their motion that way would be by hopping, and band transport's values along it aren't to be believed. No Boltzmann mobility of F3-1 is given for holes. The holes' conductivity mass is over 3 electron masses, so they would go only about an atomic spacing between collisions, and band transport doesn't describe them. No Boltzmann mobility of F3-1 is given for electrons. It would need the elastic constants of this cell from DFT. Scattering by optical phonons' short-range forces, by other defects and by grain boundaries is left out, which makes a mobility too high. AMSET counts each collision with a polar phonon in full, though most only deflect a carrier slightly, which makes it too low. These mobilities are of carriers that stay in their bands. One that traps itself on a site hops in every direction, and its band's mobility then doesn't apply. AMSET can't tell whether that happens. Whether the crystal can be doped is a question for its defects.

Further known sources of error: a numerical error that none of the above covers.

## The gap against temperature of Sr5Ti9Hg3PbO27 in polymorph F3

Structure: F3-13 (P1), 45 atoms, which stands for 53% of the polymorph's weight at 300 K; these results are for that ordering alone

Atoms move even at 0 K, and that moves the band edges. The shift is found here by freezing the motion. In a supercell every phonon is given its root mean square amplitude at a temperature, with a random sign, and DFT gives the levels of that one arrangement. Each pattern of signs is calculated forward and reversed, which cancels every term that is odd in the displacements, and several patterns show how much is left of the cross terms between modes. The same signs serve at every temperature. Freezing the atoms is sound between levels that lie far more than a phonon's energy apart, and is rough for closer ones.

The levels are from VASP with r²SCAN+rVV10 at a cutoff of 500 eV. The density is summed at the one wave vector (¼, ¼, ¼) of the supercell, which can split degenerate levels a little, and the wave vectors of the band edges are added with no weight. The weighted point alone sets the Fermi level, so the occupations that VASP prints at the others mean nothing, and the edges are found by counting bands. Only differences from the same supercell at rest are used. A single edge's shift is measured from the cell's mean electrostatic potential, and only the gap's is free of that reference.

### The supercells and their phonons

A displaced supercell samples only the phonons whose waves fit it, so it should be wide in every direction. Among the multiples of the cell of its size, the roundest was taken, and a smaller one to show how much the size matters.

| Supercell | Atoms | Rows, in the cell's vectors | Lengths (Å) | Volume (Å³) |
| --- | --- | --- | --- | --- |
| Main | 135 | −1 −1 0; −2 1 0; 0 0 −1 | 11.62, 11.63, 11.74 | 1588 |
| Small | 45 | 1 0 0; 0 1 0; 0 0 1 | 5.50, 8.65, 11.74 | 529 |

The phonons come from PET-MAD, a potential learned from r²SCAN, which is the one meant here unless another is named, by displacements of 0.02 Å at DFT's lattice. Its atoms were first relaxed, and moved by at most 0.070 Å. The modes are then laid on DFT's own positions. The main supercell has 402 modes besides the translations, all real. Their frequencies in THz are:

```
1.19 1.46 1.46 1.53 1.53 1.62 1.63 1.63 1.72 1.72 1.74 1.81 1.81 1.87 1.90 1.90
1.93 1.95 1.95 1.96 2.00 2.00 2.05 2.12 2.12 2.13 2.20 2.20 2.29 2.35 2.35 2.42
2.49 2.49 2.60 2.73 2.75 2.75 2.83 2.83 2.86 2.86 2.94 2.95 2.95 3.09 3.11 3.11
3.15 3.16 3.16 3.19 3.25 3.25 3.32 3.37 3.37 3.46 3.46 3.46 3.52 3.52 3.53 3.58
3.58 3.59 3.66 3.66 3.72 3.74 3.75 3.75 3.81 3.86 3.86 3.96 3.96 3.96 4.03 4.03
4.03 4.07 4.11 4.11 4.20 4.24 4.24 4.32 4.39 4.39 4.50 4.56 4.58 4.62 4.62 4.76
4.78 4.78 4.83 4.83 4.88 4.96 5.01 5.01 5.09 5.10 5.10 5.16 5.21 5.21 5.33 5.34
5.34 5.38 5.38 5.41 5.46 5.46 5.51 5.55 5.59 5.63 5.63 5.81 5.81 5.82 5.84 5.91
5.95 5.95 6.04 6.04 6.05 6.16 6.18 6.18 6.19 6.21 6.21 6.22 6.33 6.33 6.43 6.43
6.43 6.63 6.63 6.73 6.76 6.76 6.84 6.88 6.88 6.91 6.99 6.99 7.06 7.09 7.09 7.12
7.22 7.22 7.24 7.24 7.29 7.37 7.37 7.49 7.49 7.51 7.53 7.53 7.58 7.61 7.67 7.67
7.77 7.77 7.78 7.81 7.81 7.92 7.94 7.94 7.95 8.04 8.04 8.19 8.19 8.21 8.25 8.26
8.26 8.29 8.35 8.35 8.35 8.48 8.48 8.50 8.56 8.56 8.68 8.69 8.69 8.83 8.83 8.90
8.99 8.99 9.03 9.05 9.05 9.12 9.12 9.20 9.24 9.30 9.30 9.38 9.42 9.42 9.52 9.52
9.58 9.65 9.69 9.69 9.78 9.84 9.87 9.87 10.00 10.00 10.04 10.11 10.11 10.22 10.28 10.32
10.32 10.36 10.37 10.37 10.40 10.40 10.45 10.51 10.51 10.61 10.61 10.66 10.70 10.70 10.75 10.79
10.91 10.92 10.93 10.93 10.97 11.04 11.04 11.14 11.14 11.23 11.28 11.28 11.43 11.43 11.57 11.57
11.64 11.68 11.68 11.77 11.84 11.84 11.96 12.08 12.08 12.10 12.33 12.43 12.43 12.48 12.55 12.70
12.70 12.74 12.82 12.82 12.88 13.09 13.10 13.10 13.27 13.40 13.40 13.51 13.51 13.57 13.57 13.59
13.64 13.64 13.69 13.78 13.78 13.84 13.93 13.94 13.94 14.08 14.08 14.14 14.24 14.24 14.28 14.28
14.29 14.38 14.38 14.43 14.47 14.48 14.48 14.57 14.66 14.66 14.73 14.75 14.75 14.80 14.80 14.94
15.01 15.02 15.02 15.09 15.22 15.22 15.32 15.32 15.36 15.36 15.44 15.52 15.62 15.66 15.66 15.88
15.93 15.93 15.97 16.05 16.05 16.15 16.22 16.22 16.36 16.36 16.44 16.52 16.57 16.64 16.64 16.75
16.98 16.98 17.14 17.26 17.26 17.32 17.50 17.50 21.47 21.47 21.79 21.79 21.96 22.64 22.78 22.78
23.17 23.17 23.21 23.44 23.55 23.55 23.80 23.80 23.83 23.98 23.98 24.20 24.20 24.28 24.40 24.57
24.57 24.64
```

A mode of angular frequency ω has the mean square amplitude σ² = (ħ/2ω) coth(ħω/2kT), in coordinates weighted by the square root of the mass. Summed over the modes, that gives each element's root mean square displacement along one axis, in pm:

| T (K) | O | Ti | Sr | Hg | Pb |
| --- | --- | --- | --- | --- | --- |
| 0 | 5.9 | 3.9 | 3.9 | 3.4 | 3.7 |
| 75 | 6.1 | 4.2 | 4.4 | 4.5 | 5.4 |
| 150 | 6.8 | 4.9 | 5.5 | 6.0 | 7.4 |
| 300 | 8.5 | 6.4 | 7.5 | 8.4 | 10.4 |
| 600 | 11.6 | 8.8 | 10.6 | 11.8 | 14.8 |

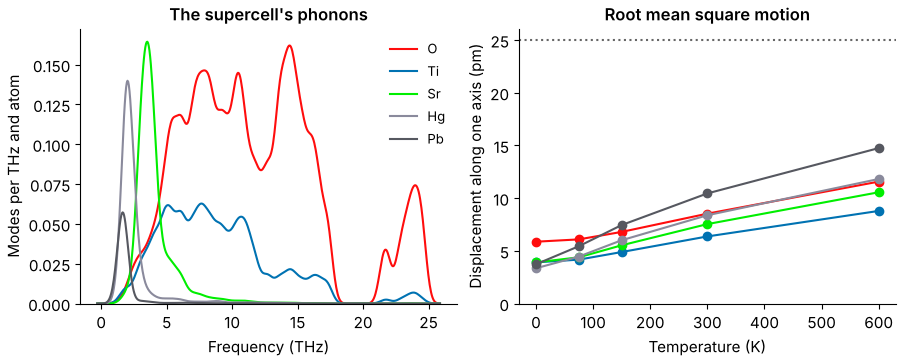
The phonons from which the supercell of 135 atoms is displaced, divided among the elements by their shares of each mode's kinetic energy (left), and each element's harmonic motion (right). Temperatures at which any element passes the dotted line aren't used.

Harmonic motion is taken as a guide only up to 25 pm, and the supercells are displaced as at 0, 300 and 600 K.

### The main supercell, of 135 atoms

At rest its 1188 electrons fill 594 bands. VASP's settings, its cycles and its levels round the gap were:

```
ENCUT = 500
EDIFF = 4.0499999999999995e-05
NBANDS = 716
ISMEAR = 0
SIGMA = 0.02
METAGGA = R2SCAN
LUSE_VDW = True
BPARAM = 11.95
CPARAM = 0.0093
ISYM = -1
```

```
       N       E                     dE             d eps       ncg     rms          rms(c)
DAV:   1    -0.216744347808E+04   -0.21674E+04   -0.32946E+01  7395   0.197E+01    0.322E+01
DAV:   2    -0.216637672949E+04    0.10667E+01   -0.44727E+00  7680   0.119E+01    0.192E+01
DAV:   3    -0.216647723747E+04   -0.10051E+00   -0.12794E+00  8055   0.577E+00    0.365E+00
DAV:   4    -0.216636667966E+04    0.11056E+00   -0.31882E-01  8085   0.308E+00    0.151E+00
DAV:   5    -0.216637099298E+04   -0.43133E-02   -0.74950E-02  7920   0.100E+00    0.116E+00
DAV:   6    -0.216637209232E+04   -0.10993E-02   -0.12152E-02  8190   0.444E-01    0.390E-01
DAV:   7    -0.216637148985E+04    0.60247E-03   -0.38333E-03  7800   0.336E-01    0.742E-02
DAV:   8    -0.216637161591E+04   -0.12605E-03   -0.10042E-03  7245   0.103E-01    0.106E-01
DAV:   9    -0.216637160475E+04    0.11150E-04   -0.54115E-05  3375   0.490E-02    0.517E-02
DAV:  10    -0.216637160388E+04    0.87096E-06   -0.54645E-05  3375   0.434E-02    0.185E-02
DAV:  11    -0.216637160332E+04    0.56429E-06   -0.40313E-05  3375   0.398E-02    0.520E-03
DAV:  12    -0.216637160449E+04   -0.11688E-05   -0.26718E-05  3375   0.280E-02
   1 F= -.21663716E+04 E0= -.21663716E+04  d E =0.000000E+00
```

```
 k-point     2 :       0.2667   -0.4667    0.0000
  band No.  band energies     occupation
    589       5.0214      2.00000
    590       5.0440      2.00000
    591       5.0776      2.00000
    592       5.0982      2.00000
    593       5.1234      2.00000
    594       5.2148      2.00000
    595       7.8030      0.00000
    596       7.8399      0.00000
    597       7.9377      0.00000
    598       7.9495      0.00000
    599       8.0006      0.00000
    600       8.0266      0.00000
 k-point     3 :       0.0000    0.0000   -0.5000
  band No.  band energies     occupation
    589       4.9638      2.00000
    590       4.9987      2.00000
    591       5.0354      2.00000
    592       5.0355      2.00000
    593       5.1095      2.00000
    594       5.1095      2.00000
    595       7.5869      0.00000
    596       7.8831      0.00000
    597       7.9463      0.00000
    598       8.0391      0.00000
    599       8.0657      0.00000
    600       8.0657      0.00000
```
The first 7 valence levels, from the gap outwards: 5.2148 5.1234 5.0982 5.0776 5.0440 5.0214 5.0034

In the supercell's zone the valence edge lies at (0.267, −0.467, 0), and the conduction edge at (0, 0, −0.5). The gap at rest is 7.5869 − 5.2148 = 2.3721 eV, the energy is −2166.3716 eV, and the root mean square force 0.013 eV/Å.

Vibrations mix levels that are closer than a phonon's energy, which here reaches 102 meV. So each edge is followed as the mean of a group of levels, cut off at the widest spacing that starts within 100 meV of the edge and ends beyond 35 meV. That is one level for the valence edge, at 5.2148 eV, and one level for the conduction edge, at 7.5869 eV. Their separation at rest is 2.3721 eV, and its change is taken as the gap's shift.

#### Main supercell at 0 K

Pattern 1, forward: 12 cycles, energy −2162.3853 eV, root mean square force 0.599 eV/Å.

```
 k-point     2 :       0.2667   -0.4667    0.0000
  band No.  band energies     occupation
    589       5.0870      2.00000
    590       5.1158      2.00000
    591       5.1437      2.00000
    592       5.1888      2.00000
    593       5.2075      2.00000
    594       5.3360      2.00000
    595       7.7201      0.00000
    596       7.7993      0.00000
    597       7.8643      0.00000
    598       7.8777      0.00000
    599       7.9333      0.00000
    600       7.9569      0.00000
 k-point     3 :       0.0000    0.0000   -0.5000
  band No.  band energies     occupation
    589       5.0433      2.00000
    590       5.0998      2.00000
    591       5.1060      2.00000
    592       5.1515      2.00000
    593       5.2068      2.00000
    594       5.2656      2.00000
    595       7.5504      0.00000
    596       7.8329      0.00000
    597       7.8767      0.00000
    598       7.9230      0.00000
    599       7.9445      0.00000
    600       7.9996      0.00000
```
The first 7 valence levels, from the gap outwards: 5.3360 5.2075 5.1888 5.1437 5.1158 5.0870 5.0405

Pattern 1, reversed: 12 cycles, energy −2162.2749 eV, root mean square force 0.642 eV/Å.

```
 k-point     2 :       0.2667   -0.4667    0.0000
  band No.  band energies     occupation
    589       5.0660      2.00000
    590       5.1044      2.00000
    591       5.1452      2.00000
    592       5.1996      2.00000
    593       5.2462      2.00000
    594       5.2695      2.00000
    595       7.7134      0.00000
    596       7.7620      0.00000
    597       7.8699      0.00000
    598       7.8875      0.00000
    599       7.9638      0.00000
    600       7.9853      0.00000
 k-point     3 :       0.0000    0.0000   -0.5000
  band No.  band energies     occupation
    589       5.0484      2.00000
    590       5.0925      2.00000
    591       5.1052      2.00000
    592       5.1588      2.00000
    593       5.1695      2.00000
    594       5.2427      2.00000
    595       7.5306      0.00000
    596       7.8585      0.00000
    597       7.8897      0.00000
    598       7.9168      0.00000
    599       7.9625      0.00000
    600       8.0209      0.00000
```
The first 7 valence levels, from the gap outwards: 5.2695 5.2462 5.1996 5.1452 5.1044 5.0660 5.0526

Pattern 2, forward: 12 cycles, energy −2162.3208 eV, root mean square force 0.610 eV/Å.

```
 k-point     2 :       0.2667   -0.4667    0.0000
  band No.  band energies     occupation
    589       5.0818      2.00000
    590       5.1314      2.00000
    591       5.1416      2.00000
    592       5.1808      2.00000
    593       5.2694      2.00000
    594       5.3643      2.00000
    595       7.6828      0.00000
    596       7.7783      0.00000
    597       7.8366      0.00000
    598       7.8624      0.00000
    599       7.9361      0.00000
    600       7.9731      0.00000
 k-point     3 :       0.0000    0.0000   -0.5000
  band No.  band energies     occupation
    589       5.0466      2.00000
    590       5.1305      2.00000
    591       5.1415      2.00000
    592       5.1815      2.00000
    593       5.1992      2.00000
    594       5.2923      2.00000
    595       7.5356      0.00000
    596       7.8284      0.00000
    597       7.8391      0.00000
    598       7.8785      0.00000
    599       7.9405      0.00000
    600       7.9761      0.00000
```
The first 7 valence levels, from the gap outwards: 5.3643 5.2694 5.1808 5.1416 5.1314 5.0818 5.0673

Pattern 2, reversed: 12 cycles, energy −2162.3635 eV, root mean square force 0.604 eV/Å.

```
 k-point     2 :       0.2667   -0.4667    0.0000
  band No.  band energies     occupation
    589       5.0688      2.00000
    590       5.1193      2.00000
    591       5.1581      2.00000
    592       5.1796      2.00000
    593       5.2602      2.00000
    594       5.3271      2.00000
    595       7.7505      0.00000
    596       7.8228      0.00000
    597       7.8805      0.00000
    598       7.8942      0.00000
    599       7.9449      0.00000
    600       7.9827      0.00000
 k-point     3 :       0.0000    0.0000   -0.5000
  band No.  band energies     occupation
    589       5.0482      2.00000
    590       5.0955      2.00000
    591       5.1144      2.00000
    592       5.1797      2.00000
    593       5.2072      2.00000
    594       5.2528      2.00000
    595       7.5615      0.00000
    596       7.8114      0.00000
    597       7.9219      0.00000
    598       7.9627      0.00000
    599       7.9737      0.00000
    600       8.0129      0.00000
```
The first 7 valence levels, from the gap outwards: 5.3271 5.2602 5.1796 5.1581 5.1193 5.0688 5.0367

Pattern 3, forward: 12 cycles, energy −2162.1674 eV, root mean square force 0.670 eV/Å.

```
 k-point     2 :       0.2667   -0.4667    0.0000
  band No.  band energies     occupation
    589       5.0806      2.00000
    590       5.1172      2.00000
    591       5.1389      2.00000
    592       5.2001      2.00000
    593       5.3155      2.00000
    594       5.4043      2.00000
    595       7.7443      0.00000
    596       7.8455      0.00000
    597       7.8661      0.00000
    598       7.9045      0.00000
    599       7.9484      0.00000
    600       8.0133      0.00000
 k-point     3 :       0.0000    0.0000   -0.5000
  band No.  band energies     occupation
    589       5.0488      2.00000
    590       5.0791      2.00000
    591       5.0944      2.00000
    592       5.1344      2.00000
    593       5.2889      2.00000
    594       5.3453      2.00000
    595       7.6283      0.00000
    596       7.8038      0.00000
    597       7.9038      0.00000
    598       7.9207      0.00000
    599       7.9704      0.00000
    600       7.9726      0.00000
```
The first 7 valence levels, from the gap outwards: 5.4043 5.3155 5.2001 5.1389 5.1172 5.0806 5.0393

Pattern 3, reversed: 12 cycles, energy −2162.3188 eV, root mean square force 0.619 eV/Å.

```
 k-point     2 :       0.2667   -0.4667    0.0000
  band No.  band energies     occupation
    589       5.1217      2.00000
    590       5.1415      2.00000
    591       5.1618      2.00000
    592       5.1947      2.00000
    593       5.2519      2.00000
    594       5.3751      2.00000
    595       7.6928      0.00000
    596       7.7558      0.00000
    597       7.8489      0.00000
    598       7.8664      0.00000
    599       7.9292      0.00000
    600       7.9603      0.00000
 k-point     3 :       0.0000    0.0000   -0.5000
  band No.  band energies     occupation
    589       5.0716      2.00000
    590       5.0992      2.00000
    591       5.1617      2.00000
    592       5.1830      2.00000
    593       5.2237      2.00000
    594       5.3046      2.00000
    595       7.4925      0.00000
    596       7.8158      0.00000
    597       7.8720      0.00000
    598       7.9321      0.00000
    599       7.9554      0.00000
    600       7.9889      0.00000
```
The first 7 valence levels, from the gap outwards: 5.3751 5.2519 5.1947 5.1618 5.1415 5.1217 5.0584

| Pattern | Separation, forward (eV) | Reversed (eV) | Their mean (eV) | Less that at rest (meV) | Valence edge's shift (meV) | Conduction edge's shift (meV) |
| --- | --- | --- | --- | --- | --- | --- |
| 1 | 2.2144 | 2.2611 | 2.2377 | −134.3 | +87.9 | −46.4 |
| 2 | 2.1713 | 2.2344 | 2.2028 | −169.2 | +130.9 | −38.4 |
| 3 | 2.2240 | 2.1174 | 2.1707 | −201.4 | +174.9 | −26.5 |

The mean shift of the gap is −168.3 meV, with a standard error of 19.4 meV over the 3 patterns.

#### Main supercell at 300 K

Pattern 1, forward: 12 cycles, energy −2159.4907 eV, root mean square force 0.732 eV/Å.

```
 k-point     2 :       0.2667   -0.4667    0.0000
  band No.  band energies     occupation
    589       5.0980      2.00000
    590       5.1355      2.00000
    591       5.1431      2.00000
    592       5.2068      2.00000
    593       5.2333      2.00000
    594       5.3773      2.00000
    595       7.6702      0.00000
    596       7.7829      0.00000
    597       7.8469      0.00000
    598       7.8731      0.00000
    599       7.9219      0.00000
    600       7.9635      0.00000
 k-point     3 :       0.0000    0.0000   -0.5000
  band No.  band energies     occupation
    589       5.0531      2.00000
    590       5.1162      2.00000
    591       5.1311      2.00000
    592       5.1684      2.00000
    593       5.2228      2.00000
    594       5.3140      2.00000
    595       7.5318      0.00000
    596       7.8009      0.00000
    597       7.8583      0.00000
    598       7.8992      0.00000
    599       7.9609      0.00000
    600       7.9859      0.00000
```
The first 7 valence levels, from the gap outwards: 5.3773 5.2333 5.2068 5.1431 5.1355 5.0980 5.0539

Pattern 1, reversed: 12 cycles, energy −2159.2687 eV, root mean square force 0.785 eV/Å.

```
 k-point     2 :       0.2667   -0.4667    0.0000
  band No.  band energies     occupation
    589       5.0859      2.00000
    590       5.1393      2.00000
    591       5.1697      2.00000
    592       5.2204      2.00000
    593       5.3306      2.00000
    594       5.3808      2.00000
    595       7.6807      0.00000
    596       7.7677      0.00000
    597       7.8825      0.00000
    598       7.8989      0.00000
    599       7.9547      0.00000
    600       8.0104      0.00000
 k-point     3 :       0.0000    0.0000   -0.5000
  band No.  band energies     occupation
    589       5.0595      2.00000
    590       5.0923      2.00000
    591       5.1310      2.00000
    592       5.2000      2.00000
    593       5.2686      2.00000
    594       5.3798      2.00000
    595       7.5264      0.00000
    596       7.8626      0.00000
    597       7.9087      0.00000
    598       7.9324      0.00000
    599       7.9625      0.00000
    600       8.0182      0.00000
```
The first 7 valence levels, from the gap outwards: 5.3808 5.3306 5.2204 5.1697 5.1393 5.0859 5.0481

Pattern 2, forward: 12 cycles, energy −2159.4293 eV, root mean square force 0.748 eV/Å.

```
 k-point     2 :       0.2667   -0.4667    0.0000
  band No.  band energies     occupation
    589       5.0930      2.00000
    590       5.1487      2.00000
    591       5.1560      2.00000
    592       5.2137      2.00000
    593       5.3015      2.00000
    594       5.4281      2.00000
    595       7.6995      0.00000
    596       7.7978      0.00000
    597       7.8897      0.00000
    598       7.8948      0.00000
    599       7.9717      0.00000
    600       8.0008      0.00000
 k-point     3 :       0.0000    0.0000   -0.5000
  band No.  band energies     occupation
    589       5.0637      2.00000
    590       5.1426      2.00000
    591       5.1729      2.00000
    592       5.1889      2.00000
    593       5.2264      2.00000
    594       5.3581      2.00000
    595       7.5662      0.00000
    596       7.8566      0.00000
    597       7.8683      0.00000
    598       7.9253      0.00000
    599       7.9559      0.00000
    600       7.9891      0.00000
```
The first 7 valence levels, from the gap outwards: 5.4281 5.3015 5.2137 5.1560 5.1487 5.0930 5.0622

Pattern 2, reversed: 12 cycles, energy −2159.5783 eV, root mean square force 0.723 eV/Å.

```
 k-point     2 :       0.2667   -0.4667    0.0000
  band No.  band energies     occupation
    589       5.0716      2.00000
    590       5.1345      2.00000
    591       5.1656      2.00000
    592       5.2402      2.00000
    593       5.3120      2.00000
    594       5.3900      2.00000
    595       7.7121      0.00000
    596       7.8199      0.00000
    597       7.8681      0.00000
    598       7.9061      0.00000
    599       7.9285      0.00000
    600       8.0083      0.00000
 k-point     3 :       0.0000    0.0000   -0.5000
  band No.  band energies     occupation
    589       5.0718      2.00000
    590       5.1023      2.00000
    591       5.1367      2.00000
    592       5.2437      2.00000
    593       5.2971      2.00000
    594       5.3149      2.00000
    595       7.5461      0.00000
    596       7.8171      0.00000
    597       7.8959      0.00000
    598       7.9296      0.00000
    599       7.9782      0.00000
    600       8.0389      0.00000
```
The first 7 valence levels, from the gap outwards: 5.3900 5.3120 5.2402 5.1656 5.1345 5.0716 5.0449

Pattern 3, forward: 12 cycles, energy −2159.1126 eV, root mean square force 0.851 eV/Å.

```
 k-point     2 :       0.2667   -0.4667    0.0000
  band No.  band energies     occupation
    589       5.0974      2.00000
    590       5.1357      2.00000
    591       5.1589      2.00000
    592       5.2399      2.00000
    593       5.3440      2.00000
    594       5.4765      2.00000
    595       7.7321      0.00000
    596       7.8168      0.00000
    597       7.8916      0.00000
    598       7.9340      0.00000
    599       7.9591      0.00000
    600       8.0150      0.00000
 k-point     3 :       0.0000    0.0000   -0.5000
  band No.  band energies     occupation
    589       5.0868      2.00000
    590       5.1059      2.00000
    591       5.1324      2.00000
    592       5.1612      2.00000
    593       5.3022      2.00000
    594       5.4349      2.00000
    595       7.6324      0.00000
    596       7.8240      0.00000
    597       7.8756      0.00000
    598       7.8986      0.00000
    599       7.9546      0.00000
    600       8.0129      0.00000
```
The first 7 valence levels, from the gap outwards: 5.4765 5.3440 5.2399 5.1589 5.1357 5.0974 5.0711

Pattern 3, reversed: 12 cycles, energy −2159.4456 eV, root mean square force 0.780 eV/Å.

```
 k-point     2 :       0.2667   -0.4667    0.0000
  band No.  band energies     occupation
    589       5.1465      2.00000
    590       5.1849      2.00000
    591       5.2051      2.00000
    592       5.2241      2.00000
    593       5.2915      2.00000
    594       5.4029      2.00000
    595       7.6774      0.00000
    596       7.7898      0.00000
    597       7.8538      0.00000
    598       7.8951      0.00000
    599       7.9239      0.00000
    600       7.9827      0.00000
 k-point     3 :       0.0000    0.0000   -0.5000
  band No.  band energies     occupation
    589       5.0936      2.00000
    590       5.1273      2.00000
    591       5.2053      2.00000
    592       5.2247      2.00000
    593       5.2659      2.00000
    594       5.3252      2.00000
    595       7.4894      0.00000
    596       7.8710      0.00000
    597       7.9069      0.00000
    598       7.9175      0.00000
    599       7.9648      0.00000
    600       8.0002      0.00000
```
The first 7 valence levels, from the gap outwards: 5.4029 5.2915 5.2241 5.2051 5.1849 5.1465 5.0866

| Pattern | Separation, forward (eV) | Reversed (eV) | Their mean (eV) | Less that at rest (meV) | Valence edge's shift (meV) | Conduction edge's shift (meV) |
| --- | --- | --- | --- | --- | --- | --- |
| 1 | 2.1545 | 2.1456 | 2.1500 | −222.0 | +164.2 | −57.8 |
| 2 | 2.1381 | 2.1561 | 2.1471 | −225.0 | +194.2 | −30.7 |
| 3 | 2.1559 | 2.0865 | 2.1212 | −250.9 | +224.9 | −26.0 |

The mean shift of the gap is −232.6 meV, with a standard error of 9.2 meV over the 3 patterns.

#### Main supercell at 600 K

Pattern 1, forward: 12 cycles, energy −2153.6491 eV, root mean square force 1.043 eV/Å.

```
 k-point     2 :       0.2667   -0.4667    0.0000
  band No.  band energies     occupation
    589       5.1482      2.00000
    590       5.1738      2.00000
    591       5.1926      2.00000
    592       5.2654      2.00000
    593       5.2862      2.00000
    594       5.4657      2.00000
    595       7.5858      0.00000
    596       7.7525      0.00000
    597       7.8018      0.00000
    598       7.8786      0.00000
    599       7.9026      0.00000
    600       7.9695      0.00000
 k-point     3 :       0.0000    0.0000   -0.5000
  band No.  band energies     occupation
    589       5.0930      2.00000
    590       5.1655      2.00000
    591       5.1953      2.00000
    592       5.2126      2.00000
    593       5.2925      2.00000
    594       5.4179      2.00000
    595       7.4791      0.00000
    596       7.7681      0.00000
    597       7.8058      0.00000
    598       7.8782      0.00000
    599       7.9468      0.00000
    600       7.9661      0.00000
```
The first 7 valence levels, from the gap outwards: 5.4657 5.2862 5.2654 5.1926 5.1738 5.1482 5.1055

Pattern 1, reversed: 12 cycles, energy −2153.2095 eV, root mean square force 1.132 eV/Å.

```
 k-point     2 :       0.2667   -0.4667    0.0000
  band No.  band energies     occupation
    589       5.1272      2.00000
    590       5.1862      2.00000
    591       5.2496      2.00000
    592       5.3129      2.00000
    593       5.4875      2.00000
    594       5.5620      2.00000
    595       7.6085      0.00000
    596       7.7355      0.00000
    597       7.8564      0.00000
    598       7.9057      0.00000
    599       7.9270      0.00000
    600       8.0233      0.00000
 k-point     3 :       0.0000    0.0000   -0.5000
  band No.  band energies     occupation
    589       5.1061      2.00000
    590       5.1463      2.00000
    591       5.1973      2.00000
    592       5.3050      2.00000
    593       5.4482      2.00000
    594       5.5729      2.00000
    595       7.4798      0.00000
    596       7.8309      0.00000
    597       7.8869      0.00000
    598       7.8963      0.00000
    599       7.9558      0.00000
    600       8.0148      0.00000
```
The first 7 valence levels, from the gap outwards: 5.5620 5.4875 5.3129 5.2496 5.1862 5.1272 5.1035

Pattern 2, forward: 12 cycles, energy −2153.5451 eV, root mean square force 1.063 eV/Å.

```
 k-point     2 :       0.2667   -0.4667    0.0000
  band No.  band energies     occupation
    589       5.1642      2.00000
    590       5.2081      2.00000
    591       5.2292      2.00000
    592       5.2938      2.00000
    593       5.4001      2.00000
    594       5.5297      2.00000
    595       7.6887      0.00000
    596       7.8103      0.00000
    597       7.8980      0.00000
    598       7.9277      0.00000
    599       7.9921      0.00000
    600       8.0014      0.00000
 k-point     3 :       0.0000    0.0000   -0.5000
  band No.  band energies     occupation
    589       5.1270      2.00000
    590       5.1975      2.00000
    591       5.2370      2.00000
    592       5.2777      2.00000
    593       5.3274      2.00000
    594       5.4595      2.00000
    595       7.5771      0.00000
    596       7.8511      0.00000
    597       7.8893      0.00000
    598       7.9422      0.00000
    599       7.9881      0.00000
    600       8.0014      0.00000
```
The first 7 valence levels, from the gap outwards: 5.5297 5.4001 5.2938 5.2292 5.2081 5.1642 5.1135

Pattern 2, reversed: 12 cycles, energy −2154.0873 eV, root mean square force 0.987 eV/Å.

```
 k-point     2 :       0.2667   -0.4667    0.0000
  band No.  band energies     occupation
    589       5.1152      2.00000
    590       5.2030      2.00000
    591       5.2282      2.00000
    592       5.3400      2.00000
    593       5.4212      2.00000
    594       5.5147      2.00000
    595       7.6348      0.00000
    596       7.7730      0.00000
    597       7.8424      0.00000
    598       7.8708      0.00000
    599       7.9283      0.00000
    600       8.0055      0.00000
 k-point     3 :       0.0000    0.0000   -0.5000
  band No.  band energies     occupation
    589       5.1293      2.00000
    590       5.1550      2.00000
    591       5.2036      2.00000
    592       5.3514      2.00000
    593       5.4075      2.00000
    594       5.4802      2.00000
    595       7.4989      0.00000
    596       7.8003      0.00000
    597       7.8178      0.00000
    598       7.8843      0.00000
    599       7.9671      0.00000
    600       8.0371      0.00000
```
The first 7 valence levels, from the gap outwards: 5.5147 5.4212 5.3400 5.2282 5.2030 5.1152 5.1130

Pattern 3, forward: 12 cycles, energy −2152.8973 eV, root mean square force 1.267 eV/Å.

```
 k-point     2 :       0.2667   -0.4667    0.0000
  band No.  band energies     occupation
    589       5.1592      2.00000
    590       5.2193      2.00000
    591       5.2417      2.00000
    592       5.3074      2.00000
    593       5.4098      2.00000
    594       5.6323      2.00000
    595       7.6276      0.00000
    596       7.7972      0.00000
    597       7.8932      0.00000
    598       7.9646      0.00000
    599       7.9846      0.00000
    600       8.0157      0.00000
 k-point     3 :       0.0000    0.0000   -0.5000
  band No.  band energies     occupation
    589       5.1558      2.00000
    590       5.1851      2.00000
    591       5.2357      2.00000
    592       5.2565      2.00000
    593       5.3638      2.00000
    594       5.6085      2.00000
    595       7.5780      0.00000
    596       7.8017      0.00000
    597       7.8578      0.00000
    598       7.8685      0.00000
    599       7.9709      0.00000
    600       8.0590      0.00000
```
The first 7 valence levels, from the gap outwards: 5.6323 5.4098 5.3074 5.2417 5.2193 5.1592 5.1479

Pattern 3, reversed: 12 cycles, energy −2153.6338 eV, root mean square force 1.153 eV/Å.

```
 k-point     2 :       0.2667   -0.4667    0.0000
  band No.  band energies     occupation
    589       5.1962      2.00000
    590       5.2636      2.00000
    591       5.2864      2.00000
    592       5.3059      2.00000
    593       5.3812      2.00000
    594       5.4807      2.00000
    595       7.6303      0.00000
    596       7.7827      0.00000
    597       7.8278      0.00000
    598       7.8855      0.00000
    599       7.9132      0.00000
    600       7.9947      0.00000
 k-point     3 :       0.0000    0.0000   -0.5000
  band No.  band energies     occupation
    589       5.1781      2.00000
    590       5.1852      2.00000
    591       5.2864      2.00000
    592       5.2965      2.00000
    593       5.3568      2.00000
    594       5.4247      2.00000
    595       7.4562      0.00000
    596       7.8698      0.00000
    597       7.8933      0.00000
    598       7.9148      0.00000
    599       7.9384      0.00000
    600       7.9996      0.00000
```
The first 7 valence levels, from the gap outwards: 5.4807 5.3812 5.3059 5.2864 5.2636 5.1962 5.1457

| Pattern | Separation, forward (eV) | Reversed (eV) | Their mean (eV) | Less that at rest (meV) | Valence edge's shift (meV) | Conduction edge's shift (meV) |
| --- | --- | --- | --- | --- | --- | --- |
| 1 | 2.0134 | 1.9178 | 1.9656 | −406.5 | +299.0 | −107.5 |
| 2 | 2.0474 | 1.9842 | 2.0158 | −356.3 | +307.4 | −48.9 |
| 3 | 1.9457 | 1.9755 | 1.9606 | −411.5 | +341.7 | −69.8 |

The mean shift of the gap is −391.4 meV, with a standard error of 17.6 meV over the 3 patterns.

### The small supercell, of 45 atoms

At rest its 396 electrons fill 198 bands. VASP's settings, its cycles and its levels round the gap were:

```
ENCUT = 500
EDIFF = 1.35e-05
NBANDS = 239
ISMEAR = 0
SIGMA = 0.02
METAGGA = R2SCAN
LUSE_VDW = True
BPARAM = 11.95
CPARAM = 0.0093
ISYM = -1
```

```
       N       E                     dE             d eps       ncg     rms          rms(c)
DAV:   1    -0.722406567594E+03   -0.72241E+03   -0.11639E+01  2580   0.209E+01    0.200E+01
DAV:   2    -0.722148897938E+03    0.25767E+00   -0.12622E+00  2655   0.107E+01    0.120E+01
DAV:   3    -0.722169087649E+03   -0.20190E-01   -0.50047E-01  2715   0.563E+00    0.161E+00
DAV:   4    -0.722132248770E+03    0.36839E-01   -0.16895E-01  2610   0.300E+00    0.111E+00
DAV:   5    -0.722132414401E+03   -0.16563E-03   -0.29009E-02  2715   0.904E-01    0.909E-01
DAV:   6    -0.722132100701E+03    0.31370E-03   -0.46224E-03  2565   0.470E-01    0.538E-01
DAV:   7    -0.722131594019E+03    0.50668E-03   -0.27914E-03  2685   0.254E-01    0.148E-01
DAV:   8    -0.722131608384E+03   -0.14365E-04   -0.51891E-04  2595   0.138E-01    0.631E-02
DAV:   9    -0.722131612812E+03   -0.44280E-05   -0.10653E-04  2040   0.561E-02    0.424E-02
DAV:  10    -0.722131617007E+03   -0.41954E-05   -0.85016E-06  1125   0.301E-02    0.219E-02
DAV:  11    -0.722131616509E+03    0.49840E-06   -0.83003E-06  1125   0.272E-02    0.764E-03
DAV:  12    -0.722131617292E+03   -0.78324E-06   -0.68456E-06  1125   0.259E-02
   1 F= -.72213162E+03 E0= -.72213162E+03  d E =0.000000E+00
```

```
 k-point     2 :       0.4000    0.3333    0.0000
  band No.  band energies     occupation
    193       4.6907      2.00000
    194       4.7391      2.00000
    195       4.8711      2.00000
    196       4.9273      2.00000
    197       5.1262      2.00000
    198       5.2143      2.00000
    199       7.9338      0.00000
    200       8.1377      0.00000
    201       8.1813      0.00000
    202       8.2395      0.00000
    203       8.3982      0.00000
    204       8.4784      0.00000
 k-point     3 :       0.0000    0.0000   -0.5000
  band No.  band energies     occupation
    193       4.7491      2.00000
    194       4.8124      2.00000
    195       4.8461      2.00000
    196       4.8886      2.00000
    197       4.9631      2.00000
    198       4.9960      2.00000
    199       7.5879      0.00000
    200       7.8773      0.00000
    201       7.9410      0.00000
    202       8.0338      0.00000
    203       8.0722      0.00000
    204       8.1072      0.00000
```

In the supercell's zone the valence edge lies at (0.4, 0.333, 0), and the conduction edge at (0, 0, −0.5). The gap at rest is 7.5879 − 5.2143 = 2.3736 eV, the energy is −722.1316 eV, and the root mean square force 0.065 eV/Å.

Vibrations mix levels that are closer than a phonon's energy, which here reaches 102 meV. So each edge is followed as the mean of a group of levels, cut off at the widest spacing that starts within 100 meV of the edge and ends beyond 35 meV. That is the mean of 2 levels within 0.088 eV for the valence edge, at 5.1702 eV, and one level for the conduction edge, at 7.5879 eV. Their separation at rest is 2.4177 eV, and its change is taken as the gap's shift.

#### Small supercell at 300 K

Pattern 1, forward: 12 cycles, energy −719.7510 eV, root mean square force 0.775 eV/Å.

```
 k-point     2 :       0.4000    0.3333    0.0000
  band No.  band energies     occupation
    193       4.7184      2.00000
    194       4.7808      2.00000
    195       4.9157      2.00000
    196       4.9848      2.00000
    197       5.1253      2.00000
    198       5.4436      2.00000
    199       7.8334      0.00000
    200       7.9592      0.00000
    201       8.1862      0.00000
    202       8.2791      0.00000
    203       8.3000      0.00000
    204       8.4717      0.00000
 k-point     3 :       0.0000    0.0000   -0.5000
  band No.  band energies     occupation
    193       4.8297      2.00000
    194       4.9137      2.00000
    195       4.9534      2.00000
    196       4.9783      2.00000
    197       5.0155      2.00000
    198       5.2409      2.00000
    199       7.4068      0.00000
    200       7.9361      0.00000
    201       7.9551      0.00000
    202       8.0496      0.00000
    203       8.0932      0.00000
    204       8.1064      0.00000
```

Pattern 1, reversed: 12 cycles, energy −719.9941 eV, root mean square force 0.722 eV/Å.

```
 k-point     2 :       0.4000    0.3333    0.0000
  band No.  band energies     occupation
    193       4.8269      2.00000
    194       4.9154      2.00000
    195       4.9404      2.00000
    196       5.0901      2.00000
    197       5.1323      2.00000
    198       5.3292      2.00000
    199       8.0051      0.00000
    200       8.1220      0.00000
    201       8.1629      0.00000
    202       8.4085      0.00000
    203       8.4662      0.00000
    204       8.5357      0.00000
 k-point     3 :       0.0000    0.0000   -0.5000
  band No.  band energies     occupation
    193       4.8036      2.00000
    194       4.8101      2.00000
    195       5.0338      2.00000
    196       5.0401      2.00000
    197       5.1193      2.00000
    198       5.2298      2.00000
    199       7.7369      0.00000
    200       7.8922      0.00000
    201       7.9828      0.00000
    202       8.0355      0.00000
    203       8.2071      0.00000
    204       8.2219      0.00000
```

Pattern 2, forward: 12 cycles, energy −719.3729 eV, root mean square force 0.846 eV/Å.

```
 k-point     2 :       0.4000    0.3333    0.0000
  band No.  band energies     occupation
    193       4.7863      2.00000
    194       4.8353      2.00000
    195       4.9257      2.00000
    196       5.0188      2.00000
    197       5.1319      2.00000
    198       5.6808      2.00000
    199       7.9407      0.00000
    200       8.0704      0.00000
    201       8.2280      0.00000
    202       8.3965      0.00000
    203       8.4266      0.00000
    204       8.4853      0.00000
 k-point     3 :       0.0000    0.0000   -0.5000
  band No.  band energies     occupation
    193       4.8601      2.00000
    194       4.9135      2.00000
    195       4.9535      2.00000
    196       5.1264      2.00000
    197       5.2171      2.00000
    198       5.4393      2.00000
    199       7.4494      0.00000
    200       7.6930      0.00000
    201       7.8275      0.00000
    202       7.9042      0.00000
    203       8.1725      0.00000
    204       8.4331      0.00000
```

Pattern 2, reversed: 12 cycles, energy −719.6523 eV, root mean square force 0.793 eV/Å.

```
 k-point     2 :       0.4000    0.3333    0.0000
  band No.  band energies     occupation
    193       4.7353      2.00000
    194       4.8069      2.00000
    195       4.8883      2.00000
    196       4.9914      2.00000
    197       5.2397      2.00000
    198       5.3937      2.00000
    199       7.7983      0.00000
    200       8.0825      0.00000
    201       8.1962      0.00000
    202       8.2676      0.00000
    203       8.4170      0.00000
    204       8.4537      0.00000
 k-point     3 :       0.0000    0.0000   -0.5000
  band No.  band energies     occupation
    193       4.8152      2.00000
    194       4.8556      2.00000
    195       4.9013      2.00000
    196       5.0133      2.00000
    197       5.0863      2.00000
    198       5.2797      2.00000
    199       7.4309      0.00000
    200       7.8661      0.00000
    201       7.9109      0.00000
    202       8.0866      0.00000
    203       8.1684      0.00000
    204       8.1756      0.00000
```

| Pattern | Separation, forward (eV) | Reversed (eV) | Their mean (eV) | Less that at rest (meV) | Valence edge's shift (meV) | Conduction edge's shift (meV) |
| --- | --- | --- | --- | --- | --- | --- |
| 1 | 2.1223 | 2.5061 | 2.3142 | −103.4 | +87.4 | −16.1 |
| 2 | 2.0431 | 2.1142 | 2.0786 | −339.0 | +191.3 | −147.8 |

The mean shift of the gap is −221.2 meV, with a standard error of 117.8 meV over the 2 patterns.

### Wider groups of levels

Displacements also make the edge's levels repel those a little further out. That narrows the gap in the real crystal too, but a supercell holds only a few of those levels, and one that happens to lie close can push far too hard. In a flat band the outermost level is also just that of the site which the displacements favour most. The mean of a wider group, cut off at the widest spacing between 0.15 and 0.35 eV from the edge, has none of these effects among its own levels, real or not, though it keeps those with deeper ones, and may take in other bands that move differently. Its difference from the edge's own shift is counted as an error. In the main supercell the wide groups have 7 and 1 of the valence and conduction levels, whose means lie 2.5036 eV apart at rest. In the small supercell the wide groups have 2 and 1 of the valence and conduction levels, whose means lie 2.4177 eV apart at rest.

| Supercell | T (K) | Pattern | Separation, forward (eV) | Reversed (eV) | Their mean less that at rest (meV) |
| --- | --- | --- | --- | --- | --- |
| Main | 0 | 1 | 2.3905 | 2.3758 | −120.5 |
| Main | 0 | 2 | 2.3589 | 2.3972 | −125.6 |
| Main | 0 | 3 | 2.4432 | 2.3061 | −129.0 |
| Main | 300 | 1 | 2.3535 | 2.3300 | −161.9 |
| Main | 300 | 2 | 2.3657 | 2.3520 | −144.8 |
| Main | 300 | 3 | 2.4148 | 2.2692 | −161.7 |
| Main | 600 | 1 | 2.2452 | 2.1900 | −286.1 |
| Main | 600 | 2 | 2.3002 | 2.2224 | −242.3 |
| Main | 600 | 3 | 2.2755 | 2.1620 | −284.9 |
| Small | 300 | 1 | 2.1223 | 2.5061 | −103.4 |
| Small | 300 | 2 | 2.0431 | 2.1142 | −339.0 |

### The amplitudes against DFT's forces

The displaced supercells also test the amplitudes. DFT's forces F do the work W = −F·u against the displacements u, which for harmonic motion is twice the energy E above rest. So 2E − W/2 is the quadratic part of DFT's energy, which should equal the potential's harmonic energy, and W/2 − E is the quartic part.

| T (K) | Pattern | Potential's harmonic energy (eV) | E, mean of the pair (eV) | W, mean of the pair (eV) | Quadratic part (eV) | Quartic part (eV) |
| --- | --- | --- | --- | --- | --- | --- |
| 0 | 1 | 3.950 | 4.041 | 8.230 | 3.968 | 0.073 |
| 0 | 2 | 3.950 | 4.029 | 8.171 | 3.973 | 0.056 |
| 0 | 3 | 3.950 | 4.128 | 8.540 | 3.987 | 0.142 |
| 300 | 1 | 6.425 | 6.992 | 14.946 | 6.511 | 0.481 |
| 300 | 2 | 6.425 | 6.868 | 14.527 | 6.472 | 0.396 |
| 300 | 3 | 6.425 | 7.093 | 15.306 | 6.532 | 0.561 |
| 600 | 1 | 11.053 | 12.942 | 29.237 | 11.266 | 1.676 |
| 600 | 2 | 11.053 | 12.555 | 27.900 | 11.161 | 1.395 |
| 600 | 3 | 11.053 | 13.106 | 29.892 | 11.266 | 1.840 |

The mean work over twice the potential's mean harmonic energy is r = 1.052 at 0 K, r = 1.162 at 300 K and r = 1.312 at 600 K. A ratio above 1, from either part, means that DFT's own amplitudes would be smaller. Their squares, and with them the shift, go as 1/√r at 0 K and nearer to 1/r when warm.

### Polar waves longer than the supercell

A periodic supercell holds no wave longer than itself, and so misses the long-range field of those longitudinal optical phonons, which binds a free electron and a free hole. That part is added by Fröhlich's model, to lowest order, over a sphere of wave vectors with the volume of the supercell's zone. Its radius is q = (6π²/1588)^(1/3) = 0.3341 Å⁻¹. A phonon of energy ħω and strength s moves an edge of mass m into the gap by s (e²k/π) [(n + 1) arctan(q/k) + (n/2) ln|(q − k)/(q + k)|], where k = √(2mω/ħ), n is its Bose occupation and e² = 14.400 eV Å. The second term, for absorption, works against the first, so this part need not grow on warming. Its singularity at q = k is rounded off over a tenth of k.

The phonons and strengths are the poles of the inverse of the direction-averaged permittivity, from this structure's Born charges, modes at Γ and electronic permittivity, ε∞ = 6.239. Those three are taken from the calculation of the permittivity and Born charges, by perturbation theory and finite displacements. The strengths add up to 0.1541, which is 1/ε∞ less the inverse of the static permittivity. The bands' curvatures are second differences of VASP's r²SCAN levels in the relaxed structure, at each edge and 0.05 Å⁻¹ to either side of it:

| Inverse mass (1/mₑ) | Along x | Along y | Along z |
| --- | --- | --- | --- |
| Holes | 0.362 | 0.294 | 0.042 |
| Electrons | 1.428 | 0.556 | 0.073 |

The masses are the inverses of these, and are capped at 50 electron masses. An inverse mass under 0.1 means that the level moves by under 1 meV over that step, or the wrong way, so it shows little more than that the band is flat there. The formula is averaged over 400 directions d, along each of which the inverse mass is the sum of d²/m over x, y and z.

| Phonon (meV) | Strength s | Hole at 0 K (meV) | Electron at 0 K (meV) | Hole at 300 K (meV) | Electron at 300 K (meV) | Hole at 600 K (meV) | Electron at 600 K (meV) |
| --- | --- | --- | --- | --- | --- | --- | --- |
| 5.31 | 0.0007 | 0.4 | 0.2 | 1.6 | 1.1 | 2.9 | 2.1 |
| 6.50 | 0.0002 | 0.1 | 0.1 | 0.4 | 0.3 | 0.7 | 0.5 |
| 7.45 | 0.0002 | 0.1 | 0.1 | 0.4 | 0.3 | 0.7 | 0.5 |
| 8.47 | 0.0003 | 0.2 | 0.1 | 0.4 | 0.3 | 0.8 | 0.6 |
| 8.67 | 0.0001 | 0.1 | 0.0 | 0.2 | 0.1 | 0.3 | 0.2 |
| 9.26 | 0.0004 | 0.2 | 0.2 | 0.6 | 0.5 | 1.1 | 0.9 |
| 10.99 | 0.0001 | 0.1 | 0.1 | 0.2 | 0.1 | 0.3 | 0.2 |
| 12.63 | 0.0001 | 0.1 | 0.0 | 0.1 | 0.1 | 0.2 | 0.2 |
| 12.95 | 0.0001 | 0.1 | 0.0 | 0.1 | 0.1 | 0.2 | 0.2 |
| 14.18 | 0.0004 | 0.3 | 0.2 | 0.5 | 0.4 | 0.7 | 0.6 |
| 18.13 | 0.0002 | 0.2 | 0.1 | 0.2 | 0.2 | 0.4 | 0.3 |
| 18.68 | 0.0002 | 0.1 | 0.1 | 0.2 | 0.1 | 0.3 | 0.2 |
| 20.44 | 0.0003 | 0.3 | 0.2 | 0.4 | 0.3 | 0.5 | 0.5 |
| 20.98 | 0.0002 | 0.1 | 0.1 | 0.2 | 0.2 | 0.3 | 0.2 |
| 25.11 | 0.0003 | 0.3 | 0.2 | 0.3 | 0.3 | 0.4 | 0.4 |
| 27.58 | 0.0003 | 0.3 | 0.2 | 0.3 | 0.3 | 0.4 | 0.4 |
| 28.82 | 0.0001 | 0.1 | 0.1 | 0.1 | 0.1 | 0.2 | 0.1 |
| 30.18 | 0.0001 | 0.1 | 0.1 | 0.1 | 0.1 | 0.2 | 0.2 |
| 30.83 | 0.0002 | 0.2 | 0.2 | 0.2 | 0.2 | 0.3 | 0.3 |
| 31.38 | 0.0003 | 0.3 | 0.2 | 0.3 | 0.3 | 0.4 | 0.4 |
| 33.78 | 0.0005 | 0.4 | 0.3 | 0.5 | 0.4 | 0.5 | 0.5 |
| 34.93 | 0.0001 | 0.1 | 0.1 | 0.1 | 0.1 | 0.2 | 0.2 |
| 36.99 | 0.0002 | 0.2 | 0.1 | 0.2 | 0.2 | 0.2 | 0.2 |
| 37.98 | 0.0002 | 0.2 | 0.1 | 0.2 | 0.2 | 0.2 | 0.2 |
| 39.55 | 0.0001 | 0.1 | 0.1 | 0.1 | 0.1 | 0.2 | 0.2 |
| 41.05 | 0.0002 | 0.2 | 0.2 | 0.2 | 0.2 | 0.2 | 0.2 |
| 41.56 | 0.0002 | 0.2 | 0.1 | 0.2 | 0.2 | 0.2 | 0.2 |
| 44.88 | 0.0001 | 0.1 | 0.1 | 0.1 | 0.1 | 0.1 | 0.1 |
| 45.81 | 0.0002 | 0.2 | 0.1 | 0.2 | 0.1 | 0.2 | 0.2 |
| 47.48 | 0.0001 | 0.1 | 0.1 | 0.1 | 0.1 | 0.1 | 0.1 |
| 49.35 | 0.0005 | 0.5 | 0.4 | 0.5 | 0.4 | 0.5 | 0.5 |
| 49.74 | 0.0004 | 0.4 | 0.3 | 0.4 | 0.3 | 0.4 | 0.4 |
| 50.67 | 0.0002 | 0.2 | 0.1 | 0.2 | 0.1 | 0.2 | 0.2 |
| 51.86 | 0.0002 | 0.2 | 0.2 | 0.2 | 0.2 | 0.2 | 0.2 |
| 52.76 | 0.0001 | 0.1 | 0.1 | 0.1 | 0.1 | 0.1 | 0.1 |
| 53.08 | 0.0001 | 0.1 | 0.1 | 0.1 | 0.1 | 0.1 | 0.1 |
| 54.21 | 0.0005 | 0.6 | 0.4 | 0.6 | 0.5 | 0.6 | 0.5 |
| 55.65 | 0.0002 | 0.2 | 0.1 | 0.2 | 0.1 | 0.2 | 0.2 |
| 56.42 | 0.0028 | 3.0 | 2.3 | 3.0 | 2.4 | 2.8 | 2.7 |
| 56.69 | 0.0003 | 0.3 | 0.2 | 0.3 | 0.2 | 0.3 | 0.3 |
| 57.41 | 0.0032 | 3.5 | 2.7 | 3.4 | 2.8 | 3.2 | 3.1 |
| 57.81 | 0.0025 | 2.7 | 2.0 | 2.6 | 2.1 | 2.5 | 2.4 |
| 57.96 | 0.0010 | 1.1 | 0.8 | 1.0 | 0.8 | 1.0 | 0.9 |
| 58.58 | 0.0077 | 8.5 | 6.5 | 8.3 | 6.7 | 7.8 | 7.5 |
| 59.30 | 0.0008 | 0.9 | 0.7 | 0.8 | 0.7 | 0.8 | 0.8 |
| 59.77 | 0.0006 | 0.6 | 0.5 | 0.6 | 0.5 | 0.6 | 0.5 |
| 60.17 | 0.0005 | 0.6 | 0.4 | 0.5 | 0.4 | 0.5 | 0.5 |
| 60.47 | 0.0014 | 1.6 | 1.2 | 1.6 | 1.3 | 1.5 | 1.4 |
| 61.39 | 0.0011 | 1.2 | 0.9 | 1.2 | 1.0 | 1.1 | 1.1 |
| 61.73 | 0.0014 | 1.5 | 1.2 | 1.5 | 1.2 | 1.4 | 1.3 |
| 62.32 | 0.0003 | 0.4 | 0.3 | 0.4 | 0.3 | 0.3 | 0.3 |
| 62.91 | 0.0003 | 0.3 | 0.3 | 0.3 | 0.3 | 0.3 | 0.3 |
| 64.16 | 0.0002 | 0.2 | 0.1 | 0.2 | 0.1 | 0.2 | 0.2 |
| 64.56 | 0.0003 | 0.4 | 0.3 | 0.4 | 0.3 | 0.3 | 0.3 |
| 65.21 | 0.0004 | 0.4 | 0.3 | 0.4 | 0.3 | 0.4 | 0.4 |
| 66.54 | 0.0001 | 0.2 | 0.1 | 0.2 | 0.1 | 0.1 | 0.1 |
| 68.05 | 0.0002 | 0.2 | 0.2 | 0.2 | 0.2 | 0.2 | 0.2 |
| 68.67 | 0.0003 | 0.3 | 0.2 | 0.3 | 0.2 | 0.3 | 0.3 |
| 69.50 | 0.0001 | 0.1 | 0.1 | 0.1 | 0.1 | 0.1 | 0.1 |
| 69.99 | 0.0001 | 0.1 | 0.1 | 0.1 | 0.1 | 0.1 | 0.1 |
| 88.45 | 0.0447 | 53.2 | 42.1 | 52.4 | 42.3 | 47.8 | 43.7 |
| 92.40 | 0.0462 | 55.4 | 44.0 | 54.6 | 44.2 | 49.9 | 45.3 |
| 94.21 | 0.0043 | 5.2 | 4.1 | 5.1 | 4.1 | 4.7 | 4.2 |
| 95.34 | 0.0067 | 8.1 | 6.5 | 8.0 | 6.5 | 7.3 | 6.6 |
| 96.71 | 0.0126 | 15.2 | 12.1 | 15.0 | 12.2 | 13.8 | 12.4 |
| 97.93 | 0.0025 | 3.0 | 2.4 | 3.0 | 2.4 | 2.8 | 2.5 |
| 99.96 | 0.0006 | 0.7 | 0.5 | 0.7 | 0.6 | 0.6 | 0.6 |
| 101.39 | 0.0016 | 1.9 | 1.5 | 1.9 | 1.5 | 1.7 | 1.5 |
| 102.63 | 0.0004 | 0.4 | 0.4 | 0.4 | 0.4 | 0.4 | 0.4 |
| Sum | 0.1541 | 179.0 | 140.7 | 179.9 | 145.4 | 170.4 | 155.5 |

Both edges move into the gap, so its shift is minus their sum. A band isn't parabolic over the whole sphere, so the sum is repeated with every mass halved and doubled, and the larger change is its error bar.

| T (K) | Shift of the gap (meV) | With the masses halved | Doubled | Error bar |
| --- | --- | --- | --- | --- |
| 0 | −319.8 | −267.3 | −366.9 | 52.5 |
| 300 | −325.3 | −276.6 | −367.4 | 48.7 |
| 600 | −325.8 | −297.9 | −348.9 | 27.9 |

Fröhlich's coupling constant, the sum of s e²k/2ħω averaged over directions, is 4.68 for holes and 2.89 for electrons with these masses. The carriers' calculation uses its own bands' thermally averaged masses and one effective phonon, so its constants differ.

### Thermal expansion

The supercells keep the static lattice. In the calculation of compression and biaxial strain, VASP's relaxations under pressure changed this polymorph's gap by dE/d ln V = 0.23 eV. The calculation of thermal expansion and heat capacity works to first order in the phonons' Grüneisen tensors, in the structure search's learned potential, which isn't PET-MAD. It gave the volume's expansion coefficient, in 10⁻⁶/K, as 8.5 at 100 K, 14.2 at 200 K, 16.9 at 300 K, 18.2 at 400 K and 19.3 at 600 K. That is joined by straight lines from zero at 0 K and integrated. This leaves out the expansion by zero-point motion, and takes the cell to swell in the shape in which it shrinks under pressure.

| T (K) | ΔV/V | Shift of the gap (meV) |
| --- | --- | --- |
| 300 | 0.00312 | 0.23 eV × 0.00312 = +0.7 |
| 600 | 0.00862 | 0.23 eV × 0.00862 = +2.0 |

### Error bars and the sum

The sampling error is the standard error over the patterns. The error from the choice of levels is the difference from the wide groups' mean shifts, of −125.0 meV at 0 K, −156.1 meV at 300 K and −271.1 meV at 600 K. The error from the size is the difference between the two supercells' wide groups at 300 K, |−156.1 − (−221.2)| = 65.1 meV, or that difference's standard error of 117.9 meV if it is more. It includes the smaller supercell's sampling noise and its coarser sum over the electrons' wave vectors, and tests no direction in which the two are equally long. At another temperature it is multiplied by the ratio of the wide groups' shifts, capped at 2. The error from the amplitudes is the shift times |1/√r − 1| at 0 K, and times |1/r − 1| above.

| T (K) | Sampling (meV) | Choice of levels (meV) | Supercell's size, by the wider groups (meV) | Amplitudes (meV) | In quadrature (meV) | DFT's restoring work over the harmonic one |
| --- | --- | --- | --- | --- | --- | --- |
| 0 | 19.4 | 43.3 | 94.5 | 4.3 | 105.8 | 1.05 |
| 300 | 9.2 | 76.5 | 117.9 | 32.4 | 144.6 | 1.16 |
| 600 | 17.6 | 120.3 | 204.8 | 93.2 | 255.8 | 1.31 |

The parts add up as follows, and their bars in quadrature.

| T (K) | In the supercell (meV) | By longer polar waves (meV) | By expansion (meV) | In all (meV) |
| --- | --- | --- | --- | --- |
| 0 | −168 ± 106 | −320 ± 52 | 0 | −488 ± 118 |
| 300 | −233 ± 145 | −325 ± 49 | +1 | −557 ± 153 |
| 600 | −391 ± 256 | −326 ± 28 | +2 | −715 ± 257 |

Between 300 and 600 K the slope is (−715 − (−557))/300 = −0.527 meV/K. The patterns' own slopes in the supercell are −0.615, −0.438 and −0.535 meV/K, with a standard error of 0.051. The errors from the levels, the size and the amplitudes change between those temperatures by 0.146, 0.290 and 0.203 meV/K, and all four in quadrature give ±0.386 meV/K.

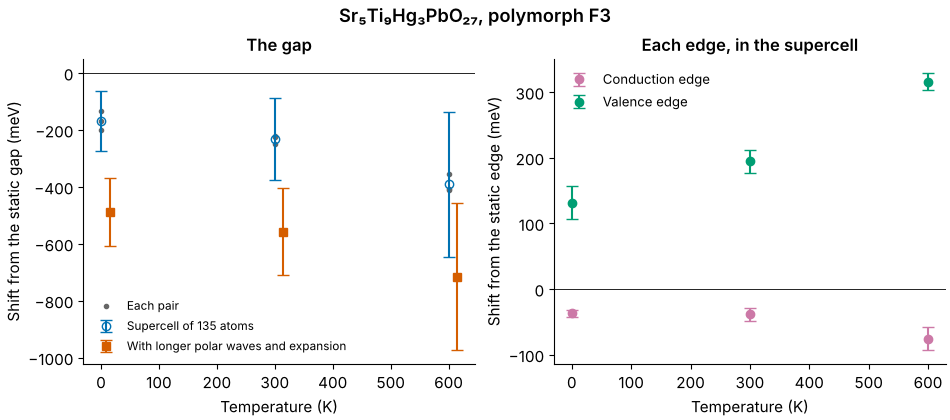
The gap's shift from its value with the atoms at rest, with its error bars (left), and each edge's shift in the main supercell, with its standard error (right). Points of one temperature are set a little apart.

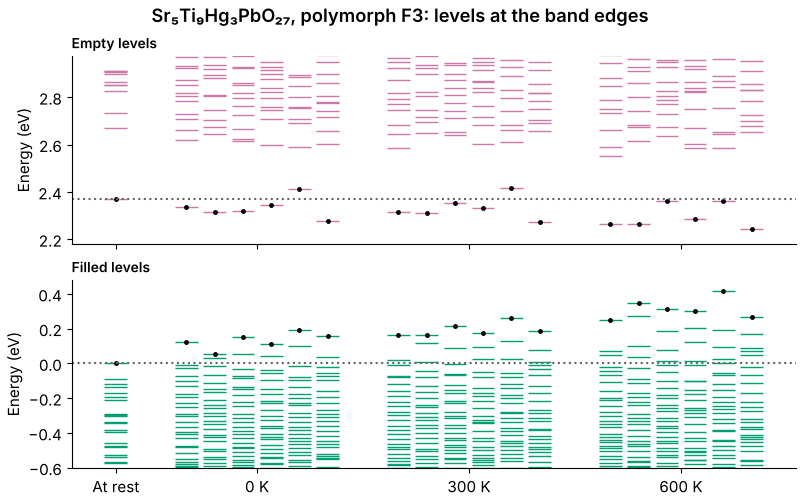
The levels at each band edge's wave vector in the main supercell, at rest and in each displaced arrangement that is used, measured from the highest filled level at rest. Black dots are the means that stand for the edges, and the dotted lines are those at rest.

### Limits

No bar covers the functional's error in the coupling, or the error of the expansion's part. Self-trapping and spin–orbit coupling are left out. Each edge is followed at one wave vector, and another may pass it.

The valence edge lies among many close levels, so its outermost ones pick out whichever sites the displacements favour. Reversal doesn't cancel that, and it grows with the supercell. Its wider group moves by +88, +118 and +196 meV, which that edge's standard errors don't cover, and the error from the choice of levels is one-sided, towards a smaller shift.

At 600 K DFT's restoring work is over 1.25 times the harmonic one. The amplitudes' error is then one-sided, towards a smaller shift.

Fröhlich's coupling constant is 4.7 for holes, from the masses at the very edges and summed over all polar phonons (thermally averaged masses and one effective phonon, as used for mobility, give other values). The longer polar waves are taken only to lowest order, which no bar covers.

The longer polar waves' part is for a free electron and a free hole, and would be smaller for a bound pair. Its bar is from halving and doubling the masses.

The expansion by zero-point motion is left out.

### Wall time and hardware

Phonons by finite displacements in PET-MAD, supercells of 135 and 45 atoms: 176 s of wall time on 16 virtual x86-64 CPUs (AMD EPYC), loading included

## Molecular dynamics of Sr5Ti9Hg3PbO27, polymorph F3

Classical molecular dynamics in a learned interatomic potential, by velocity Verlet with stochastic rescaling of the velocities and of the cell, which sample the constant-temperature, constant-pressure ensemble. It asks whether the structure survives heat, where it melts, and how its atoms move. The nuclei are classical, which overstates the heat capacity and the expansion of light or stiffly bound atoms near room temperature, and understates their motion. The potential has no explicit electrons. The runs last tens of picoseconds in small boxes, so surviving them shows that nothing happens quickly, and says nothing of slow decomposition.

Polymorph F3 has several orderings. Those run were F3-13 (53%) and F3-1 (42%), with the shares that they stand for at 300 K, by which the averages are weighted. No run is long enough for the orderings to come to equilibrium, so each keeps the one that it began with unless atoms are seen to move.

### Ordering F3-13

#### The box

Relaxed again in the learned potential, the cell has 45 atoms, with a = 5.484, b = 8.629 and c = 11.726 Å, α = 89.2°, β = 89.9° and γ = 71.5°. Its volume is 11.694 Å³ per atom, 0.6% less than in r²SCAN+rVV10. This is the smallest cell with its shortest edges, and all directions below refer to it.

| Atom | Element | x | y | z |
| --- | --- | --- | --- | --- |
| 1 | O | 0.6181 | 0.5562 | 0.8396 |
| 2 | O | 0.4078 | 0.3061 | 0.8765 |
| 3 | O | 0.8356 | 0.0322 | 0.9303 |
| 4 | O | 0.9030 | 0.7252 | 0.5861 |
| 5 | O | 0.9643 | 0.4035 | 0.6638 |
| 6 | O | 0.7039 | 0.1665 | 0.7042 |
| 7 | O | 0.4630 | 0.7830 | 0.3963 |
| 8 | O | 0.3095 | 0.5053 | 0.4487 |
| 9 | O | 0.7740 | 0.2531 | 0.4858 |
| 10 | O | 0.3074 | 0.1904 | 0.5159 |
| 11 | O | 0.1073 | 0.9584 | 0.5512 |
| 12 | O | 0.4689 | 0.6465 | 0.6205 |
| 13 | O | 0.6498 | 0.3591 | 0.2753 |
| 14 | O | 0.5740 | 0.0711 | 0.3269 |
| 15 | O | 0.9749 | 0.7891 | 0.3699 |
| 16 | O | 0.1034 | 0.4640 | 0.0482 |
| 17 | O | 0.9896 | 0.1838 | 0.1137 |
| 18 | O | 0.3610 | 0.9054 | 0.1796 |
| 19 | O | 0.8608 | 0.9076 | 0.1516 |
| 20 | O | 0.7730 | 0.6278 | 0.2158 |
| 21 | O | 0.1590 | 0.3431 | 0.2825 |
| 22 | O | 0.3517 | 0.0287 | 0.9625 |
| 23 | O | 0.2339 | 0.7405 | 0.0030 |
| 24 | O | 0.6032 | 0.4501 | 0.0530 |
| 25 | O | 0.2107 | 0.0879 | 0.7461 |
| 26 | O | 0.6441 | 0.8570 | 0.7756 |
| 27 | O | 0.0928 | 0.6210 | 0.8115 |
| 28 | Ti | 0.2134 | 0.7477 | 0.5061 |
| 29 | Ti | 0.6761 | 0.8536 | 0.2847 |
| 30 | Ti | 0.1229 | 0.9610 | 0.0629 |
| 31 | Ti | 0.8935 | 0.4029 | 0.1753 |
| 32 | Ti | 0.3452 | 0.5182 | 0.9473 |
| 33 | Ti | 0.7707 | 0.6419 | 0.7267 |
| 34 | Ti | 0.5483 | 0.0745 | 0.8402 |
| 35 | Ti | 0.9922 | 0.1870 | 0.6209 |
| 36 | Ti | 0.4641 | 0.2945 | 0.4020 |
| 37 | Sr | 0.8292 | 0.5255 | 0.4472 |
| 38 | Sr | 0.2854 | 0.6251 | 0.2237 |
| 39 | Sr | 0.0706 | 0.0707 | 0.3399 |
| 40 | Sr | 0.5032 | 0.1854 | 0.1186 |
| 41 | Sr | 0.9480 | 0.2921 | 0.8958 |
| 42 | Hg | 0.3850 | 0.4130 | 0.6728 |
| 43 | Hg | 0.1635 | 0.8517 | 0.7823 |
| 44 | Hg | 0.6051 | 0.9619 | 0.5600 |
| 45 | Pb | 0.7391 | 0.7394 | 0.0098 |

It was repeated 3×2×1 times, which gives 270 atoms and a box 11.7 Å wide at its narrowest. The time step was 2 fs, set by the lightest atom.

#### Heating until it flows

Three independent runs began at 100 K and were heated at 20 K/ps at zero pressure, with the cell free to change size and shape. The first run's table has every element. Each row is a mean over 2 ps. An element's order is the projection of its 20 strongest Bragg amplitudes on those of the crystal at rest, Re Σ F(hkl) F₀(hkl)* / Σ |F₀(hkl)|². Vibration lowers it gently, and melting takes it to 0. Its move is the mean squared shift, in Å², of its atoms' mean positions since two rows before. The order counts as lost from where its mean over the atoms stays under 0.25, which sliding layers or turning groups can bring about too. The box flows from where every element's move stays over 1.5 Å².

| T (K) | Enthalpy (meV/atom) | V (Å³/atom) | O order | Ti order | Sr order | Hg order | Pb order | Mean order | O move | Ti move | Sr move | Hg move | Pb move |
| --- | --- | --- | --- | --- | --- | --- | --- | --- | --- | --- | --- | --- | --- |
| 120 | 0.0 | 11.721 | 0.99 | 0.98 | 0.99 | 0.99 | 0.99 | 0.99 | 0.00 | 0.00 | 0.00 | 0.00 | 0.00 |
| 160 | 9.9 | 11.715 | 0.98 | 0.96 | 0.98 | 0.99 | 0.98 | 0.98 | 0.00 | 0.00 | 0.00 | 0.00 | 0.00 |
| 200 | 21.8 | 11.724 | 0.98 | 0.98 | 0.98 | 0.99 | 0.99 | 0.98 | 0.00 | 0.00 | 0.00 | 0.00 | 0.00 |
| 240 | 32.1 | 11.750 | 0.98 | 0.98 | 0.98 | 0.98 | 0.99 | 0.98 | 0.00 | 0.01 | 0.00 | 0.00 | 0.01 |
| 280 | 41.0 | 11.759 | 0.98 | 0.98 | 0.98 | 0.98 | 0.99 | 0.98 | 0.00 | 0.00 | 0.00 | 0.00 | 0.00 |
| 320 | 49.3 | 11.734 | 0.92 | 0.98 | 0.97 | 0.98 | 0.98 | 0.94 | 0.17 | 0.01 | 0.00 | 0.00 | 0.01 |
| 360 | 62.9 | 11.784 | 0.93 | 0.98 | 0.98 | 0.98 | 0.98 | 0.95 | 0.14 | 0.01 | 0.00 | 0.00 | 0.01 |
| 400 | 68.4 | 11.778 | 0.92 | 0.98 | 0.97 | 0.97 | 0.98 | 0.94 | 0.00 | 0.00 | 0.00 | 0.00 | 0.00 |
| 440 | 79.8 | 11.816 | 0.92 | 0.98 | 0.97 | 0.97 | 0.98 | 0.94 | 0.00 | 0.00 | 0.00 | 0.00 | 0.00 |
| 480 | 89.0 | 11.822 | 0.92 | 0.97 | 0.97 | 0.97 | 0.98 | 0.94 | 0.00 | 0.00 | 0.00 | 0.00 | 0.00 |
| 520 | 99.3 | 11.835 | 0.92 | 0.97 | 0.97 | 0.96 | 0.98 | 0.94 | 0.00 | 0.00 | 0.00 | 0.00 | 0.00 |
| 560 | 109.4 | 11.854 | 0.92 | 0.97 | 0.96 | 0.96 | 0.97 | 0.94 | 0.01 | 0.00 | 0.00 | 0.00 | 0.00 |
| 600 | 116.0 | 11.867 | 0.92 | 0.96 | 0.96 | 0.96 | 0.98 | 0.94 | 0.00 | 0.00 | 0.00 | 0.00 | 0.00 |
| 640 | 133.3 | 11.918 | 0.92 | 0.96 | 0.96 | 0.96 | 0.98 | 0.93 | 0.00 | 0.00 | 0.00 | 0.00 | 0.00 |
| 680 | 148.2 | 11.929 | 0.91 | 0.96 | 0.95 | 0.95 | 0.97 | 0.93 | 0.06 | 0.00 | 0.00 | 0.00 | 0.00 |
| 720 | 156.2 | 11.953 | 0.91 | 0.96 | 0.95 | 0.94 | 0.97 | 0.93 | 0.08 | 0.00 | 0.00 | 0.01 | 0.00 |
| 760 | 165.9 | 11.962 | 0.91 | 0.96 | 0.95 | 0.94 | 0.98 | 0.93 | 0.01 | 0.00 | 0.00 | 0.00 | 0.00 |
| 800 | 173.4 | 11.936 | 0.92 | 0.96 | 0.95 | 0.95 | 0.98 | 0.93 | 0.04 | 0.00 | 0.00 | 0.00 | 0.00 |
| 840 | 177.6 | 11.979 | 0.93 | 0.96 | 0.95 | 0.94 | 0.97 | 0.94 | 0.08 | 0.00 | 0.00 | 0.00 | 0.00 |
| 880 | 197.1 | 12.007 | 0.93 | 0.96 | 0.94 | 0.95 | 0.97 | 0.94 | 0.02 | 0.00 | 0.00 | 0.01 | 0.00 |
| 920 | 204.0 | 12.009 | 0.92 | 0.95 | 0.94 | 0.95 | 0.97 | 0.93 | 0.00 | 0.00 | 0.00 | 0.00 | 0.00 |
| 960 | 215.8 | 12.054 | 0.91 | 0.95 | 0.94 | 0.93 | 0.96 | 0.92 | 0.00 | 0.00 | 0.00 | 0.00 | 0.00 |
| 1000 | 226.8 | 12.039 | 0.91 | 0.95 | 0.94 | 0.94 | 0.96 | 0.93 | 0.00 | 0.00 | 0.00 | 0.00 | 0.00 |
| 1040 | 245.6 | 12.126 | 0.90 | 0.94 | 0.93 | 0.93 | 0.97 | 0.92 | 0.00 | 0.00 | 0.00 | 0.00 | 0.00 |
| 1080 | 241.5 | 12.090 | 0.91 | 0.95 | 0.92 | 0.91 | 0.97 | 0.92 | 0.00 | 0.00 | 0.00 | 0.00 | 0.00 |
| 1120 | 257.2 | 12.167 | 0.90 | 0.94 | 0.91 | 0.91 | 0.97 | 0.91 | 0.01 | 0.00 | 0.00 | 0.00 | 0.00 |
| 1160 | 278.6 | 12.189 | 0.89 | 0.93 | 0.92 | 0.91 | 0.96 | 0.90 | 0.05 | 0.00 | 0.00 | 0.01 | 0.00 |
| 1200 | 282.8 | 12.205 | 0.89 | 0.94 | 0.93 | 0.92 | 0.96 | 0.91 | 0.14 | 0.00 | 0.00 | 0.01 | 0.00 |
| 1240 | 295.2 | 12.155 | 0.89 | 0.93 | 0.92 | 0.92 | 0.96 | 0.91 | 0.06 | 0.00 | 0.00 | 0.01 | 0.00 |
| 1280 | 302.0 | 12.201 | 0.89 | 0.93 | 0.92 | 0.91 | 0.96 | 0.90 | 0.04 | 0.00 | 0.00 | 0.01 | 0.00 |
| 1320 | 313.3 | 12.236 | 0.89 | 0.93 | 0.91 | 0.90 | 0.96 | 0.90 | 0.02 | 0.00 | 0.00 | 0.00 | 0.00 |
| 1360 | 325.6 | 12.241 | 0.89 | 0.93 | 0.90 | 0.91 | 0.96 | 0.90 | 0.02 | 0.00 | 0.00 | 0.01 | 0.00 |
| 1400 | 332.9 | 12.278 | 0.88 | 0.93 | 0.90 | 0.92 | 0.97 | 0.89 | 0.10 | 0.00 | 0.00 | 0.01 | 0.00 |
| 1440 | 345.3 | 12.262 | 0.88 | 0.92 | 0.90 | 0.91 | 0.96 | 0.89 | 0.04 | 0.00 | 0.00 | 0.01 | 0.00 |
| 1480 | 359.2 | 12.276 | 0.88 | 0.92 | 0.90 | 0.92 | 0.96 | 0.89 | 0.02 | 0.00 | 0.00 | 0.01 | 0.00 |
| 1520 | 365.6 | 12.340 | 0.87 | 0.92 | 0.90 | 0.89 | 0.96 | 0.89 | 0.03 | 0.00 | 0.00 | 0.01 | 0.00 |
| 1560 | 386.0 | 12.398 | 0.86 | 0.91 | 0.90 | 0.89 | 0.96 | 0.88 | 0.03 | 0.00 | 0.00 | 0.01 | 0.00 |
| 1600 | 401.3 | 12.382 | 0.84 | 0.91 | 0.88 | 0.91 | 0.94 | 0.87 | 0.02 | 0.00 | 0.00 | 0.01 | 0.00 |
| 1640 | 402.0 | 12.373 | 0.85 | 0.91 | 0.88 | 0.89 | 0.96 | 0.87 | 0.02 | 0.00 | 0.00 | 0.01 | 0.00 |
| 1680 | 410.2 | 12.394 | 0.84 | 0.91 | 0.87 | 0.90 | 0.95 | 0.86 | 0.04 | 0.00 | 0.00 | 0.01 | 0.01 |
| 1720 | 410.8 | 12.443 | 0.85 | 0.91 | 0.89 | 0.87 | 0.95 | 0.87 | 0.04 | 0.00 | 0.00 | 0.01 | 0.01 |
| 1760 | 434.2 | 12.477 | 0.83 | 0.89 | 0.88 | 0.88 | 0.94 | 0.85 | 0.04 | 0.00 | 0.00 | 0.01 | 0.01 |
| 1800 | 453.1 | 12.506 | 0.83 | 0.90 | 0.87 | 0.89 | 0.95 | 0.86 | 0.03 | 0.00 | 0.00 | 0.01 | 0.00 |
| 1840 | 471.9 | 12.535 | 0.82 | 0.90 | 0.87 | 0.87 | 0.95 | 0.85 | 0.02 | 0.00 | 0.00 | 0.01 | 0.00 |
| 1880 | 479.7 | 12.587 | 0.83 | 0.89 | 0.86 | 0.85 | 0.95 | 0.85 | 0.03 | 0.00 | 0.00 | 0.01 | 0.00 |
| 1920 | 490.5 | 12.602 | 0.81 | 0.89 | 0.86 | 0.86 | 0.95 | 0.84 | 0.03 | 0.00 | 0.00 | 0.01 | 0.00 |
| 1960 | 494.7 | 12.614 | 0.82 | 0.89 | 0.85 | 0.85 | 0.94 | 0.84 | 0.02 | 0.00 | 0.00 | 0.01 | 0.01 |
| 2000 | 506.3 | 12.637 | 0.81 | 0.89 | 0.87 | 0.86 | 0.95 | 0.84 | 0.02 | 0.00 | 0.00 | 0.01 | 0.00 |
| 2040 | 510.7 | 12.578 | 0.81 | 0.88 | 0.86 | 0.88 | 0.94 | 0.84 | 0.01 | 0.00 | 0.00 | 0.02 | 0.01 |
| 2080 | 533.7 | 12.721 | 0.79 | 0.88 | 0.84 | 0.85 | 0.94 | 0.82 | 0.01 | 0.01 | 0.00 | 0.01 | 0.01 |
| 2120 | 539.8 | 12.646 | 0.78 | 0.87 | 0.85 | 0.87 | 0.95 | 0.82 | 0.02 | 0.00 | 0.00 | 0.01 | 0.00 |
| 2160 | 560.9 | 12.812 | 0.79 | 0.87 | 0.83 | 0.86 | 0.93 | 0.82 | 0.02 | 0.01 | 0.00 | 0.02 | 0.01 |
| 2200 | 573.5 | 12.944 | 0.77 | 0.86 | 0.83 | 0.85 | 0.94 | 0.80 | 0.02 | 0.01 | 0.00 | 0.02 | 0.01 |
| 2240 | 591.4 | 12.770 | 0.77 | 0.87 | 0.84 | 0.85 | 0.94 | 0.80 | 0.01 | 0.00 | 0.00 | 0.02 | 0.01 |
| 2280 | 604.7 | 12.875 | 0.76 | 0.86 | 0.82 | 0.85 | 0.91 | 0.80 | 0.02 | 0.01 | 0.00 | 0.02 | 0.01 |
| 2320 | 574.5 | 12.758 | 0.78 | 0.86 | 0.84 | 0.86 | 0.92 | 0.81 | 0.02 | 0.00 | 0.00 | 0.02 | 0.01 |
| 2360 | 615.5 | 12.928 | 0.74 | 0.85 | 0.82 | 0.84 | 0.94 | 0.78 | 0.01 | 0.01 | 0.01 | 0.02 | 0.01 |
| 2400 | 631.2 | 12.933 | 0.74 | 0.84 | 0.83 | 0.82 | 0.93 | 0.78 | 0.02 | 0.01 | 0.00 | 0.01 | 0.01 |
| 2440 | 655.4 | 13.048 | 0.72 | 0.85 | 0.83 | 0.80 | 0.93 | 0.77 | 0.08 | 0.01 | 0.01 | 0.02 | 0.01 |
| 2480 | 622.6 | 12.807 | 0.74 | 0.86 | 0.84 | 0.84 | 0.94 | 0.79 | 0.16 | 0.01 | 0.00 | 0.01 | 0.01 |
| 2520 | 667.4 | 12.988 | 0.73 | 0.84 | 0.81 | 0.82 | 0.93 | 0.77 | 0.05 | 0.01 | 0.01 | 0.02 | 0.01 |
| 2560 | 704.1 | 13.118 | 0.72 | 0.83 | 0.79 | 0.82 | 0.91 | 0.76 | 0.02 | 0.01 | 0.01 | 0.02 | 0.00 |
| 2600 | 709.0 | 13.031 | 0.73 | 0.84 | 0.81 | 0.83 | 0.94 | 0.77 | 0.02 | 0.01 | 0.01 | 0.01 | 0.01 |
| 2640 | 687.9 | 12.983 | 0.74 | 0.85 | 0.81 | 0.82 | 0.94 | 0.78 | 0.01 | 0.01 | 0.01 | 0.03 | 0.01 |
| 2680 | 723.0 | 13.174 | 0.69 | 0.82 | 0.78 | 0.81 | 0.93 | 0.74 | 0.02 | 0.01 | 0.01 | 0.02 | 0.01 |
| 2720 | 769.8 | 13.477 | 0.64 | 0.79 | 0.77 | 0.74 | 0.92 | 0.70 | 0.11 | 0.02 | 0.01 | 0.03 | 0.02 |
| 2760 | 719.5 | 13.232 | 0.70 | 0.81 | 0.80 | 0.79 | 0.91 | 0.74 | 0.32 | 0.01 | 0.01 | 0.02 | 0.01 |
| 2800 | 759.0 | 13.402 | 0.65 | 0.80 | 0.76 | 0.78 | 0.90 | 0.70 | 0.15 | 0.02 | 0.01 | 0.03 | 0.02 |
| 2840 | 766.5 | 13.472 | 0.63 | 0.78 | 0.77 | 0.77 | 0.91 | 0.69 | 0.45 | 0.02 | 0.01 | 0.04 | 0.02 |
| 2880 | 799.5 | 13.486 | 0.62 | 0.80 | 0.75 | 0.79 | 0.92 | 0.69 | 0.96 | 0.02 | 0.01 | 0.04 | 0.01 |
| 2920 | 829.3 | 13.594 | 0.62 | 0.78 | 0.75 | 0.75 | 0.91 | 0.68 | 0.72 | 0.03 | 0.01 | 0.06 | 0.04 |
| 2960 | 825.7 | 13.656 | 0.60 | 0.76 | 0.74 | 0.74 | 0.90 | 0.67 | 0.14 | 0.03 | 0.02 | 0.05 | 0.03 |
| 3000 | 927.1 | 15.284 | 0.31 | 0.48 | 0.51 | 0.48 | 0.82 | 0.39 | 1.26 | 0.44 | 0.23 | 0.75 | 0.34 |
| 3040 | 997.6 | 17.231 | 0.02 | 0.06 | 0.06 | 0.09 | 0.28 | 0.04 | 9.52 | 4.46 | 3.77 | 10.87 | 6.07 |
| 3080 | 1075.9 | 18.221 | -0.01 | 0.01 | 0.00 | 0.02 | 0.08 | 0.00 | 20.27 | 10.95 | 12.73 | 23.82 | 19.37 |
| 3120 | 1094.7 | 18.887 | 0.01 | 0.01 | -0.01 | -0.04 | -0.03 | 0.01 | 23.85 | 12.63 | 15.87 | 28.52 | 10.15 |
| 3160 | 1111.1 | 19.381 | 0.02 | 0.00 | 0.01 | -0.01 | 0.13 | 0.01 | 22.73 | 12.78 | 18.24 | 36.00 | 16.79 |
| 3200 | 1168.6 | 19.842 | 0.00 | -0.02 | 0.00 | 0.02 | 0.07 | 0.00 | 22.45 | 13.21 | 23.32 | 52.60 | 15.89 |
| 3240 | 1198.8 | 19.768 | 0.00 | 0.01 | -0.02 | 0.04 | 0.03 | 0.01 | 32.71 | 19.35 | 24.32 | 52.07 | 12.68 |

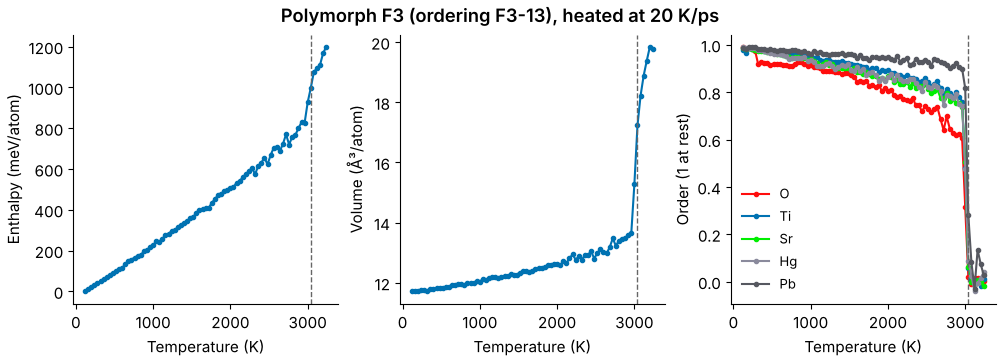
The enthalpy (from the first point), volume and each element's order as polymorph F3 (ordering F3-13) is heated at 20 K/ps in the learned potential. The dashed line, at 3040 K, is where the order's mean over the atoms falls under 0.25 for good.

Heated at 20 K/ps, the crystal lost its order at about 3040 K and flowed from there. A perfect crystal with no surface superheats at this rate, so it would melt below where it flowed.

Another run, with the order's mean over the atoms, and the least move among the elements:

| T (K) | Enthalpy (meV/atom) | V (Å³/atom) | Mean order | Move |
| --- | --- | --- | --- | --- |
| 120 | 0.0 | 11.722 | 0.99 | 0.00 |
| 160 | 9.9 | 11.740 | 0.99 | 0.00 |
| 200 | 21.4 | 11.737 | 0.99 | 0.00 |
| 240 | 28.8 | 11.750 | 0.99 | 0.00 |
| 280 | 43.1 | 11.764 | 0.98 | 0.00 |
| 320 | 53.0 | 11.764 | 0.98 | 0.00 |
| 360 | 62.4 | 11.799 | 0.97 | 0.00 |
| 400 | 72.5 | 11.788 | 0.95 | 0.00 |
| 440 | 82.1 | 11.800 | 0.94 | 0.00 |
| 480 | 91.8 | 11.827 | 0.94 | 0.00 |
| 520 | 101.8 | 11.835 | 0.94 | 0.00 |
| 560 | 115.4 | 11.858 | 0.94 | 0.00 |
| 600 | 124.9 | 11.900 | 0.94 | 0.00 |
| 640 | 132.6 | 11.920 | 0.93 | 0.00 |
| 680 | 146.1 | 11.910 | 0.94 | 0.00 |
| 720 | 153.5 | 11.937 | 0.92 | 0.00 |
| 760 | 168.2 | 11.968 | 0.93 | 0.00 |
| 800 | 177.0 | 11.973 | 0.94 | 0.00 |
| 840 | 183.1 | 12.012 | 0.94 | 0.00 |
| 880 | 196.3 | 12.005 | 0.93 | 0.00 |
| 920 | 208.4 | 12.039 | 0.93 | 0.00 |
| 960 | 217.0 | 12.059 | 0.92 | 0.00 |
| 1000 | 232.0 | 12.067 | 0.92 | 0.00 |
| 1040 | 241.7 | 12.107 | 0.92 | 0.00 |
| 1080 | 249.7 | 12.108 | 0.92 | 0.00 |
| 1120 | 261.7 | 12.132 | 0.92 | 0.00 |
| 1160 | 262.0 | 12.139 | 0.91 | 0.00 |
| 1200 | 285.0 | 12.157 | 0.91 | 0.00 |
| 1240 | 289.1 | 12.209 | 0.90 | 0.00 |
| 1280 | 302.4 | 12.238 | 0.91 | 0.00 |
| 1320 | 313.0 | 12.240 | 0.89 | 0.00 |
| 1360 | 316.1 | 12.199 | 0.89 | 0.00 |
| 1400 | 335.6 | 12.250 | 0.89 | 0.00 |
| 1440 | 341.4 | 12.291 | 0.90 | 0.00 |
| 1480 | 357.3 | 12.297 | 0.89 | 0.00 |
| 1520 | 377.2 | 12.343 | 0.88 | 0.00 |
| 1560 | 395.2 | 12.377 | 0.88 | 0.00 |
| 1600 | 395.4 | 12.392 | 0.88 | 0.00 |
| 1640 | 405.2 | 12.428 | 0.87 | 0.00 |
| 1680 | 415.2 | 12.454 | 0.87 | 0.00 |
| 1720 | 424.6 | 12.505 | 0.87 | 0.00 |
| 1760 | 444.3 | 12.565 | 0.86 | 0.00 |
| 1800 | 453.3 | 12.524 | 0.85 | 0.00 |
| 1840 | 457.6 | 12.514 | 0.86 | 0.00 |
| 1880 | 485.1 | 12.610 | 0.85 | 0.00 |
| 1920 | 462.5 | 12.478 | 0.84 | 0.00 |
| 1960 | 497.9 | 12.636 | 0.84 | 0.00 |
| 2000 | 503.7 | 12.681 | 0.83 | 0.00 |
| 2040 | 544.5 | 12.837 | 0.81 | 0.00 |
| 2080 | 528.3 | 12.653 | 0.83 | 0.00 |
| 2120 | 543.2 | 12.739 | 0.82 | 0.00 |
| 2160 | 574.5 | 12.804 | 0.80 | 0.00 |
| 2200 | 569.7 | 12.827 | 0.81 | 0.00 |
| 2240 | 584.8 | 12.837 | 0.80 | 0.00 |
| 2280 | 586.4 | 12.779 | 0.80 | 0.00 |
| 2320 | 623.3 | 12.998 | 0.78 | 0.01 |
| 2360 | 668.5 | 13.040 | 0.77 | 0.00 |
| 2400 | 644.6 | 12.998 | 0.78 | 0.01 |
| 2440 | 642.7 | 12.913 | 0.80 | 0.00 |
| 2480 | 666.8 | 13.088 | 0.78 | 0.01 |
| 2520 | 677.8 | 13.083 | 0.77 | 0.01 |
| 2560 | 667.3 | 12.987 | 0.78 | 0.00 |
| 2600 | 695.2 | 13.110 | 0.75 | 0.01 |
| 2640 | 681.3 | 13.032 | 0.76 | 0.01 |
| 2680 | 733.1 | 13.295 | 0.72 | 0.01 |
| 2720 | 746.1 | 13.228 | 0.73 | 0.01 |
| 2760 | 759.3 | 13.262 | 0.73 | 0.01 |
| 2800 | 731.9 | 13.246 | 0.74 | 0.01 |
| 2840 | 768.4 | 13.335 | 0.72 | 0.01 |
| 2880 | 813.8 | 13.574 | 0.68 | 0.01 |
| 2920 | 838.2 | 13.993 | 0.60 | 0.02 |
| 2960 | 939.5 | 15.846 | 0.26 | 0.70 |
| 3000 | 1046.0 | 18.267 | 0.03 | 5.61 |
| 3040 | 1087.5 | 19.056 | 0.00 | 10.64 |
| 3080 | 1106.2 | 19.450 | 0.00 | 12.72 |
| 3120 | 1110.1 | 18.716 | 0.00 | 12.11 |
| 3160 | 1118.6 | 18.871 | 0.00 | 13.92 |

Another run, with the order's mean over the atoms, and the least move among the elements:

| T (K) | Enthalpy (meV/atom) | V (Å³/atom) | Mean order | Move |
| --- | --- | --- | --- | --- |
| 120 | 0.0 | 11.711 | 0.99 | 0.00 |
| 160 | 10.6 | 11.727 | 0.99 | 0.00 |
| 200 | 21.8 | 11.720 | 0.98 | 0.00 |
| 240 | 29.9 | 11.736 | 0.98 | 0.00 |
| 280 | 42.8 | 11.753 | 0.97 | 0.00 |
| 320 | 51.1 | 11.767 | 0.94 | 0.00 |
| 360 | 60.5 | 11.798 | 0.95 | 0.00 |
| 400 | 67.0 | 11.769 | 0.94 | 0.00 |
| 440 | 79.1 | 11.805 | 0.95 | 0.00 |
| 480 | 95.9 | 11.836 | 0.94 | 0.00 |
| 520 | 101.9 | 11.864 | 0.94 | 0.00 |
| 560 | 113.1 | 11.862 | 0.94 | 0.00 |
| 600 | 119.5 | 11.864 | 0.94 | 0.00 |
| 640 | 135.0 | 11.902 | 0.94 | 0.00 |
| 680 | 142.8 | 11.925 | 0.94 | 0.00 |
| 720 | 152.5 | 11.960 | 0.94 | 0.00 |
| 760 | 164.5 | 11.941 | 0.94 | 0.00 |
| 800 | 171.9 | 11.932 | 0.94 | 0.00 |
| 840 | 194.3 | 12.009 | 0.94 | 0.00 |
| 880 | 190.3 | 12.027 | 0.93 | 0.00 |
| 920 | 198.4 | 12.007 | 0.93 | 0.00 |
| 960 | 218.0 | 12.057 | 0.93 | 0.00 |
| 1000 | 230.2 | 12.040 | 0.92 | 0.00 |
| 1040 | 244.4 | 12.079 | 0.93 | 0.00 |
| 1080 | 254.5 | 12.130 | 0.92 | 0.00 |
| 1120 | 268.8 | 12.178 | 0.91 | 0.00 |
| 1160 | 285.6 | 12.222 | 0.91 | 0.00 |
| 1200 | 289.7 | 12.169 | 0.91 | 0.00 |
| 1240 | 299.8 | 12.222 | 0.90 | 0.00 |
| 1280 | 295.9 | 12.145 | 0.90 | 0.00 |
| 1320 | 316.6 | 12.209 | 0.89 | 0.00 |
| 1360 | 328.3 | 12.304 | 0.89 | 0.00 |
| 1400 | 333.5 | 12.260 | 0.89 | 0.00 |
| 1440 | 348.2 | 12.244 | 0.89 | 0.00 |
| 1480 | 348.5 | 12.256 | 0.89 | 0.00 |
| 1520 | 371.6 | 12.290 | 0.88 | 0.00 |
| 1560 | 371.4 | 12.327 | 0.88 | 0.00 |
| 1600 | 386.6 | 12.378 | 0.88 | 0.00 |
| 1640 | 397.2 | 12.418 | 0.87 | 0.00 |
| 1680 | 423.5 | 12.458 | 0.88 | 0.00 |
| 1720 | 431.4 | 12.495 | 0.86 | 0.00 |
| 1760 | 438.3 | 12.495 | 0.86 | 0.00 |
| 1800 | 443.9 | 12.510 | 0.86 | 0.00 |
| 1840 | 472.2 | 12.563 | 0.85 | 0.00 |
| 1880 | 470.8 | 12.463 | 0.85 | 0.00 |
| 1920 | 487.1 | 12.555 | 0.83 | 0.00 |
| 1960 | 510.8 | 12.684 | 0.84 | 0.00 |
| 2000 | 510.7 | 12.715 | 0.82 | 0.00 |
| 2040 | 522.4 | 12.628 | 0.82 | 0.00 |
| 2080 | 555.6 | 12.794 | 0.83 | 0.00 |
| 2120 | 532.9 | 12.752 | 0.82 | 0.00 |
| 2160 | 526.1 | 12.608 | 0.84 | 0.00 |
| 2200 | 570.2 | 12.822 | 0.81 | 0.00 |
| 2240 | 570.9 | 12.783 | 0.81 | 0.00 |
| 2280 | 587.9 | 12.812 | 0.81 | 0.00 |
| 2320 | 596.2 | 12.833 | 0.81 | 0.00 |
| 2360 | 636.4 | 12.990 | 0.77 | 0.01 |
| 2400 | 619.6 | 12.906 | 0.79 | 0.01 |
| 2440 | 651.8 | 13.079 | 0.77 | 0.01 |
| 2480 | 629.4 | 12.874 | 0.80 | 0.00 |
| 2520 | 666.1 | 13.064 | 0.77 | 0.01 |
| 2560 | 680.9 | 13.086 | 0.77 | 0.00 |
| 2600 | 714.6 | 13.093 | 0.76 | 0.00 |
| 2640 | 722.1 | 13.201 | 0.74 | 0.01 |
| 2680 | 695.7 | 13.069 | 0.75 | 0.01 |
| 2720 | 738.1 | 13.258 | 0.73 | 0.01 |
| 2760 | 793.3 | 13.435 | 0.68 | 0.01 |
| 2800 | 780.4 | 13.574 | 0.68 | 0.01 |
| 2840 | 754.3 | 13.353 | 0.73 | 0.02 |
| 2880 | 780.6 | 13.476 | 0.70 | 0.01 |
| 2920 | 833.3 | 13.494 | 0.69 | 0.01 |
| 2960 | 789.2 | 13.545 | 0.69 | 0.01 |
| 3000 | 837.9 | 13.687 | 0.66 | 0.01 |
| 3040 | 876.8 | 14.134 | 0.58 | 0.03 |
| 3080 | 982.2 | 16.166 | 0.22 | 0.51 |
| 3120 | 1053.8 | 18.168 | 0.01 | 5.13 |
| 3160 | 1110.2 | 19.159 | 0.00 | 9.59 |
| 3200 | 1120.6 | 19.283 | 0.00 | 9.54 |
| 3240 | 1120.0 | 19.447 | 0.00 | 10.53 |
| 3280 | 1169.4 | 19.578 | -0.01 | 15.42 |
| 3320 | 1220.3 | 20.582 | 0.00 | 18.37 |

Read in the same way, the runs give:

| Run | Order lost (K) | Flows (K) |
| --- | --- | --- |
| 1 | 3040 | 3040 |
| 2 | 3000 | 3000 |
| 3 | 3080 | 3120 |

Over 3 independent heating runs the order was lost at 3040 ± 23 K. That error is the runs' scatter, and leaves out the potential's own. It is the standard error of the mean, or half the step between rows if that is larger.

#### The crystal beside its own melt

A second copy of the box was melted, and cooled to 2160 K. That melt and the crystal were each followed there for 8 ps at zero pressure. The enthalpy is from the crystal at rest. Errors are from five blocks, and are doubled, since blocks so short are correlated.

|  | Enthalpy (meV/atom) | V (Å³/atom) |
| --- | --- | --- |
| Crystal | 591.3 ± 7.1 | 12.779 ± 0.046 |
| Melt | 819.2 ± 5.8 | 17.768 ± 0.368 |

So the heat of melting at that temperature is 819.2 − 591.3 = 228 ± 9 meV per atom, and the volume changes by 17.768/12.779 − 1 = 39%. A melt that is thick at that temperature may not have had time to settle, which those errors leave out.

A surface takes away the barrier to melting, so such a melt was stacked on a slab of the crystal 31.9 Å thick, cut across the a axis where that leaves the least dipole. That gave 810 atoms, 56.7 Å long, with two interfaces of 217 Å². Copies settled for 4 ps at each temperature and then ran for 40 ps at zero pressure. Melting takes up heat and freezing gives it out, so the enthalpy shows which side grows. The table has it in meV per atom, from the mean of each run's first three values.

| Time (ps) | 1720 K | 1940 K | 2160 K | 2370 K | 2590 K | 2800 K |
| --- | --- | --- | --- | --- | --- | --- |
| 1 | -0.3 | -4.0 | -6.9 | -14.4 | -25.1 | -36.7 |
| 3 | -5.2 | -1.7 | -8.1 | -4.1 | 7.0 | 4.7 |
| 5 | 5.5 | 5.6 | 15.0 | 18.5 | 18.2 | 32.0 |
| 7 | -4.1 | -0.4 | 11.4 | 32.1 | 48.4 | 18.7 |
| 9 | -8.9 | -11.7 | 12.9 | 15.9 | 41.1 | 8.2 |
| 11 | -18.4 | -1.7 | 9.2 | 28.0 | 52.5 | 24.1 |
| 13 | 9.7 | -2.3 | 12.6 | 37.4 | 49.3 | 40.8 |
| 15 | -0.4 | -10.1 | 20.1 | 64.3 | 56.7 | 50.6 |
| 17 | -16.5 | -6.4 | 3.9 | 68.1 | 38.6 | 42.1 |
| 19 | -3.7 | -13.8 | 27.8 | 74.9 | 58.0 | 49.0 |
| 21 | -3.4 | -0.7 | 30.6 | 106.2 | 40.3 | 43.2 |
| 23 | -8.4 | -11.2 | 28.3 | 98.4 | 31.8 | 46.9 |
| 25 | -10.2 | -9.2 | 36.6 | 122.9 | 57.9 | 44.4 |
| 27 | -12.0 | -3.1 | 29.6 | 99.6 | 43.0 | 39.4 |
| 29 | -15.9 | -20.3 | 31.0 | 102.3 | 39.8 | 38.0 |
| 31 | -6.7 | -8.0 | 45.8 | 111.3 | 43.5 | 61.9 |
| 33 | -2.8 | -14.1 | 30.9 | 113.1 | 54.4 | 53.4 |
| 35 | -2.9 | -11.1 | 44.7 | 115.3 | 49.7 | 55.9 |
| 37 | -1.3 | -6.4 | 53.5 | 104.9 | 49.1 | 52.0 |
| 39 | -12.8 | -9.1 | 68.8 | 121.6 | 39.4 | 32.2 |

The mean of the last three values, over the heat of melting of 228 meV per atom, is the run's rise, which is about the share of the box that melted between those times. It misses what melted sooner, so it can be small in a hot run whose slab has gone. Its error is from the scatter between successive values, taken 1.6 times since they are correlated. The table also gives the share of each element's atoms in the slab that ended within 1.5 Å of where they began, and the share of the melt's atoms within 0.7 Å of the crystal's lattice, carried on beyond its faces, at the start and at the end. A run melts if its rise is over 6% and over twice its error. If instead no element kept 30% of its places, its slab counts as gone, by melting while it settled, provided that a colder run melted. Otherwise it has only left its places, as sliding would do too. It grows if half the melt ends on the lattice, or if the enthalpy fell by 6% and the share on the lattice rose by 10 points, since a cold melt also gives out heat by relaxing.

| T (K) | Rise (%) | O kept (%) | Ti kept (%) | Sr kept (%) | Hg kept (%) | Pb kept (%) | Melt on the lattice (%) | Verdict |
| --- | --- | --- | --- | --- | --- | --- | --- | --- |
| 1720 | -2 ± 4 | 84 | 92 | 95 | 81 | 92 | 9 to 7 | steady |
| 1940 | -4 ± 3 | 77 | 93 | 93 | 89 | 83 | 5 to 9 | steady |
| 2160 | 24 ± 4 | 35 | 50 | 48 | 44 | 58 | 7 to 6 | melts |
| 2370 | 50 ± 6 | 1 | 2 | 0 | 0 | 0 | 5 to 4 | melts |
| 2590 | 20 ± 6 | 0 | 1 | 2 | 0 | 0 | 5 to 4 | melts |
| 2800 | 20 ± 6 | 0 | 0 | 0 | 0 | 0 | 5 to 4 | melts |

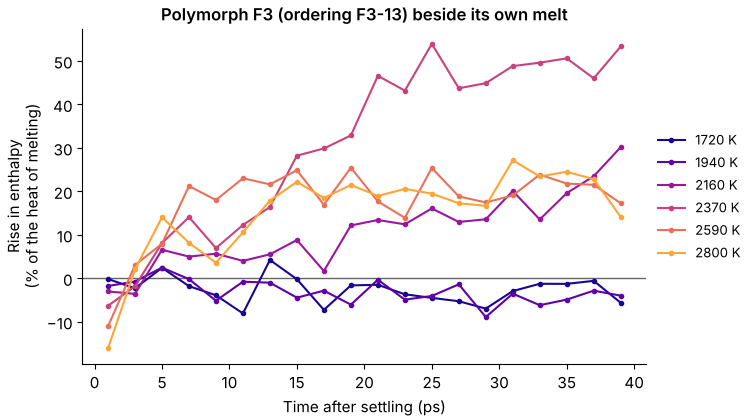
The enthalpy of a box of polymorph F3 (ordering F3-13) and its melt against time, at 6 temperatures, from each run's start and as a share of the heat of melting. A rising line is melting, and a falling one is growth or a relaxing melt. A level line is a slab that neither melts nor grows, or one that has already gone.

Beside its own melt it melted from 2160 K, and at 1940 K did not clearly melt in 40 ps. It was never seen to grow, so the melting point may be well below 2160 K, and below runs in which the slab stood. A complex crystal grows far more slowly than it melts, and a slab this thin can melt a little below the bulk. This is melting to a liquid of the same composition, and a real sample may first split into other compounds, which takes longer than any of these runs.

#### Runs at fixed temperatures

Independent runs began from the crystal at rest. Each settled for 10 ps and was measured for 20 ps at zero pressure, and then ran for 20 ps in its mean cell with a weak thermostat, so that the vibrations are undisturbed. The temperatures were chosen from the runs above. The enthalpy is measured from the crystal at rest, and errors are from five blocks.

| T set (K) | T found (K) | Enthalpy (meV/atom) | V (Å³/atom) | a (Å) | b (Å) | c (Å) | α (°) | β (°) | γ (°) |
| --- | --- | --- | --- | --- | --- | --- | --- | --- | --- |
| 300 | 295 | 74.5 ± 0.9 | 11.755 ± 0.006 | 5.471 ± 0.002 | 8.700 ± 0.003 | 11.704 ± 0.006 | 89.88 ± 0.02 | 90.11 ± 0.02 | 71.74 ± 0.05 |
| 725 | 720 | 186.6 ± 2.0 | 11.937 ± 0.011 | 5.508 ± 0.002 | 8.742 ± 0.009 | 11.760 ± 0.007 | 89.79 ± 0.10 | 90.14 ± 0.07 | 71.59 ± 0.02 |
| 1150 | 1166 | 305.5 ± 3.8 | 12.154 ± 0.013 | 5.543 ± 0.005 | 8.795 ± 0.011 | 11.827 ± 0.005 | 89.57 ± 0.06 | 90.15 ± 0.13 | 71.57 ± 0.03 |
| 1550 | 1554 | 413.8 ± 4.1 | 12.376 ± 0.012 | 5.596 ± 0.005 | 8.825 ± 0.007 | 11.903 ± 0.012 | 89.94 ± 0.08 | 90.14 ± 0.11 | 71.37 ± 0.05 |
| 1975 | 1925 | 518.6 ± 3.8 | 12.592 ± 0.013 | 5.621 ± 0.007 | 8.887 ± 0.010 | 11.947 ± 0.006 | 90.04 ± 0.08 | 89.94 ± 0.30 | 71.73 ± 0.12 |

A run that is still changing shows a drift. These are successive tenths of each measured stretch, as the enthalpy in meV per atom and V in Å³ per atom.

| Tenth | 300 K | 725 K | 1150 K | 1550 K | 1975 K |
| --- | --- | --- | --- | --- | --- |
| 1 | 71.2, 11.734 | 188.8, 11.987 | 295.8, 12.163 | 426.6, 12.414 | 526.0, 12.604 |
| 2 | 73.0, 11.743 | 191.4, 11.952 | 293.5, 12.108 | 418.1, 12.365 | 517.9, 12.626 |
| 3 | 72.0, 11.748 | 189.3, 11.921 | 311.9, 12.165 | 416.6, 12.408 | 531.6, 12.620 |
| 4 | 74.9, 11.758 | 184.5, 11.944 | 324.6, 12.207 | 408.7, 12.380 | 504.0, 12.562 |
| 5 | 77.5, 11.749 | 193.0, 11.921 | 305.5, 12.169 | 386.7, 12.281 | 510.3, 12.595 |
| 6 | 77.1, 11.767 | 184.9, 11.916 | 309.4, 12.163 | 411.2, 12.380 | 500.0, 12.491 |
| 7 | 78.3, 11.769 | 189.9, 11.942 | 302.9, 12.129 | 418.2, 12.399 | 514.6, 12.583 |
| 8 | 73.7, 11.741 | 186.8, 11.964 | 307.9, 12.098 | 414.3, 12.343 | 525.0, 12.627 |
| 9 | 72.9, 11.769 | 180.3, 11.909 | 308.9, 12.169 | 422.4, 12.400 | 527.0, 12.607 |
| 10 | 74.7, 11.776 | 177.5, 11.911 | 294.9, 12.163 | 415.5, 12.391 | 529.9, 12.605 |

Straight lines were put through the runs at 300, 725, 1150, 1550 and 1975 K. They take the two coldest runs, and further ones for as long as the framework stands, no element diffuses and the relaxed frame stays within 3 meV per atom of the coldest's (below). A line's slope is Σ (T − T̄) y / Σ (T − T̄)², where T is the temperature found and Σ (T − T̄)² = 1678402 K². With y = ln V, the volume's expansion is 71.044/1678402 = 42 ± 1 × 10⁻⁶/K. The same for a, b and c gives 17 ± 1, 13 ± 1 and 13 ± 1 × 10⁻⁶/K. With y the enthalpy in meV, the heat capacity is 457012/1678402 = 0.2723 meV/K per atom, or 3.16 ± 0.03 k. The errors are from the blocks' errors, or from the points' scatter about the line where that is larger. These are means over that range with classical nuclei, and a classical harmonic crystal has exactly 3 k.

#### Whether it survives

The last frame of each run was relaxed at 0 K, cell and all. A crystal that only vibrated returns to its starting energy, one that gathered defects ends above it, and an end below it is a lower structure or distortion that this box can hold. The framework counts as standing if the order's mean over the atoms is over 0.2 and some element's is over 0.3.

| T (K) | O order | Ti order | Sr order | Hg order | Pb order | Mean order | Relaxed energy (meV/atom) | Relaxed V (Å³/atom) | Atoms off their sites |
| --- | --- | --- | --- | --- | --- | --- | --- | --- | --- |
| 300 | 0.92 | 0.98 | 0.98 | 0.98 | 0.99 | 0.94 | -3.1 | 11.684 | 24 O |
| 725 | 0.94 | 0.96 | 0.95 | 0.95 | 0.97 | 0.95 | -4.7 | 11.680 | 27 O |
| 1150 | 0.90 | 0.94 | 0.92 | 0.92 | 0.96 | 0.91 | -4.7 | 11.681 | 27 O |
| 1550 | 0.86 | 0.92 | 0.90 | 0.90 | 0.96 | 0.88 | -2.5 | 11.687 | 8 O |
| 1975 | 0.82 | 0.89 | 0.86 | 0.85 | 0.94 | 0.84 | -3.1 | 11.685 | 24 O |

The framework stood for 50 ps at 300, 725, 1150, 1550 and 1975 K. That from 1150 K ended 4.7 meV per atom below the starting structure, with 27 atoms more than 0.7 Å from any starting site of their element, and 300, 725, 1550 and 1975 K gave a lower state too. No element's own diffusion was resolved while the framework stood.

#### Thermal motion

The atoms' paths were followed over the last 40 ps of each run.

The mean squared displacement of O, in Å²:

| Time (ps) | 300 K | 725 K | 1150 K | 1550 K | 1975 K |
| --- | --- | --- | --- | --- | --- |
| 0.05 | 0.042 | 0.102 | 0.170 | 0.235 | 0.293 |
| 0.10 | 0.048 | 0.120 | 0.204 | 0.294 | 0.374 |
| 0.15 | 0.045 | 0.108 | 0.187 | 0.286 | 0.374 |
| 0.25 | 0.047 | 0.115 | 0.194 | 0.303 | 0.385 |
| 0.45 | 0.048 | 0.117 | 0.197 | 0.311 | 0.389 |
| 0.75 | 0.047 | 0.118 | 0.196 | 0.317 | 0.382 |
| 1.35 | 0.048 | 0.122 | 0.202 | 0.326 | 0.386 |
| 2.30 | 0.049 | 0.124 | 0.204 | 0.329 | 0.392 |
| 4.00 | 0.052 | 0.132 | 0.214 | 0.328 | 0.390 |
| 6.00 | 0.051 | 0.135 | 0.228 | 0.326 | 0.393 |
| 8.00 | 0.053 | 0.135 | 0.230 | 0.346 | 0.387 |
| 10.00 | 0.051 | 0.133 | 0.245 | 0.325 | 0.381 |
| 12.00 | 0.051 | 0.139 | 0.254 | 0.304 | 0.395 |
| 14.00 | 0.053 | 0.142 | 0.248 | 0.317 | 0.394 |
| 16.00 | 0.054 | 0.139 | 0.255 | 0.341 | 0.380 |

The mean squared displacement of Ti, in Å²:

| Time (ps) | 300 K | 725 K | 1150 K | 1550 K | 1975 K |
| --- | --- | --- | --- | --- | --- |
| 0.05 | 0.020 | 0.048 | 0.079 | 0.107 | 0.136 |
| 0.10 | 0.030 | 0.069 | 0.113 | 0.155 | 0.200 |
| 0.15 | 0.031 | 0.067 | 0.109 | 0.152 | 0.202 |
| 0.25 | 0.028 | 0.064 | 0.108 | 0.158 | 0.209 |
| 0.45 | 0.029 | 0.063 | 0.104 | 0.149 | 0.199 |
| 0.75 | 0.026 | 0.059 | 0.098 | 0.139 | 0.182 |
| 1.35 | 0.027 | 0.059 | 0.099 | 0.140 | 0.185 |
| 2.30 | 0.028 | 0.061 | 0.099 | 0.143 | 0.187 |
| 4.00 | 0.028 | 0.062 | 0.100 | 0.143 | 0.191 |
| 6.00 | 0.028 | 0.062 | 0.102 | 0.142 | 0.194 |
| 8.00 | 0.027 | 0.063 | 0.103 | 0.142 | 0.186 |
| 10.00 | 0.026 | 0.062 | 0.095 | 0.142 | 0.188 |
| 12.00 | 0.028 | 0.059 | 0.096 | 0.141 | 0.197 |
| 14.00 | 0.029 | 0.059 | 0.106 | 0.152 | 0.199 |
| 16.00 | 0.028 | 0.062 | 0.103 | 0.145 | 0.181 |

The mean squared displacement of Sr, in Å²:

| Time (ps) | 300 K | 725 K | 1150 K | 1550 K | 1975 K |
| --- | --- | --- | --- | --- | --- |
| 0.05 | 0.018 | 0.043 | 0.072 | 0.095 | 0.117 |
| 0.10 | 0.047 | 0.111 | 0.191 | 0.250 | 0.312 |
| 0.15 | 0.055 | 0.130 | 0.226 | 0.301 | 0.386 |
| 0.25 | 0.023 | 0.056 | 0.099 | 0.150 | 0.212 |
| 0.45 | 0.040 | 0.096 | 0.166 | 0.221 | 0.287 |
| 0.75 | 0.033 | 0.078 | 0.137 | 0.190 | 0.251 |
| 1.35 | 0.033 | 0.078 | 0.137 | 0.189 | 0.245 |
| 2.30 | 0.033 | 0.079 | 0.137 | 0.189 | 0.246 |
| 4.00 | 0.033 | 0.079 | 0.139 | 0.186 | 0.246 |
| 6.00 | 0.035 | 0.080 | 0.140 | 0.185 | 0.254 |
| 8.00 | 0.035 | 0.076 | 0.135 | 0.188 | 0.254 |
| 10.00 | 0.030 | 0.081 | 0.135 | 0.180 | 0.246 |
| 12.00 | 0.034 | 0.077 | 0.138 | 0.180 | 0.254 |
| 14.00 | 0.034 | 0.079 | 0.140 | 0.192 | 0.258 |
| 16.00 | 0.037 | 0.074 | 0.135 | 0.188 | 0.260 |

The mean squared displacement of Hg, in Å²:

| Time (ps) | 300 K | 725 K | 1150 K | 1550 K | 1975 K |
| --- | --- | --- | --- | --- | --- |
| 0.05 | 0.009 | 0.021 | 0.036 | 0.049 | 0.059 |
| 0.10 | 0.031 | 0.075 | 0.126 | 0.172 | 0.207 |
| 0.15 | 0.059 | 0.142 | 0.239 | 0.330 | 0.398 |
| 0.25 | 0.097 | 0.239 | 0.414 | 0.582 | 0.713 |
| 0.45 | 0.066 | 0.154 | 0.260 | 0.401 | 0.543 |
| 0.75 | 0.050 | 0.124 | 0.235 | 0.322 | 0.377 |
| 1.35 | 0.054 | 0.122 | 0.234 | 0.336 | 0.415 |
| 2.30 | 0.065 | 0.151 | 0.263 | 0.354 | 0.465 |
| 4.00 | 0.063 | 0.150 | 0.250 | 0.368 | 0.467 |
| 6.00 | 0.064 | 0.145 | 0.252 | 0.365 | 0.453 |
| 8.00 | 0.062 | 0.146 | 0.246 | 0.371 | 0.442 |
| 10.00 | 0.059 | 0.145 | 0.243 | 0.354 | 0.458 |
| 12.00 | 0.060 | 0.148 | 0.250 | 0.365 | 0.493 |
| 14.00 | 0.065 | 0.137 | 0.254 | 0.382 | 0.474 |
| 16.00 | 0.065 | 0.146 | 0.255 | 0.383 | 0.476 |

The mean squared displacement of Pb, in Å²:

| Time (ps) | 300 K | 725 K | 1150 K | 1550 K | 1975 K |
| --- | --- | --- | --- | --- | --- |
| 0.05 | 0.008 | 0.021 | 0.033 | 0.048 | 0.059 |
| 0.10 | 0.030 | 0.073 | 0.117 | 0.168 | 0.208 |
| 0.15 | 0.057 | 0.140 | 0.222 | 0.317 | 0.391 |
| 0.25 | 0.101 | 0.241 | 0.370 | 0.522 | 0.642 |
| 0.45 | 0.063 | 0.126 | 0.172 | 0.246 | 0.314 |
| 0.75 | 0.057 | 0.150 | 0.253 | 0.358 | 0.439 |
| 1.35 | 0.059 | 0.147 | 0.244 | 0.342 | 0.415 |
| 2.30 | 0.063 | 0.127 | 0.194 | 0.289 | 0.367 |
| 4.00 | 0.060 | 0.133 | 0.204 | 0.312 | 0.361 |
| 6.00 | 0.059 | 0.133 | 0.211 | 0.314 | 0.369 |
| 8.00 | 0.056 | 0.129 | 0.200 | 0.283 | 0.354 |
| 10.00 | 0.054 | 0.143 | 0.200 | 0.286 | 0.359 |
| 12.00 | 0.059 | 0.133 | 0.216 | 0.298 | 0.370 |
| 14.00 | 0.060 | 0.133 | 0.236 | 0.266 | 0.415 |
| 16.00 | 0.057 | 0.142 | 0.201 | 0.326 | 0.344 |

U is the variance of an atom's position along one direction, for the atoms that kept to one site, with their mean position over each picosecond within 1 Å of it, and B = 8π²U is the thermal factor that diffraction would measure. Their errors are from the scatter among copies of one site, and from how far the run was off its temperature, and are doubled, since the copies don't move independently. The counts and the furthest move compare an atom's mean position in the last picosecond with that in the first, so they leave out vibration and fast turning. D is a sixth of the slope of the mean squared displacement, between a tenth and four tenths of the run. It is resolved if it's over three times its error, from resampling the atoms, and ten atoms went beyond 2 Å, or if it's over twice its error and five went beyond 6 Å. The element then diffuses if two went beyond 6 Å, and otherwise D is an upper limit. Short of that, it changes place if any atom went beyond 2 Å, and strays if over a quarter of its atoms didn't keep to one site. Otherwise it vibrates, off its site if half its atoms ended over 0.5 Å from any.

| T (K) | Element | Atoms | Kept one site | Median from a site (Å) | U (Å²) | B (Å²) | Over 2 Å | Over 6 Å | Furthest (Å) | D (cm²/s) | Verdict |
| --- | --- | --- | --- | --- | --- | --- | --- | --- | --- | --- | --- |
| 300 | O | 162 | 159 | 0.30 | 0.0084 ± 0.0005 | 0.66 ± 0.04 | 0 | 0 | 0.1 | not resolved | vibrates |
| 300 | Ti | 54 | 54 | 0.10 | 0.0046 ± 0.0002 | 0.36 ± 0.01 | 0 | 0 | 0.1 | not resolved | vibrates |
| 300 | Sr | 30 | 30 | 0.06 | 0.0055 ± 0.0002 | 0.44 ± 0.02 | 0 | 0 | 0.1 | not resolved | vibrates |
| 300 | Hg | 18 | 18 | 0.08 | 0.0102 ± 0.0010 | 0.81 ± 0.08 | 0 | 0 | 0.1 | not resolved | vibrates |
| 300 | Pb | 6 | 6 | 0.14 | 0.0101 ± 0.0009 | 0.80 ± 0.07 | 0 | 0 | 0.1 | not resolved | vibrates |
| 725 | O | 162 | 155 | 0.22 | 0.0225 ± 0.0013 | 1.78 ± 0.10 | 0 | 0 | 0.9 | not resolved | vibrates |
| 725 | Ti | 54 | 54 | 0.09 | 0.0101 ± 0.0002 | 0.80 ± 0.01 | 0 | 0 | 0.1 | not resolved | vibrates |
| 725 | Sr | 30 | 30 | 0.05 | 0.0131 ± 0.0003 | 1.04 ± 0.03 | 0 | 0 | 0.1 | not resolved | vibrates |
| 725 | Hg | 18 | 18 | 0.07 | 0.0244 ± 0.0010 | 1.93 ± 0.08 | 0 | 0 | 0.2 | not resolved | vibrates |
| 725 | Pb | 6 | 6 | 0.13 | 0.0229 ± 0.0018 | 1.81 ± 0.14 | 0 | 0 | 0.2 | not resolved | vibrates |
| 1150 | O | 162 | 152 | 0.21 | 0.0393 ± 0.0011 | 3.10 ± 0.09 | 0 | 0 | 0.8 | not resolved | vibrates |
| 1150 | Ti | 54 | 54 | 0.10 | 0.0166 ± 0.0005 | 1.31 ± 0.04 | 0 | 0 | 0.1 | not resolved | vibrates |
| 1150 | Sr | 30 | 30 | 0.06 | 0.0227 ± 0.0008 | 1.79 ± 0.06 | 0 | 0 | 0.1 | not resolved | vibrates |
| 1150 | Hg | 18 | 18 | 0.09 | 0.0420 ± 0.0021 | 3.32 ± 0.17 | 0 | 0 | 0.2 | not resolved | vibrates |
| 1150 | Pb | 6 | 6 | 0.11 | 0.0349 ± 0.0028 | 2.76 ± 0.22 | 0 | 0 | 0.2 | not resolved | vibrates |
| 1550 | O | 162 | 158 | 0.21 | 0.0536 ± 0.0004 | 4.23 ± 0.03 | 0 | 0 | 0.6 | not resolved | vibrates |
| 1550 | Ti | 54 | 54 | 0.10 | 0.0237 ± 0.0002 | 1.87 ± 0.02 | 0 | 0 | 0.2 | not resolved | vibrates |
| 1550 | Sr | 30 | 30 | 0.06 | 0.0312 ± 0.0006 | 2.46 ± 0.05 | 0 | 0 | 0.1 | not resolved | vibrates |
| 1550 | Hg | 18 | 18 | 0.09 | 0.0605 ± 0.0022 | 4.78 ± 0.17 | 0 | 0 | 0.3 | not resolved | vibrates |
| 1550 | Pb | 6 | 6 | 0.15 | 0.0497 ± 0.0043 | 3.92 ± 0.34 | 0 | 0 | 0.1 | not resolved | vibrates |
| 1975 | O | 162 | 161 | 0.22 | 0.0644 ± 0.0033 | 5.08 ± 0.26 | 0 | 0 | 0.5 | not resolved | vibrates |
| 1975 | Ti | 54 | 54 | 0.11 | 0.0316 ± 0.0016 | 2.50 ± 0.13 | 0 | 0 | 0.2 | not resolved | vibrates |
| 1975 | Sr | 30 | 30 | 0.08 | 0.0407 ± 0.0022 | 3.22 ± 0.17 | 0 | 0 | 0.2 | not resolved | vibrates |
| 1975 | Hg | 18 | 18 | 0.13 | 0.0767 ± 0.0044 | 6.06 ± 0.35 | 0 | 0 | 0.3 | not resolved | vibrates |
| 1975 | Pb | 6 | 6 | 0.16 | 0.0620 ± 0.0083 | 4.90 ± 0.65 | 0 | 0 | 0.2 | not resolved | vibrates |

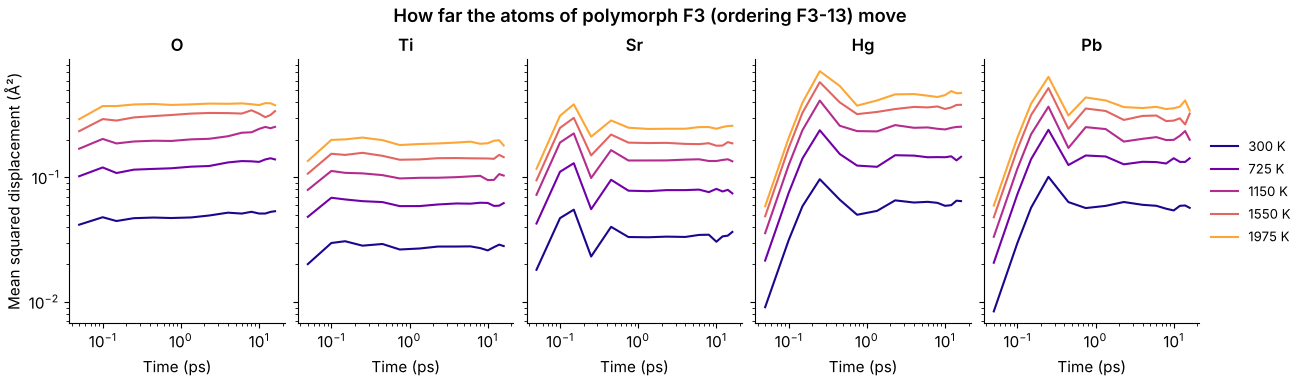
Each element's mean squared displacement against time in polymorph F3 (ordering F3-13), with no defects put in. A level line is bounded motion, such as vibration or a group's turning, and one that keeps rising is hopping, diffusion or the sliding of layers or chains.

#### Radial distributions

g(r) is the density of one element's atoms at a distance r from another's, over their mean density. It was gathered in the mean cell in steps of 0.05 Å, and is printed in steps of 0.1 Å from the first that isn't empty.

At 300 K:

| r (Å) | O–O | O–Ti | O–Sr | O–Hg | O–Pb | Ti–Ti | Ti–Sr | Ti–Hg | Ti–Pb | Sr–Sr | Sr–Hg | Sr–Pb | Hg–Hg | Hg–Pb | Pb–Pb |
| --- | --- | --- | --- | --- | --- | --- | --- | --- | --- | --- | --- | --- | --- | --- | --- |
| 1.75 | 0 | 0.57 | 0 | 0 | 0 | 0 | 0 | 0 | 0 | 0 | 0 | 0 | 0 | 0 | 0 |
| 1.85 | 0 | 6.20 | 0 | 0 | 0 | 0 | 0 | 0 | 0 | 0 | 0 | 0 | 0 | 0 | 0 |
| 1.95 | 0 | 9.36 | 0 | 0 | 0 | 0 | 0 | 0 | 0 | 0 | 0 | 0 | 0 | 0 | 0 |
| 2.05 | 0 | 5.97 | 0 | 0.04 | 0 | 0 | 0 | 0 | 0 | 0 | 0 | 0 | 0 | 0 | 0 |
| 2.15 | 0 | 1.86 | 0 | 1.06 | 0 | 0 | 0 | 0 | 0 | 0 | 0 | 0 | 0 | 0 | 0 |
| 2.25 | 0 | 0.23 | 0 | 2.78 | 0.08 | 0 | 0 | 0 | 0 | 0 | 0 | 0 | 0 | 0 | 0 |
| 2.35 | 0 | 0.02 | 0.17 | 2.82 | 0.75 | 0 | 0 | 0 | 0 | 0 | 0 | 0 | 0 | 0 | 0 |
| 2.45 | 0.02 | 0 | 1.72 | 2.17 | 2.08 | 0 | 0 | 0 | 0 | 0 | 0 | 0 | 0 | 0 | 0 |
| 2.55 | 0.48 | 0 | 4.62 | 1.90 | 3.49 | 0 | 0 | 0 | 0 | 0 | 0 | 0 | 0 | 0 | 0 |
| 2.65 | 3.20 | 0 | 5.88 | 1.96 | 4.16 | 0 | 0 | 0 | 0 | 0 | 0 | 0 | 0 | 0 | 0 |
| 2.75 | 6.07 | 0 | 4.88 | 2.14 | 4.42 | 0 | 0 | 0 | 0 | 0 | 0 | 0 | 0 | 0 | 0 |
| 2.85 | 4.39 | 0 | 3.49 | 2.59 | 4.12 | 0 | 0 | 0 | 0 | 0 | 0 | 0 | 0 | 0 | 0 |
| 2.95 | 1.64 | 0 | 2.08 | 2.80 | 2.85 | 0 | 0 | 0.01 | 0 | 0 | 0 | 0 | 0 | 0 | 0 |
| 3.05 | 0.44 | 0 | 1.09 | 2.27 | 1.66 | 0 | 0.01 | 0.18 | 0.05 | 0 | 0 | 0 | 0 | 0 | 0 |
| 3.15 | 0.20 | 0 | 0.52 | 1.59 | 0.73 | 0 | 0.79 | 2.08 | 1.12 | 0 | 0 | 0 | 0 | 0 | 0 |
| 3.25 | 0.21 | 0 | 0.30 | 0.84 | 0.30 | 0 | 6.46 | 7.89 | 7.12 | 0 | 0 | 0 | 0 | 0 | 0 |
| 3.35 | 0.28 | 0 | 0.17 | 0.38 | 0.04 | 0 | 13.90 | 11.96 | 11.91 | 0 | 0 | 0 | 0.03 | 0 | 0 |
| 3.45 | 0.32 | 0 | 0.07 | 0.12 | 0.03 | 0 | 9.16 | 8.20 | 8.88 | 0 | 0.02 | 0.02 | 0.05 | 0.04 | 0 |
| 3.55 | 0.34 | 0 | 0.01 | 0.02 | 0 | 0.01 | 2.35 | 2.40 | 3.18 | 0.06 | 0.25 | 0.04 | 0.54 | 0.59 | 0 |
| 3.65 | 0.35 | 0.01 | 0 | 0 | 0 | 0.24 | 0.25 | 0.44 | 0.57 | 0.67 | 0.96 | 0.73 | 2.40 | 1.79 | 0 |
| 3.75 | 0.42 | 0.09 | 0 | 0 | 0 | 2.63 | 0.01 | 0.04 | 0.02 | 3.16 | 2.81 | 3.73 | 4.96 | 3.92 | 0 |
| 3.85 | 1.02 | 0.35 | 0 | 0 | 0 | 7.70 | 0 | 0 | 0 | 6.99 | 4.28 | 6.70 | 6.27 | 4.99 | 0 |
| 3.95 | 1.33 | 0.92 | 0 | 0 | 0 | 6.26 | 0 | 0 | 0 | 6.19 | 4.08 | 6.81 | 5.37 | 4.27 | 0 |
| 4.05 | 0.76 | 1.68 | 0 | 0 | 0 | 1.55 | 0 | 0 | 0 | 2.51 | 1.87 | 2.85 | 3.37 | 2.04 | 0 |
| 4.15 | 0.50 | 2.53 | 0 | 0.01 | 0.01 | 0.18 | 0 | 0 | 0 | 0.43 | 0.51 | 1.07 | 1.36 | 0.98 | 0 |
| 4.25 | 0.57 | 3.24 | 0.01 | 0.06 | 0.04 | 0 | 0 | 0 | 0 | 0.02 | 0.10 | 0.13 | 0.43 | 0.16 | 0 |
| 4.35 | 0.76 | 3.40 | 0.08 | 0.34 | 0.18 | 0 | 0 | 0 | 0 | 0 | 0.02 | 0.04 | 0.05 | 0.03 | 0 |
| 4.45 | 1.11 | 3.08 | 0.46 | 1.07 | 0.70 | 0 | 0 | 0 | 0 | 0 | 0.01 | 0 | 0.03 | 0 | 0 |
| 4.55 | 1.40 | 2.28 | 1.53 | 2.25 | 1.61 | 0 | 0 | 0 | 0 | 0 | 0 | 0 | 0 | 0 | 0 |
| 4.65 | 1.56 | 1.28 | 3.32 | 3.27 | 2.98 | 0 | 0 | 0 | 0 | 0 | 0 | 0 | 0 | 0 | 0 |
| 4.75 | 1.64 | 0.66 | 4.34 | 3.36 | 3.91 | 0 | 0 | 0 | 0 | 0 | 0 | 0 | 0 | 0 | 0 |
| 4.85 | 1.43 | 0.26 | 3.66 | 2.66 | 3.44 | 0 | 0 | 0 | 0 | 0 | 0 | 0 | 0 | 0 | 0 |
| 4.95 | 1.14 | 0.09 | 1.96 | 1.83 | 2.22 | 0 | 0 | 0 | 0 | 0 | 0 | 0 | 0 | 0 | 0 |
| 5.05 | 0.87 | 0.02 | 0.76 | 1.04 | 0.95 | 0 | 0 | 0 | 0 | 0 | 0.02 | 0.01 | 0.06 | 0.04 | 0 |
| 5.15 | 0.73 | 0.04 | 0.24 | 0.48 | 0.31 | 0.03 | 0 | 0 | 0 | 0.09 | 0.16 | 0.20 | 0.48 | 0.25 | 0.42 |
| 5.25 | 0.80 | 0.15 | 0.06 | 0.15 | 0.08 | 0.42 | 0 | 0 | 0 | 0.83 | 0.74 | 0.84 | 1.72 | 1.01 | 2.74 |
| 5.35 | 1.14 | 0.28 | 0.02 | 0.05 | 0.04 | 2.65 | 0 | 0 | 0 | 3.18 | 2.31 | 2.97 | 4.16 | 2.84 | 6.66 |
| 5.45 | 1.55 | 0.46 | 0.04 | 0.05 | 0.09 | 6.41 | 0 | 0 | 0 | 6.29 | 4.79 | 5.25 | 6.23 | 3.87 | 6.14 |
| 5.55 | 1.45 | 0.87 | 0.11 | 0.15 | 0.19 | 6.20 | 0 | 0 | 0 | 5.79 | 5.11 | 5.31 | 5.55 | 3.39 | 7.22 |
| 5.65 | 1.10 | 1.70 | 0.29 | 0.29 | 0.31 | 2.45 | 0 | 0 | 0 | 2.31 | 3.04 | 3.52 | 2.57 | 1.73 | 3.52 |
| 5.75 | 0.84 | 2.63 | 0.50 | 0.49 | 0.48 | 0.38 | 0 | 0 | 0 | 0.46 | 1.12 | 1.07 | 0.88 | 0.71 | 1.20 |

At 725 K:

| r (Å) | O–O | O–Ti | O–Sr | O–Hg | O–Pb | Ti–Ti | Ti–Sr | Ti–Hg | Ti–Pb | Sr–Sr | Sr–Hg | Sr–Pb | Hg–Hg | Hg–Pb | Pb–Pb |
| --- | --- | --- | --- | --- | --- | --- | --- | --- | --- | --- | --- | --- | --- | --- | --- |
| 1.65 | 0 | 0.04 | 0 | 0 | 0 | 0 | 0 | 0 | 0 | 0 | 0 | 0 | 0 | 0 | 0 |
| 1.75 | 0 | 1.48 | 0 | 0 | 0 | 0 | 0 | 0 | 0 | 0 | 0 | 0 | 0 | 0 | 0 |
| 1.85 | 0 | 6.02 | 0 | 0 | 0 | 0 | 0 | 0 | 0 | 0 | 0 | 0 | 0 | 0 | 0 |
| 1.95 | 0 | 7.76 | 0 | 0.01 | 0 | 0 | 0 | 0 | 0 | 0 | 0 | 0 | 0 | 0 | 0 |
| 2.05 | 0 | 5.48 | 0 | 0.25 | 0.01 | 0 | 0 | 0 | 0 | 0 | 0 | 0 | 0 | 0 | 0 |
| 2.15 | 0 | 2.58 | 0 | 1.27 | 0.02 | 0 | 0 | 0 | 0 | 0 | 0 | 0 | 0 | 0 | 0 |
| 2.25 | 0 | 0.82 | 0.05 | 2.02 | 0.32 | 0 | 0 | 0 | 0 | 0 | 0 | 0 | 0 | 0 | 0 |
| 2.35 | 0.01 | 0.17 | 0.63 | 2.54 | 1.00 | 0 | 0 | 0 | 0 | 0 | 0 | 0 | 0 | 0 | 0 |
| 2.45 | 0.19 | 0.03 | 2.09 | 2.40 | 2.31 | 0 | 0 | 0 | 0 | 0 | 0 | 0 | 0 | 0 | 0 |
| 2.55 | 1.13 | 0 | 3.86 | 2.27 | 2.81 | 0 | 0 | 0 | 0 | 0 | 0 | 0 | 0 | 0 | 0 |
| 2.65 | 3.15 | 0 | 4.95 | 2.22 | 4.11 | 0 | 0 | 0 | 0 | 0 | 0 | 0 | 0 | 0 | 0 |
| 2.75 | 4.49 | 0 | 4.66 | 2.32 | 3.71 | 0 | 0 | 0 | 0 | 0 | 0 | 0 | 0 | 0 | 0 |
| 2.85 | 3.99 | 0 | 3.73 | 2.48 | 3.73 | 0 | 0 | 0.02 | 0.02 | 0 | 0 | 0 | 0 | 0 | 0 |
| 2.95 | 2.16 | 0 | 2.38 | 2.21 | 2.85 | 0 | 0.01 | 0.22 | 0.02 | 0 | 0 | 0 | 0 | 0 | 0 |
| 3.05 | 0.91 | 0 | 1.38 | 2.01 | 1.96 | 0 | 0.31 | 1.05 | 0.52 | 0 | 0 | 0 | 0 | 0 | 0 |
| 3.15 | 0.36 | 0 | 0.76 | 1.46 | 1.07 | 0 | 1.97 | 3.43 | 2.63 | 0 | 0 | 0 | 0 | 0 | 0 |
| 3.25 | 0.24 | 0 | 0.36 | 1.07 | 0.58 | 0 | 6.20 | 6.53 | 6.17 | 0 | 0 | 0 | 0.06 | 0 | 0 |
| 3.35 | 0.27 | 0 | 0.17 | 0.59 | 0.22 | 0 | 9.77 | 8.44 | 8.51 | 0 | 0.03 | 0.03 | 0.03 | 0.08 | 0 |
| 3.45 | 0.31 | 0 | 0.08 | 0.31 | 0.10 | 0 | 8.76 | 7.06 | 7.80 | 0.08 | 0.17 | 0.12 | 0.61 | 0.24 | 0 |
| 3.55 | 0.35 | 0.01 | 0.03 | 0.12 | 0 | 0.05 | 4.32 | 4.16 | 4.72 | 0.32 | 0.55 | 0.65 | 1.50 | 0.98 | 0 |
| 3.65 | 0.39 | 0.03 | 0.01 | 0.04 | 0 | 0.52 | 1.42 | 1.81 | 1.98 | 1.23 | 1.21 | 2.07 | 2.82 | 2.21 | 0 |
| 3.75 | 0.56 | 0.12 | 0 | 0.01 | 0 | 2.87 | 0.29 | 0.51 | 0.47 | 3.26 | 2.30 | 3.52 | 4.07 | 2.70 | 0 |
| 3.85 | 0.93 | 0.37 | 0 | 0 | 0 | 5.72 | 0.03 | 0.16 | 0.10 | 4.82 | 3.32 | 4.34 | 4.74 | 3.69 | 0 |
| 3.95 | 1.14 | 0.84 | 0 | 0 | 0 | 5.71 | 0 | 0.02 | 0.07 | 5.08 | 3.08 | 4.92 | 4.21 | 2.98 | 0 |
| 4.05 | 0.91 | 1.52 | 0 | 0.01 | 0.01 | 2.78 | 0 | 0 | 0 | 3.38 | 2.24 | 3.38 | 3.08 | 2.93 | 0 |
| 4.15 | 0.62 | 2.34 | 0.01 | 0.04 | 0.02 | 0.78 | 0 | 0 | 0 | 1.46 | 1.20 | 1.99 | 2.20 | 1.69 | 0 |
| 4.25 | 0.58 | 2.95 | 0.04 | 0.15 | 0.10 | 0.20 | 0 | 0 | 0 | 0.38 | 0.58 | 0.97 | 1.26 | 0.87 | 0 |
| 4.35 | 0.72 | 3.32 | 0.19 | 0.49 | 0.29 | 0.02 | 0 | 0 | 0 | 0.10 | 0.18 | 0.35 | 0.35 | 0.25 | 0 |
| 4.45 | 0.98 | 3.08 | 0.64 | 1.12 | 0.88 | 0 | 0 | 0 | 0 | 0.02 | 0.06 | 0.01 | 0.13 | 0.10 | 0 |
| 4.55 | 1.26 | 2.38 | 1.51 | 1.93 | 1.67 | 0 | 0 | 0 | 0 | 0.01 | 0.02 | 0 | 0.09 | 0 | 0 |
| 4.65 | 1.51 | 1.56 | 2.80 | 2.62 | 2.44 | 0 | 0 | 0 | 0 | 0 | 0 | 0 | 0 | 0.04 | 0 |
| 4.75 | 1.55 | 0.86 | 3.62 | 3.01 | 3.15 | 0 | 0 | 0 | 0 | 0 | 0 | 0 | 0 | 0.04 | 0 |
| 4.85 | 1.47 | 0.40 | 3.36 | 2.69 | 3.04 | 0 | 0 | 0 | 0 | 0 | 0 | 0 | 0.01 | 0.02 | 0 |
| 4.95 | 1.23 | 0.17 | 2.37 | 2.02 | 2.37 | 0 | 0 | 0 | 0 | 0.01 | 0.04 | 0.05 | 0.10 | 0.12 | 0 |
| 5.05 | 0.99 | 0.06 | 1.24 | 1.30 | 1.48 | 0.02 | 0 | 0 | 0 | 0.04 | 0.22 | 0.22 | 0.28 | 0.22 | 0.22 |
| 5.15 | 0.83 | 0.07 | 0.52 | 0.75 | 0.74 | 0.17 | 0 | 0 | 0 | 0.35 | 0.56 | 0.59 | 0.91 | 0.50 | 0.96 |
| 5.25 | 0.87 | 0.13 | 0.18 | 0.36 | 0.24 | 0.84 | 0 | 0 | 0 | 1.29 | 1.27 | 1.33 | 1.91 | 1.24 | 2.48 |
| 5.35 | 1.10 | 0.26 | 0.06 | 0.17 | 0.12 | 2.49 | 0 | 0 | 0 | 2.78 | 2.25 | 2.77 | 2.96 | 1.89 | 4.58 |
| 5.45 | 1.30 | 0.46 | 0.06 | 0.12 | 0.11 | 4.54 | 0 | 0 | 0 | 4.41 | 3.25 | 3.96 | 4.26 | 2.30 | 7.00 |
| 5.55 | 1.30 | 0.83 | 0.11 | 0.19 | 0.18 | 5.16 | 0 | 0 | 0 | 4.57 | 3.58 | 4.09 | 4.29 | 2.68 | 4.63 |
| 5.65 | 1.16 | 1.50 | 0.25 | 0.29 | 0.32 | 3.51 | 0 | 0 | 0 | 3.33 | 3.16 | 3.20 | 3.41 | 2.32 | 3.47 |
| 5.75 | 0.96 | 2.25 | 0.45 | 0.47 | 0.49 | 1.50 | 0 | 0 | 0 | 1.65 | 1.88 | 2.15 | 2.10 | 1.41 | 3.12 |

At 1150 K:

| r (Å) | O–O | O–Ti | O–Sr | O–Hg | O–Pb | Ti–Ti | Ti–Sr | Ti–Hg | Ti–Pb | Sr–Sr | Sr–Hg | Sr–Pb | Hg–Hg | Hg–Pb | Pb–Pb |
| --- | --- | --- | --- | --- | --- | --- | --- | --- | --- | --- | --- | --- | --- | --- | --- |
| 1.65 | 0 | 0.21 | 0 | 0 | 0 | 0 | 0 | 0 | 0 | 0 | 0 | 0 | 0 | 0 | 0 |
| 1.75 | 0 | 2.25 | 0 | 0 | 0 | 0 | 0 | 0 | 0 | 0 | 0 | 0 | 0 | 0 | 0 |
| 1.85 | 0 | 5.72 | 0 | 0 | 0 | 0 | 0 | 0 | 0 | 0 | 0 | 0 | 0 | 0 | 0 |
| 1.95 | 0 | 6.57 | 0 | 0.07 | 0 | 0 | 0 | 0 | 0 | 0 | 0 | 0 | 0 | 0 | 0 |
| 2.05 | 0 | 4.90 | 0 | 0.47 | 0.03 | 0 | 0 | 0 | 0 | 0 | 0 | 0 | 0 | 0 | 0 |
| 2.15 | 0 | 2.92 | 0.02 | 1.37 | 0.20 | 0 | 0 | 0 | 0 | 0 | 0 | 0 | 0 | 0 | 0 |
| 2.25 | 0.01 | 1.32 | 0.25 | 1.89 | 0.61 | 0 | 0 | 0 | 0 | 0 | 0 | 0 | 0 | 0 | 0 |
| 2.35 | 0.07 | 0.49 | 0.91 | 2.42 | 1.20 | 0 | 0 | 0 | 0 | 0 | 0 | 0 | 0 | 0 | 0 |
| 2.45 | 0.44 | 0.16 | 2.24 | 2.23 | 2.33 | 0 | 0 | 0 | 0 | 0 | 0 | 0 | 0 | 0 | 0 |
| 2.55 | 1.40 | 0.04 | 3.68 | 2.28 | 2.78 | 0 | 0 | 0 | 0 | 0 | 0 | 0 | 0 | 0 | 0 |
| 2.65 | 2.83 | 0.01 | 4.36 | 2.38 | 3.27 | 0 | 0 | 0.01 | 0 | 0 | 0 | 0 | 0 | 0 | 0 |
| 2.75 | 3.78 | 0 | 4.03 | 2.25 | 3.61 | 0 | 0 | 0 | 0 | 0 | 0 | 0 | 0 | 0 | 0 |
| 2.85 | 3.50 | 0 | 3.29 | 2.39 | 3.29 | 0 | 0 | 0.11 | 0.02 | 0 | 0 | 0 | 0 | 0 | 0 |
| 2.95 | 2.37 | 0 | 2.61 | 2.07 | 2.96 | 0 | 0.12 | 0.73 | 0.18 | 0 | 0 | 0 | 0 | 0 | 0 |
| 3.05 | 1.33 | 0 | 1.74 | 1.77 | 1.91 | 0 | 0.77 | 1.78 | 0.90 | 0 | 0 | 0 | 0.04 | 0 | 0 |
| 3.15 | 0.60 | 0 | 1.11 | 1.46 | 1.43 | 0 | 2.58 | 3.59 | 2.85 | 0 | 0.03 | 0 | 0.13 | 0.05 | 0 |
| 3.25 | 0.33 | 0 | 0.57 | 1.17 | 0.83 | 0 | 5.64 | 5.41 | 5.61 | 0.02 | 0.05 | 0 | 0.21 | 0.18 | 0 |
| 3.35 | 0.27 | 0 | 0.27 | 0.75 | 0.39 | 0 | 7.76 | 6.65 | 6.98 | 0.04 | 0.08 | 0.13 | 0.43 | 0.26 | 0 |
| 3.45 | 0.29 | 0.01 | 0.15 | 0.45 | 0.16 | 0.04 | 7.34 | 5.88 | 6.68 | 0.30 | 0.31 | 0.46 | 0.92 | 0.61 | 0 |
| 3.55 | 0.33 | 0.02 | 0.05 | 0.25 | 0.04 | 0.18 | 4.94 | 4.39 | 5.34 | 0.71 | 0.77 | 0.80 | 1.77 | 1.42 | 0 |
| 3.65 | 0.43 | 0.06 | 0.02 | 0.10 | 0.03 | 0.83 | 2.65 | 2.77 | 2.83 | 1.69 | 1.18 | 2.05 | 2.93 | 1.78 | 0 |
| 3.75 | 0.62 | 0.18 | 0.01 | 0.06 | 0 | 2.74 | 1.04 | 1.38 | 1.16 | 2.97 | 2.10 | 3.14 | 3.55 | 2.62 | 0 |
| 3.85 | 0.89 | 0.40 | 0 | 0.02 | 0 | 4.44 | 0.34 | 0.62 | 0.49 | 3.42 | 2.42 | 3.87 | 3.54 | 2.62 | 0 |
| 3.95 | 1.03 | 0.81 | 0 | 0.02 | 0 | 4.91 | 0.08 | 0.21 | 0.17 | 3.88 | 2.51 | 3.79 | 3.12 | 2.60 | 0 |
| 4.05 | 0.95 | 1.37 | 0.01 | 0.03 | 0.02 | 3.22 | 0.02 | 0.07 | 0.02 | 3.39 | 2.18 | 3.47 | 2.87 | 2.24 | 0 |
| 4.15 | 0.77 | 2.10 | 0.03 | 0.13 | 0.03 | 1.59 | 0 | 0.02 | 0 | 2.09 | 1.58 | 2.24 | 2.27 | 1.97 | 0 |
| 4.25 | 0.66 | 2.74 | 0.09 | 0.31 | 0.17 | 0.61 | 0 | 0 | 0.01 | 1.09 | 0.89 | 1.47 | 1.36 | 1.31 | 0 |
| 4.35 | 0.71 | 3.06 | 0.29 | 0.62 | 0.39 | 0.19 | 0 | 0 | 0 | 0.47 | 0.52 | 0.63 | 1.19 | 0.82 | 0 |
| 4.45 | 0.92 | 2.94 | 0.74 | 1.06 | 0.94 | 0.04 | 0 | 0 | 0 | 0.19 | 0.26 | 0.21 | 0.62 | 0.15 | 0 |
| 4.55 | 1.14 | 2.48 | 1.48 | 1.74 | 1.48 | 0.01 | 0 | 0 | 0 | 0.04 | 0.10 | 0.17 | 0.28 | 0.21 | 0 |
| 4.65 | 1.35 | 1.77 | 2.31 | 2.22 | 2.15 | 0 | 0 | 0 | 0 | 0 | 0.04 | 0.07 | 0.22 | 0.16 | 0 |
| 4.75 | 1.45 | 1.13 | 3.03 | 2.44 | 2.67 | 0 | 0 | 0 | 0 | 0 | 0.03 | 0.01 | 0.03 | 0.06 | 0 |
| 4.85 | 1.41 | 0.61 | 3.01 | 2.43 | 2.73 | 0 | 0 | 0 | 0 | 0.01 | 0.06 | 0.05 | 0.08 | 0.04 | 0 |
| 4.95 | 1.29 | 0.28 | 2.41 | 2.02 | 2.41 | 0.03 | 0 | 0 | 0 | 0.11 | 0.13 | 0.15 | 0.31 | 0.18 | 0 |
| 5.05 | 1.07 | 0.14 | 1.65 | 1.57 | 1.69 | 0.09 | 0 | 0 | 0 | 0.22 | 0.46 | 0.36 | 0.67 | 0.57 | 1.14 |
| 5.15 | 0.95 | 0.10 | 0.91 | 1.07 | 1.07 | 0.34 | 0 | 0 | 0 | 0.58 | 0.83 | 0.83 | 1.12 | 0.71 | 1.75 |
| 5.25 | 0.95 | 0.13 | 0.44 | 0.62 | 0.51 | 1.00 | 0 | 0 | 0 | 1.37 | 1.18 | 1.61 | 1.75 | 1.14 | 1.78 |
| 5.35 | 1.08 | 0.25 | 0.21 | 0.35 | 0.29 | 2.22 | 0 | 0 | 0 | 2.30 | 2.08 | 2.35 | 2.84 | 1.25 | 4.96 |
| 5.45 | 1.18 | 0.45 | 0.11 | 0.22 | 0.19 | 3.51 | 0 | 0 | 0 | 3.38 | 2.53 | 3.03 | 3.02 | 1.79 | 3.52 |
| 5.55 | 1.24 | 0.82 | 0.14 | 0.23 | 0.20 | 4.01 | 0 | 0 | 0 | 3.66 | 2.65 | 3.37 | 3.12 | 2.56 | 3.67 |
| 5.65 | 1.14 | 1.37 | 0.24 | 0.34 | 0.29 | 3.65 | 0 | 0 | 0 | 3.06 | 2.68 | 3.04 | 3.00 | 1.68 | 4.28 |
| 5.75 | 1.01 | 1.91 | 0.43 | 0.48 | 0.48 | 2.37 | 0 | 0.03 | 0.01 | 2.35 | 2.00 | 2.20 | 2.26 | 1.61 | 3.34 |
| 5.85 | 0.92 | 2.28 | 0.68 | 0.66 | 0.65 | 1.07 | 0.02 | 0.10 | 0.04 | 1.18 | 1.48 | 1.45 | 1.71 | 0.91 | 1.70 |

At 1550 K:

| r (Å) | O–O | O–Ti | O–Sr | O–Hg | O–Pb | Ti–Ti | Ti–Sr | Ti–Hg | Ti–Pb | Sr–Sr | Sr–Hg | Sr–Pb | Hg–Hg | Hg–Pb | Pb–Pb |
| --- | --- | --- | --- | --- | --- | --- | --- | --- | --- | --- | --- | --- | --- | --- | --- |
| 1.65 | 0 | 0.44 | 0 | 0 | 0 | 0 | 0 | 0 | 0 | 0 | 0 | 0 | 0 | 0 | 0 |
| 1.75 | 0 | 2.70 | 0 | 0 | 0 | 0 | 0 | 0 | 0 | 0 | 0 | 0 | 0 | 0 | 0 |
| 1.85 | 0 | 5.51 | 0 | 0.01 | 0 | 0 | 0 | 0 | 0 | 0 | 0 | 0 | 0 | 0 | 0 |
| 1.95 | 0 | 5.83 | 0 | 0.09 | 0.01 | 0 | 0 | 0 | 0 | 0 | 0 | 0 | 0 | 0 | 0 |
| 2.05 | 0 | 4.51 | 0 | 0.50 | 0.05 | 0 | 0 | 0 | 0 | 0 | 0 | 0 | 0 | 0 | 0 |
| 2.15 | 0 | 2.87 | 0.07 | 1.26 | 0.28 | 0 | 0 | 0 | 0 | 0 | 0 | 0 | 0 | 0 | 0 |
| 2.25 | 0.03 | 1.62 | 0.42 | 1.85 | 0.91 | 0 | 0 | 0 | 0 | 0 | 0 | 0 | 0 | 0 | 0 |
| 2.35 | 0.16 | 0.78 | 1.26 | 2.18 | 1.66 | 0 | 0 | 0 | 0 | 0 | 0 | 0 | 0 | 0 | 0 |
| 2.45 | 0.60 | 0.33 | 2.40 | 2.52 | 2.40 | 0 | 0 | 0 | 0 | 0 | 0 | 0 | 0 | 0 | 0 |
| 2.55 | 1.49 | 0.14 | 3.40 | 2.36 | 2.79 | 0 | 0 | 0 | 0 | 0 | 0 | 0 | 0 | 0 | 0 |
| 2.65 | 2.65 | 0.03 | 3.76 | 2.22 | 2.71 | 0 | 0 | 0.02 | 0 | 0 | 0 | 0 | 0 | 0 | 0 |
| 2.75 | 3.22 | 0.01 | 3.71 | 2.28 | 2.99 | 0 | 0 | 0.12 | 0 | 0 | 0 | 0 | 0 | 0 | 0 |
| 2.85 | 3.24 | 0 | 3.23 | 2.22 | 2.85 | 0 | 0.05 | 0.28 | 0.08 | 0 | 0 | 0 | 0 | 0 | 0 |
| 2.95 | 2.36 | 0 | 2.49 | 1.95 | 2.60 | 0 | 0.29 | 0.92 | 0.41 | 0 | 0 | 0 | 0.11 | 0 | 0 |
| 3.05 | 1.55 | 0 | 1.82 | 1.75 | 1.93 | 0 | 1.06 | 2.17 | 1.58 | 0 | 0.01 | 0.03 | 0 | 0.05 | 0 |
| 3.15 | 0.87 | 0 | 1.24 | 1.59 | 1.56 | 0 | 2.75 | 3.55 | 2.95 | 0 | 0.04 | 0 | 0.20 | 0.15 | 0 |
| 3.25 | 0.49 | 0 | 0.79 | 1.13 | 1.11 | 0 | 5.09 | 4.87 | 4.78 | 0.01 | 0.09 | 0.08 | 0.44 | 0.09 | 0 |
| 3.35 | 0.33 | 0 | 0.49 | 0.83 | 0.66 | 0.01 | 6.15 | 5.60 | 6.11 | 0.08 | 0.25 | 0.26 | 0.58 | 0.40 | 0 |
| 3.45 | 0.29 | 0.01 | 0.23 | 0.52 | 0.35 | 0.04 | 6.65 | 5.24 | 5.58 | 0.38 | 0.54 | 0.50 | 1.40 | 0.87 | 0 |
| 3.55 | 0.35 | 0.03 | 0.12 | 0.34 | 0.21 | 0.30 | 5.42 | 4.24 | 4.94 | 0.84 | 0.77 | 1.34 | 1.98 | 1.36 | 0 |
| 3.65 | 0.43 | 0.10 | 0.05 | 0.19 | 0.10 | 1.01 | 3.20 | 2.82 | 3.09 | 1.69 | 1.28 | 2.24 | 2.01 | 1.85 | 0 |
| 3.75 | 0.60 | 0.20 | 0.03 | 0.12 | 0.05 | 2.72 | 1.66 | 1.89 | 1.89 | 2.58 | 1.89 | 2.79 | 3.15 | 2.07 | 0 |
| 3.85 | 0.82 | 0.41 | 0.01 | 0.05 | 0.02 | 3.77 | 0.77 | 1.18 | 1.22 | 3.28 | 2.01 | 2.87 | 2.88 | 2.26 | 0 |
| 3.95 | 0.91 | 0.78 | 0.01 | 0.05 | 0.02 | 4.22 | 0.28 | 0.60 | 0.45 | 3.23 | 2.04 | 3.56 | 2.90 | 2.21 | 0 |
| 4.05 | 0.92 | 1.30 | 0.01 | 0.06 | 0.05 | 3.05 | 0.09 | 0.25 | 0.22 | 3.30 | 1.93 | 2.85 | 2.80 | 1.62 | 0 |
| 4.15 | 0.82 | 1.91 | 0.04 | 0.17 | 0.10 | 1.97 | 0.02 | 0.06 | 0.06 | 2.33 | 1.52 | 2.23 | 1.89 | 1.81 | 0 |
| 4.25 | 0.76 | 2.52 | 0.14 | 0.36 | 0.27 | 1.07 | 0 | 0.04 | 0 | 1.35 | 1.04 | 1.62 | 2.00 | 1.97 | 0 |
| 4.35 | 0.78 | 2.79 | 0.34 | 0.74 | 0.53 | 0.48 | 0 | 0.01 | 0.02 | 0.77 | 0.79 | 1.02 | 1.21 | 0.92 | 0 |
| 4.45 | 0.94 | 2.84 | 0.74 | 1.11 | 0.92 | 0.19 | 0 | 0 | 0 | 0.37 | 0.50 | 0.69 | 0.81 | 0.45 | 0 |
| 4.55 | 1.09 | 2.49 | 1.36 | 1.52 | 1.52 | 0.07 | 0 | 0 | 0 | 0.13 | 0.24 | 0.37 | 0.57 | 0.48 | 0 |
| 4.65 | 1.25 | 1.90 | 2.05 | 1.93 | 1.90 | 0.01 | 0 | 0 | 0 | 0.07 | 0.13 | 0.18 | 0.37 | 0.27 | 0 |
| 4.75 | 1.36 | 1.31 | 2.67 | 2.25 | 2.14 | 0.01 | 0 | 0 | 0 | 0.02 | 0.09 | 0.11 | 0.33 | 0.20 | 0 |
| 4.85 | 1.36 | 0.81 | 2.68 | 2.11 | 2.24 | 0.01 | 0 | 0 | 0 | 0.05 | 0.13 | 0.11 | 0.32 | 0.25 | 0.25 |
| 4.95 | 1.32 | 0.46 | 2.43 | 1.95 | 2.26 | 0.03 | 0 | 0 | 0 | 0.12 | 0.23 | 0.25 | 0.56 | 0.32 | 0.48 |
| 5.05 | 1.18 | 0.24 | 1.84 | 1.55 | 1.73 | 0.14 | 0 | 0 | 0 | 0.29 | 0.45 | 0.49 | 0.92 | 0.44 | 0.92 |
| 5.15 | 1.05 | 0.16 | 1.20 | 1.23 | 1.28 | 0.48 | 0 | 0 | 0 | 0.73 | 0.85 | 1.16 | 1.20 | 0.65 | 1.44 |
| 5.25 | 1.05 | 0.17 | 0.65 | 0.84 | 0.86 | 1.01 | 0 | 0 | 0 | 1.45 | 1.28 | 1.37 | 1.60 | 1.05 | 1.82 |
| 5.35 | 1.04 | 0.27 | 0.38 | 0.56 | 0.56 | 2.00 | 0 | 0 | 0 | 1.97 | 1.65 | 1.99 | 2.13 | 1.43 | 2.79 |
| 5.45 | 1.07 | 0.48 | 0.22 | 0.41 | 0.38 | 2.85 | 0 | 0.01 | 0 | 2.63 | 2.39 | 2.68 | 2.79 | 1.66 | 3.09 |
| 5.55 | 1.12 | 0.78 | 0.19 | 0.37 | 0.31 | 3.36 | 0 | 0.01 | 0 | 3.02 | 2.28 | 2.68 | 2.53 | 1.66 | 4.13 |
| 5.65 | 1.10 | 1.23 | 0.26 | 0.39 | 0.37 | 3.49 | 0 | 0.04 | 0.01 | 3.03 | 2.18 | 2.58 | 2.64 | 1.70 | 4.26 |
| 5.75 | 1.03 | 1.69 | 0.41 | 0.48 | 0.47 | 2.58 | 0.01 | 0.08 | 0.06 | 2.40 | 2.06 | 2.32 | 1.97 | 1.52 | 2.96 |
| 5.85 | 0.96 | 2.00 | 0.62 | 0.69 | 0.66 | 1.63 | 0.06 | 0.21 | 0.12 | 1.75 | 1.75 | 1.87 | 1.64 | 1.29 | 2.59 |

At 1975 K:

| r (Å) | O–O | O–Ti | O–Sr | O–Hg | O–Pb | Ti–Ti | Ti–Sr | Ti–Hg | Ti–Pb | Sr–Sr | Sr–Hg | Sr–Pb | Hg–Hg | Hg–Pb | Pb–Pb |
| --- | --- | --- | --- | --- | --- | --- | --- | --- | --- | --- | --- | --- | --- | --- | --- |
| 1.55 | 0 | 0.04 | 0 | 0 | 0 | 0 | 0 | 0 | 0 | 0 | 0 | 0 | 0 | 0 | 0 |
| 1.65 | 0 | 0.67 | 0 | 0 | 0 | 0 | 0 | 0 | 0 | 0 | 0 | 0 | 0 | 0 | 0 |
| 1.75 | 0 | 3.09 | 0 | 0 | 0 | 0 | 0 | 0 | 0 | 0 | 0 | 0 | 0 | 0 | 0 |
| 1.85 | 0 | 5.28 | 0 | 0.03 | 0.02 | 0 | 0 | 0 | 0 | 0 | 0 | 0 | 0 | 0 | 0 |
| 1.95 | 0 | 5.26 | 0 | 0.10 | 0.04 | 0 | 0 | 0 | 0 | 0 | 0 | 0 | 0 | 0 | 0 |
| 2.05 | 0 | 4.14 | 0.02 | 0.64 | 0.09 | 0 | 0 | 0 | 0 | 0 | 0 | 0 | 0 | 0 | 0 |
| 2.15 | 0.01 | 2.74 | 0.15 | 1.25 | 0.48 | 0 | 0 | 0 | 0 | 0 | 0 | 0 | 0 | 0 | 0 |
| 2.25 | 0.05 | 1.71 | 0.62 | 1.90 | 1.14 | 0 | 0 | 0 | 0 | 0 | 0 | 0 | 0 | 0 | 0 |
| 2.35 | 0.23 | 0.98 | 1.47 | 2.29 | 1.63 | 0 | 0 | 0 | 0 | 0 | 0 | 0 | 0 | 0 | 0 |
| 2.45 | 0.67 | 0.55 | 2.30 | 2.30 | 2.38 | 0 | 0 | 0 | 0 | 0 | 0 | 0 | 0 | 0 | 0 |
| 2.55 | 1.55 | 0.29 | 3.27 | 2.33 | 2.38 | 0 | 0 | 0 | 0 | 0 | 0 | 0 | 0 | 0 | 0 |
| 2.65 | 2.40 | 0.12 | 3.48 | 2.31 | 2.70 | 0 | 0 | 0.03 | 0 | 0 | 0 | 0 | 0 | 0 | 0 |
| 2.75 | 2.96 | 0.04 | 3.41 | 2.16 | 2.90 | 0 | 0 | 0.14 | 0.09 | 0 | 0 | 0 | 0 | 0 | 0 |
| 2.85 | 2.92 | 0.02 | 3.01 | 2.08 | 2.50 | 0 | 0.07 | 0.55 | 0.22 | 0 | 0 | 0 | 0.08 | 0 | 0 |
| 2.95 | 2.38 | 0.01 | 2.44 | 1.82 | 2.31 | 0 | 0.34 | 1.15 | 0.76 | 0 | 0 | 0 | 0.04 | 0 | 0 |
| 3.05 | 1.68 | 0 | 1.88 | 1.70 | 2.17 | 0 | 1.31 | 2.09 | 1.43 | 0 | 0.02 | 0 | 0.11 | 0.05 | 0 |
| 3.15 | 1.06 | 0 | 1.41 | 1.41 | 1.60 | 0 | 2.78 | 3.50 | 3.02 | 0.04 | 0.04 | 0.06 | 0.27 | 0.20 | 0 |
| 3.25 | 0.65 | 0 | 0.92 | 1.22 | 1.20 | 0 | 4.46 | 4.54 | 4.42 | 0.06 | 0.22 | 0.14 | 0.54 | 0.23 | 0 |
| 3.35 | 0.44 | 0.01 | 0.59 | 0.95 | 0.88 | 0.02 | 6.02 | 5.04 | 5.55 | 0.12 | 0.22 | 0.53 | 0.77 | 0.76 | 0 |
| 3.45 | 0.36 | 0.03 | 0.36 | 0.66 | 0.49 | 0.11 | 5.90 | 4.59 | 4.91 | 0.46 | 0.50 | 0.71 | 1.93 | 0.59 | 0 |
| 3.55 | 0.39 | 0.05 | 0.20 | 0.42 | 0.30 | 0.41 | 4.92 | 3.97 | 4.26 | 0.83 | 1.01 | 1.48 | 1.83 | 1.39 | 0 |
| 3.65 | 0.45 | 0.12 | 0.10 | 0.25 | 0.15 | 1.19 | 3.65 | 3.13 | 3.77 | 1.79 | 1.16 | 1.44 | 2.05 | 1.61 | 0 |
| 3.75 | 0.57 | 0.24 | 0.06 | 0.17 | 0.06 | 2.42 | 2.15 | 2.28 | 2.45 | 2.55 | 1.49 | 2.63 | 2.76 | 1.93 | 0 |
| 3.85 | 0.74 | 0.46 | 0.03 | 0.10 | 0.04 | 3.50 | 1.16 | 1.35 | 1.32 | 2.67 | 1.94 | 2.66 | 2.10 | 2.09 | 0 |
| 3.95 | 0.88 | 0.85 | 0.02 | 0.09 | 0.05 | 3.43 | 0.56 | 0.85 | 0.75 | 2.98 | 1.86 | 3.32 | 2.72 | 2.02 | 0 |
| 4.05 | 0.87 | 1.27 | 0.02 | 0.12 | 0.05 | 2.93 | 0.23 | 0.46 | 0.36 | 2.89 | 1.79 | 2.60 | 2.34 | 1.71 | 0 |
| 4.15 | 0.84 | 1.77 | 0.06 | 0.23 | 0.13 | 2.27 | 0.09 | 0.18 | 0.23 | 2.41 | 1.50 | 2.30 | 2.27 | 1.89 | 0 |
| 4.25 | 0.80 | 2.25 | 0.18 | 0.43 | 0.31 | 1.36 | 0.03 | 0.16 | 0.07 | 1.67 | 1.23 | 1.52 | 1.61 | 1.30 | 0 |
| 4.35 | 0.84 | 2.57 | 0.40 | 0.70 | 0.57 | 0.76 | 0.01 | 0.06 | 0.02 | 1.11 | 0.87 | 1.56 | 1.38 | 1.28 | 0 |
| 4.45 | 0.92 | 2.57 | 0.78 | 1.05 | 0.93 | 0.35 | 0 | 0.02 | 0 | 0.55 | 0.55 | 1.04 | 1.12 | 0.84 | 0 |
| 4.55 | 1.05 | 2.41 | 1.28 | 1.50 | 1.29 | 0.17 | 0 | 0 | 0 | 0.27 | 0.42 | 0.41 | 0.81 | 0.58 | 0 |
| 4.65 | 1.20 | 1.96 | 1.90 | 1.81 | 1.76 | 0.06 | 0 | 0 | 0 | 0.12 | 0.25 | 0.19 | 0.84 | 0.42 | 0 |
| 4.75 | 1.28 | 1.49 | 2.27 | 1.97 | 1.99 | 0.02 | 0 | 0 | 0 | 0.07 | 0.18 | 0.21 | 0.37 | 0.29 | 0.13 |
| 4.85 | 1.32 | 1.02 | 2.44 | 1.98 | 2.10 | 0.01 | 0 | 0 | 0 | 0.06 | 0.26 | 0.22 | 0.45 | 0.32 | 0.64 |
| 4.95 | 1.27 | 0.65 | 2.29 | 1.80 | 1.96 | 0.09 | 0 | 0 | 0 | 0.20 | 0.37 | 0.31 | 0.67 | 0.31 | 0.61 |
| 5.05 | 1.21 | 0.39 | 1.91 | 1.62 | 1.84 | 0.21 | 0 | 0 | 0 | 0.36 | 0.57 | 0.57 | 0.85 | 0.63 | 1.17 |
| 5.15 | 1.09 | 0.26 | 1.40 | 1.29 | 1.46 | 0.53 | 0 | 0 | 0 | 0.79 | 0.83 | 0.90 | 1.11 | 0.79 | 1.02 |
| 5.25 | 1.08 | 0.22 | 0.89 | 0.98 | 1.02 | 1.07 | 0 | 0 | 0 | 1.28 | 1.22 | 1.27 | 1.41 | 0.85 | 1.10 |
| 5.35 | 1.08 | 0.31 | 0.57 | 0.70 | 0.70 | 1.73 | 0 | 0 | 0 | 1.72 | 1.62 | 2.07 | 1.89 | 1.40 | 2.95 |
| 5.45 | 1.09 | 0.49 | 0.37 | 0.59 | 0.51 | 2.42 | 0 | 0.01 | 0 | 2.29 | 1.89 | 2.12 | 2.08 | 1.54 | 3.24 |
| 5.55 | 1.09 | 0.77 | 0.29 | 0.46 | 0.40 | 2.94 | 0 | 0.03 | 0.01 | 2.79 | 1.95 | 2.38 | 2.51 | 1.51 | 3.32 |
| 5.65 | 1.05 | 1.14 | 0.32 | 0.46 | 0.47 | 3.03 | 0.01 | 0.05 | 0.03 | 2.78 | 1.99 | 2.42 | 2.22 | 1.32 | 2.55 |
| 5.75 | 1.02 | 1.51 | 0.41 | 0.52 | 0.45 | 2.67 | 0.03 | 0.14 | 0.09 | 2.49 | 1.91 | 2.35 | 2.25 | 1.34 | 4.18 |
| 5.85 | 0.98 | 1.75 | 0.58 | 0.65 | 0.64 | 1.93 | 0.09 | 0.24 | 0.18 | 1.78 | 1.79 | 1.93 | 1.82 | 1.36 | 2.37 |

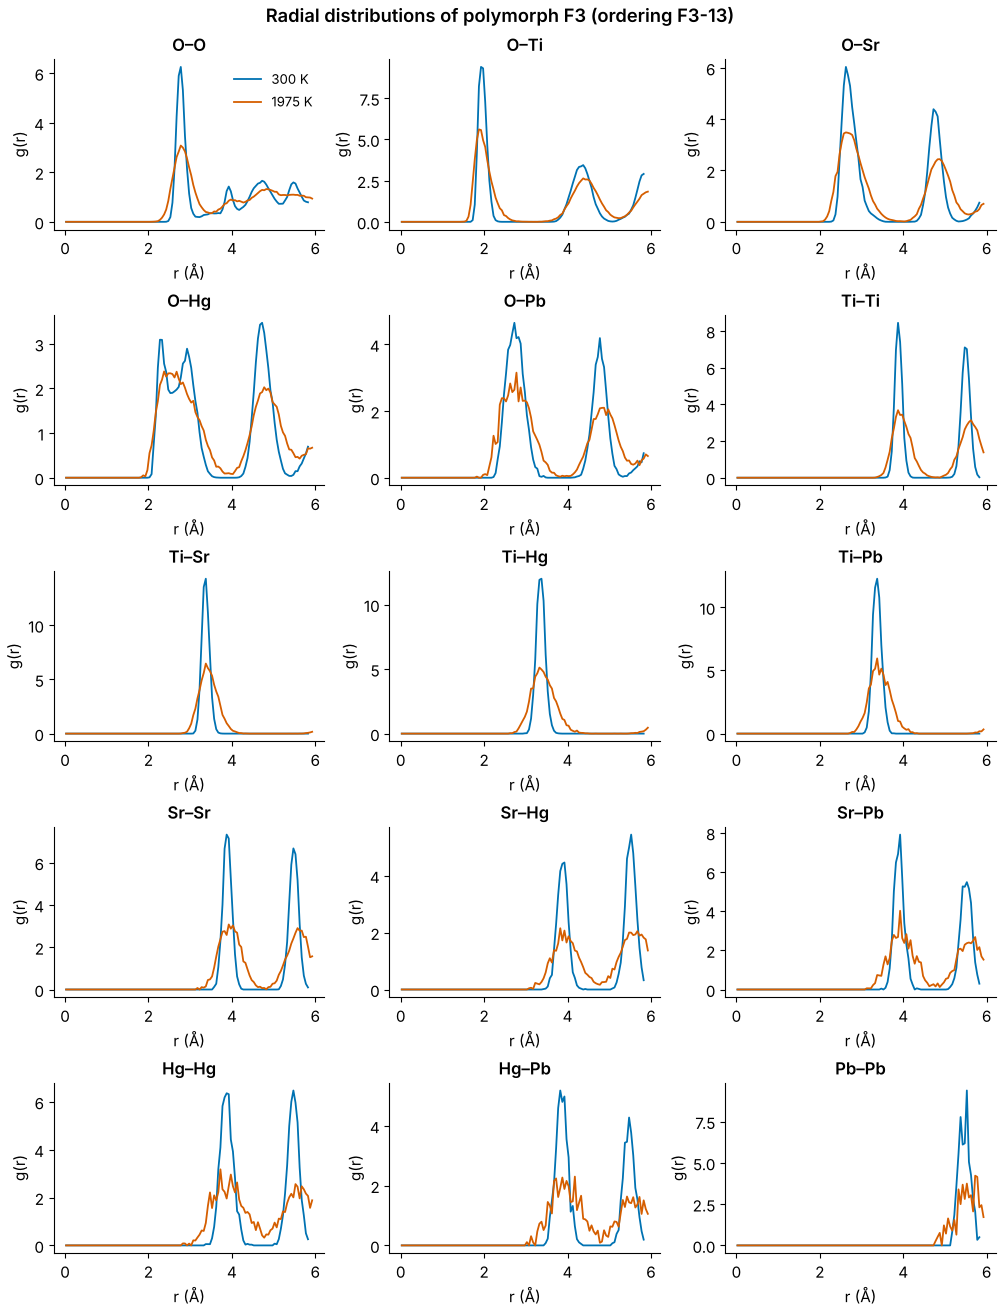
The radial distribution of each pair of elements in polymorph F3 (ordering F3-13), at 300 and 1975 K.

The number of neighbours is the integral of 4πr²ρ g(r) out to the minimum after the first peak, on the finer steps. A peak under 0.8 doesn't count, and a pair is left out unless g(r), smoothed, then falls to under 1 and under 0.6 of the peak within the range gathered.

| T (K) | Pair | Peak (Å) | Height | Minimum (Å) | Of the second round the first | Of the first round the second |
| --- | --- | --- | --- | --- | --- | --- |
| 300 | O–O | 2.78 | 6.3 | 3.25 | 8.25 | 8.25 |
| 725 | O–O | 2.78 | 4.7 | 3.30 | 8.24 | 8.24 |
| 1150 | O–O | 2.78 | 3.9 | 3.40 | 8.35 | 8.35 |
| 1550 | O–O | 2.83 | 3.4 | 3.45 | 8.39 | 8.39 |
| 1975 | O–O | 2.78 | 3.1 | 3.50 | 8.47 | 8.47 |
| 300 | O–Ti | 1.93 | 9.4 | 2.55 | 2.00 | 6.00 |
| 725 | O–Ti | 1.93 | 7.9 | 2.90 | 2.00 | 6.00 |
| 1150 | O–Ti | 1.93 | 6.9 | 2.95 | 2.00 | 6.00 |
| 1550 | O–Ti | 1.88 | 6.1 | 3.20 | 2.00 | 6.00 |
| 1975 | O–Ti | 1.88 | 5.6 | 3.20 | 2.00 | 6.00 |
| 300 | O–Sr | 2.62 | 6.0 | 3.80 | 2.22 | 12.00 |
| 725 | O–Sr | 2.68 | 5.0 | 4.00 | 2.22 | 12.00 |
| 1150 | O–Sr | 2.68 | 4.4 | 3.95 | 2.22 | 12.00 |
| 1550 | O–Sr | 2.68 | 3.9 | 3.95 | 2.22 | 12.00 |
| 1975 | O–Sr | 2.62 | 3.5 | 4.00 | 2.22 | 12.01 |
| 725 | O–Hg | 2.33 | 2.7 | 3.95 | 1.33 | 12.00 |
| 1150 | O–Hg | 2.38 | 2.5 | 3.95 | 1.33 | 12.00 |
| 1550 | O–Hg | 2.48 | 2.6 | 3.95 | 1.33 | 12.00 |
| 1975 | O–Hg | 2.38 | 2.4 | 3.95 | 1.33 | 11.98 |
| 300 | O–Pb | 2.73 | 4.6 | 3.65 | 0.44 | 12.00 |
| 725 | O–Pb | 2.68 | 4.4 | 3.80 | 0.44 | 12.00 |
| 1150 | O–Pb | 2.73 | 3.7 | 3.90 | 0.44 | 12.00 |
| 1550 | O–Pb | 2.73 | 3.1 | 3.90 | 0.44 | 11.99 |
| 1975 | O–Pb | 2.78 | 3.2 | 3.85 | 0.44 | 11.96 |
| 300 | Ti–Ti | 3.88 | 8.4 | 4.40 | 6.00 | 6.00 |
| 725 | Ti–Ti | 3.93 | 6.4 | 4.70 | 6.00 | 6.00 |
| 1150 | Ti–Ti | 3.93 | 5.1 | 4.75 | 6.00 | 6.00 |
| 1550 | Ti–Ti | 3.93 | 4.4 | 4.80 | 6.00 | 6.00 |
| 1975 | Ti–Ti | 3.88 | 3.7 | 4.85 | 6.01 | 6.01 |
| 300 | Ti–Sr | 3.38 | 14.3 | 3.95 | 4.44 | 8.00 |
| 725 | Ti–Sr | 3.38 | 10.2 | 4.15 | 4.44 | 8.00 |
| 1150 | Ti–Sr | 3.38 | 8.0 | 4.40 | 4.44 | 8.00 |
| 1550 | Ti–Sr | 3.43 | 7.0 | 4.35 | 4.44 | 8.00 |
| 1975 | Ti–Sr | 3.38 | 6.5 | 4.55 | 4.44 | 8.00 |
| 300 | Ti–Hg | 3.38 | 12.0 | 4.00 | 2.67 | 8.00 |
| 725 | Ti–Hg | 3.38 | 8.7 | 4.15 | 2.67 | 8.00 |
| 1150 | Ti–Hg | 3.38 | 6.7 | 4.40 | 2.67 | 8.00 |
| 1550 | Ti–Hg | 3.38 | 5.9 | 4.70 | 2.67 | 8.00 |
| 1975 | Ti–Hg | 3.33 | 5.1 | 4.85 | 2.67 | 8.00 |
| 300 | Ti–Pb | 3.38 | 12.3 | 3.95 | 0.89 | 8.00 |
| 725 | Ti–Pb | 3.38 | 9.0 | 4.15 | 0.89 | 8.00 |
| 1150 | Ti–Pb | 3.43 | 7.2 | 4.45 | 0.89 | 8.00 |
| 1550 | Ti–Pb | 3.33 | 6.2 | 4.50 | 0.89 | 8.00 |
| 1975 | Ti–Pb | 3.38 | 6.0 | 4.50 | 0.89 | 8.00 |
| 300 | Sr–Sr | 3.88 | 7.3 | 4.40 | 3.60 | 3.60 |
| 725 | Sr–Sr | 3.93 | 5.5 | 4.70 | 3.60 | 3.60 |
| 1150 | Sr–Sr | 3.93 | 4.2 | 4.75 | 3.60 | 3.60 |
| 1550 | Sr–Sr | 3.88 | 3.5 | 4.80 | 3.60 | 3.60 |
| 1975 | Sr–Sr | 3.93 | 3.1 | 4.85 | 3.60 | 3.60 |
| 300 | Sr–Hg | 3.93 | 4.5 | 4.60 | 1.60 | 2.67 |
| 725 | Sr–Hg | 3.88 | 3.4 | 4.70 | 1.60 | 2.67 |
| 1150 | Sr–Hg | 3.93 | 2.5 | 4.75 | 1.60 | 2.67 |
| 1550 | Sr–Hg | 3.93 | 2.3 | 4.75 | 1.60 | 2.66 |
| 1975 | Sr–Hg | 3.83 | 2.2 | 4.75 | 1.59 | 2.65 |
| 300 | Sr–Pb | 3.93 | 7.9 | 4.55 | 0.80 | 4.00 |
| 725 | Sr–Pb | 3.93 | 5.2 | 4.60 | 0.80 | 4.00 |
| 1150 | Sr–Pb | 3.98 | 4.1 | 4.80 | 0.80 | 4.00 |
| 1550 | Sr–Pb | 3.98 | 4.0 | 4.80 | 0.80 | 4.01 |
| 1975 | Sr–Pb | 3.93 | 4.0 | 4.80 | 0.80 | 3.99 |
| 300 | Hg–Hg | 3.88 | 6.4 | 4.65 | 2.67 | 2.67 |
| 725 | Hg–Hg | 3.88 | 5.1 | 4.75 | 2.67 | 2.67 |
| 1150 | Hg–Hg | 3.88 | 3.8 | 4.80 | 2.68 | 2.68 |
| 1550 | Hg–Hg | 3.73 | 3.3 | 4.80 | 2.68 | 2.68 |
| 1975 | Hg–Hg | 3.98 | 3.0 | 4.80 | 2.68 | 2.68 |
| 300 | Hg–Pb | 3.83 | 5.2 | 4.50 | 0.67 | 2.00 |
| 725 | Hg–Pb | 3.83 | 3.9 | 4.70 | 0.67 | 2.00 |
| 1150 | Hg–Pb | 3.83 | 3.2 | 4.85 | 0.67 | 2.02 |
| 1550 | Hg–Pb | 3.88 | 2.5 | 4.85 | 0.67 | 2.02 |
| 1975 | Hg–Pb | 3.88 | 2.3 | 4.80 | 0.67 | 2.01 |

#### Vibrational spectra

Each element's spectrum is the power of the Fourier transform of its velocities, in overlapping windows of 4 ps, with the frequencies corrected for the time step. For comparison the 810 harmonic modes of the same box were found at 0 K by finite displacements, up to 25.5 THz, and none is imaginary beyond 0.3i THz. The difference between the two is from expansion and anharmonic motion.

The spectrum of O in 1/THz, smoothed by a Gaussian of σ = 0.30 THz, up to 29.2 THz and without the empty rows:

| THz | Harmonic | 300 K | 725 K | 1150 K | 1550 K | 1975 K |
| --- | --- | --- | --- | --- | --- | --- |
| 0.25 | 0.001 | 0.000 | 0.000 | 0.000 | 0.001 | 0.001 |
| 0.75 | 0.000 | 0.002 | 0.001 | 0.001 | 0.003 | 0.003 |
| 1.25 | 0.001 | 0.004 | 0.003 | 0.003 | 0.006 | 0.006 |
| 1.75 | 0.004 | 0.007 | 0.006 | 0.007 | 0.010 | 0.011 |
| 2.25 | 0.010 | 0.011 | 0.011 | 0.011 | 0.015 | 0.016 |
| 2.75 | 0.016 | 0.016 | 0.017 | 0.018 | 0.021 | 0.023 |
| 3.25 | 0.020 | 0.022 | 0.022 | 0.025 | 0.027 | 0.029 |
| 3.75 | 0.024 | 0.025 | 0.026 | 0.029 | 0.033 | 0.035 |
| 4.25 | 0.029 | 0.030 | 0.034 | 0.037 | 0.042 | 0.045 |
| 4.75 | 0.042 | 0.038 | 0.046 | 0.051 | 0.053 | 0.058 |
| 5.25 | 0.059 | 0.048 | 0.058 | 0.066 | 0.063 | 0.065 |
| 5.75 | 0.063 | 0.060 | 0.068 | 0.071 | 0.068 | 0.066 |
| 6.25 | 0.066 | 0.071 | 0.072 | 0.070 | 0.067 | 0.065 |
| 6.75 | 0.061 | 0.076 | 0.071 | 0.070 | 0.066 | 0.065 |
| 7.25 | 0.068 | 0.078 | 0.072 | 0.071 | 0.069 | 0.066 |
| 7.75 | 0.071 | 0.077 | 0.069 | 0.071 | 0.069 | 0.068 |
| 8.25 | 0.071 | 0.072 | 0.069 | 0.069 | 0.068 | 0.069 |
| 8.75 | 0.070 | 0.069 | 0.069 | 0.070 | 0.070 | 0.071 |
| 9.25 | 0.068 | 0.072 | 0.068 | 0.072 | 0.071 | 0.074 |
| 9.75 | 0.074 | 0.067 | 0.069 | 0.072 | 0.072 | 0.075 |
| 10.25 | 0.069 | 0.065 | 0.067 | 0.070 | 0.071 | 0.072 |
| 10.75 | 0.072 | 0.067 | 0.065 | 0.067 | 0.069 | 0.070 |
| 11.25 | 0.067 | 0.065 | 0.063 | 0.065 | 0.066 | 0.069 |
| 11.75 | 0.056 | 0.062 | 0.060 | 0.062 | 0.065 | 0.069 |
| 12.25 | 0.051 | 0.057 | 0.060 | 0.062 | 0.066 | 0.070 |
| 12.75 | 0.050 | 0.054 | 0.060 | 0.064 | 0.067 | 0.068 |
| 13.25 | 0.046 | 0.058 | 0.065 | 0.068 | 0.069 | 0.066 |
| 13.75 | 0.061 | 0.068 | 0.074 | 0.072 | 0.069 | 0.064 |
| 14.25 | 0.080 | 0.082 | 0.081 | 0.073 | 0.066 | 0.058 |
| 14.75 | 0.084 | 0.089 | 0.082 | 0.068 | 0.059 | 0.051 |
| 15.25 | 0.078 | 0.082 | 0.073 | 0.056 | 0.048 | 0.043 |
| 15.75 | 0.065 | 0.070 | 0.057 | 0.044 | 0.039 | 0.036 |
| 16.25 | 0.057 | 0.050 | 0.039 | 0.034 | 0.032 | 0.028 |
| 16.75 | 0.048 | 0.031 | 0.027 | 0.025 | 0.025 | 0.024 |
| 17.25 | 0.039 | 0.017 | 0.019 | 0.019 | 0.020 | 0.020 |
| 17.75 | 0.034 | 0.010 | 0.014 | 0.016 | 0.017 | 0.018 |
| 18.25 | 0.018 | 0.007 | 0.011 | 0.013 | 0.014 | 0.016 |
| 18.75 | 0.003 | 0.005 | 0.009 | 0.011 | 0.013 | 0.014 |
| 19.25 | 0.000 | 0.004 | 0.008 | 0.010 | 0.012 | 0.014 |
| 19.75 | 0.000 | 0.004 | 0.008 | 0.010 | 0.012 | 0.013 |
| 20.25 | 0.000 | 0.004 | 0.008 | 0.010 | 0.012 | 0.013 |
| 20.75 | 0.000 | 0.005 | 0.008 | 0.011 | 0.013 | 0.014 |
| 21.25 | 0.000 | 0.007 | 0.010 | 0.012 | 0.014 | 0.015 |
| 21.75 | 0.008 | 0.012 | 0.012 | 0.014 | 0.015 | 0.016 |
| 22.25 | 0.018 | 0.016 | 0.015 | 0.016 | 0.017 | 0.017 |
| 22.75 | 0.014 | 0.020 | 0.019 | 0.019 | 0.019 | 0.017 |
| 23.25 | 0.016 | 0.026 | 0.023 | 0.021 | 0.019 | 0.017 |
| 23.75 | 0.030 | 0.029 | 0.026 | 0.021 | 0.018 | 0.015 |
| 24.25 | 0.045 | 0.031 | 0.024 | 0.020 | 0.017 | 0.014 |
| 24.75 | 0.041 | 0.025 | 0.019 | 0.016 | 0.013 | 0.012 |
| 25.25 | 0.024 | 0.014 | 0.013 | 0.011 | 0.010 | 0.009 |
| 25.75 | 0.004 | 0.007 | 0.007 | 0.007 | 0.008 | 0.007 |
| 26.25 | 0.000 | 0.003 | 0.005 | 0.005 | 0.006 | 0.006 |
| 26.75 | 0.000 | 0.002 | 0.003 | 0.004 | 0.005 | 0.005 |
| 27.25 | 0.000 | 0.001 | 0.002 | 0.003 | 0.004 | 0.004 |
| 27.75 | 0.000 | 0.001 | 0.002 | 0.002 | 0.003 | 0.003 |
| 28.25 | 0.000 | 0.001 | 0.001 | 0.002 | 0.002 | 0.003 |
| 28.75 | 0.000 | 0.000 | 0.001 | 0.002 | 0.002 | 0.002 |
| 29.25 | 0.000 | 0.000 | 0.001 | 0.001 | 0.002 | 0.002 |

The spectrum of Ti in 1/THz, smoothed by a Gaussian of σ = 0.30 THz, up to 29.2 THz and without the empty rows:

| THz | Harmonic | 300 K | 725 K | 1150 K | 1550 K | 1975 K |
| --- | --- | --- | --- | --- | --- | --- |
| 0.25 | 0.004 | 0.000 | 0.000 | 0.000 | 0.000 | 0.001 |
| 0.75 | 0.001 | 0.002 | 0.002 | 0.002 | 0.003 | 0.003 |
| 1.25 | 0.007 | 0.010 | 0.009 | 0.009 | 0.012 | 0.013 |
| 1.75 | 0.015 | 0.019 | 0.017 | 0.017 | 0.021 | 0.022 |
| 2.25 | 0.017 | 0.025 | 0.021 | 0.021 | 0.026 | 0.029 |
| 2.75 | 0.029 | 0.043 | 0.034 | 0.035 | 0.038 | 0.042 |
| 3.25 | 0.046 | 0.064 | 0.052 | 0.054 | 0.053 | 0.055 |
| 3.75 | 0.061 | 0.075 | 0.063 | 0.059 | 0.057 | 0.061 |
| 4.25 | 0.074 | 0.078 | 0.073 | 0.069 | 0.068 | 0.074 |
| 4.75 | 0.076 | 0.085 | 0.094 | 0.094 | 0.093 | 0.098 |
| 5.25 | 0.095 | 0.091 | 0.105 | 0.111 | 0.110 | 0.108 |
| 5.75 | 0.094 | 0.091 | 0.103 | 0.111 | 0.111 | 0.108 |
| 6.25 | 0.097 | 0.091 | 0.097 | 0.101 | 0.104 | 0.103 |
| 6.75 | 0.087 | 0.089 | 0.096 | 0.098 | 0.100 | 0.098 |
| 7.25 | 0.093 | 0.090 | 0.096 | 0.099 | 0.096 | 0.097 |
| 7.75 | 0.095 | 0.090 | 0.096 | 0.098 | 0.092 | 0.095 |
| 8.25 | 0.094 | 0.085 | 0.089 | 0.089 | 0.085 | 0.089 |
| 8.75 | 0.087 | 0.079 | 0.080 | 0.082 | 0.083 | 0.083 |
| 9.25 | 0.081 | 0.076 | 0.072 | 0.078 | 0.080 | 0.080 |
| 9.75 | 0.080 | 0.072 | 0.070 | 0.078 | 0.076 | 0.077 |
| 10.25 | 0.074 | 0.073 | 0.074 | 0.078 | 0.073 | 0.073 |
| 10.75 | 0.085 | 0.080 | 0.076 | 0.073 | 0.068 | 0.067 |
| 11.25 | 0.089 | 0.077 | 0.071 | 0.066 | 0.060 | 0.056 |
| 11.75 | 0.068 | 0.065 | 0.061 | 0.055 | 0.053 | 0.049 |
| 12.25 | 0.050 | 0.053 | 0.051 | 0.047 | 0.047 | 0.043 |
| 12.75 | 0.037 | 0.042 | 0.045 | 0.040 | 0.041 | 0.038 |
| 13.25 | 0.027 | 0.037 | 0.040 | 0.036 | 0.037 | 0.035 |
| 13.75 | 0.024 | 0.036 | 0.038 | 0.036 | 0.037 | 0.034 |
| 14.25 | 0.033 | 0.040 | 0.039 | 0.038 | 0.036 | 0.031 |
| 14.75 | 0.039 | 0.043 | 0.040 | 0.036 | 0.033 | 0.028 |
| 15.25 | 0.038 | 0.039 | 0.036 | 0.029 | 0.026 | 0.025 |
| 15.75 | 0.031 | 0.032 | 0.028 | 0.022 | 0.021 | 0.021 |
| 16.25 | 0.025 | 0.024 | 0.019 | 0.017 | 0.017 | 0.017 |
| 16.75 | 0.025 | 0.017 | 0.013 | 0.013 | 0.014 | 0.014 |
| 17.25 | 0.026 | 0.011 | 0.010 | 0.010 | 0.011 | 0.012 |
| 17.75 | 0.026 | 0.007 | 0.008 | 0.008 | 0.010 | 0.011 |
| 18.25 | 0.015 | 0.005 | 0.007 | 0.007 | 0.009 | 0.010 |
| 18.75 | 0.002 | 0.004 | 0.006 | 0.007 | 0.008 | 0.008 |
| 19.25 | 0.000 | 0.003 | 0.005 | 0.006 | 0.007 | 0.008 |
| 19.75 | 0.000 | 0.003 | 0.004 | 0.005 | 0.006 | 0.007 |
| 20.25 | 0.000 | 0.002 | 0.004 | 0.005 | 0.006 | 0.007 |
| 20.75 | 0.000 | 0.002 | 0.004 | 0.005 | 0.006 | 0.006 |
| 21.25 | 0.000 | 0.003 | 0.004 | 0.005 | 0.005 | 0.006 |
| 21.75 | 0.002 | 0.004 | 0.004 | 0.005 | 0.006 | 0.006 |
| 22.25 | 0.005 | 0.004 | 0.005 | 0.005 | 0.006 | 0.006 |
| 22.75 | 0.004 | 0.005 | 0.005 | 0.006 | 0.006 | 0.006 |
| 23.25 | 0.005 | 0.006 | 0.006 | 0.006 | 0.006 | 0.005 |
| 23.75 | 0.009 | 0.007 | 0.006 | 0.005 | 0.005 | 0.005 |
| 24.25 | 0.012 | 0.006 | 0.005 | 0.004 | 0.004 | 0.004 |
| 24.75 | 0.009 | 0.004 | 0.004 | 0.004 | 0.004 | 0.003 |
| 25.25 | 0.004 | 0.002 | 0.003 | 0.003 | 0.003 | 0.003 |
| 25.75 | 0.001 | 0.001 | 0.002 | 0.002 | 0.002 | 0.002 |
| 26.25 | 0.000 | 0.001 | 0.001 | 0.002 | 0.002 | 0.002 |
| 26.75 | 0.000 | 0.001 | 0.001 | 0.001 | 0.002 | 0.002 |
| 27.25 | 0.000 | 0.000 | 0.001 | 0.001 | 0.002 | 0.002 |
| 27.75 | 0.000 | 0.000 | 0.001 | 0.001 | 0.001 | 0.001 |
| 28.25 | 0.000 | 0.000 | 0.001 | 0.001 | 0.001 | 0.001 |
| 28.75 | 0.000 | 0.000 | 0.001 | 0.001 | 0.001 | 0.001 |
| 29.25 | 0.000 | 0.000 | 0.001 | 0.001 | 0.001 | 0.001 |

The spectrum of Sr in 1/THz, smoothed by a Gaussian of σ = 0.30 THz, up to 29.2 THz and without the empty rows:

| THz | Harmonic | 300 K | 725 K | 1150 K | 1550 K | 1975 K |
| --- | --- | --- | --- | --- | --- | --- |
| 0.25 | 0.007 | 0.000 | 0.000 | 0.000 | 0.001 | 0.001 |
| 0.75 | 0.001 | 0.002 | 0.002 | 0.002 | 0.003 | 0.004 |
| 1.25 | 0.005 | 0.008 | 0.010 | 0.010 | 0.015 | 0.017 |
| 1.75 | 0.019 | 0.023 | 0.026 | 0.028 | 0.036 | 0.042 |
| 2.25 | 0.051 | 0.065 | 0.068 | 0.070 | 0.088 | 0.103 |
| 2.75 | 0.196 | 0.202 | 0.197 | 0.196 | 0.211 | 0.234 |
| 3.25 | 0.438 | 0.400 | 0.394 | 0.420 | 0.405 | 0.422 |
| 3.75 | 0.497 | 0.465 | 0.485 | 0.497 | 0.455 | 0.430 |
| 4.25 | 0.283 | 0.319 | 0.305 | 0.281 | 0.282 | 0.241 |
| 4.75 | 0.132 | 0.146 | 0.137 | 0.133 | 0.141 | 0.137 |
| 5.25 | 0.090 | 0.085 | 0.090 | 0.093 | 0.093 | 0.094 |
| 5.75 | 0.067 | 0.066 | 0.068 | 0.067 | 0.065 | 0.065 |
| 6.25 | 0.049 | 0.051 | 0.049 | 0.043 | 0.043 | 0.044 |
| 6.75 | 0.032 | 0.037 | 0.034 | 0.030 | 0.030 | 0.031 |
| 7.25 | 0.025 | 0.027 | 0.025 | 0.022 | 0.022 | 0.023 |
| 7.75 | 0.021 | 0.020 | 0.020 | 0.017 | 0.017 | 0.018 |
| 8.25 | 0.014 | 0.014 | 0.015 | 0.013 | 0.014 | 0.014 |
| 8.75 | 0.011 | 0.011 | 0.011 | 0.011 | 0.011 | 0.012 |
| 9.25 | 0.009 | 0.009 | 0.009 | 0.009 | 0.009 | 0.010 |
| 9.75 | 0.007 | 0.007 | 0.008 | 0.008 | 0.008 | 0.008 |
| 10.25 | 0.006 | 0.006 | 0.007 | 0.007 | 0.007 | 0.007 |
| 10.75 | 0.006 | 0.006 | 0.006 | 0.006 | 0.006 | 0.006 |
| 11.25 | 0.005 | 0.005 | 0.005 | 0.005 | 0.005 | 0.005 |
| 11.75 | 0.004 | 0.004 | 0.004 | 0.004 | 0.004 | 0.004 |
| 12.25 | 0.003 | 0.003 | 0.003 | 0.003 | 0.003 | 0.004 |
| 12.75 | 0.002 | 0.002 | 0.003 | 0.003 | 0.003 | 0.003 |
| 13.25 | 0.001 | 0.002 | 0.002 | 0.002 | 0.003 | 0.003 |
| 13.75 | 0.001 | 0.002 | 0.002 | 0.002 | 0.002 | 0.002 |
| 14.25 | 0.002 | 0.002 | 0.002 | 0.002 | 0.002 | 0.002 |
| 14.75 | 0.002 | 0.002 | 0.002 | 0.002 | 0.002 | 0.002 |
| 15.25 | 0.002 | 0.002 | 0.002 | 0.001 | 0.001 | 0.001 |
| 15.75 | 0.001 | 0.001 | 0.001 | 0.001 | 0.001 | 0.001 |
| 16.25 | 0.001 | 0.001 | 0.001 | 0.001 | 0.001 | 0.001 |
| 16.75 | 0.001 | 0.001 | 0.001 | 0.001 | 0.001 | 0.001 |
| 17.25 | 0.001 | 0.000 | 0.000 | 0.001 | 0.001 | 0.001 |
| 17.75 | 0.001 | 0.000 | 0.000 | 0.000 | 0.001 | 0.001 |
| 18.25 | 0.000 | 0.000 | 0.000 | 0.000 | 0.001 | 0.001 |
| 18.75 | 0.000 | 0.000 | 0.000 | 0.000 | 0.000 | 0.001 |
| 19.25 | 0.000 | 0.000 | 0.000 | 0.000 | 0.000 | 0.001 |
| 23.25 | 0.000 | 0.001 | 0.000 | 0.000 | 0.000 | 0.000 |
| 23.75 | 0.001 | 0.001 | 0.000 | 0.000 | 0.000 | 0.000 |
| 24.25 | 0.001 | 0.000 | 0.000 | 0.000 | 0.000 | 0.000 |

The spectrum of Hg in 1/THz, smoothed by a Gaussian of σ = 0.30 THz, up to 29.2 THz and without the empty rows:

| THz | Harmonic | 300 K | 725 K | 1150 K | 1550 K | 1975 K |
| --- | --- | --- | --- | --- | --- | --- |
| 0.25 | 0.015 | 0.005 | 0.004 | 0.005 | 0.007 | 0.008 |
| 0.75 | 0.010 | 0.071 | 0.064 | 0.065 | 0.081 | 0.093 |
| 1.25 | 0.212 | 0.397 | 0.391 | 0.423 | 0.462 | 0.488 |
| 1.75 | 0.737 | 0.622 | 0.681 | 0.766 | 0.751 | 0.736 |
| 2.25 | 0.520 | 0.462 | 0.472 | 0.421 | 0.374 | 0.344 |
| 2.75 | 0.232 | 0.205 | 0.167 | 0.113 | 0.108 | 0.108 |
| 3.25 | 0.081 | 0.069 | 0.058 | 0.046 | 0.050 | 0.054 |
| 3.75 | 0.030 | 0.032 | 0.031 | 0.030 | 0.033 | 0.032 |
| 4.25 | 0.017 | 0.020 | 0.019 | 0.019 | 0.021 | 0.021 |
| 4.75 | 0.016 | 0.015 | 0.014 | 0.014 | 0.016 | 0.017 |
| 5.25 | 0.014 | 0.013 | 0.013 | 0.013 | 0.013 | 0.015 |
| 5.75 | 0.012 | 0.011 | 0.012 | 0.012 | 0.011 | 0.012 |
| 6.25 | 0.010 | 0.009 | 0.010 | 0.010 | 0.009 | 0.010 |
| 6.75 | 0.007 | 0.008 | 0.008 | 0.008 | 0.008 | 0.008 |
| 7.25 | 0.007 | 0.008 | 0.007 | 0.007 | 0.007 | 0.007 |
| 7.75 | 0.006 | 0.007 | 0.006 | 0.006 | 0.006 | 0.006 |
| 8.25 | 0.006 | 0.006 | 0.006 | 0.005 | 0.005 | 0.005 |
| 8.75 | 0.007 | 0.006 | 0.005 | 0.004 | 0.004 | 0.004 |
| 9.25 | 0.007 | 0.005 | 0.004 | 0.004 | 0.004 | 0.004 |
| 9.75 | 0.005 | 0.004 | 0.004 | 0.004 | 0.003 | 0.003 |
| 10.25 | 0.004 | 0.003 | 0.003 | 0.003 | 0.003 | 0.003 |
| 10.75 | 0.004 | 0.003 | 0.003 | 0.003 | 0.003 | 0.003 |
| 11.25 | 0.004 | 0.003 | 0.002 | 0.002 | 0.002 | 0.002 |
| 11.75 | 0.003 | 0.002 | 0.002 | 0.002 | 0.002 | 0.002 |
| 12.25 | 0.003 | 0.002 | 0.002 | 0.002 | 0.002 | 0.002 |
| 12.75 | 0.003 | 0.001 | 0.001 | 0.001 | 0.002 | 0.002 |
| 13.25 | 0.003 | 0.001 | 0.001 | 0.001 | 0.001 | 0.001 |
| 13.75 | 0.002 | 0.001 | 0.001 | 0.001 | 0.001 | 0.001 |
| 14.25 | 0.002 | 0.001 | 0.001 | 0.001 | 0.001 | 0.001 |
| 14.75 | 0.002 | 0.001 | 0.001 | 0.001 | 0.001 | 0.001 |
| 15.25 | 0.001 | 0.001 | 0.001 | 0.001 | 0.001 | 0.001 |
| 15.75 | 0.001 | 0.001 | 0.001 | 0.001 | 0.001 | 0.001 |
| 16.25 | 0.000 | 0.000 | 0.000 | 0.001 | 0.001 | 0.001 |
| 16.75 | 0.000 | 0.000 | 0.000 | 0.000 | 0.001 | 0.001 |

The spectrum of Pb in 1/THz, smoothed by a Gaussian of σ = 0.30 THz, up to 29.2 THz and without the empty rows:

| THz | Harmonic | 300 K | 725 K | 1150 K | 1550 K | 1975 K |
| --- | --- | --- | --- | --- | --- | --- |
| 0.25 | 0.017 | 0.004 | 0.003 | 0.003 | 0.003 | 0.003 |
| 0.75 | 0.064 | 0.054 | 0.045 | 0.039 | 0.038 | 0.039 |
| 1.25 | 0.592 | 0.452 | 0.397 | 0.340 | 0.313 | 0.298 |
| 1.75 | 0.898 | 0.870 | 0.867 | 0.830 | 0.820 | 0.786 |
| 2.25 | 0.251 | 0.369 | 0.435 | 0.473 | 0.514 | 0.540 |
| 2.75 | 0.034 | 0.083 | 0.093 | 0.118 | 0.127 | 0.140 |
| 3.25 | 0.022 | 0.037 | 0.033 | 0.046 | 0.051 | 0.050 |
| 3.75 | 0.016 | 0.022 | 0.020 | 0.027 | 0.026 | 0.028 |
| 4.25 | 0.011 | 0.015 | 0.013 | 0.016 | 0.016 | 0.017 |
| 4.75 | 0.007 | 0.010 | 0.010 | 0.011 | 0.012 | 0.014 |
| 5.25 | 0.006 | 0.009 | 0.009 | 0.011 | 0.010 | 0.012 |
| 5.75 | 0.005 | 0.008 | 0.008 | 0.011 | 0.009 | 0.009 |
| 6.25 | 0.007 | 0.007 | 0.006 | 0.009 | 0.007 | 0.007 |
| 6.75 | 0.006 | 0.006 | 0.006 | 0.007 | 0.006 | 0.006 |
| 7.25 | 0.005 | 0.005 | 0.005 | 0.006 | 0.005 | 0.006 |
| 7.75 | 0.004 | 0.005 | 0.005 | 0.006 | 0.005 | 0.005 |
| 8.25 | 0.004 | 0.004 | 0.004 | 0.005 | 0.004 | 0.005 |
| 8.75 | 0.003 | 0.004 | 0.004 | 0.005 | 0.004 | 0.004 |
| 9.25 | 0.003 | 0.004 | 0.004 | 0.004 | 0.004 | 0.004 |
| 9.75 | 0.003 | 0.004 | 0.004 | 0.004 | 0.003 | 0.004 |
| 10.25 | 0.003 | 0.003 | 0.004 | 0.004 | 0.003 | 0.003 |
| 10.75 | 0.004 | 0.003 | 0.003 | 0.004 | 0.003 | 0.003 |
| 11.25 | 0.003 | 0.003 | 0.003 | 0.004 | 0.002 | 0.002 |
| 11.75 | 0.003 | 0.003 | 0.003 | 0.003 | 0.002 | 0.002 |
| 12.25 | 0.002 | 0.002 | 0.002 | 0.002 | 0.002 | 0.002 |
| 12.75 | 0.001 | 0.002 | 0.002 | 0.002 | 0.001 | 0.001 |
| 13.25 | 0.001 | 0.001 | 0.002 | 0.001 | 0.001 | 0.001 |
| 13.75 | 0.001 | 0.001 | 0.001 | 0.001 | 0.001 | 0.001 |
| 14.25 | 0.001 | 0.001 | 0.001 | 0.001 | 0.001 | 0.001 |
| 14.75 | 0.001 | 0.001 | 0.001 | 0.001 | 0.001 | 0.001 |
| 15.25 | 0.001 | 0.001 | 0.001 | 0.001 | 0.001 | 0.001 |
| 15.75 | 0.001 | 0.001 | 0.001 | 0.001 | 0.001 | 0.001 |
| 16.25 | 0.000 | 0.000 | 0.000 | 0.001 | 0.000 | 0.001 |

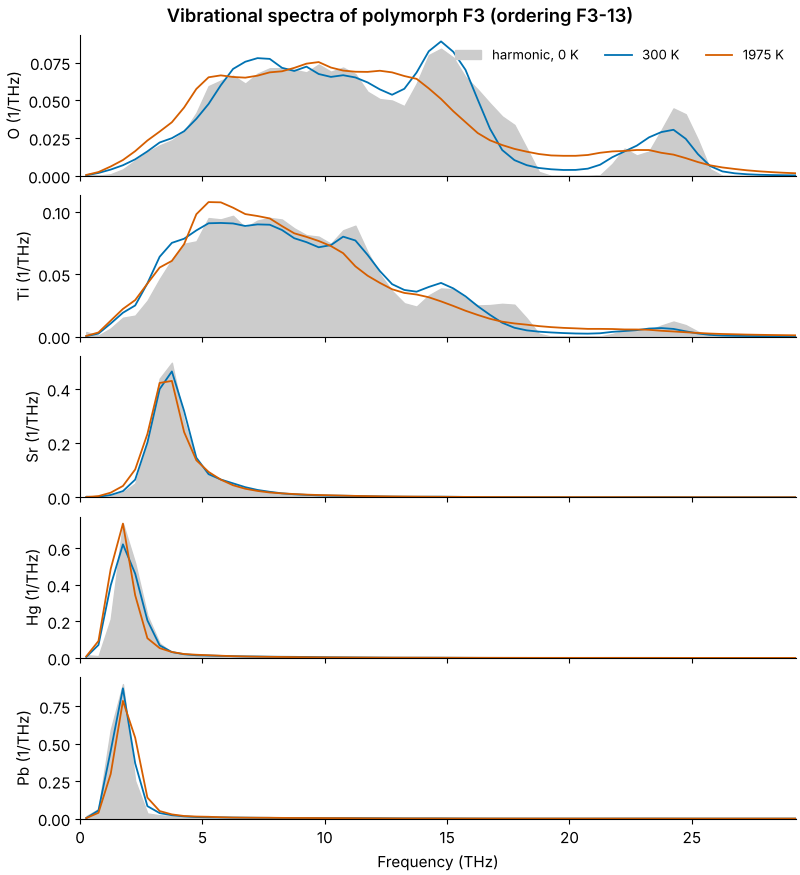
Each element's vibrational spectrum in polymorph F3 (ordering F3-13), from its velocities at 300 and 1975 K, over the harmonic spectrum of the same box at 0 K (grey). Each curve has an area of 1.

Each element's mean frequency is the first moment of its spectrum before smoothing, from 0.2 THz to a quarter above the highest harmonic mode. Broad tails count in it, so it can rise while the peaks fall. The table has it in THz, with the error from the scatter between parts of the run, and its change from the harmonic one.

| Element | Harmonic | 300 K | 725 K | 1150 K | 1550 K | 1975 K |
| --- | --- | --- | --- | --- | --- | --- |
| O | 12.02 | 11.82 ± 0.09 (−1.7%) | 11.74 ± 0.04 (−2.4%) | 11.57 ± 0.05 (−3.7%) | 11.48 ± 0.04 (−4.5%) | 11.34 ± 0.04 (−5.7%) |
| Ti | 9.26 | 9.00 ± 0.05 (−2.8%) | 9.04 ± 0.04 (−2.4%) | 8.98 ± 0.03 (−3.0%) | 8.98 ± 0.04 (−3.0%) | 8.90 ± 0.03 (−3.9%) |
| Sr | 4.22 | 4.26 ± 0.02 (+1.1%) | 4.28 ± 0.02 (+1.5%) | 4.23 ± 0.02 (+0.4%) | 4.22 ± 0.01 (−0.0%) | 4.18 ± 0.02 (−0.8%) |
| Hg | 2.46 | 2.30 ± 0.03 (−6.4%) | 2.27 ± 0.04 (−7.6%) | 2.21 ± 0.01 (−10.0%) | 2.19 ± 0.01 (−10.9%) | 2.18 ± 0.02 (−11.3%) |
| Pb | 1.95 | 2.13 ± 0.03 (+9.3%) | 2.17 ± 0.02 (+11.2%) | 2.26 ± 0.01 (+16.0%) | 2.23 ± 0.03 (+14.2%) | 2.26 ± 0.03 (+16.0%) |

### Ordering F3-1

#### The box

Relaxed again in the learned potential, the cell has 45 atoms, with a = 5.481, b = 8.636 and c = 11.731 Å, α = 89.1°, β = 90.0° and γ = 71.5°. Its volume is 11.701 Å³ per atom, 0.6% less than in r²SCAN+rVV10. This is the smallest cell with its shortest edges, and all directions below refer to it.

| Atom | Element | x | y | z |
| --- | --- | --- | --- | --- |
| 1 | O | 0.1360 | 0.4397 | 0.1572 |
| 2 | O | 0.7020 | 0.7170 | 0.1077 |
| 3 | O | 0.9063 | 0.9752 | 0.0677 |
| 4 | O | 0.6569 | 0.3147 | 0.4036 |
| 5 | O | 0.2902 | 0.5950 | 0.3413 |
| 6 | O | 0.8968 | 0.8699 | 0.2813 |
| 7 | O | 0.2695 | 0.1993 | 0.5926 |
| 8 | O | 0.8671 | 0.4825 | 0.5517 |
| 9 | O | 0.9420 | 0.7706 | 0.5011 |
| 10 | O | 0.4532 | 0.7560 | 0.5106 |
| 11 | O | 0.0633 | 0.0393 | 0.4448 |
| 12 | O | 0.1543 | 0.3189 | 0.3753 |
| 13 | O | 0.0681 | 0.6644 | 0.7117 |
| 14 | O | 0.6039 | 0.9183 | 0.6780 |
| 15 | O | 0.7528 | 0.1962 | 0.6253 |
| 16 | O | 0.5143 | 0.4956 | 0.9690 |
| 17 | O | 0.2563 | 0.8200 | 0.8886 |
| 18 | O | 0.1892 | 0.1349 | 0.8093 |
| 19 | O | 0.7586 | 0.0580 | 0.8505 |
| 20 | O | 0.3854 | 0.3687 | 0.7761 |
| 21 | O | 0.6017 | 0.5999 | 0.7416 |
| 22 | O | 0.3832 | 0.0313 | 0.0407 |
| 23 | O | 0.9553 | 0.2655 | 0.0028 |
| 24 | O | 0.9993 | 0.5788 | 0.9328 |
| 25 | O | 0.3983 | 0.8819 | 0.2787 |
| 26 | O | 0.5307 | 0.1531 | 0.2280 |
| 27 | O | 0.6570 | 0.4312 | 0.1855 |
| 28 | Ti | 0.9707 | 0.2603 | 0.4919 |
| 29 | Ti | 0.5105 | 0.1463 | 0.7148 |
| 30 | Ti | 0.0678 | 0.0358 | 0.9352 |
| 31 | Ti | 0.2983 | 0.5808 | 0.8265 |
| 32 | Ti | 0.8541 | 0.4735 | 0.0511 |
| 33 | Ti | 0.4228 | 0.3677 | 0.2745 |
| 34 | Ti | 0.6464 | 0.9276 | 0.1553 |
| 35 | Ti | 0.1859 | 0.8162 | 0.3797 |
| 36 | Ti | 0.7480 | 0.7021 | 0.6057 |
| 37 | Sr | 0.7998 | 0.5979 | 0.3306 |
| 38 | Sr | 0.3572 | 0.4808 | 0.5538 |
| 39 | Sr | 0.1245 | 0.9324 | 0.6595 |
| 40 | Sr | 0.0325 | 0.1484 | 0.2164 |
| 41 | Sr | 0.5767 | 0.0358 | 0.4378 |
| 42 | Hg | 0.9029 | 0.3704 | 0.7740 |
| 43 | Hg | 0.6848 | 0.8115 | 0.8825 |
| 44 | Hg | 0.4589 | 0.2577 | 0.9966 |
| 45 | Pb | 0.2513 | 0.6886 | 0.1010 |

It was repeated 3×2×1 times, which gives 270 atoms and a box 11.7 Å wide at its narrowest. The time step was 2 fs, set by the lightest atom.

#### Heating until it flows

Three independent runs began at 100 K and were heated at 20 K/ps at zero pressure, with the cell free to change size and shape. The first run's table has every element. Each row is a mean over 2 ps. An element's order is the projection of its 20 strongest Bragg amplitudes on those of the crystal at rest, Re Σ F(hkl) F₀(hkl)* / Σ |F₀(hkl)|². Vibration lowers it gently, and melting takes it to 0. Its move is the mean squared shift, in Å², of its atoms' mean positions since two rows before. The order counts as lost from where its mean over the atoms stays under 0.25, which sliding layers or turning groups can bring about too. The box flows from where every element's move stays over 1.5 Å².

| T (K) | Enthalpy (meV/atom) | V (Å³/atom) | O order | Ti order | Sr order | Hg order | Pb order | Mean order | O move | Ti move | Sr move | Hg move | Pb move |
| --- | --- | --- | --- | --- | --- | --- | --- | --- | --- | --- | --- | --- | --- |
| 120 | 0.0 | 11.723 | 0.99 | 0.99 | 1.00 | 0.99 | 1.00 | 0.99 | 0.00 | 0.00 | 0.00 | 0.00 | 0.00 |
| 160 | 12.5 | 11.736 | 0.99 | 0.99 | 0.99 | 0.99 | 1.00 | 0.99 | 0.00 | 0.00 | 0.00 | 0.00 | 0.00 |
| 200 | 21.7 | 11.761 | 0.99 | 0.99 | 0.99 | 0.99 | 1.00 | 0.99 | 0.00 | 0.00 | 0.00 | 0.00 | 0.00 |
| 240 | 31.8 | 11.763 | 0.99 | 0.99 | 0.99 | 0.99 | 0.99 | 0.99 | 0.00 | 0.00 | 0.00 | 0.00 | 0.00 |
| 280 | 42.7 | 11.771 | 0.98 | 0.99 | 0.99 | 0.99 | 0.99 | 0.98 | 0.00 | 0.00 | 0.00 | 0.00 | 0.00 |
| 320 | 51.4 | 11.768 | 0.98 | 0.98 | 0.98 | 0.98 | 0.99 | 0.98 | 0.00 | 0.00 | 0.00 | 0.00 | 0.00 |
| 360 | 66.7 | 11.807 | 0.97 | 0.98 | 0.98 | 0.98 | 0.99 | 0.98 | 0.00 | 0.00 | 0.00 | 0.00 | 0.00 |
| 400 | 72.6 | 11.804 | 0.94 | 0.97 | 0.98 | 0.97 | 0.98 | 0.95 | 0.12 | 0.00 | 0.00 | 0.00 | 0.01 |
| 440 | 79.5 | 11.806 | 0.93 | 0.97 | 0.98 | 0.97 | 0.98 | 0.95 | 0.14 | 0.00 | 0.00 | 0.00 | 0.01 |
| 480 | 95.1 | 11.851 | 0.94 | 0.97 | 0.97 | 0.97 | 0.98 | 0.95 | 0.00 | 0.00 | 0.00 | 0.00 | 0.00 |
| 520 | 104.6 | 11.828 | 0.93 | 0.97 | 0.97 | 0.96 | 0.98 | 0.95 | 0.01 | 0.00 | 0.00 | 0.00 | 0.00 |
| 560 | 111.7 | 11.879 | 0.93 | 0.97 | 0.97 | 0.96 | 0.98 | 0.94 | 0.01 | 0.00 | 0.00 | 0.00 | 0.00 |
| 600 | 123.6 | 11.882 | 0.92 | 0.96 | 0.97 | 0.95 | 0.98 | 0.94 | 0.00 | 0.00 | 0.00 | 0.00 | 0.00 |
| 640 | 133.4 | 11.902 | 0.92 | 0.96 | 0.97 | 0.96 | 0.97 | 0.94 | 0.02 | 0.00 | 0.00 | 0.00 | 0.00 |
| 680 | 153.7 | 11.964 | 0.93 | 0.96 | 0.97 | 0.96 | 0.98 | 0.94 | 0.07 | 0.00 | 0.00 | 0.00 | 0.00 |
| 720 | 154.2 | 11.933 | 0.93 | 0.96 | 0.96 | 0.96 | 0.97 | 0.94 | 0.11 | 0.00 | 0.00 | 0.00 | 0.00 |
| 760 | 173.7 | 12.016 | 0.93 | 0.96 | 0.96 | 0.95 | 0.97 | 0.94 | 0.01 | 0.00 | 0.00 | 0.00 | 0.00 |
| 800 | 169.5 | 11.946 | 0.93 | 0.96 | 0.96 | 0.96 | 0.98 | 0.94 | 0.00 | 0.00 | 0.00 | 0.00 | 0.00 |
| 840 | 189.7 | 11.994 | 0.92 | 0.96 | 0.96 | 0.96 | 0.98 | 0.94 | 0.00 | 0.00 | 0.00 | 0.00 | 0.00 |
| 880 | 198.8 | 12.012 | 0.92 | 0.96 | 0.95 | 0.95 | 0.97 | 0.93 | 0.00 | 0.00 | 0.00 | 0.00 | 0.00 |
| 920 | 206.8 | 12.054 | 0.91 | 0.95 | 0.95 | 0.94 | 0.97 | 0.93 | 0.00 | 0.00 | 0.00 | 0.00 | 0.00 |
| 960 | 211.9 | 12.025 | 0.91 | 0.95 | 0.95 | 0.95 | 0.97 | 0.92 | 0.01 | 0.00 | 0.00 | 0.00 | 0.00 |
| 1000 | 223.6 | 11.994 | 0.92 | 0.95 | 0.94 | 0.95 | 0.97 | 0.93 | 0.00 | 0.00 | 0.00 | 0.00 | 0.00 |
| 1040 | 243.1 | 12.087 | 0.91 | 0.94 | 0.94 | 0.94 | 0.97 | 0.92 | 0.02 | 0.00 | 0.00 | 0.00 | 0.00 |
| 1080 | 245.1 | 12.118 | 0.91 | 0.94 | 0.95 | 0.92 | 0.97 | 0.92 | 0.11 | 0.00 | 0.00 | 0.01 | 0.00 |
| 1120 | 257.7 | 12.119 | 0.90 | 0.94 | 0.94 | 0.93 | 0.96 | 0.91 | 0.04 | 0.00 | 0.00 | 0.01 | 0.00 |
| 1160 | 277.5 | 12.195 | 0.90 | 0.93 | 0.94 | 0.91 | 0.95 | 0.91 | 0.02 | 0.00 | 0.00 | 0.01 | 0.00 |
| 1200 | 285.3 | 12.184 | 0.89 | 0.94 | 0.93 | 0.93 | 0.96 | 0.91 | 0.06 | 0.00 | 0.00 | 0.01 | 0.00 |
| 1240 | 296.4 | 12.177 | 0.89 | 0.93 | 0.93 | 0.92 | 0.97 | 0.91 | 0.05 | 0.00 | 0.00 | 0.00 | 0.00 |
| 1280 | 293.6 | 12.180 | 0.88 | 0.94 | 0.94 | 0.93 | 0.97 | 0.90 | 0.01 | 0.00 | 0.00 | 0.01 | 0.00 |
| 1320 | 298.8 | 12.198 | 0.88 | 0.93 | 0.93 | 0.93 | 0.96 | 0.90 | 0.00 | 0.00 | 0.00 | 0.01 | 0.00 |
| 1360 | 322.6 | 12.206 | 0.88 | 0.93 | 0.93 | 0.91 | 0.96 | 0.90 | 0.03 | 0.00 | 0.00 | 0.00 | 0.00 |
| 1400 | 344.6 | 12.273 | 0.87 | 0.92 | 0.92 | 0.91 | 0.96 | 0.89 | 0.01 | 0.00 | 0.00 | 0.01 | 0.00 |
| 1440 | 348.3 | 12.273 | 0.87 | 0.92 | 0.92 | 0.91 | 0.95 | 0.89 | 0.02 | 0.00 | 0.00 | 0.01 | 0.00 |
| 1480 | 361.2 | 12.341 | 0.86 | 0.91 | 0.92 | 0.88 | 0.95 | 0.88 | 0.04 | 0.00 | 0.00 | 0.00 | 0.01 |
| 1520 | 373.4 | 12.330 | 0.85 | 0.91 | 0.91 | 0.91 | 0.97 | 0.88 | 0.06 | 0.00 | 0.00 | 0.01 | 0.00 |
| 1560 | 382.2 | 12.355 | 0.86 | 0.92 | 0.92 | 0.91 | 0.95 | 0.89 | 0.01 | 0.00 | 0.00 | 0.01 | 0.00 |
| 1600 | 403.0 | 12.324 | 0.84 | 0.92 | 0.92 | 0.92 | 0.96 | 0.88 | 0.07 | 0.00 | 0.00 | 0.01 | 0.00 |
| 1640 | 401.1 | 12.403 | 0.84 | 0.91 | 0.91 | 0.90 | 0.96 | 0.87 | 0.02 | 0.00 | 0.00 | 0.01 | 0.01 |
| 1680 | 429.7 | 12.387 | 0.84 | 0.89 | 0.90 | 0.89 | 0.95 | 0.86 | 0.02 | 0.00 | 0.00 | 0.01 | 0.00 |
| 1720 | 456.0 | 12.515 | 0.83 | 0.90 | 0.91 | 0.89 | 0.94 | 0.86 | 0.03 | 0.00 | 0.00 | 0.01 | 0.01 |
| 1760 | 447.1 | 12.530 | 0.83 | 0.90 | 0.90 | 0.87 | 0.95 | 0.86 | 0.02 | 0.00 | 0.00 | 0.01 | 0.01 |
| 1800 | 450.3 | 12.495 | 0.83 | 0.91 | 0.91 | 0.88 | 0.96 | 0.86 | 0.02 | 0.00 | 0.00 | 0.01 | 0.01 |
| 1840 | 468.3 | 12.515 | 0.83 | 0.90 | 0.89 | 0.87 | 0.95 | 0.86 | 0.02 | 0.00 | 0.00 | 0.01 | 0.01 |
| 1880 | 471.2 | 12.570 | 0.83 | 0.89 | 0.90 | 0.84 | 0.94 | 0.85 | 0.02 | 0.01 | 0.00 | 0.01 | 0.01 |
| 1920 | 489.9 | 12.609 | 0.81 | 0.88 | 0.89 | 0.88 | 0.94 | 0.84 | 0.01 | 0.00 | 0.00 | 0.01 | 0.01 |
| 1960 | 501.4 | 12.616 | 0.81 | 0.89 | 0.89 | 0.87 | 0.95 | 0.84 | 0.02 | 0.00 | 0.00 | 0.01 | 0.00 |
| 2000 | 497.1 | 12.590 | 0.80 | 0.89 | 0.89 | 0.89 | 0.95 | 0.84 | 0.02 | 0.00 | 0.00 | 0.01 | 0.01 |
| 2040 | 506.9 | 12.608 | 0.79 | 0.88 | 0.89 | 0.88 | 0.94 | 0.83 | 0.02 | 0.00 | 0.00 | 0.01 | 0.00 |
| 2080 | 540.5 | 12.711 | 0.80 | 0.88 | 0.88 | 0.88 | 0.95 | 0.83 | 0.02 | 0.00 | 0.00 | 0.01 | 0.01 |
| 2120 | 531.9 | 12.791 | 0.79 | 0.88 | 0.89 | 0.86 | 0.95 | 0.82 | 0.01 | 0.00 | 0.00 | 0.01 | 0.01 |
| 2160 | 548.7 | 12.696 | 0.79 | 0.88 | 0.88 | 0.85 | 0.95 | 0.83 | 0.01 | 0.00 | 0.00 | 0.01 | 0.01 |
| 2200 | 574.1 | 12.791 | 0.78 | 0.86 | 0.87 | 0.85 | 0.93 | 0.81 | 0.01 | 0.01 | 0.00 | 0.02 | 0.01 |
| 2240 | 585.5 | 12.870 | 0.78 | 0.87 | 0.87 | 0.86 | 0.93 | 0.82 | 0.01 | 0.01 | 0.00 | 0.01 | 0.01 |
| 2280 | 606.8 | 12.913 | 0.76 | 0.85 | 0.85 | 0.82 | 0.92 | 0.80 | 0.01 | 0.01 | 0.00 | 0.02 | 0.01 |
| 2320 | 616.1 | 12.886 | 0.76 | 0.86 | 0.87 | 0.84 | 0.93 | 0.80 | 0.01 | 0.01 | 0.00 | 0.02 | 0.01 |
| 2360 | 629.5 | 12.946 | 0.74 | 0.85 | 0.86 | 0.83 | 0.92 | 0.79 | 0.01 | 0.01 | 0.00 | 0.02 | 0.01 |
| 2400 | 600.3 | 12.758 | 0.77 | 0.86 | 0.87 | 0.84 | 0.94 | 0.81 | 0.02 | 0.01 | 0.00 | 0.02 | 0.01 |
| 2440 | 627.0 | 12.954 | 0.76 | 0.85 | 0.86 | 0.82 | 0.93 | 0.80 | 0.02 | 0.01 | 0.01 | 0.02 | 0.01 |
| 2480 | 648.7 | 12.884 | 0.74 | 0.86 | 0.86 | 0.83 | 0.93 | 0.79 | 0.02 | 0.01 | 0.00 | 0.02 | 0.01 |
| 2520 | 671.2 | 13.038 | 0.75 | 0.85 | 0.86 | 0.82 | 0.93 | 0.79 | 0.02 | 0.01 | 0.01 | 0.02 | 0.01 |
| 2560 | 701.6 | 13.161 | 0.71 | 0.82 | 0.83 | 0.81 | 0.93 | 0.76 | 0.03 | 0.01 | 0.01 | 0.02 | 0.01 |
| 2600 | 695.0 | 13.098 | 0.74 | 0.84 | 0.85 | 0.83 | 0.92 | 0.78 | 0.23 | 0.01 | 0.01 | 0.03 | 0.01 |
| 2640 | 704.1 | 13.111 | 0.71 | 0.82 | 0.84 | 0.81 | 0.92 | 0.76 | 0.16 | 0.01 | 0.01 | 0.03 | 0.02 |
| 2680 | 716.0 | 13.183 | 0.71 | 0.83 | 0.84 | 0.79 | 0.92 | 0.76 | 0.02 | 0.01 | 0.01 | 0.02 | 0.02 |
| 2720 | 755.9 | 13.648 | 0.61 | 0.75 | 0.80 | 0.77 | 0.90 | 0.68 | 0.05 | 0.04 | 0.02 | 0.06 | 0.05 |
| 2760 | 804.2 | 14.168 | 0.47 | 0.66 | 0.75 | 0.69 | 0.87 | 0.56 | 0.48 | 0.12 | 0.05 | 0.18 | 0.10 |
| 2800 | 847.5 | 14.593 | 0.37 | 0.55 | 0.67 | 0.57 | 0.80 | 0.47 | 2.48 | 0.45 | 0.12 | 0.71 | 0.30 |
| 2840 | 940.5 | 16.935 | 0.06 | 0.15 | 0.26 | 0.18 | 0.38 | 0.11 | 8.25 | 3.15 | 1.72 | 6.87 | 3.54 |
| 2880 | 1024.4 | 18.479 | 0.01 | 0.03 | 0.03 | 0.01 | 0.13 | 0.02 | 17.28 | 11.98 | 7.39 | 12.48 | 16.19 |
| 2920 | 1052.0 | 18.815 | 0.00 | 0.02 | 0.02 | -0.02 | 0.17 | 0.01 | 18.78 | 12.49 | 16.38 | 27.98 | 24.25 |
| 2960 | 1085.3 | 19.058 | 0.00 | 0.03 | 0.01 | -0.01 | 0.11 | 0.01 | 18.45 | 13.86 | 14.88 | 29.74 | 21.37 |
| 3000 | 1097.4 | 18.572 | 0.02 | 0.01 | 0.01 | 0.02 | -0.04 | 0.01 | 19.64 | 12.36 | 13.01 | 22.04 | 21.05 |
| 3040 | 1086.8 | 18.674 | 0.00 | 0.00 | -0.02 | 0.02 | 0.11 | 0.00 | 21.55 | 12.78 | 20.01 | 20.93 | 24.55 |

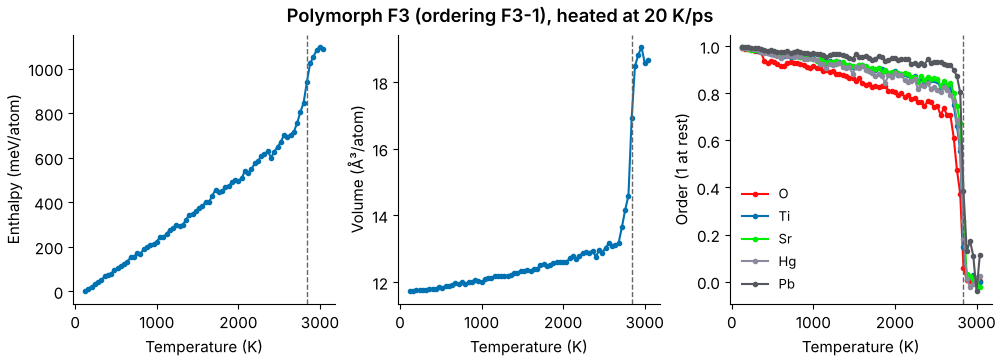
The enthalpy (from the first point), volume and each element's order as polymorph F3 (ordering F3-1) is heated at 20 K/ps in the learned potential. The dashed line, at 2840 K, is where the order's mean over the atoms falls under 0.25 for good.

Heated at 20 K/ps, the crystal lost its order at about 2840 K and flowed from there. A perfect crystal with no surface superheats at this rate, so it would melt below where it flowed.

Another run, with the order's mean over the atoms, and the least move among the elements:

| T (K) | Enthalpy (meV/atom) | V (Å³/atom) | Mean order | Move |
| --- | --- | --- | --- | --- |
| 120 | 0.0 | 11.728 | 0.99 | 0.00 |
| 160 | 11.2 | 11.746 | 0.99 | 0.00 |
| 200 | 21.6 | 11.744 | 0.99 | 0.00 |
| 240 | 29.7 | 11.752 | 0.99 | 0.00 |
| 280 | 44.1 | 11.769 | 0.98 | 0.00 |
| 320 | 51.0 | 11.770 | 0.98 | 0.00 |
| 360 | 59.7 | 11.787 | 0.98 | 0.00 |
| 400 | 72.0 | 11.788 | 0.96 | 0.00 |
| 440 | 83.4 | 11.811 | 0.95 | 0.00 |
| 480 | 96.1 | 11.830 | 0.94 | 0.00 |
| 520 | 107.3 | 11.863 | 0.94 | 0.00 |
| 560 | 114.3 | 11.847 | 0.94 | 0.00 |
| 600 | 124.0 | 11.886 | 0.94 | 0.00 |
| 640 | 132.0 | 11.877 | 0.94 | 0.00 |
| 680 | 139.1 | 11.909 | 0.94 | 0.00 |
| 720 | 156.2 | 11.955 | 0.94 | 0.00 |
| 760 | 165.4 | 11.946 | 0.93 | 0.00 |
| 800 | 177.8 | 11.980 | 0.93 | 0.00 |
| 840 | 176.8 | 11.963 | 0.94 | 0.00 |
| 880 | 200.6 | 12.036 | 0.93 | 0.00 |
| 920 | 199.8 | 12.046 | 0.93 | 0.00 |
| 960 | 218.2 | 12.028 | 0.93 | 0.00 |
| 1000 | 227.7 | 12.084 | 0.92 | 0.00 |
| 1040 | 247.6 | 12.130 | 0.91 | 0.00 |
| 1080 | 239.2 | 12.079 | 0.92 | 0.00 |
| 1120 | 265.3 | 12.149 | 0.91 | 0.00 |
| 1160 | 270.7 | 12.150 | 0.90 | 0.00 |
| 1200 | 270.6 | 12.131 | 0.91 | 0.00 |
| 1240 | 292.7 | 12.185 | 0.90 | 0.00 |
| 1280 | 302.8 | 12.220 | 0.90 | 0.00 |
| 1320 | 332.0 | 12.229 | 0.90 | 0.00 |
| 1360 | 330.4 | 12.273 | 0.89 | 0.00 |
| 1400 | 338.6 | 12.234 | 0.90 | 0.00 |
| 1440 | 350.9 | 12.272 | 0.89 | 0.00 |
| 1480 | 357.3 | 12.310 | 0.89 | 0.00 |
| 1520 | 353.2 | 12.296 | 0.90 | 0.00 |
| 1560 | 393.3 | 12.386 | 0.88 | 0.00 |
| 1600 | 387.8 | 12.366 | 0.88 | 0.00 |
| 1640 | 398.1 | 12.367 | 0.88 | 0.00 |
| 1680 | 409.9 | 12.369 | 0.88 | 0.00 |
| 1720 | 429.9 | 12.465 | 0.86 | 0.00 |
| 1760 | 432.9 | 12.446 | 0.86 | 0.00 |
| 1800 | 452.0 | 12.525 | 0.85 | 0.00 |
| 1840 | 475.6 | 12.594 | 0.85 | 0.00 |
| 1880 | 473.9 | 12.602 | 0.84 | 0.00 |
| 1920 | 473.8 | 12.547 | 0.85 | 0.00 |
| 1960 | 477.1 | 12.507 | 0.85 | 0.00 |
| 2000 | 508.8 | 12.654 | 0.84 | 0.00 |
| 2040 | 498.2 | 12.544 | 0.84 | 0.00 |
| 2080 | 515.6 | 12.592 | 0.84 | 0.00 |
| 2120 | 517.6 | 12.601 | 0.84 | 0.00 |
| 2160 | 557.7 | 12.805 | 0.81 | 0.00 |
| 2200 | 583.1 | 12.782 | 0.82 | 0.00 |
| 2240 | 592.1 | 12.919 | 0.81 | 0.00 |
| 2280 | 611.0 | 12.909 | 0.80 | 0.01 |
| 2320 | 599.8 | 12.894 | 0.80 | 0.00 |
| 2360 | 630.2 | 12.944 | 0.80 | 0.01 |
| 2400 | 644.7 | 12.955 | 0.78 | 0.00 |
| 2440 | 631.3 | 12.861 | 0.80 | 0.00 |
| 2480 | 640.9 | 12.894 | 0.80 | 0.00 |
| 2520 | 666.1 | 13.010 | 0.78 | 0.01 |
| 2560 | 669.9 | 12.896 | 0.78 | 0.01 |
| 2600 | 678.2 | 13.026 | 0.77 | 0.01 |
| 2640 | 704.5 | 13.216 | 0.74 | 0.01 |
| 2680 | 802.1 | 13.906 | 0.62 | 0.03 |
| 2720 | 820.3 | 14.646 | 0.46 | 0.09 |
| 2760 | 907.9 | 16.309 | 0.15 | 1.59 |
| 2800 | 979.8 | 18.049 | 0.04 | 4.72 |
| 2840 | 1002.7 | 18.593 | 0.00 | 7.83 |
| 2880 | 1024.1 | 18.951 | 0.00 | 10.90 |
| 2920 | 1065.7 | 19.251 | 0.00 | 10.62 |
| 2960 | 1058.6 | 19.194 | 0.00 | 9.54 |
| 3000 | 1072.0 | 18.677 | 0.00 | 13.47 |

Another run, with the order's mean over the atoms, and the least move among the elements:

| T (K) | Enthalpy (meV/atom) | V (Å³/atom) | Mean order | Move |
| --- | --- | --- | --- | --- |
| 120 | 0.0 | 11.747 | 0.99 | 0.00 |
| 160 | 9.9 | 11.744 | 0.99 | 0.00 |
| 200 | 19.6 | 11.760 | 0.99 | 0.00 |
| 240 | 31.4 | 11.746 | 0.98 | 0.00 |
| 280 | 40.3 | 11.783 | 0.98 | 0.00 |
| 320 | 52.1 | 11.786 | 0.97 | 0.00 |
| 360 | 60.7 | 11.785 | 0.96 | 0.00 |
| 400 | 72.1 | 11.817 | 0.95 | 0.00 |
| 440 | 83.3 | 11.805 | 0.95 | 0.00 |
| 480 | 93.3 | 11.821 | 0.95 | 0.00 |
| 520 | 96.3 | 11.850 | 0.94 | 0.00 |
| 560 | 113.8 | 11.856 | 0.94 | 0.00 |
| 600 | 120.5 | 11.896 | 0.94 | 0.00 |
| 640 | 136.2 | 11.941 | 0.93 | 0.00 |
| 680 | 142.4 | 11.902 | 0.94 | 0.00 |
| 720 | 157.3 | 11.933 | 0.93 | 0.00 |
| 760 | 161.8 | 11.957 | 0.94 | 0.00 |
| 800 | 175.1 | 11.946 | 0.94 | 0.00 |
| 840 | 187.3 | 11.990 | 0.94 | 0.00 |
| 880 | 191.7 | 11.988 | 0.94 | 0.00 |
| 920 | 204.2 | 12.015 | 0.94 | 0.00 |
| 960 | 208.3 | 12.035 | 0.93 | 0.00 |
| 1000 | 228.4 | 12.062 | 0.92 | 0.00 |
| 1040 | 252.3 | 12.162 | 0.91 | 0.00 |
| 1080 | 254.9 | 12.096 | 0.91 | 0.00 |
| 1120 | 264.5 | 12.111 | 0.91 | 0.00 |
| 1160 | 261.7 | 12.128 | 0.92 | 0.00 |
| 1200 | 276.6 | 12.161 | 0.91 | 0.00 |
| 1240 | 290.7 | 12.211 | 0.90 | 0.00 |
| 1280 | 301.5 | 12.156 | 0.90 | 0.00 |
| 1320 | 310.3 | 12.171 | 0.90 | 0.00 |
| 1360 | 323.8 | 12.271 | 0.89 | 0.00 |
| 1400 | 326.0 | 12.234 | 0.89 | 0.00 |
| 1440 | 351.5 | 12.366 | 0.89 | 0.00 |
| 1480 | 365.2 | 12.325 | 0.89 | 0.00 |
| 1520 | 377.3 | 12.316 | 0.88 | 0.00 |
| 1560 | 384.1 | 12.342 | 0.88 | 0.00 |
| 1600 | 390.1 | 12.357 | 0.88 | 0.00 |
| 1640 | 385.5 | 12.324 | 0.88 | 0.00 |
| 1680 | 420.2 | 12.407 | 0.87 | 0.00 |
| 1720 | 442.7 | 12.543 | 0.86 | 0.00 |
| 1760 | 426.5 | 12.443 | 0.86 | 0.00 |
| 1800 | 457.1 | 12.565 | 0.86 | 0.00 |
| 1840 | 477.4 | 12.546 | 0.85 | 0.00 |
| 1880 | 475.0 | 12.615 | 0.85 | 0.00 |
| 1920 | 473.5 | 12.580 | 0.85 | 0.00 |
| 1960 | 512.4 | 12.694 | 0.84 | 0.00 |
| 2000 | 478.6 | 12.493 | 0.86 | 0.00 |
| 2040 | 499.1 | 12.603 | 0.83 | 0.00 |
| 2080 | 501.8 | 12.552 | 0.84 | 0.00 |
| 2120 | 527.4 | 12.729 | 0.82 | 0.00 |
| 2160 | 549.0 | 12.774 | 0.82 | 0.00 |
| 2200 | 573.9 | 12.809 | 0.82 | 0.00 |
| 2240 | 571.4 | 12.726 | 0.81 | 0.00 |
| 2280 | 557.1 | 12.707 | 0.82 | 0.00 |
| 2320 | 590.6 | 12.775 | 0.80 | 0.00 |
| 2360 | 626.2 | 12.891 | 0.80 | 0.00 |
| 2400 | 629.6 | 12.915 | 0.80 | 0.00 |
| 2440 | 652.5 | 13.015 | 0.78 | 0.01 |
| 2480 | 645.4 | 12.967 | 0.80 | 0.01 |
| 2520 | 657.4 | 13.023 | 0.77 | 0.01 |
| 2560 | 709.2 | 13.305 | 0.74 | 0.01 |
| 2600 | 675.0 | 13.010 | 0.77 | 0.01 |
| 2640 | 712.8 | 13.201 | 0.74 | 0.01 |
| 2680 | 729.3 | 13.192 | 0.75 | 0.01 |
| 2720 | 758.9 | 13.353 | 0.72 | 0.01 |
| 2760 | 767.3 | 13.363 | 0.72 | 0.01 |
| 2800 | 762.8 | 13.284 | 0.74 | 0.01 |
| 2840 | 727.7 | 13.219 | 0.74 | 0.01 |
| 2880 | 782.3 | 13.399 | 0.70 | 0.01 |
| 2920 | 838.4 | 13.877 | 0.64 | 0.02 |
| 2960 | 941.9 | 16.311 | 0.25 | 0.86 |
| 3000 | 1054.0 | 18.188 | 0.03 | 5.86 |
| 3040 | 1065.1 | 18.484 | 0.01 | 10.49 |
| 3080 | 1060.7 | 18.394 | 0.00 | 16.24 |
| 3120 | 1097.1 | 19.229 | -0.01 | 12.99 |
| 3160 | 1133.7 | 19.188 | 0.01 | 13.81 |
| 3200 | 1139.8 | 18.852 | 0.01 | 12.23 |

Read in the same way, the runs give:

| Run | Order lost (K) | Flows (K) |
| --- | --- | --- |
| 1 | 2840 | 2840 |
| 2 | 2760 | 2760 |
| 3 | 2960 | 3000 |

Over 3 independent heating runs the order was lost at 2853 ± 58 K. That error is the runs' scatter, and leaves out the potential's own. It is the standard error of the mean, or half the step between rows if that is larger.

#### The crystal beside its own melt

A second copy of the box was melted, and cooled to 2000 K. That melt and the crystal were each followed there for 8 ps at zero pressure. The enthalpy is from the crystal at rest. Errors are from five blocks, and are doubled, since blocks so short are correlated.

|  | Enthalpy (meV/atom) | V (Å³/atom) |
| --- | --- | --- |
| Crystal | 531.7 ± 11.8 | 12.629 ± 0.030 |
| Melt | 759.2 ± 9.1 | 17.299 ± 0.131 |

So the heat of melting at that temperature is 759.2 − 531.7 = 227 ± 15 meV per atom, and the volume changes by 17.299/12.629 − 1 = 37%. A melt that is thick at that temperature may not have had time to settle, which those errors leave out.

A surface takes away the barrier to melting, so such a melt was stacked on a slab of the crystal 31.9 Å thick, cut across the a axis where that leaves the least dipole. That gave 810 atoms, 54.6 Å long, with two interfaces of 213 Å². Copies settled for 4 ps at each temperature and then ran for 40 ps at zero pressure. Melting takes up heat and freezing gives it out, so the enthalpy shows which side grows. The table has it in meV per atom, from the mean of each run's first three values.

| Time (ps) | 1610 K | 1810 K | 2020 K | 2220 K | 2420 K | 2620 K |
| --- | --- | --- | --- | --- | --- | --- |
| 1 | 1.9 | 2.5 | 0.0 | 2.0 | -5.9 | -24.6 |
| 3 | 2.2 | -4.3 | 2.1 | 3.8 | -0.5 | 4.6 |
| 5 | -4.2 | 1.8 | -2.1 | -5.8 | 6.4 | 20.0 |
| 7 | -10.1 | 10.7 | 12.5 | 17.8 | 20.9 | 23.5 |
| 9 | -8.8 | 4.2 | -1.6 | 32.2 | 50.0 | 15.3 |
| 11 | -0.7 | 4.8 | -5.2 | 31.0 | 52.3 | 11.5 |
| 13 | -0.9 | 17.5 | 4.0 | 37.6 | 33.3 | 34.3 |
| 15 | -12.0 | 3.6 | -10.0 | 55.9 | 75.3 | 21.2 |
| 17 | -8.3 | -1.6 | -0.8 | 61.2 | 82.7 | 28.4 |
| 19 | -4.3 | -4.5 | 5.5 | 62.8 | 103.5 | 42.1 |
| 21 | -22.9 | -0.3 | 1.1 | 72.8 | 106.5 | 44.6 |
| 23 | -15.0 | 0.6 | -14.5 | 76.5 | 94.9 | 50.2 |
| 25 | -8.6 | 3.3 | -7.5 | 73.5 | 95.9 | 21.1 |
| 27 | -12.3 | 14.7 | 3.6 | 82.0 | 91.3 | 53.3 |
| 29 | -18.3 | 0.0 | -4.8 | 80.6 | 85.9 | 24.5 |
| 31 | -9.7 | -7.5 | -1.3 | 86.1 | 93.1 | 26.7 |
| 33 | -13.3 | -5.2 | 22.1 | 97.3 | 106.9 | 31.0 |
| 35 | -17.9 | -5.5 | 37.9 | 101.0 | 105.5 | 31.6 |
| 37 | -17.7 | -7.7 | 19.5 | 103.0 | 113.6 | 44.7 |
| 39 | -12.8 | 1.2 | 27.3 | 123.2 | 99.7 | 34.7 |

The mean of the last three values, over the heat of melting of 227 meV per atom, is the run's rise, which is about the share of the box that melted between those times. It misses what melted sooner, so it can be small in a hot run whose slab has gone. Its error is from the scatter between successive values, taken 1.6 times since they are correlated. The table also gives the share of each element's atoms in the slab that ended within 1.5 Å of where they began, and the share of the melt's atoms within 0.7 Å of the crystal's lattice, carried on beyond its faces, at the start and at the end. A run melts if its rise is over 6% and over twice its error. If instead no element kept 30% of its places, its slab counts as gone, by melting while it settled, provided that a colder run melted. Otherwise it has only left its places, as sliding would do too. It grows if half the melt ends on the lattice, or if the enthalpy fell by 6% and the share on the lattice rose by 10 points, since a cold melt also gives out heat by relaxing.

| T (K) | Rise (%) | O kept (%) | Ti kept (%) | Sr kept (%) | Hg kept (%) | Pb kept (%) | Melt on the lattice (%) | Verdict |
| --- | --- | --- | --- | --- | --- | --- | --- | --- |
| 1610 | -7 ± 3 | 91 | 98 | 100 | 92 | 92 | 9 to 12 | steady |
| 1810 | -2 ± 3 | 78 | 95 | 97 | 89 | 83 | 6 to 10 | steady |
| 2020 | 12 ± 5 | 51 | 73 | 72 | 61 | 58 | 3 to 4 | melts |
| 2220 | 48 ± 3 | 3 | 4 | 5 | 8 | 0 | 6 to 2 | melts |
| 2420 | 47 ± 6 | 1 | 3 | 0 | 0 | 0 | 4 to 3 | melts |
| 2620 | 16 ± 7 | 0 | 0 | 0 | 0 | 0 | 2 to 4 | melts |

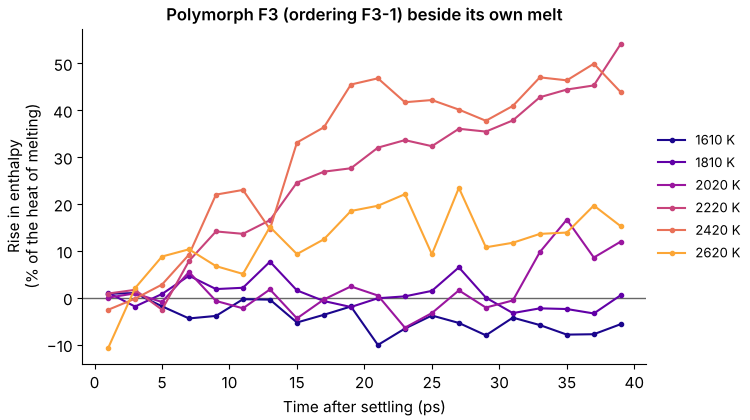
The enthalpy of a box of polymorph F3 (ordering F3-1) and its melt against time, at 6 temperatures, from each run's start and as a share of the heat of melting. A rising line is melting, and a falling one is growth or a relaxing melt. A level line is a slab that neither melts nor grows, or one that has already gone.

Beside its own melt it melted from 2020 K, and at 1810 K did not clearly melt in 40 ps. It was never seen to grow, so the melting point may be well below 2020 K, and below runs in which the slab stood. A complex crystal grows far more slowly than it melts, and a slab this thin can melt a little below the bulk. This is melting to a liquid of the same composition, and a real sample may first split into other compounds, which takes longer than any of these runs.

#### Runs at fixed temperatures

Independent runs began from the crystal at rest. Each settled for 10 ps and was measured for 20 ps at zero pressure, and then ran for 20 ps in its mean cell with a weak thermostat, so that the vibrations are undisturbed. The temperatures were chosen from the runs above. The enthalpy is measured from the crystal at rest, and errors are from five blocks.

| T set (K) | T found (K) | Enthalpy (meV/atom) | V (Å³/atom) | a (Å) | b (Å) | c (Å) | α (°) | β (°) | γ (°) |
| --- | --- | --- | --- | --- | --- | --- | --- | --- | --- |
| 300 | 301 | 77.7 ± 0.9 | 11.755 ± 0.007 | 5.474 ± 0.003 | 8.698 ± 0.007 | 11.702 ± 0.005 | 89.79 ± 0.07 | 89.94 ± 0.03 | 71.70 ± 0.04 |
| 700 | 704 | 182.0 ± 2.0 | 11.921 ± 0.005 | 5.505 ± 0.006 | 8.720 ± 0.008 | 11.780 ± 0.011 | 89.66 ± 0.04 | 89.95 ± 0.09 | 71.57 ± 0.05 |
| 1075 | 1069 | 280.2 ± 1.9 | 12.113 ± 0.008 | 5.544 ± 0.001 | 8.778 ± 0.006 | 11.805 ± 0.003 | 89.57 ± 0.12 | 89.93 ± 0.06 | 71.61 ± 0.07 |
| 1450 | 1463 | 389.1 ± 4.0 | 12.327 ± 0.012 | 5.572 ± 0.008 | 8.827 ± 0.008 | 11.899 ± 0.012 | 89.69 ± 0.10 | 89.92 ± 0.13 | 71.45 ± 0.09 |
| 1850 | 1819 | 489.3 ± 4.9 | 12.525 ± 0.017 | 5.605 ± 0.005 | 8.873 ± 0.008 | 11.940 ± 0.012 | 89.78 ± 0.07 | 89.79 ± 0.14 | 71.69 ± 0.11 |

A run that is still changing shows a drift. These are successive tenths of each measured stretch, as the enthalpy in meV per atom and V in Å³ per atom.

| Tenth | 300 K | 700 K | 1075 K | 1450 K | 1850 K |
| --- | --- | --- | --- | --- | --- |
| 1 | 81.1, 11.762 | 176.8, 11.897 | 281.2, 12.088 | 396.0, 12.313 | 475.3, 12.498 |
| 2 | 80.5, 11.781 | 177.8, 11.919 | 277.3, 12.081 | 391.8, 12.338 | 470.3, 12.454 |
| 3 | 79.1, 11.779 | 187.0, 11.930 | 284.7, 12.130 | 386.5, 12.287 | 492.1, 12.524 |
| 4 | 77.8, 11.766 | 188.3, 11.923 | 281.5, 12.130 | 380.4, 12.318 | 475.7, 12.477 |
| 5 | 76.7, 11.732 | 190.5, 11.940 | 274.6, 12.121 | 398.3, 12.350 | 498.9, 12.578 |
| 6 | 74.4, 11.746 | 180.5, 11.912 | 272.0, 12.104 | 385.5, 12.349 | 493.9, 12.525 |
| 7 | 75.1, 11.745 | 178.5, 11.904 | 281.1, 12.100 | 374.3, 12.268 | 492.4, 12.569 |
| 8 | 76.8, 11.733 | 178.6, 11.917 | 282.9, 12.139 | 379.1, 12.325 | 493.7, 12.484 |
| 9 | 76.8, 11.750 | 181.2, 11.947 | 281.0, 12.101 | 404.3, 12.360 | 504.5, 12.596 |
| 10 | 78.8, 11.758 | 180.9, 11.925 | 285.5, 12.140 | 394.7, 12.358 | 495.8, 12.543 |

Straight lines were put through the runs at 300, 700, 1075, 1450 and 1850 K. They take the two coldest runs, and further ones for as long as the framework stands, no element diffuses and the relaxed frame stays within 3 meV per atom of the coldest's (below). A line's slope is Σ (T − T̄) y / Σ (T − T̄)², where T is the temperature found and Σ (T − T̄)² = 1440761 K². With y = ln V, the volume's expansion is 60.815/1440761 = 42 ± 1 × 10⁻⁶/K. The same for a, b and c gives 16 ± 1, 14 ± 1 and 13 ± 1 × 10⁻⁶/K. With y the enthalpy in meV, the heat capacity is 391007/1440761 = 0.2714 meV/K per atom, or 3.15 ± 0.03 k. The errors are from the blocks' errors, or from the points' scatter about the line where that is larger. These are means over that range with classical nuclei, and a classical harmonic crystal has exactly 3 k.

#### Whether it survives

The last frame of each run was relaxed at 0 K, cell and all. A crystal that only vibrated returns to its starting energy, one that gathered defects ends above it, and an end below it is a lower structure or distortion that this box can hold. The framework counts as standing if the order's mean over the atoms is over 0.2 and some element's is over 0.3.

| T (K) | O order | Ti order | Sr order | Hg order | Pb order | Mean order | Relaxed energy (meV/atom) | Relaxed V (Å³/atom) | Atoms off their sites |
| --- | --- | --- | --- | --- | --- | --- | --- | --- | --- |
| 300 | 0.94 | 0.98 | 0.98 | 0.98 | 0.98 | 0.95 | -2.1 | 11.682 | 24 O |
| 700 | 0.94 | 0.96 | 0.97 | 0.96 | 0.98 | 0.95 | -3.7 | 11.670 | 24 O |
| 1075 | 0.90 | 0.94 | 0.95 | 0.93 | 0.97 | 0.92 | -4.1 | 11.679 | 24 O |
| 1450 | 0.87 | 0.92 | 0.92 | 0.91 | 0.96 | 0.89 | 0.2 | 11.674 | 27 O |
| 1850 | 0.83 | 0.90 | 0.89 | 0.87 | 0.94 | 0.85 | -3.7 | 11.670 | 27 O |

The framework stood for 50 ps at 300, 700, 1075, 1450 and 1850 K. That from 1075 K ended 4.1 meV per atom below the starting structure, with 24 atoms more than 0.7 Å from any starting site of their element, and 300, 700 and 1850 K gave a lower state too. That from 1450 K ended level with the starting structure, with 27 atoms more than 0.7 Å from any starting site of their element. No element's own diffusion was resolved while the framework stood.

#### Thermal motion

The atoms' paths were followed over the last 40 ps of each run.

The mean squared displacement of O, in Å²:

| Time (ps) | 300 K | 700 K | 1075 K | 1450 K | 1850 K |
| --- | --- | --- | --- | --- | --- |
| 0.05 | 0.043 | 0.102 | 0.155 | 0.218 | 0.279 |
| 0.10 | 0.050 | 0.119 | 0.187 | 0.272 | 0.354 |
| 0.15 | 0.046 | 0.102 | 0.170 | 0.261 | 0.349 |
| 0.25 | 0.049 | 0.106 | 0.176 | 0.276 | 0.364 |
| 0.45 | 0.050 | 0.107 | 0.182 | 0.292 | 0.371 |
| 0.75 | 0.050 | 0.105 | 0.187 | 0.296 | 0.366 |
| 1.35 | 0.055 | 0.106 | 0.201 | 0.311 | 0.369 |
| 2.30 | 0.057 | 0.107 | 0.209 | 0.315 | 0.370 |
| 4.00 | 0.061 | 0.112 | 0.220 | 0.311 | 0.374 |
| 6.00 | 0.066 | 0.116 | 0.209 | 0.307 | 0.380 |
| 8.00 | 0.067 | 0.124 | 0.214 | 0.307 | 0.378 |
| 10.00 | 0.067 | 0.131 | 0.227 | 0.303 | 0.369 |
| 12.00 | 0.075 | 0.132 | 0.220 | 0.305 | 0.373 |
| 14.00 | 0.079 | 0.139 | 0.204 | 0.325 | 0.373 |
| 16.00 | 0.074 | 0.141 | 0.232 | 0.302 | 0.384 |

The mean squared displacement of Ti, in Å²:

| Time (ps) | 300 K | 700 K | 1075 K | 1450 K | 1850 K |
| --- | --- | --- | --- | --- | --- |
| 0.05 | 0.020 | 0.048 | 0.072 | 0.100 | 0.128 |
| 0.10 | 0.030 | 0.067 | 0.101 | 0.144 | 0.187 |
| 0.15 | 0.032 | 0.066 | 0.097 | 0.141 | 0.185 |
| 0.25 | 0.029 | 0.063 | 0.097 | 0.146 | 0.191 |
| 0.45 | 0.030 | 0.060 | 0.093 | 0.140 | 0.184 |
| 0.75 | 0.027 | 0.058 | 0.088 | 0.127 | 0.166 |
| 1.35 | 0.028 | 0.057 | 0.089 | 0.130 | 0.172 |
| 2.30 | 0.028 | 0.058 | 0.089 | 0.134 | 0.174 |
| 4.00 | 0.029 | 0.059 | 0.088 | 0.136 | 0.175 |
| 6.00 | 0.030 | 0.059 | 0.086 | 0.135 | 0.168 |
| 8.00 | 0.030 | 0.059 | 0.089 | 0.135 | 0.174 |
| 10.00 | 0.032 | 0.059 | 0.088 | 0.137 | 0.180 |
| 12.00 | 0.029 | 0.057 | 0.086 | 0.134 | 0.181 |
| 14.00 | 0.030 | 0.060 | 0.087 | 0.140 | 0.163 |
| 16.00 | 0.030 | 0.060 | 0.091 | 0.136 | 0.174 |

The mean squared displacement of Sr, in Å²:

| Time (ps) | 300 K | 700 K | 1075 K | 1450 K | 1850 K |
| --- | --- | --- | --- | --- | --- |
| 0.05 | 0.019 | 0.044 | 0.065 | 0.088 | 0.112 |
| 0.10 | 0.049 | 0.114 | 0.170 | 0.233 | 0.298 |
| 0.15 | 0.057 | 0.132 | 0.199 | 0.279 | 0.362 |
| 0.25 | 0.023 | 0.050 | 0.083 | 0.132 | 0.185 |
| 0.45 | 0.041 | 0.097 | 0.146 | 0.207 | 0.270 |
| 0.75 | 0.033 | 0.077 | 0.120 | 0.173 | 0.229 |
| 1.35 | 0.035 | 0.078 | 0.121 | 0.176 | 0.228 |
| 2.30 | 0.033 | 0.079 | 0.123 | 0.169 | 0.225 |
| 4.00 | 0.034 | 0.080 | 0.120 | 0.176 | 0.235 |
| 6.00 | 0.034 | 0.076 | 0.119 | 0.173 | 0.227 |
| 8.00 | 0.034 | 0.079 | 0.121 | 0.174 | 0.222 |
| 10.00 | 0.035 | 0.075 | 0.118 | 0.174 | 0.232 |
| 12.00 | 0.034 | 0.078 | 0.120 | 0.166 | 0.230 |
| 14.00 | 0.034 | 0.078 | 0.119 | 0.176 | 0.226 |
| 16.00 | 0.034 | 0.079 | 0.123 | 0.168 | 0.224 |

The mean squared displacement of Hg, in Å²:

| Time (ps) | 300 K | 700 K | 1075 K | 1450 K | 1850 K |
| --- | --- | --- | --- | --- | --- |
| 0.05 | 0.009 | 0.022 | 0.032 | 0.046 | 0.056 |
| 0.10 | 0.030 | 0.075 | 0.112 | 0.161 | 0.197 |
| 0.15 | 0.056 | 0.143 | 0.214 | 0.309 | 0.378 |
| 0.25 | 0.093 | 0.241 | 0.370 | 0.549 | 0.672 |
| 0.45 | 0.065 | 0.139 | 0.229 | 0.394 | 0.487 |
| 0.75 | 0.046 | 0.135 | 0.212 | 0.287 | 0.364 |
| 1.35 | 0.050 | 0.117 | 0.204 | 0.304 | 0.388 |
| 2.30 | 0.059 | 0.148 | 0.234 | 0.356 | 0.421 |
| 4.00 | 0.064 | 0.144 | 0.217 | 0.365 | 0.434 |
| 6.00 | 0.063 | 0.149 | 0.211 | 0.357 | 0.419 |
| 8.00 | 0.059 | 0.139 | 0.227 | 0.357 | 0.416 |
| 10.00 | 0.058 | 0.142 | 0.217 | 0.351 | 0.405 |
| 12.00 | 0.058 | 0.150 | 0.224 | 0.339 | 0.428 |
| 14.00 | 0.061 | 0.143 | 0.231 | 0.358 | 0.467 |
| 16.00 | 0.060 | 0.143 | 0.230 | 0.337 | 0.424 |

The mean squared displacement of Pb, in Å²:

| Time (ps) | 300 K | 700 K | 1075 K | 1450 K | 1850 K |
| --- | --- | --- | --- | --- | --- |
| 0.05 | 0.009 | 0.021 | 0.031 | 0.046 | 0.055 |
| 0.10 | 0.033 | 0.074 | 0.109 | 0.161 | 0.191 |
| 0.15 | 0.062 | 0.140 | 0.207 | 0.303 | 0.360 |
| 0.25 | 0.108 | 0.235 | 0.344 | 0.499 | 0.591 |
| 0.45 | 0.060 | 0.111 | 0.160 | 0.241 | 0.300 |
| 0.75 | 0.066 | 0.153 | 0.233 | 0.334 | 0.395 |
| 1.35 | 0.067 | 0.138 | 0.213 | 0.307 | 0.374 |
| 2.30 | 0.064 | 0.126 | 0.193 | 0.294 | 0.341 |
| 4.00 | 0.069 | 0.137 | 0.193 | 0.286 | 0.343 |
| 6.00 | 0.067 | 0.130 | 0.183 | 0.315 | 0.326 |
| 8.00 | 0.067 | 0.122 | 0.209 | 0.301 | 0.309 |
| 10.00 | 0.065 | 0.127 | 0.205 | 0.278 | 0.343 |
| 12.00 | 0.068 | 0.130 | 0.195 | 0.290 | 0.361 |
| 14.00 | 0.061 | 0.132 | 0.232 | 0.292 | 0.355 |
| 16.00 | 0.063 | 0.118 | 0.174 | 0.291 | 0.290 |

U is the variance of an atom's position along one direction, for the atoms that kept to one site, with their mean position over each picosecond within 1 Å of it, and B = 8π²U is the thermal factor that diffraction would measure. Their errors are from the scatter among copies of one site, and from how far the run was off its temperature, and are doubled, since the copies don't move independently. The counts and the furthest move compare an atom's mean position in the last picosecond with that in the first, so they leave out vibration and fast turning. D is a sixth of the slope of the mean squared displacement, between a tenth and four tenths of the run. It is resolved if it's over three times its error, from resampling the atoms, and ten atoms went beyond 2 Å, or if it's over twice its error and five went beyond 6 Å. The element then diffuses if two went beyond 6 Å, and otherwise D is an upper limit. Short of that, it changes place if any atom went beyond 2 Å, and strays if over a quarter of its atoms didn't keep to one site. Otherwise it vibrates, off its site if half its atoms ended over 0.5 Å from any.

| T (K) | Element | Atoms | Kept one site | Median from a site (Å) | U (Å²) | B (Å²) | Over 2 Å | Over 6 Å | Furthest (Å) | D (cm²/s) | Verdict |
| --- | --- | --- | --- | --- | --- | --- | --- | --- | --- | --- | --- |
| 300 | O | 162 | 159 | 0.28 | 0.0121 ± 0.0007 | 0.95 ± 0.05 | 0 | 0 | 1.1 | not resolved | vibrates |
| 300 | Ti | 54 | 54 | 0.10 | 0.0048 ± 0.0001 | 0.38 ± 0.01 | 0 | 0 | 0.2 | not resolved | vibrates |
| 300 | Sr | 30 | 30 | 0.06 | 0.0058 ± 0.0002 | 0.46 ± 0.01 | 0 | 0 | 0.1 | not resolved | vibrates |
| 300 | Hg | 18 | 18 | 0.06 | 0.0099 ± 0.0008 | 0.78 ± 0.06 | 0 | 0 | 0.1 | not resolved | vibrates |
| 300 | Pb | 6 | 6 | 0.17 | 0.0109 ± 0.0013 | 0.86 ± 0.10 | 0 | 0 | 0.2 | not resolved | vibrates |
| 700 | O | 162 | 155 | 0.23 | 0.0218 ± 0.0015 | 1.72 ± 0.12 | 0 | 0 | 0.9 | not resolved | vibrates |
| 700 | Ti | 54 | 54 | 0.09 | 0.0098 ± 0.0002 | 0.77 ± 0.01 | 0 | 0 | 0.1 | not resolved | vibrates |
| 700 | Sr | 30 | 30 | 0.05 | 0.0131 ± 0.0003 | 1.03 ± 0.02 | 0 | 0 | 0.1 | not resolved | vibrates |
| 700 | Hg | 18 | 18 | 0.07 | 0.0238 ± 0.0014 | 1.88 ± 0.11 | 0 | 0 | 0.1 | not resolved | vibrates |
| 700 | Pb | 6 | 6 | 0.14 | 0.0222 ± 0.0020 | 1.75 ± 0.16 | 0 | 0 | 0.1 | not resolved | vibrates |
| 1075 | O | 162 | 154 | 0.25 | 0.0342 ± 0.0008 | 2.70 ± 0.07 | 0 | 0 | 0.3 | not resolved | vibrates |
| 1075 | Ti | 54 | 54 | 0.10 | 0.0149 ± 0.0002 | 1.18 ± 0.02 | 0 | 0 | 0.1 | not resolved | vibrates |
| 1075 | Sr | 30 | 30 | 0.06 | 0.0200 ± 0.0004 | 1.58 ± 0.03 | 0 | 0 | 0.1 | not resolved | vibrates |
| 1075 | Hg | 18 | 18 | 0.08 | 0.0374 ± 0.0015 | 2.95 ± 0.12 | 0 | 0 | 0.2 | not resolved | vibrates |
| 1075 | Pb | 6 | 6 | 0.17 | 0.0326 ± 0.0029 | 2.57 ± 0.23 | 0 | 0 | 0.2 | not resolved | vibrates |
| 1450 | O | 162 | 152 | 0.24 | 0.0497 ± 0.0009 | 3.92 ± 0.07 | 0 | 0 | 0.8 | not resolved | vibrates |
| 1450 | Ti | 54 | 54 | 0.10 | 0.0221 ± 0.0004 | 1.75 ± 0.03 | 0 | 0 | 0.2 | not resolved | vibrates |
| 1450 | Sr | 30 | 30 | 0.05 | 0.0286 ± 0.0006 | 2.26 ± 0.05 | 0 | 0 | 0.1 | not resolved | vibrates |
| 1450 | Hg | 18 | 18 | 0.09 | 0.0574 ± 0.0035 | 4.53 ± 0.27 | 0 | 0 | 0.4 | not resolved | vibrates |
| 1450 | Pb | 6 | 6 | 0.18 | 0.0479 ± 0.0021 | 3.79 ± 0.16 | 0 | 0 | 0.2 | not resolved | vibrates |
| 1850 | O | 162 | 159 | 0.24 | 0.0611 ± 0.0021 | 4.83 ± 0.17 | 0 | 0 | 0.6 | not resolved | vibrates |
| 1850 | Ti | 54 | 54 | 0.11 | 0.0289 ± 0.0010 | 2.28 ± 0.08 | 0 | 0 | 0.2 | not resolved | vibrates |
| 1850 | Sr | 30 | 30 | 0.08 | 0.0376 ± 0.0014 | 2.97 ± 0.11 | 0 | 0 | 0.1 | not resolved | vibrates |
| 1850 | Hg | 18 | 18 | 0.12 | 0.0711 ± 0.0034 | 5.62 ± 0.27 | 0 | 0 | 0.2 | not resolved | vibrates |
| 1850 | Pb | 6 | 6 | 0.19 | 0.0578 ± 0.0046 | 4.56 ± 0.36 | 0 | 0 | 0.2 | not resolved | vibrates |

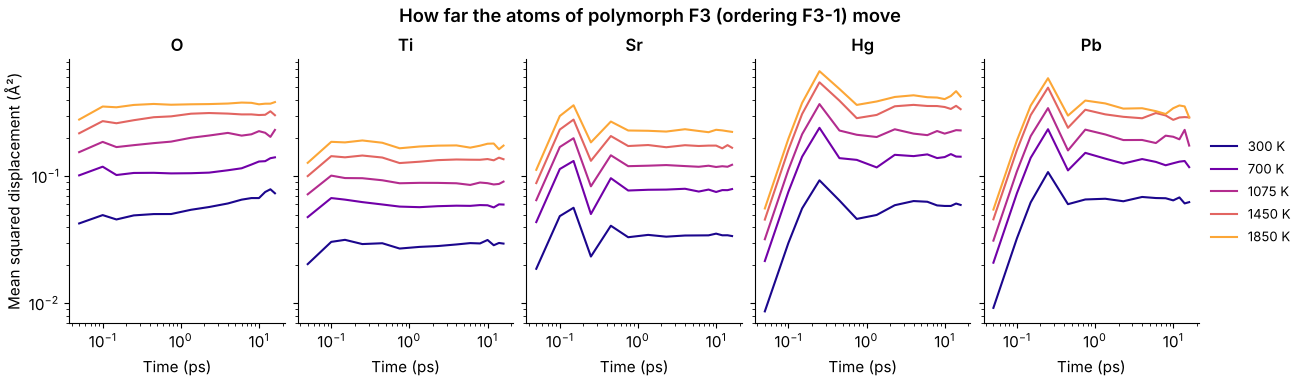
Each element's mean squared displacement against time in polymorph F3 (ordering F3-1), with no defects put in. A level line is bounded motion, such as vibration or a group's turning, and one that keeps rising is hopping, diffusion or the sliding of layers or chains.

#### Radial distributions

g(r) is the density of one element's atoms at a distance r from another's, over their mean density. It was gathered in the mean cell in steps of 0.05 Å, and is printed in steps of 0.1 Å from the first that isn't empty.

At 300 K:

| r (Å) | O–O | O–Ti | O–Sr | O–Hg | O–Pb | Ti–Ti | Ti–Sr | Ti–Hg | Ti–Pb | Sr–Sr | Sr–Hg | Sr–Pb | Hg–Hg | Hg–Pb | Pb–Pb |
| --- | --- | --- | --- | --- | --- | --- | --- | --- | --- | --- | --- | --- | --- | --- | --- |
| 1.75 | 0 | 0.52 | 0 | 0 | 0 | 0 | 0 | 0 | 0 | 0 | 0 | 0 | 0 | 0 | 0 |
| 1.85 | 0 | 6.04 | 0 | 0 | 0 | 0 | 0 | 0 | 0 | 0 | 0 | 0 | 0 | 0 | 0 |
| 1.95 | 0 | 9.49 | 0 | 0 | 0 | 0 | 0 | 0 | 0 | 0 | 0 | 0 | 0 | 0 | 0 |
| 2.05 | 0 | 6.12 | 0 | 0.07 | 0 | 0 | 0 | 0 | 0 | 0 | 0 | 0 | 0 | 0 | 0 |
| 2.15 | 0 | 1.75 | 0 | 0.96 | 0.01 | 0 | 0 | 0 | 0 | 0 | 0 | 0 | 0 | 0 | 0 |
| 2.25 | 0 | 0.25 | 0 | 2.89 | 0.10 | 0 | 0 | 0 | 0 | 0 | 0 | 0 | 0 | 0 | 0 |
| 2.35 | 0 | 0.01 | 0.20 | 2.81 | 0.91 | 0 | 0 | 0 | 0 | 0 | 0 | 0 | 0 | 0 | 0 |
| 2.45 | 0.02 | 0 | 1.65 | 2.15 | 2.49 | 0 | 0 | 0 | 0 | 0 | 0 | 0 | 0 | 0 | 0 |
| 2.55 | 0.50 | 0 | 4.38 | 2.04 | 3.68 | 0 | 0 | 0 | 0 | 0 | 0 | 0 | 0 | 0 | 0 |
| 2.65 | 3.13 | 0 | 5.80 | 1.91 | 4.05 | 0 | 0 | 0 | 0 | 0 | 0 | 0 | 0 | 0 | 0 |
| 2.75 | 6.11 | 0 | 5.18 | 2.09 | 4.29 | 0 | 0 | 0 | 0 | 0 | 0 | 0 | 0 | 0 | 0 |
| 2.85 | 4.43 | 0 | 3.70 | 2.60 | 3.21 | 0 | 0 | 0 | 0 | 0 | 0 | 0 | 0 | 0 | 0 |
| 2.95 | 1.61 | 0 | 2.19 | 2.69 | 2.32 | 0 | 0 | 0.01 | 0 | 0 | 0 | 0 | 0 | 0 | 0 |
| 3.05 | 0.42 | 0 | 1.02 | 2.34 | 1.72 | 0 | 0.01 | 0.18 | 0.13 | 0 | 0 | 0 | 0 | 0 | 0 |
| 3.15 | 0.21 | 0 | 0.43 | 1.54 | 0.91 | 0 | 0.79 | 2.20 | 1.21 | 0 | 0 | 0 | 0 | 0 | 0 |
| 3.25 | 0.21 | 0 | 0.24 | 0.80 | 0.54 | 0 | 6.52 | 7.89 | 6.92 | 0 | 0 | 0 | 0 | 0 | 0 |
| 3.35 | 0.28 | 0 | 0.14 | 0.42 | 0.29 | 0 | 13.81 | 11.88 | 11.52 | 0 | 0 | 0 | 0 | 0 | 0 |
| 3.45 | 0.34 | 0 | 0.04 | 0.14 | 0.10 | 0 | 9.40 | 8.10 | 8.98 | 0 | 0.01 | 0 | 0.08 | 0.12 | 0 |
| 3.55 | 0.35 | 0 | 0.01 | 0.03 | 0.01 | 0.01 | 2.14 | 2.56 | 3.33 | 0.11 | 0.09 | 0.04 | 0.39 | 0.85 | 0 |
| 3.65 | 0.34 | 0.01 | 0 | 0 | 0.01 | 0.20 | 0.25 | 0.37 | 0.63 | 0.79 | 0.64 | 0.69 | 2.07 | 2.45 | 0 |
| 3.75 | 0.44 | 0.08 | 0 | 0 | 0 | 2.77 | 0.01 | 0.03 | 0.07 | 3.95 | 2.24 | 2.41 | 4.84 | 6.20 | 0 |
| 3.85 | 0.99 | 0.36 | 0 | 0 | 0 | 7.61 | 0 | 0 | 0.01 | 8.09 | 3.95 | 4.39 | 6.79 | 8.67 | 0 |
| 3.95 | 1.33 | 0.96 | 0 | 0 | 0 | 6.19 | 0 | 0 | 0 | 6.55 | 3.55 | 4.95 | 5.96 | 6.03 | 0 |
| 4.05 | 0.75 | 1.67 | 0 | 0 | 0 | 1.60 | 0 | 0 | 0 | 2.41 | 1.77 | 2.93 | 3.11 | 2.72 | 0 |
| 4.15 | 0.49 | 2.56 | 0 | 0 | 0.02 | 0.18 | 0 | 0 | 0 | 0.39 | 0.53 | 0.89 | 1.14 | 1.04 | 0 |
| 4.25 | 0.57 | 3.12 | 0 | 0.06 | 0.10 | 0.01 | 0 | 0 | 0 | 0.04 | 0.15 | 0.17 | 0.38 | 0.15 | 0 |
| 4.35 | 0.77 | 3.37 | 0.05 | 0.30 | 0.41 | 0 | 0 | 0 | 0 | 0 | 0.02 | 0.01 | 0.07 | 0.05 | 0 |
| 4.45 | 1.11 | 3.13 | 0.38 | 1.01 | 1.02 | 0 | 0 | 0 | 0 | 0 | 0 | 0 | 0 | 0 | 0 |
| 4.55 | 1.42 | 2.26 | 1.51 | 2.20 | 1.71 | 0 | 0 | 0 | 0 | 0 | 0 | 0 | 0 | 0 | 0 |
| 4.65 | 1.60 | 1.34 | 3.44 | 3.30 | 2.50 | 0 | 0 | 0 | 0 | 0 | 0 | 0 | 0 | 0 | 0 |
| 4.75 | 1.60 | 0.64 | 4.54 | 3.46 | 3.25 | 0 | 0 | 0 | 0 | 0 | 0 | 0 | 0 | 0 | 0 |
| 4.85 | 1.43 | 0.27 | 3.63 | 2.72 | 3.43 | 0 | 0 | 0 | 0 | 0 | 0 | 0 | 0 | 0 | 0 |
| 4.95 | 1.13 | 0.08 | 1.90 | 1.77 | 2.30 | 0 | 0 | 0 | 0 | 0 | 0 | 0 | 0.01 | 0 | 0 |
| 5.05 | 0.86 | 0.02 | 0.71 | 1.06 | 1.16 | 0 | 0 | 0 | 0 | 0.01 | 0.01 | 0.02 | 0.05 | 0.07 | 0.22 |
| 5.15 | 0.72 | 0.05 | 0.22 | 0.48 | 0.44 | 0.05 | 0 | 0 | 0 | 0.08 | 0.10 | 0.12 | 0.55 | 0.30 | 0.84 |
| 5.25 | 0.82 | 0.15 | 0.05 | 0.15 | 0.10 | 0.47 | 0 | 0 | 0 | 0.84 | 0.61 | 0.81 | 1.65 | 1.42 | 2.55 |
| 5.35 | 1.16 | 0.29 | 0.02 | 0.05 | 0.05 | 2.65 | 0 | 0 | 0 | 3.46 | 2.25 | 2.43 | 4.13 | 3.18 | 5.18 |
| 5.45 | 1.53 | 0.46 | 0.03 | 0.06 | 0.10 | 6.41 | 0 | 0 | 0 | 7.08 | 4.32 | 4.54 | 6.32 | 4.72 | 7.17 |
| 5.55 | 1.46 | 0.87 | 0.11 | 0.15 | 0.20 | 6.04 | 0 | 0 | 0 | 6.00 | 4.88 | 4.71 | 5.59 | 4.45 | 7.29 |
| 5.65 | 1.09 | 1.68 | 0.26 | 0.27 | 0.41 | 2.47 | 0 | 0 | 0 | 2.20 | 3.24 | 2.83 | 2.65 | 3.14 | 3.60 |
| 5.75 | 0.84 | 2.63 | 0.49 | 0.50 | 0.59 | 0.42 | 0 | 0 | 0 | 0.44 | 1.02 | 0.97 | 0.67 | 1.08 | 0.76 |

At 700 K:

| r (Å) | O–O | O–Ti | O–Sr | O–Hg | O–Pb | Ti–Ti | Ti–Sr | Ti–Hg | Ti–Pb | Sr–Sr | Sr–Hg | Sr–Pb | Hg–Hg | Hg–Pb | Pb–Pb |
| --- | --- | --- | --- | --- | --- | --- | --- | --- | --- | --- | --- | --- | --- | --- | --- |
| 1.65 | 0 | 0.03 | 0 | 0 | 0 | 0 | 0 | 0 | 0 | 0 | 0 | 0 | 0 | 0 | 0 |
| 1.75 | 0 | 1.37 | 0 | 0 | 0 | 0 | 0 | 0 | 0 | 0 | 0 | 0 | 0 | 0 | 0 |
| 1.85 | 0 | 6.07 | 0 | 0 | 0 | 0 | 0 | 0 | 0 | 0 | 0 | 0 | 0 | 0 | 0 |
| 1.95 | 0 | 7.94 | 0 | 0 | 0 | 0 | 0 | 0 | 0 | 0 | 0 | 0 | 0 | 0 | 0 |
| 2.05 | 0 | 5.52 | 0 | 0.26 | 0 | 0 | 0 | 0 | 0 | 0 | 0 | 0 | 0 | 0 | 0 |
| 2.15 | 0 | 2.53 | 0.01 | 1.41 | 0.08 | 0 | 0 | 0 | 0 | 0 | 0 | 0 | 0 | 0 | 0 |
| 2.25 | 0 | 0.71 | 0.04 | 2.45 | 0.36 | 0 | 0 | 0 | 0 | 0 | 0 | 0 | 0 | 0 | 0 |
| 2.35 | 0.02 | 0.17 | 0.47 | 2.38 | 1.25 | 0 | 0 | 0 | 0 | 0 | 0 | 0 | 0 | 0 | 0 |
| 2.45 | 0.21 | 0.03 | 1.77 | 2.23 | 2.28 | 0 | 0 | 0 | 0 | 0 | 0 | 0 | 0 | 0 | 0 |
| 2.55 | 1.24 | 0 | 3.69 | 1.98 | 3.25 | 0 | 0 | 0 | 0 | 0 | 0 | 0 | 0 | 0 | 0 |
| 2.65 | 3.14 | 0 | 5.23 | 2.26 | 3.61 | 0 | 0 | 0 | 0 | 0 | 0 | 0 | 0 | 0 | 0 |
| 2.75 | 4.52 | 0 | 5.01 | 2.36 | 3.86 | 0 | 0 | 0 | 0 | 0 | 0 | 0 | 0 | 0 | 0 |
| 2.85 | 3.82 | 0 | 3.93 | 2.36 | 3.05 | 0 | 0 | 0.02 | 0 | 0 | 0 | 0 | 0 | 0 | 0 |
| 2.95 | 2.15 | 0 | 2.45 | 2.34 | 2.62 | 0 | 0.03 | 0.18 | 0.07 | 0 | 0 | 0 | 0 | 0 | 0 |
| 3.05 | 0.91 | 0 | 1.47 | 1.92 | 2.04 | 0 | 0.27 | 0.99 | 0.49 | 0 | 0 | 0 | 0 | 0 | 0 |
| 3.15 | 0.35 | 0 | 0.64 | 1.41 | 1.29 | 0 | 2.03 | 3.52 | 3.05 | 0 | 0 | 0 | 0 | 0 | 0 |
| 3.25 | 0.23 | 0 | 0.25 | 1.08 | 0.54 | 0 | 6.30 | 6.24 | 5.99 | 0 | 0.01 | 0 | 0.15 | 0 | 0 |
| 3.35 | 0.26 | 0 | 0.10 | 0.68 | 0.33 | 0 | 10.14 | 8.49 | 8.64 | 0 | 0.02 | 0 | 0.25 | 0.17 | 0 |
| 3.45 | 0.31 | 0 | 0.03 | 0.34 | 0.13 | 0 | 8.54 | 7.14 | 7.25 | 0.06 | 0.15 | 0.07 | 0.45 | 0.56 | 0 |
| 3.55 | 0.35 | 0 | 0.01 | 0.13 | 0.06 | 0.04 | 4.22 | 4.26 | 4.65 | 0.43 | 0.37 | 0.41 | 1.60 | 1.42 | 0 |
| 3.65 | 0.39 | 0.03 | 0 | 0.02 | 0.01 | 0.51 | 1.32 | 1.75 | 2.05 | 1.56 | 1.12 | 1.15 | 2.87 | 3.05 | 0 |
| 3.75 | 0.63 | 0.11 | 0 | 0.01 | 0 | 2.69 | 0.24 | 0.55 | 0.66 | 3.60 | 2.13 | 2.39 | 4.06 | 4.38 | 0 |
| 3.85 | 1.03 | 0.37 | 0 | 0 | 0 | 5.97 | 0.03 | 0.15 | 0.15 | 5.59 | 2.56 | 3.40 | 4.95 | 5.02 | 0 |
| 3.95 | 1.21 | 0.83 | 0 | 0 | 0 | 5.87 | 0 | 0.02 | 0.01 | 5.47 | 2.64 | 4.05 | 4.32 | 5.14 | 0 |
| 4.05 | 0.94 | 1.50 | 0 | 0.01 | 0.01 | 2.69 | 0 | 0 | 0 | 3.76 | 2.16 | 2.57 | 2.93 | 4.26 | 0 |
| 4.15 | 0.59 | 2.30 | 0.01 | 0.06 | 0.08 | 0.74 | 0 | 0 | 0 | 1.40 | 1.16 | 1.68 | 1.88 | 2.51 | 0 |
| 4.25 | 0.51 | 3.06 | 0.05 | 0.19 | 0.20 | 0.13 | 0 | 0 | 0 | 0.44 | 0.54 | 0.63 | 1.05 | 0.89 | 0 |
| 4.35 | 0.65 | 3.37 | 0.17 | 0.46 | 0.53 | 0.01 | 0 | 0 | 0 | 0.10 | 0.12 | 0.23 | 0.54 | 0.45 | 0 |
| 4.45 | 0.91 | 3.14 | 0.61 | 1.16 | 0.98 | 0 | 0 | 0 | 0 | 0.02 | 0.03 | 0.04 | 0.14 | 0.24 | 0 |
| 4.55 | 1.25 | 2.35 | 1.49 | 1.88 | 1.58 | 0 | 0 | 0 | 0 | 0 | 0.01 | 0.01 | 0.05 | 0.02 | 0 |
| 4.65 | 1.53 | 1.52 | 2.81 | 2.59 | 2.47 | 0 | 0 | 0 | 0 | 0 | 0 | 0 | 0.01 | 0.04 | 0 |
| 4.75 | 1.59 | 0.83 | 3.70 | 2.94 | 2.82 | 0 | 0 | 0 | 0 | 0 | 0 | 0 | 0 | 0.04 | 0 |
| 4.85 | 1.45 | 0.37 | 3.49 | 2.74 | 2.83 | 0 | 0 | 0 | 0 | 0 | 0.01 | 0 | 0.01 | 0 | 0 |
| 4.95 | 1.20 | 0.15 | 2.32 | 2.06 | 2.13 | 0 | 0 | 0 | 0 | 0 | 0.03 | 0.06 | 0.10 | 0.13 | 0 |
| 5.05 | 0.93 | 0.05 | 1.23 | 1.35 | 1.59 | 0.02 | 0 | 0 | 0 | 0.08 | 0.14 | 0.20 | 0.26 | 0.54 | 0.11 |
| 5.15 | 0.77 | 0.07 | 0.46 | 0.75 | 0.80 | 0.14 | 0 | 0 | 0 | 0.43 | 0.49 | 0.45 | 1.00 | 0.93 | 1.71 |
| 5.25 | 0.89 | 0.14 | 0.16 | 0.31 | 0.36 | 0.87 | 0 | 0 | 0 | 1.43 | 1.19 | 1.27 | 1.66 | 1.75 | 1.95 |
| 5.35 | 1.16 | 0.28 | 0.05 | 0.15 | 0.14 | 2.50 | 0 | 0 | 0 | 3.16 | 2.17 | 2.20 | 3.24 | 2.76 | 4.27 |
| 5.45 | 1.38 | 0.45 | 0.04 | 0.10 | 0.12 | 4.64 | 0 | 0 | 0 | 4.72 | 3.12 | 2.98 | 4.43 | 3.65 | 7.18 |
| 5.55 | 1.34 | 0.78 | 0.10 | 0.19 | 0.19 | 5.22 | 0 | 0 | 0 | 4.91 | 3.24 | 3.42 | 4.22 | 2.91 | 4.81 |
| 5.65 | 1.17 | 1.44 | 0.23 | 0.29 | 0.33 | 3.45 | 0 | 0 | 0 | 3.22 | 2.92 | 3.09 | 3.14 | 3.09 | 4.10 |
| 5.75 | 0.95 | 2.28 | 0.45 | 0.48 | 0.49 | 1.43 | 0 | 0 | 0 | 1.59 | 1.96 | 1.81 | 2.14 | 1.62 | 2.50 |

At 1075 K:

| r (Å) | O–O | O–Ti | O–Sr | O–Hg | O–Pb | Ti–Ti | Ti–Sr | Ti–Hg | Ti–Pb | Sr–Sr | Sr–Hg | Sr–Pb | Hg–Hg | Hg–Pb | Pb–Pb |
| --- | --- | --- | --- | --- | --- | --- | --- | --- | --- | --- | --- | --- | --- | --- | --- |
| 1.65 | 0 | 0.13 | 0 | 0 | 0 | 0 | 0 | 0 | 0 | 0 | 0 | 0 | 0 | 0 | 0 |
| 1.75 | 0 | 2.10 | 0 | 0 | 0 | 0 | 0 | 0 | 0 | 0 | 0 | 0 | 0 | 0 | 0 |
| 1.85 | 0 | 5.74 | 0 | 0 | 0 | 0 | 0 | 0 | 0 | 0 | 0 | 0 | 0 | 0 | 0 |
| 1.95 | 0 | 6.82 | 0 | 0.01 | 0 | 0 | 0 | 0 | 0 | 0 | 0 | 0 | 0 | 0 | 0 |
| 2.05 | 0 | 5.18 | 0 | 0.41 | 0 | 0 | 0 | 0 | 0 | 0 | 0 | 0 | 0 | 0 | 0 |
| 2.15 | 0 | 2.82 | 0.02 | 1.15 | 0.08 | 0 | 0 | 0 | 0 | 0 | 0 | 0 | 0 | 0 | 0 |
| 2.25 | 0 | 1.23 | 0.13 | 2.14 | 0.64 | 0 | 0 | 0 | 0 | 0 | 0 | 0 | 0 | 0 | 0 |
| 2.35 | 0.05 | 0.39 | 0.80 | 2.35 | 1.45 | 0 | 0 | 0 | 0 | 0 | 0 | 0 | 0 | 0 | 0 |
| 2.45 | 0.38 | 0.10 | 2.27 | 2.35 | 2.25 | 0 | 0 | 0 | 0 | 0 | 0 | 0 | 0 | 0 | 0 |
| 2.55 | 1.38 | 0.03 | 3.60 | 2.34 | 3.10 | 0 | 0 | 0.01 | 0 | 0 | 0 | 0 | 0 | 0 | 0 |
| 2.65 | 2.89 | 0 | 4.40 | 2.41 | 3.40 | 0 | 0 | 0 | 0 | 0 | 0 | 0 | 0 | 0 | 0 |
| 2.75 | 3.93 | 0 | 4.24 | 2.34 | 3.16 | 0 | 0 | 0.01 | 0 | 0 | 0 | 0 | 0 | 0 | 0 |
| 2.85 | 3.56 | 0 | 3.66 | 2.16 | 3.15 | 0 | 0.01 | 0.10 | 0.02 | 0 | 0 | 0 | 0 | 0 | 0 |
| 2.95 | 2.39 | 0 | 2.63 | 2.15 | 2.50 | 0 | 0.06 | 0.56 | 0.22 | 0 | 0 | 0 | 0 | 0 | 0 |
| 3.05 | 1.22 | 0 | 1.74 | 1.80 | 2.04 | 0 | 0.60 | 1.52 | 0.88 | 0 | 0 | 0 | 0 | 0 | 0 |
| 3.15 | 0.57 | 0 | 0.98 | 1.51 | 1.33 | 0 | 2.40 | 3.63 | 3.03 | 0 | 0 | 0 | 0.03 | 0 | 0 |
| 3.25 | 0.29 | 0 | 0.48 | 1.11 | 0.92 | 0 | 5.93 | 5.52 | 5.28 | 0 | 0.03 | 0.03 | 0.34 | 0.09 | 0 |
| 3.35 | 0.26 | 0 | 0.21 | 0.71 | 0.50 | 0 | 8.20 | 6.81 | 7.33 | 0.03 | 0.13 | 0.05 | 0.57 | 0.30 | 0 |
| 3.45 | 0.28 | 0 | 0.09 | 0.43 | 0.21 | 0.01 | 7.60 | 6.32 | 6.57 | 0.20 | 0.25 | 0.27 | 1.07 | 1.05 | 0 |
| 3.55 | 0.36 | 0.02 | 0.03 | 0.23 | 0.13 | 0.11 | 5.14 | 4.51 | 5.18 | 0.81 | 0.65 | 0.78 | 1.71 | 1.56 | 0 |
| 3.65 | 0.42 | 0.05 | 0.01 | 0.12 | 0.05 | 0.82 | 2.36 | 2.68 | 2.82 | 1.77 | 1.23 | 1.24 | 2.05 | 2.71 | 0 |
| 3.75 | 0.59 | 0.15 | 0 | 0.03 | 0.01 | 2.60 | 0.78 | 1.09 | 1.17 | 3.31 | 1.75 | 1.99 | 3.76 | 3.97 | 0 |
| 3.85 | 0.90 | 0.37 | 0 | 0.01 | 0.01 | 4.79 | 0.18 | 0.48 | 0.54 | 4.25 | 2.14 | 2.81 | 3.66 | 4.79 | 0 |
| 3.95 | 1.08 | 0.76 | 0 | 0.01 | 0.01 | 5.13 | 0.04 | 0.21 | 0.05 | 4.83 | 2.33 | 3.45 | 3.27 | 3.52 | 0 |
| 4.05 | 0.95 | 1.40 | 0 | 0.03 | 0.02 | 3.33 | 0 | 0.06 | 0.05 | 3.50 | 1.84 | 2.31 | 3.31 | 3.91 | 0 |
| 4.15 | 0.72 | 2.16 | 0.02 | 0.10 | 0.07 | 1.38 | 0 | 0.02 | 0.01 | 2.26 | 1.30 | 1.90 | 2.35 | 2.86 | 0 |
| 4.25 | 0.63 | 2.83 | 0.06 | 0.26 | 0.25 | 0.45 | 0 | 0 | 0 | 1.07 | 0.85 | 1.20 | 1.44 | 1.63 | 0 |
| 4.35 | 0.71 | 3.13 | 0.23 | 0.56 | 0.52 | 0.12 | 0 | 0 | 0 | 0.42 | 0.40 | 0.43 | 0.95 | 1.09 | 0 |
| 4.45 | 0.89 | 3.04 | 0.69 | 1.07 | 1.00 | 0.01 | 0 | 0 | 0 | 0.05 | 0.18 | 0.26 | 0.49 | 0.49 | 0 |
| 4.55 | 1.17 | 2.47 | 1.41 | 1.68 | 1.57 | 0.01 | 0 | 0 | 0 | 0.02 | 0.05 | 0.03 | 0.22 | 0.23 | 0 |
| 4.65 | 1.36 | 1.75 | 2.47 | 2.35 | 2.17 | 0 | 0 | 0 | 0 | 0.01 | 0.02 | 0 | 0.09 | 0.02 | 0 |
| 4.75 | 1.52 | 1.02 | 3.19 | 2.63 | 2.56 | 0 | 0 | 0 | 0 | 0.01 | 0.02 | 0.03 | 0.04 | 0.09 | 0 |
| 4.85 | 1.45 | 0.55 | 3.18 | 2.50 | 2.50 | 0 | 0 | 0 | 0 | 0 | 0.05 | 0.02 | 0.09 | 0.06 | 0 |
| 4.95 | 1.27 | 0.25 | 2.54 | 2.08 | 2.23 | 0.01 | 0 | 0 | 0 | 0.04 | 0.14 | 0.09 | 0.20 | 0.25 | 0.35 |
| 5.05 | 1.07 | 0.13 | 1.57 | 1.51 | 1.69 | 0.05 | 0 | 0 | 0 | 0.16 | 0.25 | 0.26 | 0.62 | 0.47 | 0.57 |
| 5.15 | 0.92 | 0.09 | 0.78 | 0.98 | 1.04 | 0.27 | 0 | 0 | 0 | 0.54 | 0.68 | 0.54 | 1.08 | 0.94 | 1.09 |
| 5.25 | 0.91 | 0.13 | 0.35 | 0.57 | 0.62 | 0.92 | 0 | 0 | 0 | 1.37 | 1.24 | 1.38 | 1.79 | 1.84 | 2.20 |
| 5.35 | 1.08 | 0.23 | 0.13 | 0.31 | 0.30 | 2.21 | 0 | 0 | 0 | 2.60 | 2.00 | 2.08 | 2.53 | 2.16 | 2.73 |
| 5.45 | 1.21 | 0.44 | 0.08 | 0.20 | 0.19 | 3.70 | 0 | 0 | 0 | 3.72 | 2.48 | 2.63 | 3.26 | 2.97 | 3.99 |
| 5.55 | 1.24 | 0.81 | 0.13 | 0.20 | 0.21 | 4.49 | 0 | 0 | 0 | 4.30 | 2.90 | 3.00 | 3.09 | 3.15 | 6.30 |
| 5.65 | 1.15 | 1.38 | 0.23 | 0.29 | 0.32 | 3.66 | 0 | 0 | 0 | 3.52 | 2.52 | 2.62 | 3.40 | 2.52 | 4.53 |
| 5.75 | 0.99 | 1.99 | 0.44 | 0.47 | 0.46 | 2.26 | 0 | 0.02 | 0.01 | 2.29 | 1.92 | 1.93 | 2.68 | 2.00 | 3.42 |
| 5.85 | 0.92 | 2.36 | 0.69 | 0.69 | 0.69 | 0.86 | 0.01 | 0.08 | 0.05 | 1.23 | 1.33 | 1.32 | 1.54 | 1.11 | 1.60 |

At 1450 K:

| r (Å) | O–O | O–Ti | O–Sr | O–Hg | O–Pb | Ti–Ti | Ti–Sr | Ti–Hg | Ti–Pb | Sr–Sr | Sr–Hg | Sr–Pb | Hg–Hg | Hg–Pb | Pb–Pb |
| --- | --- | --- | --- | --- | --- | --- | --- | --- | --- | --- | --- | --- | --- | --- | --- |
| 1.65 | 0 | 0.37 | 0 | 0 | 0 | 0 | 0 | 0 | 0 | 0 | 0 | 0 | 0 | 0 | 0 |
| 1.75 | 0 | 2.62 | 0 | 0 | 0 | 0 | 0 | 0 | 0 | 0 | 0 | 0 | 0 | 0 | 0 |
| 1.85 | 0 | 5.48 | 0 | 0 | 0 | 0 | 0 | 0 | 0 | 0 | 0 | 0 | 0 | 0 | 0 |
| 1.95 | 0 | 6.09 | 0 | 0.08 | 0 | 0 | 0 | 0 | 0 | 0 | 0 | 0 | 0 | 0 | 0 |
| 2.05 | 0 | 4.65 | 0.01 | 0.56 | 0.06 | 0 | 0 | 0 | 0 | 0 | 0 | 0 | 0 | 0 | 0 |
| 2.15 | 0 | 2.81 | 0.06 | 1.16 | 0.37 | 0 | 0 | 0 | 0 | 0 | 0 | 0 | 0 | 0 | 0 |
| 2.25 | 0.02 | 1.53 | 0.37 | 1.81 | 0.83 | 0 | 0 | 0 | 0 | 0 | 0 | 0 | 0 | 0 | 0 |
| 2.35 | 0.14 | 0.73 | 1.10 | 2.32 | 1.76 | 0 | 0 | 0 | 0 | 0 | 0 | 0 | 0 | 0 | 0 |
| 2.45 | 0.56 | 0.30 | 2.32 | 2.27 | 2.18 | 0 | 0 | 0 | 0 | 0 | 0 | 0 | 0 | 0 | 0 |
| 2.55 | 1.47 | 0.10 | 3.45 | 2.43 | 2.80 | 0 | 0 | 0 | 0 | 0 | 0 | 0 | 0 | 0 | 0 |
| 2.65 | 2.66 | 0.05 | 3.95 | 2.30 | 3.17 | 0 | 0 | 0.02 | 0 | 0 | 0 | 0 | 0 | 0 | 0 |
| 2.75 | 3.41 | 0.01 | 3.88 | 2.39 | 2.99 | 0 | 0 | 0.07 | 0.02 | 0 | 0 | 0 | 0 | 0 | 0 |
| 2.85 | 3.27 | 0.01 | 3.25 | 2.19 | 2.87 | 0 | 0.03 | 0.29 | 0.06 | 0 | 0 | 0 | 0 | 0.06 | 0 |
| 2.95 | 2.38 | 0 | 2.60 | 1.97 | 2.44 | 0 | 0.19 | 1.05 | 0.37 | 0 | 0 | 0 | 0.04 | 0 | 0 |
| 3.05 | 1.48 | 0 | 1.86 | 1.78 | 1.85 | 0 | 0.88 | 2.07 | 1.24 | 0 | 0.01 | 0 | 0.07 | 0 | 0 |
| 3.15 | 0.79 | 0 | 1.18 | 1.36 | 1.48 | 0 | 2.65 | 3.21 | 2.72 | 0 | 0.03 | 0 | 0.13 | 0.15 | 0 |
| 3.25 | 0.46 | 0 | 0.74 | 1.13 | 1.02 | 0 | 5.20 | 5.03 | 5.00 | 0.03 | 0.07 | 0.03 | 0.50 | 0.32 | 0 |
| 3.35 | 0.33 | 0 | 0.37 | 0.83 | 0.62 | 0.01 | 7.01 | 5.78 | 6.04 | 0.10 | 0.23 | 0.26 | 0.73 | 0.52 | 0 |
| 3.45 | 0.31 | 0.02 | 0.21 | 0.57 | 0.36 | 0.05 | 6.89 | 5.37 | 6.09 | 0.29 | 0.45 | 0.27 | 1.29 | 1.24 | 0 |
| 3.55 | 0.34 | 0.03 | 0.09 | 0.32 | 0.21 | 0.34 | 5.28 | 4.15 | 4.99 | 0.94 | 0.68 | 1.02 | 1.81 | 2.13 | 0 |
| 3.65 | 0.42 | 0.09 | 0.05 | 0.21 | 0.13 | 1.05 | 2.99 | 3.00 | 3.05 | 1.92 | 1.04 | 1.61 | 2.43 | 2.46 | 0 |
| 3.75 | 0.59 | 0.19 | 0.01 | 0.10 | 0.05 | 2.44 | 1.51 | 1.90 | 1.98 | 2.85 | 1.59 | 1.88 | 2.72 | 3.69 | 0 |
| 3.85 | 0.86 | 0.42 | 0.01 | 0.06 | 0.02 | 4.14 | 0.61 | 1.03 | 1.06 | 3.85 | 1.89 | 2.72 | 2.65 | 3.17 | 0 |
| 3.95 | 0.93 | 0.81 | 0 | 0.05 | 0.03 | 4.22 | 0.17 | 0.49 | 0.40 | 4.02 | 1.94 | 2.42 | 3.19 | 3.65 | 0 |
| 4.05 | 0.91 | 1.28 | 0.01 | 0.08 | 0.04 | 3.07 | 0.05 | 0.21 | 0.18 | 3.49 | 1.62 | 2.30 | 2.78 | 3.08 | 0 |
| 4.15 | 0.79 | 1.89 | 0.04 | 0.16 | 0.12 | 2.00 | 0.01 | 0.08 | 0.03 | 2.46 | 1.23 | 1.88 | 2.32 | 2.68 | 0 |
| 4.25 | 0.74 | 2.53 | 0.11 | 0.37 | 0.33 | 0.94 | 0.01 | 0.02 | 0.01 | 1.46 | 1.04 | 1.03 | 1.85 | 2.06 | 0 |
| 4.35 | 0.79 | 2.94 | 0.30 | 0.66 | 0.54 | 0.40 | 0 | 0.01 | 0 | 0.72 | 0.60 | 0.79 | 1.17 | 1.48 | 0 |
| 4.45 | 0.92 | 2.93 | 0.74 | 1.19 | 1.03 | 0.15 | 0 | 0 | 0 | 0.42 | 0.39 | 0.43 | 0.84 | 0.94 | 0 |
| 4.55 | 1.09 | 2.49 | 1.39 | 1.51 | 1.46 | 0.04 | 0 | 0 | 0 | 0.11 | 0.20 | 0.16 | 0.46 | 0.36 | 0 |
| 4.65 | 1.27 | 1.83 | 2.10 | 1.98 | 1.95 | 0.01 | 0 | 0 | 0 | 0.03 | 0.12 | 0.12 | 0.21 | 0.34 | 0.13 |
| 4.75 | 1.40 | 1.26 | 2.76 | 2.17 | 2.16 | 0 | 0 | 0 | 0 | 0.01 | 0.09 | 0.10 | 0.38 | 0.28 | 0.13 |
| 4.85 | 1.40 | 0.73 | 2.79 | 2.21 | 2.31 | 0 | 0 | 0 | 0 | 0.02 | 0.12 | 0.17 | 0.24 | 0.29 | 0.37 |
| 4.95 | 1.31 | 0.41 | 2.51 | 2.00 | 2.17 | 0.04 | 0 | 0 | 0 | 0.11 | 0.24 | 0.18 | 0.56 | 0.28 | 0.36 |
| 5.05 | 1.18 | 0.23 | 1.81 | 1.58 | 1.73 | 0.15 | 0 | 0 | 0 | 0.28 | 0.41 | 0.44 | 1.02 | 0.65 | 0.81 |
| 5.15 | 1.03 | 0.16 | 1.10 | 1.13 | 1.20 | 0.39 | 0 | 0 | 0 | 0.71 | 0.69 | 0.86 | 1.06 | 1.03 | 1.66 |
| 5.25 | 0.99 | 0.17 | 0.63 | 0.83 | 0.83 | 1.03 | 0 | 0 | 0 | 1.48 | 1.16 | 1.16 | 1.60 | 1.44 | 2.45 |
| 5.35 | 1.02 | 0.25 | 0.31 | 0.55 | 0.53 | 1.87 | 0 | 0 | 0 | 2.09 | 1.70 | 1.69 | 2.00 | 2.12 | 3.18 |
| 5.45 | 1.11 | 0.46 | 0.18 | 0.36 | 0.38 | 3.07 | 0 | 0 | 0 | 3.13 | 2.11 | 2.26 | 2.61 | 2.44 | 2.78 |
| 5.55 | 1.14 | 0.77 | 0.17 | 0.33 | 0.31 | 3.65 | 0 | 0.01 | 0 | 3.56 | 2.24 | 2.28 | 2.87 | 2.55 | 4.30 |
| 5.65 | 1.11 | 1.28 | 0.27 | 0.38 | 0.34 | 3.48 | 0 | 0.03 | 0.01 | 3.28 | 2.24 | 2.31 | 2.70 | 2.52 | 3.41 |
| 5.75 | 1.00 | 1.74 | 0.44 | 0.48 | 0.49 | 2.59 | 0.01 | 0.09 | 0.05 | 2.62 | 1.91 | 2.27 | 2.54 | 1.60 | 3.29 |
| 5.85 | 0.92 | 2.07 | 0.66 | 0.63 | 0.63 | 1.47 | 0.03 | 0.22 | 0.11 | 1.66 | 1.56 | 1.46 | 1.69 | 1.61 | 2.06 |

At 1850 K:

| r (Å) | O–O | O–Ti | O–Sr | O–Hg | O–Pb | Ti–Ti | Ti–Sr | Ti–Hg | Ti–Pb | Sr–Sr | Sr–Hg | Sr–Pb | Hg–Hg | Hg–Pb | Pb–Pb |
| --- | --- | --- | --- | --- | --- | --- | --- | --- | --- | --- | --- | --- | --- | --- | --- |
| 1.55 | 0 | 0.03 | 0 | 0 | 0 | 0 | 0 | 0 | 0 | 0 | 0 | 0 | 0 | 0 | 0 |
| 1.65 | 0 | 0.65 | 0 | 0 | 0 | 0 | 0 | 0 | 0 | 0 | 0 | 0 | 0 | 0 | 0 |
| 1.75 | 0 | 3.04 | 0 | 0 | 0 | 0 | 0 | 0 | 0 | 0 | 0 | 0 | 0 | 0 | 0 |
| 1.85 | 0 | 5.22 | 0 | 0.02 | 0 | 0 | 0 | 0 | 0 | 0 | 0 | 0 | 0 | 0 | 0 |
| 1.95 | 0 | 5.41 | 0 | 0.15 | 0 | 0 | 0 | 0 | 0 | 0 | 0 | 0 | 0 | 0 | 0 |
| 2.05 | 0 | 4.29 | 0.01 | 0.62 | 0.10 | 0 | 0 | 0 | 0 | 0 | 0 | 0 | 0 | 0 | 0 |
| 2.15 | 0 | 2.72 | 0.11 | 1.31 | 0.39 | 0 | 0 | 0 | 0 | 0 | 0 | 0 | 0 | 0 | 0 |
| 2.25 | 0.05 | 1.73 | 0.60 | 1.88 | 1.09 | 0 | 0 | 0 | 0 | 0 | 0 | 0 | 0 | 0 | 0 |
| 2.35 | 0.23 | 0.96 | 1.35 | 2.16 | 1.72 | 0 | 0 | 0 | 0 | 0 | 0 | 0 | 0 | 0 | 0 |
| 2.45 | 0.69 | 0.47 | 2.43 | 2.23 | 2.41 | 0 | 0 | 0 | 0 | 0 | 0 | 0 | 0 | 0 | 0 |
| 2.55 | 1.51 | 0.22 | 3.26 | 2.18 | 2.82 | 0 | 0 | 0.01 | 0 | 0 | 0 | 0 | 0 | 0 | 0 |
| 2.65 | 2.44 | 0.10 | 3.62 | 2.36 | 2.81 | 0 | 0 | 0.04 | 0 | 0 | 0 | 0 | 0 | 0 | 0 |
| 2.75 | 3.06 | 0.04 | 3.44 | 2.36 | 2.74 | 0 | 0 | 0.17 | 0 | 0 | 0 | 0 | 0 | 0 | 0 |
| 2.85 | 2.96 | 0.02 | 3.05 | 2.18 | 2.64 | 0 | 0.09 | 0.52 | 0.12 | 0 | 0 | 0 | 0 | 0 | 0 |
| 2.95 | 2.39 | 0 | 2.48 | 1.93 | 2.08 | 0 | 0.36 | 1.03 | 0.46 | 0 | 0 | 0 | 0.08 | 0.06 | 0 |
| 3.05 | 1.61 | 0 | 1.86 | 1.62 | 1.93 | 0 | 1.11 | 2.28 | 1.67 | 0 | 0.02 | 0 | 0.11 | 0 | 0 |
| 3.15 | 0.99 | 0 | 1.32 | 1.45 | 1.54 | 0 | 2.75 | 3.26 | 2.65 | 0.01 | 0.09 | 0.03 | 0.23 | 0.20 | 0 |
| 3.25 | 0.62 | 0 | 0.93 | 1.15 | 1.27 | 0 | 4.70 | 4.57 | 4.47 | 0.04 | 0.12 | 0.14 | 0.47 | 0.47 | 0 |
| 3.35 | 0.40 | 0.01 | 0.55 | 0.85 | 0.69 | 0.01 | 6.37 | 5.04 | 5.77 | 0.16 | 0.25 | 0.32 | 0.98 | 1.02 | 0 |
| 3.45 | 0.36 | 0.01 | 0.32 | 0.63 | 0.50 | 0.10 | 6.05 | 4.92 | 5.47 | 0.44 | 0.49 | 0.50 | 1.12 | 1.17 | 0 |
| 3.55 | 0.36 | 0.05 | 0.17 | 0.41 | 0.34 | 0.41 | 4.90 | 4.07 | 4.58 | 0.97 | 0.76 | 0.83 | 1.67 | 1.74 | 0 |
| 3.65 | 0.48 | 0.11 | 0.10 | 0.29 | 0.15 | 1.17 | 3.52 | 3.15 | 3.57 | 1.83 | 1.22 | 1.55 | 2.12 | 2.24 | 0 |
| 3.75 | 0.59 | 0.25 | 0.04 | 0.18 | 0.09 | 2.36 | 2.01 | 2.09 | 2.02 | 2.78 | 1.47 | 1.74 | 2.53 | 3.72 | 0 |
| 3.85 | 0.76 | 0.45 | 0.02 | 0.10 | 0.05 | 3.47 | 1.14 | 1.32 | 1.51 | 3.46 | 1.51 | 2.32 | 2.85 | 3.25 | 0 |
| 3.95 | 0.87 | 0.82 | 0.01 | 0.09 | 0.03 | 3.77 | 0.42 | 0.79 | 0.65 | 3.56 | 1.55 | 2.45 | 2.77 | 3.23 | 0 |
| 4.05 | 0.89 | 1.29 | 0.02 | 0.13 | 0.08 | 3.08 | 0.15 | 0.39 | 0.33 | 3.26 | 1.66 | 1.95 | 2.57 | 3.04 | 0 |
| 4.15 | 0.84 | 1.76 | 0.06 | 0.23 | 0.18 | 2.23 | 0.05 | 0.18 | 0.12 | 2.31 | 1.26 | 1.72 | 2.47 | 2.49 | 0 |
| 4.25 | 0.79 | 2.32 | 0.17 | 0.42 | 0.35 | 1.26 | 0.01 | 0.11 | 0.05 | 1.74 | 1.07 | 1.47 | 1.84 | 2.02 | 0 |
| 4.35 | 0.81 | 2.62 | 0.41 | 0.70 | 0.59 | 0.65 | 0.01 | 0.03 | 0.01 | 1.17 | 0.74 | 0.82 | 1.00 | 1.37 | 0 |
| 4.45 | 0.92 | 2.73 | 0.77 | 1.07 | 0.92 | 0.30 | 0 | 0.02 | 0 | 0.59 | 0.52 | 0.61 | 1.11 | 1.16 | 0 |
| 4.55 | 1.07 | 2.45 | 1.31 | 1.46 | 1.39 | 0.12 | 0 | 0 | 0 | 0.27 | 0.27 | 0.37 | 0.76 | 0.58 | 0 |
| 4.65 | 1.21 | 1.95 | 1.91 | 1.74 | 1.75 | 0.03 | 0 | 0 | 0 | 0.12 | 0.19 | 0.18 | 0.48 | 0.71 | 0 |
| 4.75 | 1.30 | 1.40 | 2.40 | 2.04 | 2.07 | 0.02 | 0 | 0 | 0 | 0.08 | 0.15 | 0.15 | 0.49 | 0.55 | 0 |
| 4.85 | 1.33 | 0.95 | 2.56 | 1.94 | 2.16 | 0.02 | 0 | 0 | 0 | 0.10 | 0.19 | 0.06 | 0.54 | 0.44 | 0.38 |
| 4.95 | 1.29 | 0.58 | 2.26 | 1.94 | 1.98 | 0.07 | 0 | 0 | 0 | 0.13 | 0.37 | 0.29 | 0.46 | 0.59 | 0.24 |
| 5.05 | 1.21 | 0.37 | 1.92 | 1.67 | 1.66 | 0.18 | 0 | 0 | 0 | 0.43 | 0.43 | 0.47 | 0.81 | 0.63 | 1.29 |
| 5.15 | 1.09 | 0.23 | 1.30 | 1.23 | 1.29 | 0.50 | 0 | 0 | 0 | 0.78 | 0.78 | 0.69 | 1.10 | 1.18 | 1.46 |
| 5.25 | 1.05 | 0.21 | 0.86 | 0.92 | 1.07 | 0.94 | 0 | 0 | 0 | 1.46 | 1.17 | 0.94 | 1.48 | 1.26 | 1.96 |
| 5.35 | 1.07 | 0.29 | 0.52 | 0.70 | 0.77 | 1.77 | 0 | 0 | 0 | 2.03 | 1.58 | 1.68 | 1.85 | 1.53 | 2.72 |
| 5.45 | 1.08 | 0.49 | 0.34 | 0.51 | 0.46 | 2.65 | 0 | 0.01 | 0 | 2.52 | 1.84 | 1.82 | 2.39 | 1.94 | 3.32 |
| 5.55 | 1.09 | 0.78 | 0.26 | 0.44 | 0.39 | 3.12 | 0 | 0.01 | 0 | 2.95 | 1.97 | 2.30 | 2.42 | 2.32 | 3.01 |
| 5.65 | 1.07 | 1.17 | 0.30 | 0.44 | 0.41 | 3.20 | 0 | 0.05 | 0.01 | 2.85 | 2.01 | 2.33 | 2.48 | 2.14 | 3.56 |
| 5.75 | 1.03 | 1.53 | 0.41 | 0.53 | 0.50 | 2.73 | 0.01 | 0.11 | 0.04 | 2.56 | 1.88 | 2.10 | 2.28 | 1.83 | 3.36 |
| 5.85 | 0.96 | 1.83 | 0.59 | 0.60 | 0.62 | 1.86 | 0.08 | 0.25 | 0.18 | 1.96 | 1.67 | 1.63 | 2.13 | 1.32 | 2.80 |

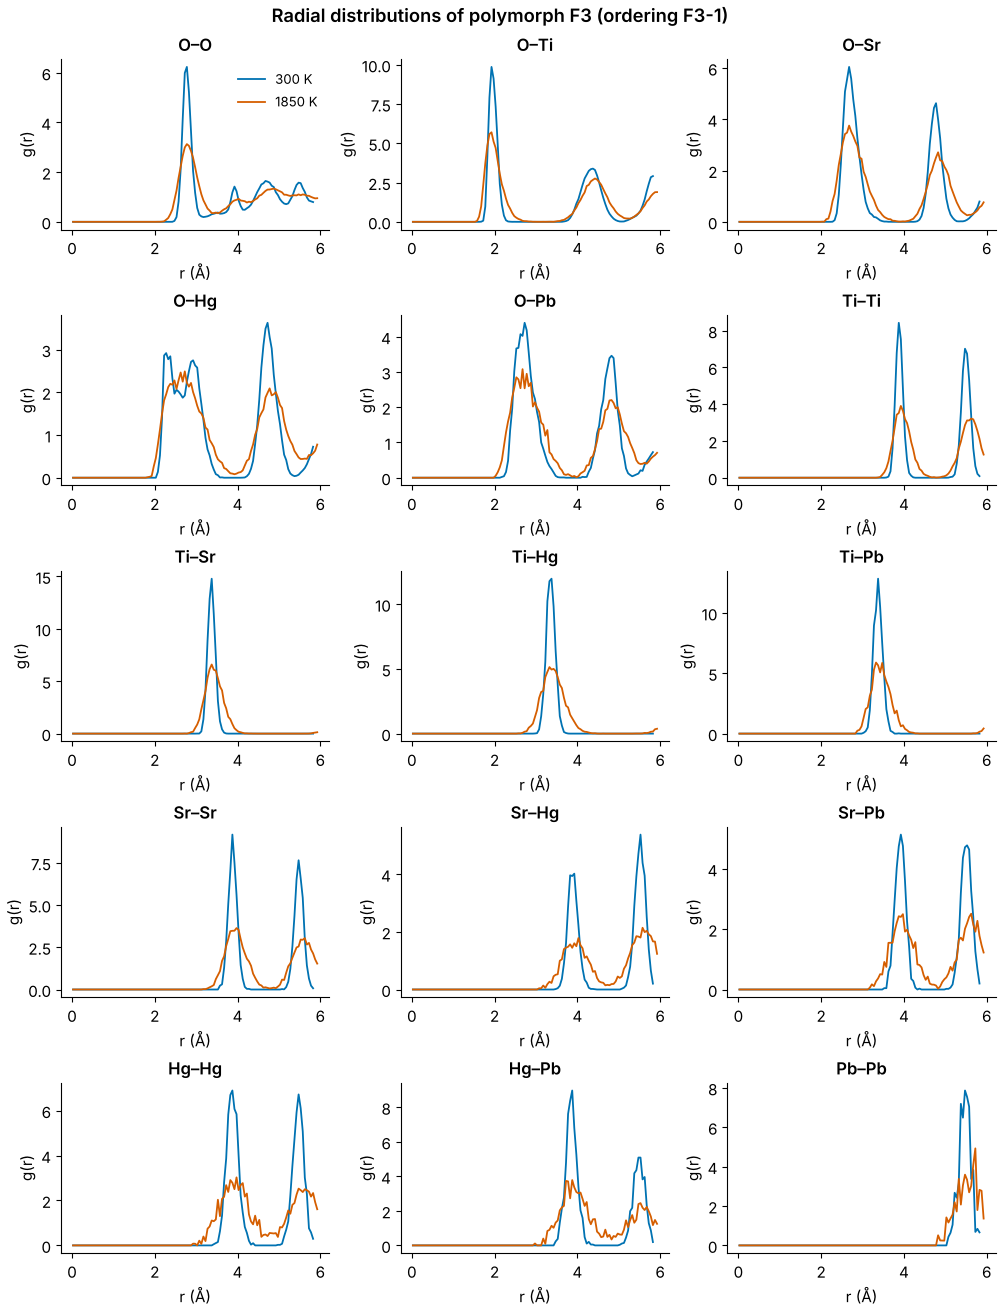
The radial distribution of each pair of elements in polymorph F3 (ordering F3-1), at 300 and 1850 K.

The number of neighbours is the integral of 4πr²ρ g(r) out to the minimum after the first peak, on the finer steps. A peak under 0.8 doesn't count, and a pair is left out unless g(r), smoothed, then falls to under 1 and under 0.6 of the peak within the range gathered.

| T (K) | Pair | Peak (Å) | Height | Minimum (Å) | Of the second round the first | Of the first round the second |
| --- | --- | --- | --- | --- | --- | --- |
| 300 | O–O | 2.78 | 6.2 | 3.25 | 8.25 | 8.25 |
| 700 | O–O | 2.78 | 4.6 | 3.30 | 8.20 | 8.20 |
| 1075 | O–O | 2.78 | 4.0 | 3.35 | 8.25 | 8.25 |
| 1450 | O–O | 2.78 | 3.5 | 3.45 | 8.41 | 8.41 |
| 1850 | O–O | 2.78 | 3.1 | 3.50 | 8.47 | 8.47 |
| 300 | O–Ti | 1.93 | 9.9 | 2.65 | 2.00 | 6.00 |
| 700 | O–Ti | 1.93 | 8.2 | 2.70 | 2.00 | 6.00 |
| 1075 | O–Ti | 1.93 | 7.1 | 3.00 | 2.00 | 6.00 |
| 1450 | O–Ti | 1.93 | 6.4 | 3.15 | 2.00 | 6.00 |
| 1850 | O–Ti | 1.93 | 5.7 | 3.15 | 2.00 | 6.00 |
| 300 | O–Sr | 2.68 | 6.0 | 3.85 | 2.22 | 12.00 |
| 700 | O–Sr | 2.68 | 5.3 | 3.95 | 2.22 | 12.00 |
| 1075 | O–Sr | 2.68 | 4.5 | 3.95 | 2.22 | 12.00 |
| 1450 | O–Sr | 2.73 | 4.1 | 3.95 | 2.22 | 12.00 |
| 1850 | O–Sr | 2.68 | 3.8 | 3.95 | 2.22 | 12.00 |
| 1075 | O–Hg | 2.62 | 2.5 | 3.90 | 1.33 | 12.00 |
| 1450 | O–Hg | 2.58 | 2.4 | 3.95 | 1.33 | 12.00 |
| 1850 | O–Hg | 2.73 | 2.5 | 3.95 | 1.33 | 12.00 |
| 300 | O–Pb | 2.73 | 4.4 | 3.85 | 0.44 | 12.00 |
| 700 | O–Pb | 2.73 | 4.0 | 3.90 | 0.44 | 12.00 |
| 1075 | O–Pb | 2.68 | 3.6 | 3.90 | 0.44 | 12.00 |
| 1450 | O–Pb | 2.62 | 3.3 | 3.90 | 0.44 | 11.99 |
| 1850 | O–Pb | 2.68 | 3.1 | 3.95 | 0.44 | 12.00 |
| 300 | Ti–Ti | 3.88 | 8.4 | 4.40 | 6.00 | 6.00 |
| 700 | Ti–Ti | 3.93 | 6.6 | 4.55 | 6.00 | 6.00 |
| 1075 | Ti–Ti | 3.93 | 5.4 | 4.70 | 6.00 | 6.00 |
| 1450 | Ti–Ti | 3.88 | 4.5 | 4.80 | 6.00 | 6.00 |
| 1850 | Ti–Ti | 3.93 | 3.9 | 4.80 | 6.00 | 6.00 |
| 300 | Ti–Sr | 3.38 | 14.8 | 3.90 | 4.44 | 8.00 |
| 700 | Ti–Sr | 3.38 | 10.1 | 4.10 | 4.44 | 8.00 |
| 1075 | Ti–Sr | 3.38 | 8.6 | 4.20 | 4.44 | 8.00 |
| 1450 | Ti–Sr | 3.38 | 7.2 | 4.55 | 4.44 | 8.00 |
| 1850 | Ti–Sr | 3.38 | 6.6 | 4.60 | 4.44 | 8.00 |
| 300 | Ti–Hg | 3.38 | 12.0 | 3.95 | 2.67 | 8.00 |
| 700 | Ti–Hg | 3.38 | 8.8 | 4.20 | 2.67 | 8.00 |
| 1075 | Ti–Hg | 3.38 | 7.3 | 4.45 | 2.67 | 8.00 |
| 1450 | Ti–Hg | 3.38 | 5.8 | 4.55 | 2.67 | 8.00 |
| 1850 | Ti–Hg | 3.33 | 5.1 | 4.80 | 2.67 | 8.00 |
| 300 | Ti–Pb | 3.38 | 12.8 | 4.05 | 0.89 | 8.00 |
| 700 | Ti–Pb | 3.38 | 9.0 | 4.10 | 0.89 | 8.00 |
| 1075 | Ti–Pb | 3.38 | 8.2 | 4.30 | 0.89 | 8.00 |
| 1450 | Ti–Pb | 3.43 | 6.4 | 4.45 | 0.89 | 8.00 |
| 1850 | Ti–Pb | 3.33 | 5.9 | 4.50 | 0.89 | 8.00 |
| 300 | Sr–Sr | 3.88 | 9.2 | 4.45 | 4.00 | 4.00 |
| 700 | Sr–Sr | 3.88 | 5.9 | 4.60 | 4.00 | 4.00 |
| 1075 | Sr–Sr | 3.98 | 5.1 | 4.80 | 4.00 | 4.00 |
| 1450 | Sr–Sr | 3.93 | 4.3 | 4.80 | 4.00 | 4.00 |
| 1850 | Sr–Sr | 3.98 | 3.6 | 4.85 | 4.01 | 4.01 |
| 300 | Sr–Hg | 3.93 | 4.0 | 4.60 | 1.40 | 2.33 |
| 700 | Sr–Hg | 3.93 | 2.9 | 4.75 | 1.40 | 2.33 |
| 1075 | Sr–Hg | 3.98 | 2.4 | 4.70 | 1.40 | 2.33 |
| 1450 | Sr–Hg | 3.93 | 2.1 | 4.80 | 1.40 | 2.34 |
| 1850 | Sr–Hg | 4.03 | 1.8 | 4.80 | 1.40 | 2.34 |
| 300 | Sr–Pb | 3.93 | 5.1 | 4.55 | 0.60 | 3.00 |
| 700 | Sr–Pb | 3.93 | 4.3 | 4.70 | 0.60 | 3.00 |
| 1075 | Sr–Pb | 3.93 | 3.8 | 4.70 | 0.60 | 3.00 |
| 1450 | Sr–Pb | 3.88 | 2.8 | 4.75 | 0.60 | 3.00 |
| 1850 | Sr–Pb | 3.98 | 2.5 | 4.85 | 0.60 | 3.02 |
| 300 | Hg–Hg | 3.88 | 6.9 | 4.55 | 2.67 | 2.67 |
| 700 | Hg–Hg | 3.83 | 5.3 | 4.80 | 2.67 | 2.67 |
| 1075 | Hg–Hg | 3.78 | 4.5 | 4.75 | 2.67 | 2.67 |
| 1450 | Hg–Hg | 3.93 | 3.5 | 4.65 | 2.60 | 2.60 |
| 1850 | Hg–Hg | 3.98 | 3.0 | 4.70 | 2.60 | 2.60 |
| 300 | Hg–Pb | 3.88 | 9.0 | 4.55 | 1.00 | 3.00 |
| 700 | Hg–Pb | 3.98 | 5.2 | 4.85 | 1.00 | 3.01 |
| 1075 | Hg–Pb | 3.83 | 5.5 | 4.70 | 1.00 | 2.99 |
| 1450 | Hg–Pb | 3.93 | 4.0 | 4.85 | 1.01 | 3.03 |
| 1850 | Hg–Pb | 3.88 | 3.8 | 4.85 | 1.02 | 3.06 |

#### Vibrational spectra

Each element's spectrum is the power of the Fourier transform of its velocities, in overlapping windows of 4 ps, with the frequencies corrected for the time step. For comparison the 810 harmonic modes of the same box were found at 0 K by finite displacements, up to 25.6 THz, and none is imaginary beyond 0.3i THz. The difference between the two is from expansion and anharmonic motion.

The spectrum of O in 1/THz, smoothed by a Gaussian of σ = 0.30 THz, up to 29.2 THz and without the empty rows:

| THz | Harmonic | 300 K | 700 K | 1075 K | 1450 K | 1850 K |
| --- | --- | --- | --- | --- | --- | --- |
| 0.25 | 0.001 | 0.000 | 0.000 | 0.001 | 0.001 | 0.001 |
| 0.75 | 0.000 | 0.002 | 0.001 | 0.001 | 0.003 | 0.003 |
| 1.25 | 0.001 | 0.004 | 0.002 | 0.003 | 0.006 | 0.007 |
| 1.75 | 0.004 | 0.007 | 0.005 | 0.007 | 0.009 | 0.010 |
| 2.25 | 0.009 | 0.011 | 0.009 | 0.011 | 0.014 | 0.015 |
| 2.75 | 0.015 | 0.016 | 0.015 | 0.017 | 0.020 | 0.023 |
| 3.25 | 0.020 | 0.020 | 0.023 | 0.025 | 0.028 | 0.028 |
| 3.75 | 0.022 | 0.024 | 0.026 | 0.030 | 0.033 | 0.034 |
| 4.25 | 0.029 | 0.028 | 0.033 | 0.039 | 0.041 | 0.042 |
| 4.75 | 0.043 | 0.037 | 0.050 | 0.051 | 0.053 | 0.054 |
| 5.25 | 0.058 | 0.050 | 0.066 | 0.063 | 0.062 | 0.063 |
| 5.75 | 0.066 | 0.063 | 0.074 | 0.070 | 0.066 | 0.066 |
| 6.25 | 0.068 | 0.071 | 0.076 | 0.070 | 0.068 | 0.067 |
| 6.75 | 0.067 | 0.076 | 0.073 | 0.070 | 0.069 | 0.068 |
| 7.25 | 0.068 | 0.079 | 0.072 | 0.071 | 0.068 | 0.069 |
| 7.75 | 0.066 | 0.077 | 0.069 | 0.069 | 0.069 | 0.070 |
| 8.25 | 0.073 | 0.073 | 0.067 | 0.069 | 0.069 | 0.070 |
| 8.75 | 0.073 | 0.070 | 0.067 | 0.069 | 0.071 | 0.071 |
| 9.25 | 0.071 | 0.070 | 0.069 | 0.070 | 0.072 | 0.072 |
| 9.75 | 0.072 | 0.070 | 0.069 | 0.072 | 0.071 | 0.072 |
| 10.25 | 0.069 | 0.069 | 0.069 | 0.069 | 0.069 | 0.069 |
| 10.75 | 0.070 | 0.067 | 0.067 | 0.066 | 0.066 | 0.067 |
| 11.25 | 0.065 | 0.065 | 0.064 | 0.064 | 0.064 | 0.067 |
| 11.75 | 0.057 | 0.059 | 0.059 | 0.064 | 0.065 | 0.068 |
| 12.25 | 0.051 | 0.055 | 0.057 | 0.062 | 0.068 | 0.068 |
| 12.75 | 0.051 | 0.054 | 0.058 | 0.064 | 0.071 | 0.068 |
| 13.25 | 0.046 | 0.058 | 0.062 | 0.068 | 0.072 | 0.067 |
| 13.75 | 0.060 | 0.067 | 0.070 | 0.073 | 0.071 | 0.067 |
| 14.25 | 0.077 | 0.081 | 0.079 | 0.074 | 0.068 | 0.062 |
| 14.75 | 0.082 | 0.091 | 0.078 | 0.070 | 0.060 | 0.053 |
| 15.25 | 0.076 | 0.082 | 0.071 | 0.058 | 0.048 | 0.044 |
| 15.75 | 0.068 | 0.068 | 0.059 | 0.046 | 0.039 | 0.036 |
| 16.25 | 0.065 | 0.051 | 0.041 | 0.035 | 0.030 | 0.030 |
| 16.75 | 0.047 | 0.030 | 0.029 | 0.026 | 0.024 | 0.024 |
| 17.25 | 0.040 | 0.016 | 0.020 | 0.019 | 0.020 | 0.020 |
| 17.75 | 0.028 | 0.010 | 0.014 | 0.015 | 0.017 | 0.018 |
| 18.25 | 0.020 | 0.007 | 0.011 | 0.013 | 0.014 | 0.016 |
| 18.75 | 0.003 | 0.005 | 0.009 | 0.011 | 0.013 | 0.015 |
| 19.25 | 0.000 | 0.004 | 0.008 | 0.010 | 0.012 | 0.013 |
| 19.75 | 0.000 | 0.004 | 0.007 | 0.010 | 0.011 | 0.013 |
| 20.25 | 0.000 | 0.004 | 0.008 | 0.010 | 0.011 | 0.013 |
| 20.75 | 0.000 | 0.005 | 0.009 | 0.010 | 0.012 | 0.013 |
| 21.25 | 0.002 | 0.007 | 0.011 | 0.012 | 0.013 | 0.015 |
| 21.75 | 0.012 | 0.010 | 0.013 | 0.014 | 0.015 | 0.016 |
| 22.25 | 0.020 | 0.015 | 0.016 | 0.016 | 0.016 | 0.016 |
| 22.75 | 0.007 | 0.020 | 0.019 | 0.020 | 0.018 | 0.018 |
| 23.25 | 0.007 | 0.024 | 0.021 | 0.021 | 0.019 | 0.019 |
| 23.75 | 0.032 | 0.030 | 0.022 | 0.021 | 0.019 | 0.017 |
| 24.25 | 0.043 | 0.032 | 0.022 | 0.020 | 0.017 | 0.015 |
| 24.75 | 0.041 | 0.026 | 0.019 | 0.016 | 0.014 | 0.012 |
| 25.25 | 0.028 | 0.015 | 0.015 | 0.011 | 0.010 | 0.010 |
| 25.75 | 0.009 | 0.007 | 0.008 | 0.008 | 0.008 | 0.008 |
| 26.25 | 0.001 | 0.003 | 0.005 | 0.005 | 0.006 | 0.006 |
| 26.75 | 0.000 | 0.002 | 0.003 | 0.004 | 0.004 | 0.005 |
| 27.25 | 0.000 | 0.001 | 0.002 | 0.003 | 0.003 | 0.004 |
| 27.75 | 0.000 | 0.001 | 0.002 | 0.002 | 0.003 | 0.003 |
| 28.25 | 0.000 | 0.001 | 0.001 | 0.002 | 0.002 | 0.002 |
| 28.75 | 0.000 | 0.000 | 0.001 | 0.001 | 0.002 | 0.002 |
| 29.25 | 0.000 | 0.000 | 0.001 | 0.001 | 0.001 | 0.002 |

The spectrum of Ti in 1/THz, smoothed by a Gaussian of σ = 0.30 THz, up to 29.2 THz and without the empty rows:

| THz | Harmonic | 300 K | 700 K | 1075 K | 1450 K | 1850 K |
| --- | --- | --- | --- | --- | --- | --- |
| 0.25 | 0.004 | 0.000 | 0.000 | 0.000 | 0.000 | 0.000 |
| 0.75 | 0.000 | 0.003 | 0.001 | 0.002 | 0.003 | 0.003 |
| 1.25 | 0.005 | 0.011 | 0.009 | 0.009 | 0.012 | 0.013 |
| 1.75 | 0.015 | 0.019 | 0.019 | 0.018 | 0.021 | 0.021 |
| 2.25 | 0.018 | 0.025 | 0.021 | 0.021 | 0.025 | 0.026 |
| 2.75 | 0.031 | 0.040 | 0.033 | 0.031 | 0.036 | 0.039 |
| 3.25 | 0.043 | 0.061 | 0.050 | 0.047 | 0.050 | 0.053 |
| 3.75 | 0.054 | 0.075 | 0.060 | 0.059 | 0.058 | 0.059 |
| 4.25 | 0.061 | 0.078 | 0.071 | 0.073 | 0.066 | 0.067 |
| 4.75 | 0.094 | 0.086 | 0.094 | 0.095 | 0.085 | 0.093 |
| 5.25 | 0.104 | 0.096 | 0.104 | 0.114 | 0.105 | 0.111 |
| 5.75 | 0.084 | 0.096 | 0.101 | 0.114 | 0.107 | 0.107 |
| 6.25 | 0.091 | 0.090 | 0.098 | 0.100 | 0.102 | 0.104 |
| 6.75 | 0.097 | 0.090 | 0.097 | 0.094 | 0.100 | 0.103 |
| 7.25 | 0.092 | 0.094 | 0.096 | 0.094 | 0.099 | 0.097 |
| 7.75 | 0.091 | 0.093 | 0.094 | 0.094 | 0.096 | 0.091 |
| 8.25 | 0.093 | 0.086 | 0.086 | 0.090 | 0.089 | 0.088 |
| 8.75 | 0.088 | 0.081 | 0.080 | 0.079 | 0.084 | 0.085 |
| 9.25 | 0.090 | 0.075 | 0.077 | 0.075 | 0.081 | 0.081 |
| 9.75 | 0.082 | 0.072 | 0.073 | 0.078 | 0.080 | 0.078 |
| 10.25 | 0.076 | 0.072 | 0.077 | 0.077 | 0.078 | 0.074 |
| 10.75 | 0.082 | 0.078 | 0.082 | 0.076 | 0.069 | 0.066 |
| 11.25 | 0.082 | 0.076 | 0.078 | 0.071 | 0.061 | 0.058 |
| 11.75 | 0.068 | 0.064 | 0.064 | 0.059 | 0.053 | 0.051 |
| 12.25 | 0.053 | 0.050 | 0.050 | 0.049 | 0.048 | 0.045 |
| 12.75 | 0.039 | 0.040 | 0.045 | 0.043 | 0.045 | 0.041 |
| 13.25 | 0.025 | 0.036 | 0.041 | 0.039 | 0.040 | 0.037 |
| 13.75 | 0.020 | 0.035 | 0.036 | 0.037 | 0.037 | 0.035 |
| 14.25 | 0.030 | 0.039 | 0.036 | 0.035 | 0.036 | 0.033 |
| 14.75 | 0.037 | 0.041 | 0.036 | 0.034 | 0.032 | 0.029 |
| 15.25 | 0.036 | 0.037 | 0.033 | 0.030 | 0.026 | 0.025 |
| 15.75 | 0.035 | 0.033 | 0.027 | 0.023 | 0.021 | 0.020 |
| 16.25 | 0.032 | 0.025 | 0.020 | 0.018 | 0.017 | 0.017 |
| 16.75 | 0.025 | 0.016 | 0.014 | 0.013 | 0.014 | 0.014 |
| 17.25 | 0.027 | 0.010 | 0.010 | 0.010 | 0.011 | 0.012 |
| 17.75 | 0.022 | 0.007 | 0.008 | 0.008 | 0.010 | 0.011 |
| 18.25 | 0.015 | 0.005 | 0.006 | 0.007 | 0.008 | 0.009 |
| 18.75 | 0.003 | 0.004 | 0.005 | 0.006 | 0.008 | 0.008 |
| 19.25 | 0.000 | 0.003 | 0.005 | 0.006 | 0.007 | 0.007 |
| 19.75 | 0.000 | 0.003 | 0.004 | 0.005 | 0.006 | 0.007 |
| 20.25 | 0.000 | 0.003 | 0.004 | 0.005 | 0.006 | 0.006 |
| 20.75 | 0.000 | 0.002 | 0.004 | 0.005 | 0.005 | 0.006 |
| 21.25 | 0.001 | 0.003 | 0.004 | 0.005 | 0.006 | 0.006 |
| 21.75 | 0.003 | 0.003 | 0.004 | 0.005 | 0.006 | 0.006 |
| 22.25 | 0.005 | 0.004 | 0.005 | 0.005 | 0.005 | 0.006 |
| 22.75 | 0.002 | 0.005 | 0.005 | 0.006 | 0.005 | 0.006 |
| 23.25 | 0.002 | 0.006 | 0.005 | 0.006 | 0.005 | 0.006 |
| 23.75 | 0.010 | 0.007 | 0.005 | 0.005 | 0.005 | 0.005 |
| 24.25 | 0.012 | 0.006 | 0.005 | 0.005 | 0.004 | 0.004 |
| 24.75 | 0.010 | 0.005 | 0.004 | 0.004 | 0.003 | 0.004 |
| 25.25 | 0.005 | 0.003 | 0.003 | 0.003 | 0.003 | 0.003 |
| 25.75 | 0.001 | 0.001 | 0.002 | 0.002 | 0.002 | 0.003 |
| 26.25 | 0.000 | 0.001 | 0.001 | 0.002 | 0.002 | 0.002 |
| 26.75 | 0.000 | 0.001 | 0.001 | 0.001 | 0.002 | 0.002 |
| 27.25 | 0.000 | 0.000 | 0.001 | 0.001 | 0.001 | 0.002 |
| 27.75 | 0.000 | 0.000 | 0.001 | 0.001 | 0.001 | 0.001 |
| 28.25 | 0.000 | 0.000 | 0.001 | 0.001 | 0.001 | 0.001 |
| 28.75 | 0.000 | 0.000 | 0.001 | 0.001 | 0.001 | 0.001 |
| 29.25 | 0.000 | 0.000 | 0.001 | 0.001 | 0.001 | 0.001 |

The spectrum of Sr in 1/THz, smoothed by a Gaussian of σ = 0.30 THz, up to 29.2 THz and without the empty rows:

| THz | Harmonic | 300 K | 700 K | 1075 K | 1450 K | 1850 K |
| --- | --- | --- | --- | --- | --- | --- |
| 0.25 | 0.007 | 0.000 | 0.000 | 0.000 | 0.001 | 0.001 |
| 0.75 | 0.001 | 0.002 | 0.002 | 0.002 | 0.003 | 0.004 |
| 1.25 | 0.005 | 0.009 | 0.008 | 0.010 | 0.014 | 0.015 |
| 1.75 | 0.019 | 0.022 | 0.024 | 0.027 | 0.033 | 0.037 |
| 2.25 | 0.051 | 0.063 | 0.056 | 0.066 | 0.083 | 0.092 |
| 2.75 | 0.205 | 0.179 | 0.175 | 0.179 | 0.205 | 0.220 |
| 3.25 | 0.433 | 0.380 | 0.400 | 0.401 | 0.414 | 0.408 |
| 3.75 | 0.521 | 0.490 | 0.545 | 0.509 | 0.476 | 0.449 |
| 4.25 | 0.288 | 0.332 | 0.324 | 0.309 | 0.275 | 0.263 |
| 4.75 | 0.129 | 0.147 | 0.136 | 0.137 | 0.134 | 0.139 |
| 5.25 | 0.087 | 0.091 | 0.086 | 0.096 | 0.091 | 0.096 |
| 5.75 | 0.061 | 0.068 | 0.061 | 0.068 | 0.063 | 0.063 |
| 6.25 | 0.045 | 0.047 | 0.040 | 0.042 | 0.043 | 0.044 |
| 6.75 | 0.031 | 0.036 | 0.026 | 0.028 | 0.031 | 0.032 |
| 7.25 | 0.022 | 0.029 | 0.020 | 0.021 | 0.023 | 0.023 |
| 7.75 | 0.016 | 0.020 | 0.015 | 0.017 | 0.018 | 0.018 |
| 8.25 | 0.012 | 0.014 | 0.012 | 0.013 | 0.014 | 0.014 |
| 8.75 | 0.009 | 0.012 | 0.009 | 0.010 | 0.011 | 0.012 |
| 9.25 | 0.007 | 0.009 | 0.008 | 0.009 | 0.010 | 0.010 |
| 9.75 | 0.006 | 0.007 | 0.007 | 0.008 | 0.008 | 0.008 |
| 10.25 | 0.005 | 0.006 | 0.006 | 0.007 | 0.007 | 0.007 |
| 10.75 | 0.005 | 0.005 | 0.006 | 0.006 | 0.006 | 0.006 |
| 11.25 | 0.005 | 0.005 | 0.005 | 0.005 | 0.005 | 0.005 |
| 11.75 | 0.003 | 0.004 | 0.004 | 0.004 | 0.004 | 0.004 |
| 12.25 | 0.003 | 0.003 | 0.003 | 0.003 | 0.004 | 0.004 |
| 12.75 | 0.002 | 0.002 | 0.003 | 0.003 | 0.003 | 0.003 |
| 13.25 | 0.001 | 0.002 | 0.003 | 0.003 | 0.003 | 0.003 |
| 13.75 | 0.001 | 0.002 | 0.002 | 0.002 | 0.002 | 0.003 |
| 14.25 | 0.002 | 0.002 | 0.002 | 0.002 | 0.002 | 0.002 |
| 14.75 | 0.002 | 0.002 | 0.002 | 0.002 | 0.002 | 0.002 |
| 15.25 | 0.002 | 0.002 | 0.002 | 0.002 | 0.001 | 0.002 |
| 15.75 | 0.001 | 0.001 | 0.001 | 0.001 | 0.001 | 0.001 |
| 16.25 | 0.001 | 0.001 | 0.001 | 0.001 | 0.001 | 0.001 |
| 16.75 | 0.001 | 0.001 | 0.001 | 0.001 | 0.001 | 0.001 |
| 17.25 | 0.001 | 0.000 | 0.000 | 0.001 | 0.001 | 0.001 |
| 17.75 | 0.001 | 0.000 | 0.000 | 0.000 | 0.001 | 0.001 |
| 18.25 | 0.000 | 0.000 | 0.000 | 0.000 | 0.001 | 0.001 |
| 18.75 | 0.000 | 0.000 | 0.000 | 0.000 | 0.000 | 0.001 |
| 23.25 | 0.000 | 0.001 | 0.000 | 0.000 | 0.000 | 0.000 |
| 23.75 | 0.001 | 0.001 | 0.000 | 0.000 | 0.000 | 0.000 |
| 24.25 | 0.001 | 0.000 | 0.000 | 0.000 | 0.000 | 0.000 |
| 24.75 | 0.001 | 0.000 | 0.000 | 0.000 | 0.000 | 0.000 |

The spectrum of Hg in 1/THz, smoothed by a Gaussian of σ = 0.30 THz, up to 29.2 THz and without the empty rows:

| THz | Harmonic | 300 K | 700 K | 1075 K | 1450 K | 1850 K |
| --- | --- | --- | --- | --- | --- | --- |
| 0.25 | 0.016 | 0.006 | 0.003 | 0.005 | 0.007 | 0.007 |
| 0.75 | 0.010 | 0.082 | 0.047 | 0.060 | 0.086 | 0.082 |
| 1.25 | 0.221 | 0.407 | 0.369 | 0.411 | 0.485 | 0.480 |
| 1.75 | 0.713 | 0.590 | 0.754 | 0.768 | 0.740 | 0.749 |
| 2.25 | 0.520 | 0.443 | 0.500 | 0.434 | 0.366 | 0.357 |
| 2.75 | 0.247 | 0.211 | 0.129 | 0.115 | 0.110 | 0.111 |
| 3.25 | 0.081 | 0.076 | 0.041 | 0.046 | 0.049 | 0.051 |
| 3.75 | 0.028 | 0.035 | 0.027 | 0.030 | 0.030 | 0.030 |
| 4.25 | 0.019 | 0.022 | 0.018 | 0.020 | 0.020 | 0.020 |
| 4.75 | 0.017 | 0.016 | 0.014 | 0.015 | 0.016 | 0.016 |
| 5.25 | 0.014 | 0.015 | 0.013 | 0.013 | 0.013 | 0.014 |
| 5.75 | 0.011 | 0.013 | 0.011 | 0.011 | 0.010 | 0.012 |
| 6.25 | 0.010 | 0.010 | 0.009 | 0.009 | 0.009 | 0.010 |
| 6.75 | 0.008 | 0.009 | 0.008 | 0.008 | 0.008 | 0.008 |
| 7.25 | 0.007 | 0.008 | 0.007 | 0.007 | 0.007 | 0.007 |
| 7.75 | 0.006 | 0.008 | 0.006 | 0.006 | 0.006 | 0.006 |
| 8.25 | 0.006 | 0.007 | 0.006 | 0.006 | 0.005 | 0.005 |
| 8.75 | 0.007 | 0.006 | 0.005 | 0.005 | 0.004 | 0.004 |
| 9.25 | 0.007 | 0.006 | 0.005 | 0.004 | 0.004 | 0.004 |
| 9.75 | 0.005 | 0.004 | 0.004 | 0.004 | 0.003 | 0.003 |
| 10.25 | 0.004 | 0.004 | 0.003 | 0.003 | 0.003 | 0.003 |
| 10.75 | 0.003 | 0.003 | 0.003 | 0.003 | 0.002 | 0.002 |
| 11.25 | 0.004 | 0.003 | 0.003 | 0.003 | 0.002 | 0.002 |
| 11.75 | 0.003 | 0.002 | 0.002 | 0.002 | 0.002 | 0.002 |
| 12.25 | 0.003 | 0.002 | 0.002 | 0.002 | 0.002 | 0.002 |
| 12.75 | 0.003 | 0.002 | 0.001 | 0.001 | 0.001 | 0.002 |
| 13.25 | 0.003 | 0.001 | 0.001 | 0.001 | 0.001 | 0.001 |
| 13.75 | 0.003 | 0.001 | 0.001 | 0.001 | 0.001 | 0.001 |
| 14.25 | 0.002 | 0.001 | 0.001 | 0.001 | 0.001 | 0.001 |
| 14.75 | 0.002 | 0.001 | 0.001 | 0.001 | 0.001 | 0.001 |
| 15.25 | 0.001 | 0.001 | 0.001 | 0.001 | 0.001 | 0.001 |
| 15.75 | 0.001 | 0.001 | 0.001 | 0.001 | 0.001 | 0.001 |
| 16.25 | 0.000 | 0.000 | 0.001 | 0.001 | 0.001 | 0.001 |
| 16.75 | 0.000 | 0.000 | 0.000 | 0.000 | 0.000 | 0.001 |

The spectrum of Pb in 1/THz, smoothed by a Gaussian of σ = 0.30 THz, up to 29.2 THz and without the empty rows:

| THz | Harmonic | 300 K | 700 K | 1075 K | 1450 K | 1850 K |
| --- | --- | --- | --- | --- | --- | --- |
| 0.25 | 0.016 | 0.003 | 0.002 | 0.002 | 0.003 | 0.004 |
| 0.75 | 0.011 | 0.047 | 0.033 | 0.035 | 0.040 | 0.040 |
| 1.25 | 0.264 | 0.414 | 0.334 | 0.342 | 0.313 | 0.305 |
| 1.75 | 0.821 | 0.878 | 0.854 | 0.844 | 0.783 | 0.767 |
| 2.25 | 0.564 | 0.423 | 0.508 | 0.493 | 0.538 | 0.528 |
| 2.75 | 0.143 | 0.084 | 0.100 | 0.108 | 0.135 | 0.147 |
| 3.25 | 0.039 | 0.031 | 0.034 | 0.039 | 0.046 | 0.053 |
| 3.75 | 0.022 | 0.020 | 0.023 | 0.023 | 0.028 | 0.032 |
| 4.25 | 0.015 | 0.014 | 0.015 | 0.015 | 0.017 | 0.019 |
| 4.75 | 0.011 | 0.011 | 0.012 | 0.012 | 0.013 | 0.014 |
| 5.25 | 0.010 | 0.009 | 0.011 | 0.010 | 0.010 | 0.013 |
| 5.75 | 0.007 | 0.009 | 0.010 | 0.009 | 0.009 | 0.011 |
| 6.25 | 0.006 | 0.007 | 0.008 | 0.008 | 0.008 | 0.009 |
| 6.75 | 0.006 | 0.006 | 0.006 | 0.006 | 0.007 | 0.008 |
| 7.25 | 0.005 | 0.005 | 0.005 | 0.006 | 0.005 | 0.006 |
| 7.75 | 0.004 | 0.004 | 0.005 | 0.005 | 0.005 | 0.005 |
| 8.25 | 0.004 | 0.004 | 0.004 | 0.005 | 0.005 | 0.004 |
| 8.75 | 0.004 | 0.004 | 0.004 | 0.004 | 0.004 | 0.004 |
| 9.25 | 0.004 | 0.003 | 0.004 | 0.004 | 0.004 | 0.004 |
| 9.75 | 0.004 | 0.003 | 0.003 | 0.004 | 0.003 | 0.004 |
| 10.25 | 0.003 | 0.003 | 0.003 | 0.003 | 0.003 | 0.003 |
| 10.75 | 0.003 | 0.003 | 0.003 | 0.003 | 0.003 | 0.003 |
| 11.25 | 0.002 | 0.003 | 0.003 | 0.003 | 0.002 | 0.002 |
| 11.75 | 0.003 | 0.002 | 0.002 | 0.002 | 0.002 | 0.002 |
| 12.25 | 0.002 | 0.002 | 0.002 | 0.002 | 0.002 | 0.002 |
| 12.75 | 0.001 | 0.001 | 0.002 | 0.002 | 0.001 | 0.001 |
| 13.25 | 0.001 | 0.001 | 0.001 | 0.001 | 0.001 | 0.001 |
| 13.75 | 0.001 | 0.001 | 0.001 | 0.001 | 0.001 | 0.001 |
| 14.25 | 0.001 | 0.001 | 0.001 | 0.001 | 0.001 | 0.001 |
| 14.75 | 0.001 | 0.001 | 0.001 | 0.001 | 0.001 | 0.001 |
| 15.25 | 0.001 | 0.001 | 0.001 | 0.001 | 0.001 | 0.001 |
| 15.75 | 0.001 | 0.001 | 0.001 | 0.001 | 0.001 | 0.001 |
| 16.25 | 0.001 | 0.000 | 0.000 | 0.000 | 0.001 | 0.001 |

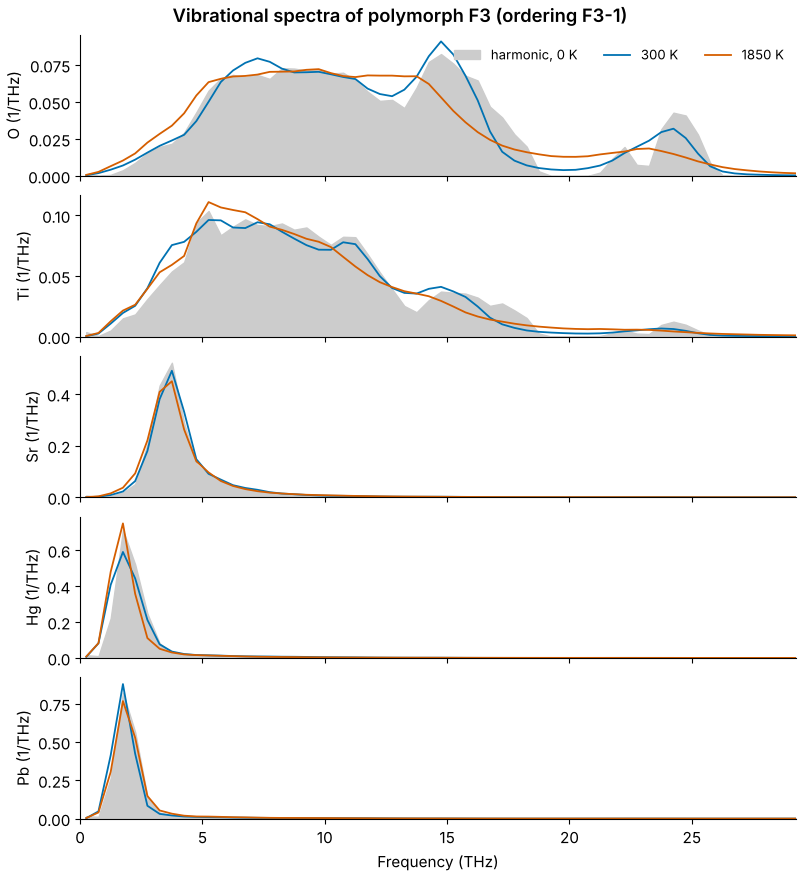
Each element's vibrational spectrum in polymorph F3 (ordering F3-1), from its velocities at 300 and 1850 K, over the harmonic spectrum of the same box at 0 K (grey). Each curve has an area of 1.

Each element's mean frequency is the first moment of its spectrum before smoothing, from 0.2 THz to a quarter above the highest harmonic mode. Broad tails count in it, so it can rise while the peaks fall. The table has it in THz, with the error from the scatter between parts of the run, and its change from the harmonic one.

| Element | Harmonic | 300 K | 700 K | 1075 K | 1450 K | 1850 K |
| --- | --- | --- | --- | --- | --- | --- |
| O | 12.02 | 11.80 ± 0.09 (−1.9%) | 11.69 ± 0.06 (−2.8%) | 11.59 ± 0.01 (−3.6%) | 11.47 ± 0.05 (−4.6%) | 11.43 ± 0.02 (−4.9%) |
| Ti | 9.29 | 8.95 ± 0.09 (−3.7%) | 9.05 ± 0.03 (−2.6%) | 9.02 ± 0.05 (−2.9%) | 9.03 ± 0.02 (−2.8%) | 8.99 ± 0.03 (−3.3%) |
| Sr | 4.16 | 4.29 ± 0.02 (+3.1%) | 4.23 ± 0.03 (+1.5%) | 4.26 ± 0.02 (+2.2%) | 4.23 ± 0.02 (+1.5%) | 4.22 ± 0.03 (+1.4%) |
| Hg | 2.46 | 2.34 ± 0.03 (−5.1%) | 2.26 ± 0.01 (−8.3%) | 2.22 ± 0.02 (−9.7%) | 2.16 ± 0.02 (−12.4%) | 2.18 ± 0.02 (−11.6%) |
| Pb | 2.23 | 2.12 ± 0.03 (−5.1%) | 2.21 ± 0.03 (−1.1%) | 2.22 ± 0.02 (−0.8%) | 2.25 ± 0.01 (+0.7%) | 2.29 ± 0.03 (+2.6%) |

### Over the orderings

Averaged over these orderings, with their spread and their mean error in quadrature, the volume at 300 K is 11.755 ± 0.006 Å³ per atom, the volume's expansion is 42 ± 1 × 10⁻⁶/K and the heat capacity is 3.16 ± 0.03 k per atom.

